# Simulated properties of K3RbV8Ag3AuO24, polymorph F1 (part 1 of 3)

The nominal charges in K3RbV8Ag3AuO24 are K +1, Rb +1, V +5, Ag +1, Au +1 and O -2. A structure search gave the polymorphs and their orderings their names. “The learned potential” is the interatomic potential of that search. PET-MAD and PET-OMat are open learned potentials, and are named wherever they're used. Our DFT code, like VASP, is a plane-wave DFT code. These logs supplement a report on the compound, whose other calculations supply the inputs that aren't derived here.

F1-1, one ordering of polymorph F1, as relaxed in r²SCAN+rVV10 with no U, in fractional coordinates:
C2; a 10.691, b 9.851, c 11.504, α 90.0, β 101.4, γ 90.0
K 4c 0.000 0.305 0.733
K 2b 0.000 0.698 0.500
Rb 2a 0.000 0.686 0.000
V 4c 0.203 0.586 0.765
V 4c 0.777 0.405 0.983
V 4c 0.778 0.584 0.734
V 4c 0.788 0.413 0.484
Ag 4c 0.985 0.910 0.761
Ag 2b 0.000 0.089 0.500
Au 2a 0.000 0.222 0.000
O 4c 0.145 0.489 0.632
O 4c 0.847 0.493 0.116
O 4c 0.836 0.480 0.862
O 4c 0.359 0.598 0.781
O 4c 0.624 0.422 0.957
O 4c 0.620 0.578 0.702
O 4c 0.827 0.741 0.765
O 4c 0.189 0.235 0.998
O 4c 0.133 0.735 0.744
O 4c 0.843 0.514 0.615
O 4c 0.156 0.259 0.488
O 4c 0.631 0.413 0.451
Rb has 8 O at 2.77–3.01 Å; K has 7 or 8 O at 2.64–3.05 Å; V has 4 O at 1.62–1.82 Å; Ag has 6 O at 2.33–2.51 Å; Au has 2 O at 2.02 Å.
By those neighbours, no two Rb share an anion; the K polyhedra share edges with one another and form isolated groups; the V polyhedra share corners with one another and form chains; the Ag polyhedra share edges with one another and form isolated groups; no two Au share an anion. All the bonds between cations and anions together form a three-dimensional network.

F1-2, an ordering of polymorph F1, as relaxed in r²SCAN+rVV10 with no U, in fractional coordinates:
C2; a 10.699, b 9.846, c 11.499, α 90.0, β 101.5, γ 90.0
K 4c 0.506 0.808 0.767
K 2b 0.500 0.184 0.500
Rb 2a 0.500 0.209 0.000
V 4c 0.296 0.087 0.732
V 4c 0.723 0.902 0.516
V 4c 0.721 0.087 0.763
V 4c 0.713 0.921 0.018
Ag 4c 0.512 0.413 0.735
Ag 2a 0.500 0.604 0.000
Au 2b 0.500 0.720 0.500
O 4c 0.356 0.992 0.866
O 4c 0.650 0.994 0.385
O 4c 0.665 0.980 0.636
O 4c 0.141 0.097 0.716
O 4c 0.876 0.916 0.538
O 4c 0.878 0.085 0.797
O 4c 0.666 0.241 0.730
O 4c 0.313 0.733 0.504
O 4c 0.363 0.239 0.751
O 4c 0.657 0.017 0.884
O 4c 0.335 0.764 0.010
O 4c 0.870 0.930 0.054
Rb has 8 O at 2.73–3.02 Å; K has 7 or 8 O at 2.64–3.01 Å; V has 4 O at 1.62–1.82 Å; Ag has 6 O at 2.31–2.51 Å; Au has 2 O at 2.02 Å.
By those neighbours, no two Rb share an anion; the K polyhedra share edges with one another and form isolated groups; the V polyhedra share corners with one another and form chains; the Ag polyhedra share edges with one another and form isolated groups; no two Au share an anion. All the bonds between cations and anions together form a three-dimensional network.

A calculation below may use another cell or other axes, or relax the structure again.

## Charges and bonding of K3RbV8Ag3AuO24 in polymorph F1

Values are for ordering F1-1 (C2) alone. It stands for 91% of this polymorph's weight at 300 K, which includes any orderings that have no DFT of their own.

Bader's analysis divides space at the surfaces across which the electron density has no gradient, so that each nucleus has a basin. The basins were found in the density of all electrons, rebuilt from the projector-augmented waves, with the weights of Yu and Trinkle in critic2. The smooth valence density was then added up in them, since a grid can't resolve the cusps at the nuclei.

The cell has 40 atoms, and these vectors in Å, which fix the axes x, y and z and all fractional coordinates: a₁ = (5.3454, -4.9254, -0.0462); a₂ = (5.3454, 4.9254, -0.0462); a₃ = (-2.1762, 0.0000, 11.2966). The density is that of r²SCAN+rVV10 in VASP at 600 eV, on a 3×3×2 mesh of k-points, and is tabulated on a grid of 108×108×180 points.

```
       N       E                     dE             d eps       ncg     rms          rms(c)
DAV:   1    -0.501044211072E+03   -0.50104E+03   -0.12796E+01  6312   0.407E+01    0.249E+01
DAV:   2    -0.501107209401E+03   -0.62998E-01   -0.10439E+01  6512   0.516E+01    0.195E+01
DAV:   3    -0.499510446424E+03    0.15968E+01   -0.52468E+00  6504   0.437E+01    0.149E+01
DAV:   4    -0.499198347563E+03    0.31210E+00   -0.16309E+00  6656   0.155E+01    0.725E+00
DAV:   5    -0.499110906361E+03    0.87441E-01   -0.43592E-01  6480   0.853E+00    0.320E+00
DAV:   6    -0.499107595859E+03    0.33105E-02   -0.12731E-01  6720   0.406E+00    0.245E+00
DAV:   7    -0.499106756284E+03    0.83958E-03   -0.26272E-02  6856   0.183E+00    0.280E-01
DAV:   8    -0.499107091163E+03   -0.33488E-03   -0.70024E-03  6912   0.840E-01    0.693E-01
DAV:   9    -0.499107160382E+03   -0.69219E-04   -0.19835E-03  6896   0.386E-01    0.294E-01
DAV:  10    -0.499107210698E+03   -0.50316E-04   -0.83045E-04  6792   0.224E-01    0.996E-02
DAV:  11    -0.499107198518E+03    0.12180E-04   -0.48037E-04  6768   0.219E-01    0.721E-02
DAV:  12    -0.499107212750E+03   -0.14233E-04   -0.25190E-04  6240   0.126E-01    0.425E-02
DAV:  13    -0.499107221014E+03   -0.82640E-05   -0.96536E-05  4632   0.854E-02
   1 F= -.49910722E+03 E0= -.49910722E+03  d E =-.100190E-58
```

This is critic2's table, with the atoms in order of atomic number. Volumes are in bohr³, each of 0.14818 Å³. The last column has the valence electrons in each basin, and the columns cp, ncp and mult, which label the sites, aren't used. Nor are Pop and Lap, the sums of the whole density and its Laplacian, which the cusps spoil.

```
* Integrated atomic properties
# Integrable properties 1 to 4
# Id   cp   ncp   Name  Z   mult     Volume            Pop             Lap          electrons
  1    1    1      O    8   --   1.05292825E+02  9.10833895E+00  2.93459571E-01  7.12289303E+00
  2    2    2      O    8   --   1.04569976E+02  9.13551124E+00 -3.02677703E+00  7.11864415E+00
  3    3    2      O    8   --   1.04569976E+02  9.13551124E+00 -3.02677703E+00  7.11864415E+00
  4    4    3      O    8   --   1.05218256E+02  9.09671480E+00  3.91765430E-01  7.10969524E+00
  5    5    4      O    8   --   1.01863223E+02  8.90134143E+00 -6.33450282E+00  6.93232026E+00
  6    6    5      O    8   --   1.02068892E+02  8.89065255E+00 -4.23282275E+01  6.86524210E+00
  7    7    5      O    8   --   1.02068892E+02  8.89065255E+00 -4.23282274E+01  6.86524210E+00
  8    8    6      O    8   --   9.72988196E+01  8.92115398E+00 -1.98601452E+00  6.96104973E+00
  9    9    7      O    8   --   1.12951004E+02  8.93038523E+00 -1.48940000E+00  6.95526555E+00
  10   10   8      O    8   --   9.98522749E+01  8.97172183E+00  2.22069999E+01  6.94525052E+00
  11   11   8      O    8   --   9.98522749E+01  8.97172183E+00  2.22069999E+01  6.94525052E+00
  12   12   9      O    8   --   1.17721682E+02  9.03534865E+00  1.81306247E-01  6.96057004E+00
  13   13   3      O    8   --   1.05218256E+02  9.09671480E+00  3.91765423E-01  7.10969524E+00
  14   14   10     O    8   --   1.09616260E+02  9.07495883E+00 -5.80824414E-01  7.12244644E+00
  15   15   9      O    8   --   1.17721682E+02  9.03534865E+00  1.81306248E-01  6.96057004E+00
  16   16   11     O    8   --   1.15391696E+02  8.99218660E+00  3.84540209E+00  6.96275285E+00
  17   17   6      O    8   --   9.72988196E+01  8.92115398E+00 -1.98601464E+00  6.96104973E+00
  18   18   12     O    8   --   9.99582891E+01  8.92695189E+00 -8.32308504E-02  6.96291879E+00
  19   19   10     O    8   --   1.09616260E+02  9.07495883E+00 -5.80824414E-01  7.12244644E+00
  20   20   1      O    8   --   1.05292825E+02  9.10833895E+00  2.93459581E-01  7.12289303E+00
  21   21   4      O    8   --   1.01863223E+02  8.90134143E+00 -6.33450283E+00  6.93232026E+00
  22   22   12     O    8   --   9.99582891E+01  8.92695189E+00 -8.32308747E-02  6.96291879E+00
  23   23   11     O    8   --   1.15391696E+02  8.99218660E+00  3.84540206E+00  6.96275285E+00
  24   24   7      O    8   --   1.12951004E+02  8.93038523E+00 -1.48939999E+00  6.95526555E+00
  25   25   13     K    19  --   1.21206111E+02  2.05480471E+01  3.71110125E+01  8.13767832E+00
  26   26   13     K    19  --   1.21206111E+02  2.05480471E+01  3.71110127E+01  8.13767832E+00
  27   27   14     K    19  --   1.26420931E+02  1.75737524E+01  2.95826674E-01  8.12264380E+00
  28   28   15     V    23  --   5.32243384E+01  2.02542847E+01 -3.68520547E-01  1.08043609E+01
  29   29   16     V    23  --   5.17872959E+01  2.13813557E+01 -3.07779000E+00  1.08012067E+01
  30   30   16     V    23  --   5.17872959E+01  2.13813557E+01 -3.07779008E+00  1.08012067E+01
  31   31   17     V    23  --   5.37750511E+01  2.36404093E+01 -1.09642608E-01  1.08053468E+01
  32   32   17     V    23  --   5.37750511E+01  2.36404093E+01 -1.09642609E-01  1.08053468E+01
  33   33   18     V    23  --   5.36011994E+01  2.01732165E+01  2.18513329E-01  1.08057583E+01
  34   34   18     V    23  --   5.36011994E+01  2.01732165E+01  2.18513329E-01  1.08057583E+01
  35   35   15     V    23  --   5.32243384E+01  2.02542847E+01 -3.68520546E-01  1.08043609E+01
  36   36   19     Rb   37  --   1.53419335E+02  6.35116405E+01  1.48455459E+01  8.12550756E+00
  37   37   20     Ag   47  --   1.18956423E+02  4.53835283E+01  6.05822925E-02  1.81641651E+01
  38   38   20     Ag   47  --   1.18956423E+02  4.53835283E+01  6.05822921E-02  1.81641651E+01
  39   39   21     Ag   47  --   1.15882399E+02  4.46320629E+01  3.00503137E+01  1.81722982E+01
  40   40   22     Au   79  --   1.63050895E+02  5.52423207E+02 -5.50399084E+01  1.85044182E+01
------------------------------------------------------------------------------------------------
  Sum                            4.00748079E+03  1.19687288E+03  3.61971786E-10  3.59999997E+02
```

critic2 took 9.5 s, reading the grids included, with 16 threads (AMD EPYC).

The basins hold 360.000 of the cell's 360 valence electrons, and fill 593.85 of its 593.85 Å³. An atom's charge is the valence count that the calculation gives it, less the electrons N in its basin. Its radius is that of a sphere of the basin's volume.

| Site | Atoms | Fractional position | Valence | N | Charge (e) | Volume (Å³) | Radius (Å) |
| --- | --- | --- | --- | --- | --- | --- | --- |
| K1 | 2 | 0.696 0.305 0.733 | 9 | 8.138 | +0.862 | 17.96 | 1.62 |
| K2 | 1 | 0.302 0.698 0.500 | 9 | 8.123 | +0.877 | 18.73 | 1.65 |
| Rb | 1 | 0.314 0.686 0.000 | 9 | 8.126 | +0.874 | 22.73 | 1.76 |
| V1 | 2 | 0.618 0.789 0.765 | 13 | 10.804 | +2.196 | 7.89 | 1.23 |
| V2 | 2 | 0.372 0.182 0.983 | 13 | 10.801 | +2.199 | 7.67 | 1.22 |
| V3 | 2 | 0.193 0.362 0.734 | 13 | 10.805 | +2.195 | 7.97 | 1.24 |
| V4 | 2 | 0.375 0.202 0.484 | 13 | 10.806 | +2.194 | 7.94 | 1.24 |
| Ag1 | 2 | 0.076 0.895 0.761 | 19 | 18.164 | +0.836 | 17.63 | 1.61 |
| Ag2 | 1 | 0.911 0.089 0.500 | 19 | 18.172 | +0.828 | 17.17 | 1.60 |
| Au | 1 | 0.778 0.222 0.000 | 19 | 18.504 | +0.496 | 24.16 | 1.79 |
| O1 | 2 | 0.656 0.634 0.632 | 6 | 7.123 | -1.123 | 15.60 | 1.55 |
| O2 | 2 | 0.354 0.340 0.116 | 6 | 7.119 | -1.119 | 15.50 | 1.55 |
| O3 | 2 | 0.356 0.316 0.862 | 6 | 7.110 | -1.110 | 15.59 | 1.55 |
| O4 | 2 | 0.761 0.957 0.781 | 6 | 6.932 | -0.932 | 15.09 | 1.53 |
| O5 | 2 | 0.201 0.046 0.957 | 6 | 6.865 | -0.865 | 15.13 | 1.53 |
| O6 | 2 | 0.043 0.198 0.702 | 6 | 6.961 | -0.961 | 14.42 | 1.51 |
| O7 | 2 | 0.085 0.568 0.765 | 6 | 6.955 | -0.955 | 16.74 | 1.59 |
| O8 | 2 | 0.953 0.424 0.998 | 6 | 6.945 | -0.945 | 14.80 | 1.52 |
| O9 | 2 | 0.398 0.868 0.744 | 6 | 6.961 | -0.961 | 17.44 | 1.61 |
| O10 | 2 | 0.329 0.358 0.615 | 6 | 7.122 | -1.122 | 16.24 | 1.57 |
| O11 | 2 | 0.897 0.414 0.488 | 6 | 6.963 | -0.963 | 17.10 | 1.60 |
| O12 | 2 | 0.218 0.043 0.451 | 6 | 6.963 | -0.963 | 14.81 | 1.52 |

For an error bar the charges were found again in r²SCAN with lighter settings: 500 eV, a 2×2×1 mesh, a grid of 90×90×144 points and no rVV10.

```
* Integrated atomic properties
# Integrable properties 1 to 4
# Id   cp   ncp   Name  Z   mult     Volume            Pop             Lap          electrons
  1    1    1      O    8   --   1.05038125E+02  9.52583768E+00 -6.98222933E-01  7.11634153E+00
  2    2    2      O    8   --   1.04290129E+02  9.09369773E+00  4.34998186E+00  7.11200088E+00
  3    3    2      O    8   --   1.04290129E+02  9.09369773E+00  4.34998191E+00  7.11200088E+00
  4    4    3      O    8   --   1.05108767E+02  9.09987607E+00 -3.32538177E-01  7.10358641E+00
  5    5    4      O    8   --   1.01799248E+02  8.86089539E+00 -4.60210977E-01  6.92724869E+00
  6    6    5      O    8   --   1.01975479E+02  8.92206375E+00  5.78604152E+01  6.85964395E+00
  7    7    5      O    8   --   1.01975479E+02  8.92206375E+00  5.78604148E+01  6.85964395E+00
  8    8    6      O    8   --   9.71273165E+01  9.09527600E+00  1.23356929E+01  6.95601735E+00
  9    9    7      O    8   --   1.12878447E+02  8.99998717E+00 -2.13218479E-01  6.95062474E+00
  10   10   8      O    8   --   9.98574461E+01  8.99185731E+00 -3.79517494E+01  6.94148635E+00
  11   11   8      O    8   --   9.98574461E+01  8.99185731E+00 -3.79517490E+01  6.94148635E+00
  12   12   9      O    8   --   1.17539232E+02  9.13762022E+00 -1.38431731E+00  6.95587939E+00
  13   13   3      O    8   --   1.05108767E+02  9.09987607E+00 -3.32538189E-01  7.10358641E+00
  14   14   10     O    8   --   1.09413846E+02  9.04769003E+00 -7.64440864E-01  7.11600080E+00
  15   15   9      O    8   --   1.17539232E+02  9.13762022E+00 -1.38431731E+00  6.95587939E+00
  16   16   11     O    8   --   1.15200851E+02  8.94188297E+00 -1.08376420E+01  6.95768327E+00
  17   17   6      O    8   --   9.71273165E+01  9.09527600E+00  1.23356926E+01  6.95601735E+00
  18   18   12     O    8   --   9.98644148E+01  8.98279653E+00  2.49810149E+01  6.95762527E+00
  19   19   10     O    8   --   1.09413846E+02  9.04769003E+00 -7.64440858E-01  7.11600080E+00
  20   20   1      O    8   --   1.05038125E+02  9.52583768E+00 -6.98222938E-01  7.11634153E+00
  21   21   4      O    8   --   1.01799248E+02  8.86089539E+00 -4.60211003E-01  6.92724869E+00
  22   22   12     O    8   --   9.98644148E+01  8.98279653E+00  2.49810150E+01  6.95762527E+00
  23   23   11     O    8   --   1.15200851E+02  8.94188297E+00 -1.08376420E+01  6.95768327E+00
  24   24   7      O    8   --   1.12878447E+02  8.99998717E+00 -2.13218478E-01  6.95062474E+00
  25   25   13     K    19  --   1.21428610E+02  1.70554694E+01  7.39344603E+01  8.13819707E+00
  26   26   13     K    19  --   1.21428610E+02  1.70554694E+01  7.39344602E+01  8.13819707E+00
  27   27   14     K    19  --   1.26655848E+02  2.13699334E+01 -5.77343003E-01  8.12263537E+00
  28   28   15     V    23  --   5.36683349E+01  2.05436570E+01  4.84461751E-01  1.08223398E+01
  29   29   16     V    23  --   5.21808726E+01  1.93865818E+01 -1.42698041E+01  1.08186566E+01
  30   30   16     V    23  --   5.21808726E+01  1.93865818E+01 -1.42698041E+01  1.08186566E+01
  31   31   17     V    23  --   5.41284968E+01  1.95694221E+01  1.31896826E+00  1.08229633E+01
  32   32   17     V    23  --   5.41284968E+01  1.95694221E+01  1.31896826E+00  1.08229633E+01
  33   33   18     V    23  --   5.39916869E+01  2.08158311E+01 -2.28291709E-02  1.08236537E+01
  34   34   18     V    23  --   5.39916869E+01  2.08158311E+01 -2.28291700E-02  1.08236537E+01
  35   35   15     V    23  --   5.36683349E+01  2.05436570E+01  4.84461748E-01  1.08223398E+01
  36   36   19     Rb   37  --   1.53436420E+02  3.55166976E+01  1.29623072E+00  8.12512547E+00
  37   37   20     Ag   47  --   1.18817240E+02  4.39464107E+01  1.12474176E+00  1.81605289E+01
  38   38   20     Ag   47  --   1.18817240E+02  4.39464107E+01  1.12474175E+00  1.81605289E+01
  39   39   21     Ag   47  --   1.15741719E+02  1.55821068E+02  1.78204416E+01  1.81687029E+01
  40   40   22     Au   79  --   1.62861207E+02  9.37384213E+02 -2.37764525E+02  1.85022000E+01
  41    --   --    ??   --  --   1.68511607E-01  3.75956585E-04  3.15669504E-01  3.76218706E-04
------------------------------------------------------------------------------------------------
  Sum                            4.00748079E+03  1.65012599E+03 -6.89434787E-10  3.59999996E+02
```

critic2 took 3.1 s, reading the grids included, with 16 threads (AMD EPYC).

Then they were found with those settings in the hybrid HSE06.

```
       N       E                     dE             d eps       ncg     rms          rms(c)
DAV:   1    -0.365091501796E+03   -0.36509E+03   -0.56209E+00  2340   0.294E+01    0.813E+00
DAV:   2    -0.364595241118E+03    0.49626E+00   -0.96581E-01  2520   0.124E+01    0.539E+00
DAV:   3    -0.364703579272E+03   -0.10834E+00   -0.37416E-01  2640   0.599E+00    0.489E+00
DAV:   4    -0.364657047841E+03    0.46531E-01   -0.88791E-02  2520   0.304E+00    0.353E+00
DAV:   5    -0.364667032203E+03   -0.99844E-02   -0.55345E-02  2280   0.147E+00    0.270E+00
DAV:   6    -0.364664023170E+03    0.30090E-02   -0.58972E-03  1700   0.112E+00    0.211E+00
DAV:   7    -0.364664118800E+03   -0.95631E-04   -0.13956E-03  1200   0.647E-01    0.165E+00
DAV:   8    -0.364663985337E+03    0.13346E-03   -0.12355E-03  1200   0.458E-01    0.129E+00
DAV:   9    -0.364663940885E+03    0.44452E-04   -0.13383E-03  1260   0.225E-01    0.100E+00
DAV:  10    -0.364663973940E+03   -0.33055E-04   -0.54006E-04  1020   0.283E-01    0.741E-01
DAV:  11    -0.364663990783E+03   -0.16844E-04   -0.41052E-04   900   0.163E-01    0.566E-01
DAV:  12    -0.364664016962E+03   -0.26179E-04   -0.29020E-04   840   0.202E-01    0.419E-01
DAV:  13    -0.364664040282E+03   -0.23320E-04   -0.22715E-04   840   0.136E-01    0.315E-01
DAV:  14    -0.364664062473E+03   -0.22191E-04   -0.17948E-04   840   0.156E-01
   1 F= -.36466406E+03 E0= -.36466406E+03  d E =-.397694E-43
```

```
* Integrated atomic properties
# Integrable properties 1 to 4
# Id   cp   ncp   Name  Z   mult     Volume            Pop             Lap          electrons
  1    1    1      O    8   --   1.05271613E+02  9.55386669E+00 -6.90886383E-01  7.14435045E+00
  2    2    2      O    8   --   1.04573288E+02  9.12278517E+00  4.01762255E+00  7.14103956E+00
  3    3    2      O    8   --   1.04573496E+02  9.12277900E+00  4.01730529E+00  7.14103703E+00
  4    4    3      O    8   --   1.05415986E+02  9.12922809E+00 -1.38743270E-01  7.13289480E+00
  5    5    4      O    8   --   1.02031496E+02  8.87516267E+00  4.31291793E-01  6.94168474E+00
  6    6    5      O    8   --   1.02242424E+02  8.93339260E+00  5.76326883E+01  6.87155248E+00
  7    7    5      O    8   --   1.02242169E+02  8.93338913E+00  5.76325094E+01  6.87154498E+00
  8    8    6      O    8   --   9.72865568E+01  9.10678461E+00  1.18193899E+01  6.96813706E+00
  9    9    7      O    8   --   1.12980432E+02  9.01212296E+00 -1.97990800E-01  6.96314677E+00
  10   10   8      O    8   --   1.00215091E+02  9.01485359E+00 -3.39817707E+01  6.96460468E+00
  11   11   8      O    8   --   1.00215065E+02  9.01485161E+00 -3.39816601E+01  6.96460340E+00
  12   12   9      O    8   --   1.17749248E+02  9.15082205E+00 -1.36275292E+00  6.96931375E+00
  13   13   3      O    8   --   1.05415918E+02  9.12922716E+00 -1.38708502E-01  7.13289390E+00
  14   14   10     O    8   --   1.09645832E+02  9.07583004E+00 -7.61113148E-01  7.14391177E+00
  15   15   9      O    8   --   1.17749354E+02  9.15082148E+00 -1.36273790E+00  6.96931421E+00
  16   16   11     O    8   --   1.15354015E+02  8.95464035E+00 -5.68235748E+00  6.97044897E+00
  17   17   6      O    8   --   9.72865495E+01  9.10678245E+00  1.18196231E+01  6.96813420E+00
  18   18   12     O    8   --   1.00030535E+02  8.99483204E+00  2.55514226E+01  6.96983321E+00
  19   19   10     O    8   --   1.09645867E+02  9.07582516E+00 -7.61064952E-01  7.14390728E+00
  20   20   1      O    8   --   1.05271613E+02  9.55387133E+00 -6.91120096E-01  7.14435399E+00
  21   21   4      O    8   --   1.02031585E+02  8.87516254E+00  4.32222012E-01  6.94168645E+00
  22   22   12     O    8   --   1.00030372E+02  8.99483204E+00  2.55513224E+01  6.96983043E+00
  23   23   11     O    8   --   1.15354118E+02  8.95464062E+00 -5.68252587E+00  6.97045157E+00
  24   24   7      O    8   --   1.12980385E+02  9.01212486E+00 -1.97975905E-01  6.96314758E+00
  25   25   13     K    19  --   1.21427470E+02  1.70521126E+01  8.07576670E+01  8.13505926E+00
  26   26   13     K    19  --   1.21427463E+02  1.70521123E+01  8.07569980E+01  8.13505769E+00
  27   27   14     K    19  --   1.26658826E+02  2.13672335E+01 -5.28353388E-01  8.11959054E+00
  28   28   15     V    23  --   5.32573025E+01  2.04815310E+01  4.74921718E-01  1.07604641E+01
  29   29   16     V    23  --   5.17921423E+01  1.93234900E+01 -1.26113719E+01  1.07554656E+01
  30   30   16     V    23  --   5.17922216E+01  1.93234985E+01 -1.26114415E+01  1.07554766E+01
  31   31   17     V    23  --   5.36955593E+01  1.95069101E+01  1.22606734E+00  1.07600681E+01
  32   32   17     V    23  --   5.36956313E+01  1.95069132E+01  1.22603825E+00  1.07600732E+01
  33   33   18     V    23  --   5.35721984E+01  2.07532896E+01 -1.45571084E-01  1.07611369E+01
  34   34   18     V    23  --   5.35722143E+01  2.07532942E+01 -1.45556781E-01  1.07611435E+01
  35   35   15     V    23  --   5.32572393E+01  2.04815241E+01  4.74835872E-01  1.07604579E+01
  36   36   19     Rb   37  --   1.53329839E+02  3.55139766E+01  1.62689224E+00  8.12226157E+00
  37   37   20     Ag   47  --   1.18535389E+02  4.39722968E+01  1.03564689E+00  1.81854371E+01
  38   38   20     Ag   47  --   1.18535365E+02  4.39722982E+01  1.03564295E+00  1.81854381E+01
  39   39   21     Ag   47  --   1.15506393E+02  1.55847676E+02  4.31258849E+00  1.81931524E+01
  40   40   22     Au   79  --   1.61674393E+02  9.37362145E+02 -2.60489959E+02  1.84875629E+01
  41    --   --    ??   --  --   1.58134924E-01  3.25853672E-04  3.30966104E-01  3.27465039E-04
------------------------------------------------------------------------------------------------
  Sum                            4.00748079E+03  1.65011926E+03  1.96934397E-09  3.59999996E+02
```

The error bar is the root of the sum of the squares of the two changes in each element's mean. It covers the settings and the choice between these two functionals, and not the choice of how to divide space.

| Element | First run (e) | Lighter settings (e) | HSE06 (e) | ± |
| --- | --- | --- | --- | --- |
| Rb | +0.874 | +0.875 | +0.878 | 0.003 |
| K | +0.867 | +0.867 | +0.870 | 0.003 |
| V | +2.196 | +2.178 | +2.241 | 0.065 |
| Ag | +0.833 | +0.837 | +0.812 | 0.025 |
| Au | +0.496 | +0.498 | +0.512 | 0.015 |
| O | -1.002 | -0.996 | -1.015 | 0.020 |

Hirshfeld's rule divides space otherwise. It shares the density at each point among the atoms in proportion to their free, neutral densities, and usually gives smaller charges. Here it was applied to the smooth valence density of the first run.

```
* Integrated atomic properties
# Integrable properties 1 to 4
# Id   cp   ncp   Name  Z   mult     Volume            Pop             Lap          electrons
  1    1    1      O    8   --   6.09913127E+01  8.29273913E+00 -2.13185140E+00  6.31033857E+00
  2    2    2      O    8   --   6.15382960E+01  8.32677787E+00 -2.12134201E+00  6.31287649E+00
  3    3    2      O    8   --   6.15382960E+01  8.32677787E+00 -2.12134201E+00  6.31287649E+00
  4    4    3      O    8   --   6.16982351E+01  8.29073221E+00 -2.10292496E+00  6.30667510E+00
  5    5    4      O    8   --   6.56135116E+01  8.27548661E+00 -1.62369028E+00  6.30837633E+00
  6    6    5      O    8   --   6.82093095E+01  8.30508910E+00 -1.53327972E+00  6.28151997E+00
  7    7    5      O    8   --   6.82093095E+01  8.30508910E+00 -1.53327972E+00  6.28151997E+00
  8    8    6      O    8   --   6.20963820E+01  8.26652394E+00 -1.67608814E+00  6.30837724E+00
  9    9    7      O    8   --   6.81052320E+01  8.26801993E+00 -1.71702537E+00  6.29488807E+00
  10   10   8      O    8   --   6.35601682E+01  8.28350770E+00 -1.79704751E+00  6.25754933E+00
  11   11   8      O    8   --   6.35601682E+01  8.28350770E+00 -1.79704751E+00  6.25754933E+00
  12   12   9      O    8   --   6.92644251E+01  8.37170672E+00 -1.73478707E+00  6.29895754E+00
  13   13   3      O    8   --   6.16982351E+01  8.29073221E+00 -2.10292496E+00  6.30667510E+00
  14   14   10     O    8   --   6.21057339E+01  8.25606727E+00 -2.12139036E+00  6.30659230E+00
  15   15   9      O    8   --   6.92644251E+01  8.37170672E+00 -1.73478707E+00  6.29895754E+00
  16   16   11     O    8   --   6.83266423E+01  8.32500990E+00 -1.74319563E+00  6.29760704E+00
  17   17   6      O    8   --   6.20963820E+01  8.26652394E+00 -1.67608814E+00  6.30837724E+00
  18   18   12     O    8   --   6.31820421E+01  8.27166107E+00 -1.69794941E+00  6.30958494E+00
  19   19   10     O    8   --   6.21057339E+01  8.25606727E+00 -2.12139036E+00  6.30659230E+00
  20   20   1      O    8   --   6.09913127E+01  8.29273913E+00 -2.13185140E+00  6.31033857E+00
  21   21   4      O    8   --   6.56135116E+01  8.27548661E+00 -1.62369028E+00  6.30837633E+00
  22   22   12     O    8   --   6.31820421E+01  8.27166107E+00 -1.69794941E+00  6.30958494E+00
  23   23   11     O    8   --   6.83266423E+01  8.32500990E+00 -1.74319563E+00  6.29760704E+00
  24   24   7      O    8   --   6.81052320E+01  8.26801993E+00 -1.71702537E+00  6.29488807E+00
  25   25   13     K    19  --   1.64181914E+02  2.11337515E+01  1.98052923E+00  8.72113765E+00
  26   26   13     K    19  --   1.64181914E+02  2.11337515E+01  1.98052923E+00  8.72113765E+00
  27   27   14     K    19  --   1.72186273E+02  1.81501354E+01  1.96929967E+00  8.69779015E+00
  28   28   15     V    23  --   1.47735242E+02  2.19041819E+01  4.09574732E+00  1.24471083E+01
  29   29   16     V    23  --   1.40916485E+02  2.30538655E+01  4.15868981E+00  1.24648956E+01
  30   30   16     V    23  --   1.40916485E+02  2.30538655E+01  4.15868981E+00  1.24648956E+01
  31   31   17     V    23  --   1.48792205E+02  2.52815417E+01  3.97865678E+00  1.24392360E+01
  32   32   17     V    23  --   1.48792205E+02  2.52815417E+01  3.97865678E+00  1.24392360E+01
  33   33   18     V    23  --   1.48100739E+02  2.18135777E+01  4.03973107E+00  1.24391504E+01
  34   34   18     V    23  --   1.48100739E+02  2.18135777E+01  4.03973107E+00  1.24391504E+01
  35   35   15     V    23  --   1.47735242E+02  2.19041819E+01  4.09574732E+00  1.24471083E+01
  36   36   19     Rb   37  --   1.91674920E+02  6.40709291E+01  2.08983388E+00  8.68688712E+00
  37   37   20     Ag   47  --   1.46018961E+02  4.58051514E+01  1.09651871E+00  1.85865602E+01
  38   38   20     Ag   47  --   1.46018961E+02  4.58051514E+01  1.09651871E+00  1.85865602E+01
  39   39   21     Ag   47  --   1.41247967E+02  4.50511743E+01  1.07314136E+00  1.85924993E+01
  40   40   22     Au   79  --   1.61497959E+02  5.52549857E+02  1.69122935E-01  1.86399588E+01
------------------------------------------------------------------------------------------------
  Sum                            4.00748079E+03  1.19687288E+03 -6.64230948E-10  3.59999997E+02
```

critic2 took 18.6 s, reading the grids included, with 16 threads (AMD EPYC).

| Element | Valence | Mean N | Hirshfeld charge (e) | Bader charge (e) |
| --- | --- | --- | --- | --- |
| Rb | 9 | 8.687 | +0.313 | +0.874 |
| K | 9 | 8.713 | +0.287 | +0.867 |
| V | 13 | 12.448 | +0.552 | +2.196 |
| Ag | 19 | 18.589 | +0.411 | +0.833 |
| Au | 19 | 18.640 | +0.360 | +0.496 |
| O | 6 | 6.299 | -0.299 | -1.002 |

The nominal charges are oxidation states that were assumed with the composition, and not calculated, so they need not be this structure's. Against them the mean Bader charges are Rb +0.87 for +1 (87%), K +0.87 for +1 (87%), V +2.20 for +5 (44%), Ag +0.83 for +1 (83%), Au +0.50 for +1 (50%) and O -1.00 for -2 (50%).

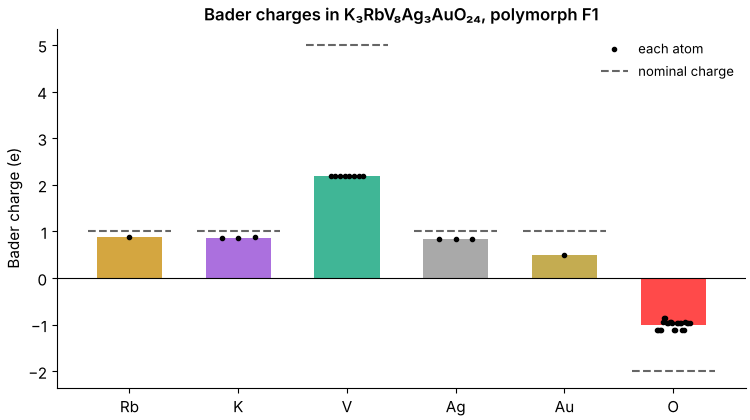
The Bader charge of each atom (dots) and each element's mean (bars), with the assumed nominal charges (dashed).

Neighbours are pairs with no third atom in the sphere that they span, and within 1.2 times either atom's nearest distance, with each distance scaled by the two covalent radii. A contact with under a fifth of the density of the densest one between the same elements is left out, as is one whose line dips twice. Along each pair's straight line the density of all electrons was interpolated, and its least value found. That lies close to the bond critical point of an unbent bond. It is low where closed shells touch, and higher where electrons are shared. Its place divides the distance into two radii.

| Pair | Distance (Å) | In the cell | Least density (e/Å³) | First radius (Å) | Second radius (Å) |
| --- | --- | --- | --- | --- | --- |
| V2–O5 | 1.616 | 2 | 1.779 | 0.84 | 0.78 |
| V1–O4 | 1.641 | 2 | 1.661 | 0.85 | 0.79 |
| V3–O7 | 1.644 | 2 | 1.640 | 0.85 | 0.79 |
| V1–O9 | 1.646 | 2 | 1.630 | 0.86 | 0.79 |
| V4–O11 | 1.646 | 2 | 1.632 | 0.86 | 0.79 |
| V3–O6 | 1.652 | 2 | 1.605 | 0.84 | 0.81 |
| V4–O12 | 1.652 | 2 | 1.606 | 0.84 | 0.81 |
| V2–O8 | 1.718 | 2 | 1.363 | 0.88 | 0.84 |
| V2–O2 | 1.789 | 2 | 1.069 | 0.91 | 0.88 |
| V2–O3 | 1.791 | 2 | 1.059 | 0.91 | 0.88 |
| V4–O1 | 1.796 | 2 | 1.042 | 0.92 | 0.88 |
| V3–O10 | 1.800 | 2 | 1.029 | 0.90 | 0.90 |
| V4–O10 | 1.800 | 2 | 1.032 | 0.92 | 0.88 |
| V1–O1 | 1.803 | 2 | 1.026 | 0.92 | 0.88 |
| V3–O3 | 1.804 | 2 | 1.020 | 0.92 | 0.88 |
| V1–O2 | 1.818 | 2 | 0.979 | 0.91 | 0.91 |
| Au–O8 | 2.025 | 2 | 0.811 | 1.07 | 0.95 |
| Ag1–O4 | 2.333 | 2 | 0.337 | 1.24 | 1.10 |
| Ag2–O12 | 2.367 | 2 | 0.312 | 1.25 | 1.11 |
| Ag1–O9 | 2.372 | 2 | 0.305 | 1.26 | 1.11 |
| Ag2–O11 | 2.380 | 2 | 0.301 | 1.26 | 1.12 |
| Ag1–O6 | 2.382 | 2 | 0.301 | 1.26 | 1.12 |
| Ag1–O7 | 2.382 | 2 | 0.298 | 1.26 | 1.12 |
| Ag2–O6 | 2.422 | 2 | 0.278 | 1.28 | 1.14 |
| K1–O6 | 2.639 | 2 | 0.135 | 1.35 | 1.29 |
| K2–O12 | 2.653 | 2 | 0.130 | 1.35 | 1.30 |
| K1–O4 | 2.657 | 2 | 0.128 | 1.36 | 1.30 |
| K1–O11 | 2.783 | 2 | 0.100 | 1.42 | 1.36 |
| K1–O1 | 2.783 | 2 | 0.099 | 1.42 | 1.36 |
| K1–O2 | 2.830 | 2 | 0.090 | 1.44 | 1.39 |
| K1–O10 | 2.833 | 2 | 0.091 | 1.44 | 1.39 |
| K2–O1 | 2.836 | 2 | 0.089 | 1.45 | 1.39 |
| K2–O9 | 2.905 | 2 | 0.076 | 1.48 | 1.42 |
| K2–O10 | 2.951 | 2 | 0.068 | 1.51 | 1.45 |
| Rb–O5 | 2.774 | 2 | 0.129 | 1.47 | 1.30 |
| Rb–O3 | 2.931 | 2 | 0.097 | 1.55 | 1.38 |
| Rb–O2 | 2.985 | 2 | 0.086 | 1.58 | 1.40 |
| Rb–O7 | 3.011 | 2 | 0.082 | 1.60 | 1.42 |
| K1–Au | 3.180 | 2 | 0.090 | 1.46 | 1.72 |
| Rb–Ag1 | 3.505 | 2 | 0.048 | 1.75 | 1.75 |
| K1–Ag2 | 3.416 | 2 | 0.045 | 1.61 | 1.81 |

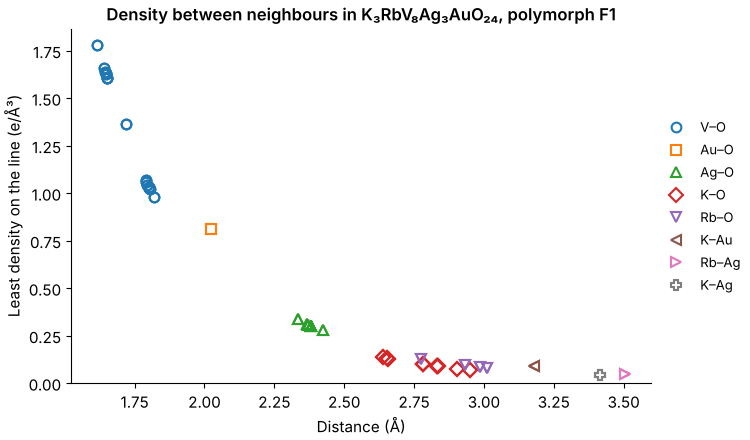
The least electron density on the straight line between each pair of neighbours, against their distance.

This is the density in e/Å³ along the densest contact of each pair of elements, against the share of the way from the first atom to the second.

| Share | V–O, 1.62 Å | Au–O, 2.02 Å | Ag–O, 2.33 Å | K–O, 2.64 Å | Rb–O, 2.77 Å | K–Au, 3.18 Å | Rb–Ag, 3.50 Å | K–Ag, 3.42 Å |
| --- | --- | --- | --- | --- | --- | --- | --- | --- |
| 0.15 | 25.4 | 77.5 | 20.6 | 5.04 | 10.9 | 4.04 | 4.11 | 3.71 |
| 0.20 | 13.2 | 23.7 | 13.2 | 3.55 | 3.51 | 2.48 | 2.02 | 2.04 |
| 0.25 | 10.1 | 11.9 | 7.09 | 2.24 | 2.07 | 1.22 | 1.05 | 0.908 |
| 0.30 | 6.93 | 6.33 | 3.42 | 1.23 | 1.24 | 0.551 | 0.491 | 0.374 |
| 0.35 | 4.46 | 3.32 | 1.65 | 0.632 | 0.696 | 0.248 | 0.221 | 0.155 |
| 0.40 | 2.91 | 1.82 | 0.84 | 0.325 | 0.377 | 0.127 | 0.103 | 0.073 |
| 0.45 | 2.1 | 1.12 | 0.484 | 0.184 | 0.212 | 0.0912 | 0.0582 | 0.0476 |
| 0.50 | 1.8 | 0.852 | 0.352 | 0.137 | 0.14 | 0.103 | 0.0483 | 0.048 |
| 0.55 | 1.84 | 0.821 | 0.348 | 0.153 | 0.133 | 0.158 | 0.0604 | 0.067 |
| 0.60 | 2.16 | 0.972 | 0.45 | 0.232 | 0.184 | 0.272 | 0.101 | 0.116 |
| 0.65 | 2.74 | 1.32 | 0.688 | 0.401 | 0.314 | 0.515 | 0.199 | 0.228 |
| 0.70 | 3.61 | 1.92 | 1.16 | 0.741 | 0.59 | 1.06 | 0.453 | 0.518 |
| 0.75 | 4.78 | 2.86 | 1.99 | 1.41 | 1.16 | 2.38 | 1.18 | 1.34 |
| 0.80 | 6.17 | 4.23 | 3.38 | 2.66 | 2.28 | 5.77 | 3.42 | 3.82 |
| 0.85 | 8.46 | 5.96 | 5.38 | 4.75 | 4.27 | 14.2 | 9.74 | 10.4 |

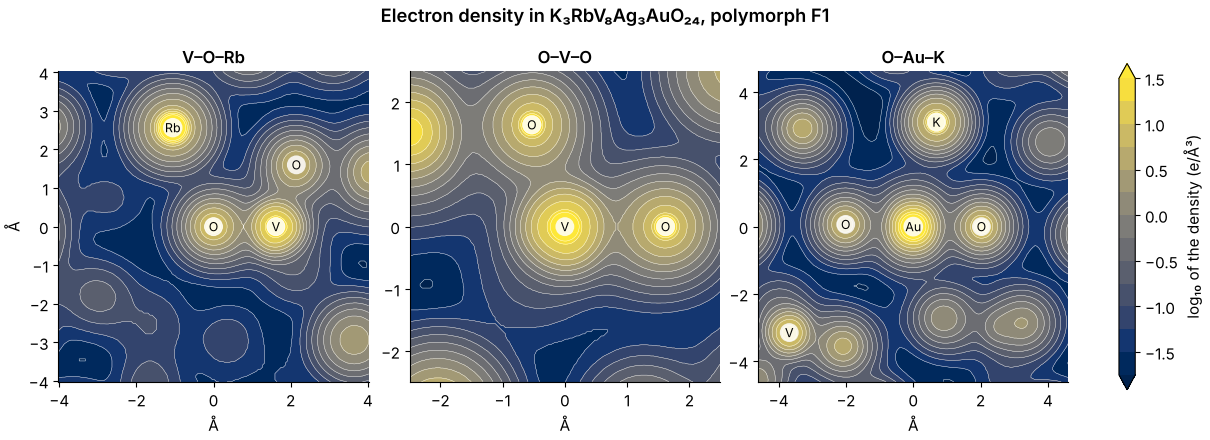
The density of all electrons in planes through V–O–Rb, O–V–O and O–Au–K, with contours a quarter of a decade apart. Atoms within 0.35 Å of a plane are labelled.

The electron localisation function, ELF, is near 1 where electrons pair, 0.5 in a uniform gas, and near 0 between closed shells. It was found from the smooth valence orbitals on a grid of 48×48×70 points, so it is only qualitative near a nucleus, and means nothing inside the cores. These are its values along the same lines.

| Share | V–O | Au–O | Ag–O | K–O | Rb–O | K–Au | Rb–Ag | K–Ag |
| --- | --- | --- | --- | --- | --- | --- | --- | --- |
| 0.25 | 0.71 | 0.60 | 0.62 | 0.87 | 0.89 | 0.86 | 0.88 | 0.84 |
| 0.30 | 0.70 | 0.53 | 0.55 | 0.85 | 0.88 | 0.75 | 0.81 | 0.68 |
| 0.35 | 0.61 | 0.42 | 0.43 | 0.73 | 0.83 | 0.39 | 0.58 | 0.30 |
| 0.40 | 0.47 | 0.29 | 0.27 | 0.42 | 0.63 | 0.09 | 0.18 | 0.05 |
| 0.45 | 0.35 | 0.19 | 0.14 | 0.11 | 0.25 | 0.03 | 0.03 | 0.01 |
| 0.50 | 0.34 | 0.18 | 0.09 | 0.03 | 0.05 | 0.08 | 0.02 | 0.02 |
| 0.55 | 0.47 | 0.29 | 0.13 | 0.08 | 0.04 | 0.24 | 0.04 | 0.05 |
| 0.60 | 0.65 | 0.53 | 0.35 | 0.33 | 0.19 | 0.37 | 0.10 | 0.11 |
| 0.65 | 0.76 | 0.74 | 0.65 | 0.67 | 0.53 | 0.42 | 0.18 | 0.18 |
| 0.70 | 0.78 | 0.81 | 0.81 | 0.82 | 0.76 | 0.46 | 0.27 | 0.29 |
| 0.75 | 0.73 | 0.80 | 0.84 | 0.86 | 0.84 | 0.53 | 0.41 | 0.43 |

| Pair | Mean ELF where the density is least |
| --- | --- |
| V–O | 0.31 |
| Au–O | 0.23 |
| Ag–O | 0.09 |
| K–O | 0.03 |
| Rb–O | 0.03 |
| K–Au | 0.04 |
| Rb–Ag | 0.02 |
| K–Ag | 0.02 |

Its maxima above 0.6 that lie over 0.45 Å from every nucleus mark bonding pairs, lone pairs, or the closed outer shell of an anion or a cation. One this close to a heavy atom can lie inside its core. In a void with almost no density the function is unreliable. Those over 0.5 Å beyond the nearest atom's covalent radius aren't listed. This is the highest beside each site.

| Nearest site | ELF | Fractional position | Distance (Å) | Next nearest | Its distance (Å) |
| --- | --- | --- | --- | --- | --- |
| Rb | 0.90 | 0.292 0.771 0.043 | 0.76 | O5 | 2.37 |
| O8 | 0.88 | 0.042 0.396 0.000 | 0.66 | V2 | 2.26 |
| K2 | 0.88 | 0.292 0.771 0.543 | 0.67 | O9 | 2.35 |
| K1 | 0.88 | 0.729 0.229 0.700 | 0.67 | O6 | 2.27 |
| O4 | 0.88 | 0.958 0.250 0.214 | 0.61 | K1 | 2.08 |
| O12 | 0.87 | 0.042 0.771 0.557 | 0.61 | K2 | 2.09 |
| O6 | 0.87 | 0.958 0.208 0.700 | 0.61 | K1 | 2.05 |
| O5 | 0.87 | 0.021 0.833 0.043 | 0.57 | V2 | 2.15 |
| O11 | 0.87 | 0.979 0.396 0.486 | 0.60 | V4 | 2.06 |
| O9 | 0.87 | 0.354 0.938 0.743 | 0.57 | Ag1 | 2.12 |
| O7 | 0.87 | 0.021 0.604 0.786 | 0.59 | V3 | 2.14 |
| O2 | 0.86 | 0.604 0.583 0.871 | 0.62 | V1 | 2.09 |
| O3 | 0.86 | 0.417 0.375 0.871 | 0.63 | V3 | 2.09 |
| O1 | 0.86 | 0.438 0.375 0.371 | 0.58 | V4 | 2.05 |
| O10 | 0.86 | 0.562 0.646 0.386 | 0.62 | V3 | 2.09 |
| V1 | 0.83 | 0.271 0.417 0.243 | 0.51 | O9 | 1.62 |
| V2 | 0.83 | 0.771 0.583 0.014 | 0.48 | O3 | 1.63 |
| V4 | 0.83 | 0.750 0.583 0.500 | 0.48 | O11 | 1.57 |
| V3 | 0.83 | 0.604 0.750 0.257 | 0.49 | O3 | 1.63 |
| Au | 0.64 | 0.708 0.229 0.000 | 0.51 | O8 | 1.70 |
| Ag2 | 0.62 | 0.938 0.125 0.543 | 0.54 | O6 | 1.89 |
| Ag1 | 0.62 | 0.104 0.854 0.243 | 0.52 | O9 | 1.86 |

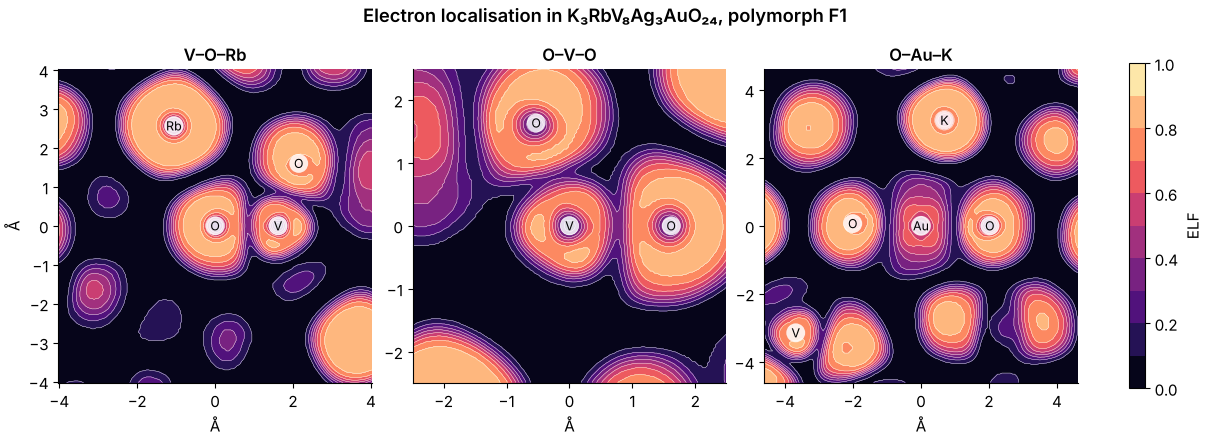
The electron localisation function of the valence electrons in planes through V–O–Rb, O–V–O and O–Au–K. Atoms within 0.35 Å of a plane are labelled, and values inside their cores mean nothing. Any specks or ragged edges where the density is low are numerical noise.

VASP averages an electron's electrostatic energy in the smooth density over a small sphere round each nucleus. Between atoms of one element, a lower energy tends to bind the core electrons more tightly. It isn't a core level, which also feels exchange and correlation, and the true shape of the atom's own shells inside its sphere. So calculated core levels can split by more or less. These are VASP's values in eV, with the atoms in order of atomic number.

```
 average (electrostatic) potential at core
       1-121.4052       2-121.4147       3-121.4147       4-121.4682       5-120.8773
       6-121.2014       7-121.2014       8-120.9933       9-120.8624      10-121.3596
      11-121.3596      12-120.8258      13-121.4682      14-121.4035      15-120.8258
      16-120.8712      17-120.9933      18-120.9448      19-121.4035      20-121.4052
      21-120.8773      22-120.9448      23-120.8712      24-120.8624      25 -81.9132
      26 -81.9132      27 -81.8891      28-104.5404      29-104.8170      30-104.8170
      31-104.5757      32-104.5757      33-104.5730      34-104.5730      35-104.5404
      36 -56.6186      37 -94.2773      38 -94.2773      39 -94.2926      40 -95.6679
```

| Site | Energy at the core (eV) | Below the element's mean (eV) | Madelung potential of the Bader charges (V) | Of the nominal charges (V) |
| --- | --- | --- | --- | --- |
| K1 | -81.913 | +0.01 | -7.85 | -10.36 |
| K2 | -81.889 | -0.02 | -8.26 | -11.38 |
| Rb | -56.619 | 0.00 | -7.59 | -10.32 |
| V1 | -104.540 | -0.09 | -24.48 | -51.83 |
| V2 | -104.817 | +0.19 | -24.09 | -51.34 |
| V3 | -104.576 | -0.05 | -24.42 | -51.81 |
| V4 | -104.573 | -0.05 | -24.39 | -51.70 |
| Ag1 | -94.277 | -0.01 | -10.38 | -18.85 |
| Ag2 | -94.293 | +0.01 | -10.21 | -18.64 |
| Au | -95.668 | 0.00 | -6.33 | -12.89 |
| O1 | -121.405 | +0.27 | +15.91 | +33.59 |
| O2 | -121.415 | +0.28 | +15.89 | +33.76 |
| O3 | -121.468 | +0.33 | +15.95 | +34.07 |
| O4 | -120.877 | -0.26 | +11.48 | +24.05 |
| O5 | -121.201 | +0.07 | +10.70 | +23.25 |
| O6 | -120.993 | -0.14 | +12.01 | +23.65 |
| O7 | -120.862 | -0.27 | +12.01 | +25.70 |
| O8 | -121.360 | +0.22 | +11.44 | +25.82 |
| O9 | -120.826 | -0.31 | +11.98 | +25.43 |
| O10 | -121.403 | +0.27 | +15.85 | +33.57 |
| O11 | -120.871 | -0.26 | +12.17 | +25.79 |
| O12 | -120.945 | -0.19 | +12.03 | +23.69 |

The Madelung potentials are Ewald sums over point charges at the other nuclei. A higher one binds electrons more tightly, but it leaves out the atom's own charge and the shapes of its neighbours, so it need not follow small shifts. Their energy, E = ½ Σ qV, is -10.04 eV per atom with the Bader charges and -43.85 with the nominal ones.

## Elastic constants of K3RbV8Ag3AuO24, polymorph F1

The elastic tensor says how hard the crystal is to deform in each way, and so whether it is mechanically stable, how stiff a polycrystal or a film of it would be, and how fast sound travels in it. It is found here by straining the cell a little, relaxing the atoms and reading the stress.

This polymorph has several orderings, and the values are for one of them: F1-1, 40 atoms in C2, standing for 91% of the weight at 300 K.

### The set-up

The calculations are in VASP, with the projector augmented-wave method, plane waves up to 600 eV and r²SCAN+rVV10. The cell has 40 atoms, and its k-mesh is 3×3×2, centred on Γ. There is no spin polarisation or spin–orbit coupling. Every distorted cell keeps that mesh and the same Fourier grids, of which the finer is 108×108×180, so that the errors of the grids cancel between cells. VASP calculates one fixed geometry at a time, which is called a point, and a quasi-Newton optimiser outside it moves the atoms between points, with a first guess at the curvatures that it corrects as it goes. The first point of a run starts from rough orbitals in PBE.

These settings move the minimum a little, so the cell was relaxed again, from where an earlier relaxation had ended, and then the atoms alone. The points' volumes were 593.85, 582.05, 592.88, 592.72, 592.72, 592.72, 592.72, 592.72, 592.72, 592.72, 592.72, 592.72, 592.72, 592.72, 592.72, 592.72, 592.72, 592.72 and 592.72 Å³. The second is a deliberate change, which tests the stress against the energy. A soft crystal's stress depends strongly on where its atoms sit, so the limit on forces is 3 meV/Å, or 6 after eight points. A relaxation that never meets its limits ends by calculating its best geometry again. VASP's input for the last of these points was:

```
ENCUT = 600
PREC = Normal
LASPH = True
GGA_COMPAT = False
LMAXMIX = 6
LREAL = False
ISIF = 2
ALGO = Normal
EDIFF = 2e-06
NELM = 100
NELMIN = 14
NBANDS = 216
ISMEAR = 0
SIGMA = 0.03
NGXF = 108
NGYF = 108
NGZF = 180
NGX = 48
NGY = 48
NGZ = 72
AMIX = 0.4
AMIX_MAG = 0.6
BMIX_MAG = 0.3
AMIN = 0.1
METAGGA = R2SCAN
LUSE_VDW = True
IVDW_NL = 2
BPARAM = 11.95
CPARAM = 0.0093
```

At the first point the electrons settled in these cycles, whose columns are the step, the energy in eV, its change, the change of the band energy, the number of evaluations, and the residuals of the orbitals and of the density:

```
DAV:   1    -0.594403107534E+03   -0.59440E+03   -0.65112E+01  6960   0.134E+02    0.139E+02
DAV:   2    -0.925863128662E+03   -0.33146E+03   -0.16574E+03  6405   0.782E+02    0.188E+02
DAV:   3    -0.694952916673E+03    0.23091E+03   -0.66420E+02  6825   0.194E+02    0.825E+01
DAV:   4    -0.578237852205E+03    0.11672E+03   -0.11525E+02  6765   0.918E+01    0.568E+01
DAV:   5    -0.508605124332E+03    0.69633E+02   -0.14878E+02  6600   0.108E+02    0.284E+01
DAV:   6    -0.500345957092E+03    0.82592E+01   -0.54763E+01  6840   0.569E+01    0.169E+01
DAV:   7    -0.499830774950E+03    0.51518E+00   -0.12435E+01  6960   0.373E+01    0.117E+01
DAV:   8    -0.500068859114E+03   -0.23808E+00   -0.42689E+00  6735   0.248E+01    0.104E+01
DAV:   9    -0.499328163440E+03    0.74070E+00   -0.27829E+00  6705   0.278E+01    0.440E+00
DAV:  10    -0.499211505107E+03    0.11666E+00   -0.62077E-01  6960   0.727E+00    0.239E+00
DAV:  11    -0.499207519362E+03    0.39857E-02   -0.13986E-01  7200   0.498E+00    0.234E+00
DAV:  12    -0.499109865043E+03    0.97654E-01   -0.17267E-01  6600   0.578E+00    0.926E-01
DAV:  13    -0.499118238892E+03   -0.83738E-02   -0.12409E-01  6540   0.314E+00    0.104E+00
DAV:  14    -0.499111463089E+03    0.67758E-02   -0.13766E-02  7020   0.119E+00    0.632E-01
DAV:  15    -0.499107542507E+03    0.39206E-02   -0.97965E-03  6780   0.137E+00    0.280E-01
DAV:  16    -0.499107799157E+03   -0.25665E-03   -0.36637E-03  7020   0.769E-01    0.221E-01
DAV:  17    -0.499107756324E+03    0.42833E-04   -0.12737E-03  7200   0.246E-01    0.173E-01
DAV:  18    -0.499107419420E+03    0.33690E-03   -0.11336E-03  6765   0.461E-01    0.799E-02
DAV:  19    -0.499107470049E+03   -0.50629E-04   -0.43726E-04  7185   0.119E-01    0.883E-02
DAV:  20    -0.499107423016E+03    0.47033E-04   -0.72086E-05  6750   0.920E-02    0.494E-02
DAV:  21    -0.499107415081E+03    0.79347E-05   -0.61479E-05  6810   0.621E-02    0.249E-02
DAV:  22    -0.499107418974E+03   -0.38929E-05   -0.18286E-05  4575   0.549E-02    0.267E-02
DAV:  23    -0.499107414094E+03    0.48806E-05   -0.32451E-06  3240   0.318E-02    0.137E-02
DAV:  24    -0.499107412251E+03    0.18424E-05   -0.47876E-06  3450   0.236E-02
```

For each point the next listing has VASP's last cycle, its energy in eV and its stress, and then the largest force. The stress is in kbar, in the order xx, yy, zz, xy, yz, zx, and is positive in compression. Below, stresses are multiplied by −0.1, to be in GPa and positive in tension, and are put in the order xx, yy, zz, yz, xz, xy.

```
point 1
DAV:  24    -0.499107412251E+03    0.18424E-05   -0.47876E-06  3450   0.236E-02
   1 F= -.49910741E+03 E0= -.49910741E+03  d E =-.186740E-12
  in kB      -6.91360    -6.70940    -7.12481     0.00000     0.00000     0.02217
  largest force 18.9 meV/Å
point 2
DAV:  15    -0.499067054755E+03    0.18864E-05   -0.35932E-06  3810   0.244E-02
   1 F= -.49906705E+03 E0= -.49906705E+03  d E =-.787189E-21
  in kB       0.54730     0.03824     1.01487     0.00000    -0.00000    -0.09992
  largest force 62.5 meV/Å
point 3
DAV:  15    -0.499106865838E+03    0.14761E-05   -0.59077E-06  3765   0.335E-02
   1 F= -.49910687E+03 E0= -.49910687E+03  d E =-.245081E-91
  in kB      -6.56736    -6.59966    -6.53837     0.00000     0.00000     0.01653
  largest force 18.9 meV/Å
point 4
DAV:  11    -0.499107554554E+03    0.79763E-06   -0.19120E-05  5310   0.231E-02
   1 F= -.49910755E+03 E0= -.49910755E+03  d E =-.745093E-93
  in kB      -6.38112    -6.44767    -6.33208     0.00000     0.00000    -0.04726
  largest force 6.8 meV/Å
point 5
DAV:   5    -0.499107555049E+03   -0.97883E-07   -0.95796E-07  2160   0.986E-03
   1 F= -.49910756E+03 E0= -.49910756E+03  d E =-.323910E-92
  in kB      -6.34474    -6.41362    -6.29688     0.00000     0.00000    -0.04471
  largest force 16.1 meV/Å
point 6
DAV:  10    -0.499107088211E+03    0.13188E-05   -0.10072E-05  3885   0.331E-02
   1 F= -.49910709E+03 E0= -.49910709E+03  d E =-.134786E-90
  in kB      -6.73389    -6.72784    -6.45902     0.00000     0.00000     0.05812
  largest force 33.1 meV/Å
point 7
DAV:  11    -0.499107575312E+03    0.82362E-06   -0.21534E-06  2565   0.178E-02
   1 F= -.49910758E+03 E0= -.49910758E+03  d E =-.412609E-89
  in kB      -6.38562    -6.34946    -6.21193     0.00000     0.00000     0.02726
  largest force 22.5 meV/Å
point 8
DAV:   8    -0.499107497792E+03   -0.15300E-06   -0.95771E-06  4470   0.386E-02
   1 F= -.49910750E+03 E0= -.49910750E+03  d E =-.141320E-88
  in kB      -6.47752    -6.42406    -6.18664     0.00000     0.00000     0.02971
  largest force 16.3 meV/Å
point 9
DAV:  14    -0.499107516460E+03   -0.49040E-07   -0.64321E-07  2160   0.922E-03
   1 F= -.49910752E+03 E0= -.49910752E+03  d E =-.516190E-88
  in kB      -6.47962    -6.55778    -6.34805     0.00000     0.00000    -0.02094
  largest force 5.9 meV/Å
point 10
DAV:  14    -0.499107562281E+03   -0.76216E-07   -0.89417E-07  2160   0.931E-03
   1 F= -.49910756E+03 E0= -.49910756E+03  d E =-.179860E-87
  in kB      -6.57040    -6.56425    -6.44414     0.00000     0.00000     0.01096
  largest force 13.2 meV/Å
point 11
DAV:  14    -0.499106329631E+03   -0.22329E-06   -0.89491E-07  2520   0.116E-02
   1 F= -.49910633E+03 E0= -.49910633E+03  d E =-.596986E-86
  in kB      -6.64713    -6.51729    -6.48523     0.00000     0.00000     0.07890
  largest force 17.0 meV/Å
point 12
DAV:  14    -0.499107465563E+03   -0.12826E-06   -0.10714E-06  2340   0.121E-02
   1 F= -.49910747E+03 E0= -.49910747E+03  d E =-.287410E-86
  in kB      -6.50200    -6.40109    -6.35856     0.00000     0.00000     0.01939
  largest force 15.5 meV/Å
point 13
DAV:  14    -0.499107564372E+03   -0.41444E-07   -0.52330E-07  2160   0.863E-03
   1 F= -.49910756E+03 E0= -.49910756E+03  d E =-.474118E-86
  in kB      -6.44333    -6.40000    -6.28544     0.00000     0.00000     0.01326
  largest force 10.8 meV/Å
point 14
DAV:  14    -0.499107500814E+03   -0.10946E-06   -0.10057E-06  2175   0.114E-02
   1 F= -.49910750E+03 E0= -.49910750E+03  d E =-.916896E-88
  in kB      -6.39458    -6.40803    -6.20628     0.00000     0.00000    -0.08060
  largest force 8.8 meV/Å
point 15
DAV:  14    -0.499107188076E+03   -0.17308E-06   -0.16928E-06  2340   0.116E-02
   1 F= -.49910719E+03 E0= -.49910719E+03  d E =-.101977E-86
  in kB      -6.41134    -6.43403    -6.07853     0.00000     0.00000    -0.04219
  largest force 10.9 meV/Å
point 16
DAV:  14    -0.499107534401E+03   -0.52321E-07   -0.89820E-07  2160   0.108E-02
   1 F= -.49910753E+03 E0= -.49910753E+03  d E =-.630605E-87
  in kB      -6.42623    -6.42433    -6.21233     0.00000     0.00000    -0.04396
  largest force 22.2 meV/Å
point 17
DAV:  14    -0.499107422264E+03   -0.68547E-07   -0.68083E-07  2160   0.900E-03
   1 F= -.49910742E+03 E0= -.49910742E+03  d E =-.478240E-85
  in kB      -6.48559    -6.40582    -6.25829     0.00000     0.00000     0.06403
  largest force 19.5 meV/Å
point 18
DAV:  14    -0.499107594014E+03   -0.33462E-07   -0.44926E-07  2160   0.638E-03
   1 F= -.49910759E+03 E0= -.49910759E+03  d E =-.108478E-86
  in kB      -6.42805    -6.42939    -6.24124     0.00000     0.00000    -0.02500
  largest force 3.7 meV/Å
point 19
DAV:  14    -0.499107594053E+03   -0.32451E-08   -0.49517E-08  2115   0.229E-03
   1 F= -.49910759E+03 E0= -.49910759E+03  d E =-.130980E-86
  in kB      -6.41857    -6.41769    -6.23048     0.00000     0.00000    -0.02501
  largest force 4.0 meV/Å
```

The last point's cell, and its atoms' positions in Å and forces in eV/Å, follow. The atoms are in the order 24 O, 3 K, 8 V, 1 Rb, 3 Ag and 1 Au.

```
  volume of cell :      592.72
      direct lattice vectors                 reciprocal lattice vectors
     5.344360874 -4.922104787  0.002623643     0.093547312 -0.101582559  0.018830130
     5.344360874  4.922104787  0.002623643     0.093547312  0.101582559  0.018830130
    -2.267539521 -0.000000000 11.265043365    -0.000043575  0.000000000  0.088761415

 POSITION                                       TOTAL-FORCE (eV/Angst)
 -----------------------------------------------------------------------------------
      5.46180     -0.11045      7.12431         0.001139      0.000174     -0.000288
      3.44923     -0.07123      1.30960        -0.000187     -0.000827     -0.000051
      4.97196     -0.07123      9.96069         0.000187     -0.000827      0.000051
      1.63954     -0.19678      9.71662         0.000868      0.000718      0.000784
      7.41481      0.96067      8.79926         0.000234      0.000641      0.000586
     -0.84533     -0.76386     10.77807         0.000010      0.000353      0.000373
      9.26651     -0.76386      0.49222        -0.000010      0.000353     -0.000373
     -0.30353      0.76839      7.90537         0.000360     -0.000599      0.001060
      1.75556      2.37734      8.62414        -0.000405      0.001994      0.000432
      5.09705     -2.61127     11.25265        -0.000334     -0.000373      0.000908
      3.32414     -2.61127      0.01764         0.000334     -0.000373     -0.000908
      5.09165      2.31627      8.38144        -0.001121     -0.000728      0.000332
      6.78164     -0.19678      1.55367        -0.000868      0.000718     -0.000784
      2.27841      0.14494      6.92681         0.000209      0.000318      0.000163
      3.32953      2.31627      2.88885         0.001121     -0.000728     -0.000332
      5.90251     -2.37508      5.49337        -0.000376     -0.000560     -0.000190
      8.72471      0.76839      3.36492        -0.000360     -0.000599     -0.001060
      0.37221     -0.86047      5.08623        -0.000936     -0.001004      0.000284
      6.14277      0.14494      4.34348        -0.000209      0.000318     -0.000163
      2.95938     -0.11045      4.14598        -0.001139      0.000174      0.000288
      1.00637      0.96067      2.47103        -0.000234      0.000641     -0.000586
      8.04897     -0.86047      6.18406         0.000936     -0.001004     -0.000284
      2.51867     -2.37508      5.77692         0.000376     -0.000560      0.000190
      6.66562      2.37734      2.64615         0.000405      0.001994     -0.000432
      3.68102     -1.91940      8.25957        -0.000195      0.000327     -0.000367
      4.74016     -1.91940      3.01072         0.000195      0.000327      0.000367
      4.21059      1.94904      5.63515        -0.000000     -0.000652      0.000000
      5.78814      0.84364      8.61883         0.000158      0.000864     -0.000299
      0.73441     -0.93671     11.07398         0.000457      0.000560     -0.001592
      7.68678     -0.93671      0.19631        -0.000457      0.000560      0.001592
      1.30553      0.83501      8.27444        -0.000975     -0.001833     -0.000736
      7.11565      0.83501      2.99585         0.000975     -0.001833      0.000736
      1.98207     -0.85231      5.45745         0.000552      0.001022      0.000201
      6.43911     -0.85231      5.81285        -0.000552      0.001022     -0.000201
      2.63304      0.84364      2.65147        -0.000158      0.000864      0.000299
      5.34436      1.82617      0.00262         0.000000      0.001575     -0.000000
      3.46938      4.03087      8.56921        -0.003475      0.000708      0.001945
      4.95180      4.03087      2.70108         0.003475      0.000708     -0.001945
      4.21059     -4.03924      5.63515        -0.000000     -0.002416      0.000000
      5.34436     -2.74303      0.00262         0.000000     -0.002016      0.000000
 -----------------------------------------------------------------------------------
    total drift:                               -0.000000      0.004298      0.000000
```

This is the unstrained structure of polymorph F1. Reduced by its symmetry, with the conventional cell in Å and degrees and one atom of each site, it is:

```
C2; a 10.689, b 9.844, c 11.491, α 90.0, β 101.4, γ 90.0
K 4c 0.000 0.305 0.733
K 2b 0.000 0.698 0.500
Rb 2a 0.000 0.686 0.000
V 4c 0.204 0.586 0.765
V 4c 0.777 0.405 0.983
V 4c 0.778 0.585 0.734
V 4c 0.788 0.413 0.484
Ag 4c 0.986 0.909 0.760
Ag 2b 0.000 0.090 0.500
Au 2a 0.000 0.221 0.000
O 4c 0.145 0.489 0.632
O 4c 0.847 0.493 0.116
O 4c 0.836 0.480 0.862
O 4c 0.359 0.598 0.781
O 4c 0.624 0.422 0.957
O 4c 0.620 0.578 0.702
O 4c 0.827 0.741 0.765
O 4c 0.189 0.235 0.999
O 4c 0.134 0.735 0.744
O 4c 0.844 0.515 0.615
O 4c 0.156 0.259 0.487
O 4c 0.631 0.413 0.451
Rb has 8 O at 2.77–3.01 Å; K has 7 or 8 O at 2.64–3.04 Å; V has 4 O at 1.62–1.82 Å; Ag has 6 O at 2.33–2.51 Å; Au has 2 O at 2.02 Å.
```

Tensors and directions refer to the frame that has x along a and y along b. In it the conventional cell's vectors, in Å, are:

```
a = 10.6887 0.0000 0.0052
b = 0.0000 9.8442 0.0000
c = -2.2675 0.0000 11.2650
```

### The strained cells

Hooke's law in Voigt's notation is σ = C ε, where the indices 1 to 6 stand for xx, yy, zz, yz, xz and xy, and a shear is the engineering strain, twice the tensor's entry. The symmetry of this cell leaves 13 independent constants. Each strain gives six stresses, and 4 strains fix them all. Each is taken with both signs, and half the difference of the two stresses is used, which cancels the stress at rest and the term of second order. In each run the first point has the atoms carried along by the strain, and the later ones relax them at a fixed cell. The last geometry is calculated again, from its own orbitals, since the stress settles later than the energy. The forces' change between such repeats is their noise, and can take them a little over the limit.

Strain 1 is ε₁ = 1%.

```
point 1
DAV:  22    -0.499053006823E+03   -0.13851E-05   -0.18692E-05  5355   0.285E-02
   1 F= -.49905301E+03 E0= -.49905301E+03  d E =-.205942E-93
  in kB     -36.24914   -15.50385   -12.75104     0.00000    -0.00000    -3.22981
  largest force 630.5 meV/Å
point 2
DAV:  12    -0.499093828519E+03    0.80888E-06   -0.14881E-05  4455   0.419E-02
   1 F= -.49909383E+03 E0= -.49909383E+03  d E =-.549653E-12
  in kB     -12.58707    -9.44550    -8.77174     0.00000    -0.00000    -0.15980
  largest force 67.2 meV/Å
point 3
DAV:  14    -0.499090641439E+03    0.11979E-05   -0.35309E-06  3150   0.226E-02
   1 F= -.49909064E+03 E0= -.49909064E+03  d E =-.163080E-13
  in kB     -10.60286   -10.05538    -9.04626     0.00000    -0.00000     0.03937
  largest force 103.9 meV/Å
point 4
DAV:  13    -0.499096741975E+03    0.36935E-06   -0.52030E-06  3750   0.301E-02
   1 F= -.49909674E+03 E0= -.49909674E+03  d E =-.127537E-95
  in kB     -12.50774    -9.80907    -8.89817     0.00000    -0.00000    -0.01295
  largest force 18.1 meV/Å
point 5
DAV:  14    -0.499096816294E+03   -0.10408E-06   -0.64956E-07  2160   0.984E-03
   1 F= -.49909682E+03 E0= -.49909682E+03  d E =-.105789E-92
  in kB     -12.79887   -10.00568    -9.15882     0.00000    -0.00000    -0.13200
  largest force 6.1 meV/Å
point 6
DAV:  14    -0.499096843139E+03   -0.74615E-07   -0.65107E-07  2160   0.946E-03
   1 F= -.49909684E+03 E0= -.49909684E+03  d E =-.192474E-89
  in kB     -12.94618   -10.17504    -9.15738     0.00000    -0.00000    -0.15607
  largest force 12.3 meV/Å
point 7
DAV:  14    -0.499096851707E+03   -0.12908E-07   -0.38781E-07  2160   0.639E-03
   1 F= -.49909685E+03 E0= -.49909685E+03  d E =-.123850E-87
  in kB     -12.97667   -10.17783    -9.17431     0.00000    -0.00000    -0.12920
  largest force 9.8 meV/Å
point 8
DAV:  14    -0.499096720952E+03   -0.17404E-07   -0.84111E-07  2160   0.100E-02
   1 F= -.49909672E+03 E0= -.49909672E+03  d E =-.445354E-87
  in kB     -12.96579   -10.01308    -9.06912     0.00000    -0.00000    -0.14298
  largest force 19.9 meV/Å
point 9
DAV:  14    -0.499096897003E+03   -0.99637E-07   -0.64542E-07  2160   0.971E-03
   1 F= -.49909690E+03 E0= -.49909690E+03  d E =-.327000E-84
  in kB     -12.91206   -10.06186    -9.10011     0.00000    -0.00000    -0.12405
  largest force 10.2 meV/Å
point 10
DAV:  14    -0.499096903849E+03   -0.22046E-07   -0.33306E-07  2160   0.674E-03
   1 F= -.49909690E+03 E0= -.49909690E+03  d E =-.566215E-83
  in kB     -12.84279    -9.99701    -9.07096     0.00000    -0.00000    -0.11999
  largest force 11.2 meV/Å
point 11
DAV:  14    -0.499096915219E+03   -0.37537E-07   -0.31712E-07  2160   0.557E-03
   1 F= -.49909692E+03 E0= -.49909692E+03  d E =-.721776E-83
  in kB     -12.90234    -9.98197    -9.06017     0.00000    -0.00000    -0.12375
  largest force 16.6 meV/Å
point 12
DAV:  14    -0.499096812246E+03   -0.95177E-07   -0.61724E-07  2160   0.838E-03
   1 F= -.49909681E+03 E0= -.49909681E+03  d E =-.284393E-83
  in kB     -12.94241    -9.98462    -9.00068     0.00000    -0.00000    -0.15245
  largest force 11.9 meV/Å
point 13
DAV:  14    -0.499096928877E+03   -0.45613E-07   -0.34020E-07  2160   0.633E-03
   1 F= -.49909693E+03 E0= -.49909693E+03  d E =-.325980E-81
  in kB     -12.92107   -10.05585    -9.02341     0.00000    -0.00000    -0.16645
  largest force 7.4 meV/Å
point 14
DAV:  14    -0.499096929704E+03   -0.83084E-07   -0.95241E-07  2160   0.113E-02
   1 F= -.49909693E+03 E0= -.49909693E+03  d E =-.291921E-79
  in kB     -12.79927   -10.12521    -9.07367     0.00000    -0.00000    -0.12722
  largest force 12.9 meV/Å
point 15
DAV:  14    -0.499096869737E+03   -0.71130E-07   -0.67647E-07  2160   0.913E-03
   1 F= -.49909687E+03 E0= -.49909687E+03  d E =-.235155E-78
  in kB     -12.76796   -10.05557    -9.02102     0.00000    -0.00000    -0.12556
  largest force 10.2 meV/Å
point 16
DAV:  14    -0.499096863136E+03   -0.10325E-06   -0.70316E-07  2160   0.849E-03
   1 F= -.49909686E+03 E0= -.49909686E+03  d E =-.620180E-79
  in kB     -12.81868   -10.03739    -9.05511     0.00000    -0.00000    -0.16219
  largest force 9.9 meV/Å
point 17
DAV:  14    -0.499096599033E+03   -0.39050E-07   -0.62617E-07  2160   0.874E-03
   1 F= -.49909660E+03 E0= -.49909660E+03  d E =-.828581E-80
  in kB     -12.94930   -10.09028    -9.16659     0.00000    -0.00000    -0.18441
  largest force 14.4 meV/Å
point 18
DAV:  14    -0.499096852898E+03   -0.46537E-07   -0.53326E-07  2160   0.839E-03
   1 F= -.49909685E+03 E0= -.49909685E+03  d E =-.181087E-79
  in kB     -12.87840   -10.02457    -9.08706     0.00000    -0.00000    -0.15201
  largest force 21.8 meV/Å
point 19
DAV:  14    -0.499096816483E+03   -0.30843E-07   -0.72520E-07  2205   0.905E-03
   1 F= -.49909682E+03 E0= -.49909682E+03  d E =-.861879E-79
  in kB     -12.82167   -10.02835    -9.17895     0.00000    -0.00000    -0.13056
  largest force 9.8 meV/Å
point 20
DAV:  14    -0.499096816519E+03   -0.56971E-08   -0.46781E-08  2115   0.237E-03
   1 F= -.49909682E+03 E0= -.49909682E+03  d E =-.102455E-78
  in kB     -12.81560   -10.02251    -9.17375     0.00000    -0.00000    -0.13115
  largest force 9.4 meV/Å
```

The last point's cell, positions and forces are:

```
  volume of cell :      598.65
      direct lattice vectors                 reciprocal lattice vectors
     5.397804500 -4.922104800  0.002623600     0.092621101 -0.101582559  0.018830130
     5.397804500  4.922104800  0.002623600     0.092621101  0.101582559  0.018830130
    -2.290214900  0.000000000 11.265043400    -0.000043142 -0.000000000  0.088761415

 POSITION                                       TOTAL-FORCE (eV/Angst)
 -----------------------------------------------------------------------------------
      5.52938     -0.10805      7.12371        -0.000765      0.002320      0.002115
      3.46493     -0.06475      1.30876         0.000099     -0.002019      0.001086
      5.04046     -0.06475      9.96154        -0.000099     -0.002019     -0.001086
      1.64228     -0.19280      9.71790         0.000960      0.001260      0.002826
      7.48371      0.97162      8.79119        -0.002322     -0.001599      0.001051
     -0.84402     -0.78536     10.77448         0.003192      0.003022     -0.001109
      9.34941     -0.78536      0.49581        -0.003192      0.003022      0.001109
     -0.29730      0.77754      7.90552         0.001165     -0.001678     -0.001955
      1.78280      2.37142      8.61978        -0.002878      0.002976     -0.002598
      5.12769     -2.60485     11.24744        -0.000427     -0.000214      0.005163
      3.37770     -2.60485      0.02285         0.000427     -0.000214     -0.005163
      5.14878      2.31679      8.37929         0.002684      0.001015      0.001829
      6.86312     -0.19280      1.55239        -0.000960      0.001260     -0.002826
      2.28783      0.13531      6.92720         0.000008      0.000745      0.000397
      3.35661      2.31679      2.89101        -0.002684      0.001015     -0.001829
      5.95683     -2.37577      5.50249        -0.000989     -0.000676      0.000132
      8.80269      0.77754      3.36477        -0.001165     -0.001678      0.001955
      0.38479     -0.87256      5.08423         0.001233      0.001415      0.001054
      6.21756      0.13531      4.34309        -0.000008      0.000745     -0.000397
      2.97602     -0.10805      4.14658         0.000765      0.002320     -0.002115
      1.02169      0.97162      2.47910         0.002322     -0.001599     -0.001051
      8.12060     -0.87256      6.18606        -0.001233      0.001415     -0.001054
      2.54856     -2.37577      5.76780         0.000989     -0.000676     -0.000132
      6.72260      2.37142      2.65051         0.002878      0.002976      0.002598
      3.72297     -1.91413      8.25162        -0.001142      0.000180      0.000099
      4.78242     -1.91413      3.01868         0.001142      0.000180     -0.000099
      4.25270      1.94409      5.63515        -0.000000      0.000325      0.000000
      5.85570      0.84924      8.61677        -0.002890      0.000246      0.001480
      0.73818     -0.93684     11.07359         0.000370     -0.001449      0.004453
      7.76722     -0.93684      0.19670        -0.000370     -0.001449     -0.004453
      1.31444      0.83456      8.27112         0.000673      0.001034      0.000271
      7.19096      0.83456      2.99917        -0.000673      0.001034     -0.000271
      1.99651     -0.85764      5.45357         0.001749      0.001972      0.003092
      6.50889     -0.85764      5.81672        -0.001749      0.001972     -0.003092
      2.64969      0.84924      2.65352         0.002890      0.000246     -0.001480
      5.39780      1.81635      0.00262        -0.000000     -0.000148      0.000000
      3.50608      4.04287      8.57229        -0.001564     -0.007784     -0.005010
      4.99932      4.04287      2.69800         0.001564     -0.007784      0.005010
      4.25270     -4.05568      5.63515        -0.000000     -0.003184     -0.000000
      5.39780     -2.72589      0.00262        -0.000000      0.001473      0.000000
 -----------------------------------------------------------------------------------
    total drift:                                0.000000     -0.000428     -0.000000
```

Strain 1 reversed is ε₁ = −1%.

```
point 1
DAV:  22    -0.499046370731E+03   -0.10759E-05   -0.79120E-06  3870   0.238E-02
   1 F= -.49904637E+03 E0= -.49904637E+03  d E =-.559902E-22
  in kB      25.91755     3.25699     0.74449     0.00000     0.00000     3.46620
  largest force 683.4 meV/Å
point 2
DAV:  14    -0.499079881069E+03    0.60513E-06   -0.11070E-05  4500   0.247E-02
   1 F= -.49907988E+03 E0= -.49907988E+03  d E =-.227191E-15
  in kB      -0.59205    -5.35683    -4.34030     0.00000    -0.00000     0.00224
  largest force 92.0 meV/Å
point 3
DAV:  16    -0.499051519544E+03    0.33314E-06   -0.15976E-05  4560   0.272E-02
   1 F= -.49905152E+03 E0= -.49905152E+03  d E =-.105239E-94
  in kB      -9.21817    -3.36270    -4.63124     0.00000    -0.00000    -0.67619
  largest force 347.9 meV/Å
point 4
DAV:  15    -0.499090850573E+03   -0.13188E-05   -0.12277E-05  4545   0.242E-02
   1 F= -.49909085E+03 E0= -.49909085E+03  d E =-.339652E-12
  in kB       0.03943    -2.55658    -3.01847     0.00000    -0.00000    -0.34410
  largest force 38.0 meV/Å
point 5
DAV:  15    -0.499086332314E+03   -0.87894E-08   -0.58218E-06  3945   0.232E-02
   1 F= -.49908633E+03 E0= -.49908633E+03  d E =-.520479E-89
  in kB       0.84176    -1.32555    -3.06784     0.00000    -0.00000     0.62192
  largest force 44.3 meV/Å
point 6
DAV:  15    -0.499092475605E+03    0.62370E-07   -0.25689E-06  2910   0.194E-02
   1 F= -.49909248E+03 E0= -.49909248E+03  d E =-.601771E-11
  in kB       0.27372    -2.62658    -3.23317     0.00000    -0.00000    -0.15245
  largest force 37.7 meV/Å
point 7
DAV:  14    -0.499092257873E+03    0.48399E-06   -0.11193E-06  2715   0.123E-02
   1 F= -.49909226E+03 E0= -.49909226E+03  d E =-.556048E-11
  in kB       0.31778    -2.63697    -3.44544     0.00000    -0.00000     0.31318
  largest force 20.1 meV/Å
point 8
DAV:  14    -0.499092781313E+03    0.23720E-08   -0.85426E-07  2340   0.101E-02
   1 F= -.49909278E+03 E0= -.49909278E+03  d E =-.121554E-10
  in kB       0.17264    -2.60616    -3.25140     0.00000    -0.00000    -0.11863
  largest force 15.1 meV/Å
point 9
DAV:  14    -0.499092923228E+03   -0.46224E-07   -0.54839E-07  2160   0.881E-03
   1 F= -.49909292E+03 E0= -.49909292E+03  d E =-.123020E-10
  in kB       0.18603    -2.54757    -3.31145     0.00000    -0.00000    -0.04579
  largest force 13.1 meV/Å
point 10
DAV:  14    -0.499092935197E+03   -0.24505E-07   -0.41844E-07  2160   0.661E-03
   1 F= -.49909294E+03 E0= -.49909294E+03  d E =-.441925E-95
  in kB       0.28363    -2.46216    -3.31453     0.00000    -0.00000     0.07574
  largest force 10.9 meV/Å
point 11
DAV:  14    -0.499093000644E+03   -0.36634E-07   -0.32279E-07  2160   0.575E-03
   1 F= -.49909300E+03 E0= -.49909300E+03  d E =-.885160E-95
  in kB       0.35547    -2.48264    -3.31201     0.00000    -0.00000     0.05418
  largest force 4.9 meV/Å
point 12
DAV:  14    -0.499093000759E+03    0.21682E-08   -0.41388E-08  2160   0.175E-03
   1 F= -.49909300E+03 E0= -.49909300E+03  d E =-.221238E-94
  in kB       0.34216    -2.49676    -3.32638     0.00000    -0.00000     0.05472
  largest force 4.8 meV/Å
```

The last point's cell, positions and forces are:

```
  volume of cell :      586.80
      direct lattice vectors                 reciprocal lattice vectors
     5.290917300 -4.922104800  0.002623600     0.094492234 -0.101582559  0.018830129
     5.290917300  4.922104800  0.002623600     0.094492234  0.101582559  0.018830129
    -2.244864100  0.000000000 11.265043400    -0.000044014 -0.000000000  0.088761415

 POSITION                                       TOTAL-FORCE (eV/Angst)
 -----------------------------------------------------------------------------------
      5.39314     -0.10930      7.12462         0.001199     -0.000721     -0.000358
      3.43416     -0.07852      1.30970         0.000485     -0.000301     -0.000243
      4.90281     -0.07852      9.96059        -0.000485     -0.000301      0.000243
      1.63231     -0.20514      9.71421         0.000336      0.000088     -0.000300
      7.33996      0.96092      8.80729         0.000112      0.002690      0.001787
     -0.84913     -0.74514     10.78691        -0.000719     -0.002476      0.000668
      9.18610     -0.74514      0.48338         0.000719     -0.002476     -0.000668
     -0.31695      0.75502      7.90733        -0.001104     -0.002324     -0.000131
      1.71866      2.38014      8.63178         0.000342     -0.000116     -0.000252
      5.06649     -2.61903     11.25492         0.000457     -0.000871     -0.000255
      3.27048     -2.61903      0.01537        -0.000457     -0.000871      0.000255
      5.02078      2.31531      8.38736        -0.002669      0.000218     -0.000839
      6.70466     -0.20514      1.55608        -0.000336      0.000088      0.000300
      2.26169      0.15479      6.92507         0.000708     -0.001383      0.000757
      3.31619      2.31531      2.88294         0.002669      0.000218      0.000839
      5.84796     -2.37228      5.48684         0.000562     -0.000834      0.001762
      8.65392      0.75502      3.36296         0.001104     -0.002324      0.000131
      0.35903     -0.85016      5.08070        -0.000487      0.002335     -0.001396
      6.07528      0.15479      4.34522        -0.000708     -0.001383     -0.000757
      2.94383     -0.10930      4.14567        -0.001199     -0.000721      0.000358
      0.99701      0.96092      2.46300        -0.000112      0.002690     -0.001787
      7.97794     -0.85016      6.18959         0.000487      0.002335      0.001396
      2.48901     -2.37228      5.78345        -0.000562     -0.000834     -0.001762
      6.61831      2.38014      2.63851        -0.000342     -0.000116      0.000252
      3.64088     -1.92311      8.26452        -0.000236     -0.000395      0.000309
      4.69609     -1.92311      3.00578         0.000236     -0.000395     -0.000309
      4.16849      1.95570      5.63515         0.000000      0.000487      0.000000
      5.71490      0.84142      8.62159         0.002523     -0.000040     -0.001451
      0.72897     -0.93914     11.07559         0.000980      0.003709     -0.002830
      7.60801     -0.93914      0.19470        -0.000980      0.003709      0.002830
      1.28957      0.83243      8.27818         0.002433      0.002144     -0.000133
      7.04740      0.83243      2.99211        -0.002433      0.002144      0.000133
      1.96587     -0.84578      5.45835         0.001038     -0.001430      0.003020
      6.37110     -0.84578      5.81194        -0.001038     -0.001430     -0.003020
      2.62207      0.84142      2.64870        -0.002523     -0.000040      0.001451
      5.29092      1.83047      0.00262         0.000000     -0.002703     -0.000000
      3.41729      4.02393      8.58320         0.002125      0.001687     -0.000897
      4.91968      4.02393      2.68709        -0.002125      0.001687      0.000897
      4.16849     -4.02529      5.63515        -0.000000     -0.001902     -0.000000
      5.29092     -2.76152      0.00262        -0.000000      0.000156      0.000000
 -----------------------------------------------------------------------------------
    total drift:                                0.000000     -0.001151     -0.000000
```

Strain 2 is ε₂ = 1%.

```
point 1
DAV:  21    -0.499064292704E+03    0.57137E-06   -0.12722E-05  4860   0.300E-02
   1 F= -.49906429E+03 E0= -.49906429E+03  d E =-.710286E-14
  in kB     -15.47335   -30.68642   -14.08487    -0.00000     0.00000    -0.48534
  largest force 530.0 meV/Å
point 2
DAV:  11    -0.499096931968E+03   -0.13673E-05   -0.41925E-06  3630   0.298E-02
   1 F= -.49909693E+03 E0= -.49909693E+03  d E =-.245730E-85
  in kB      -9.35220   -12.13607    -8.42091    -0.00000     0.00000    -0.16515
  largest force 67.8 meV/Å
point 3
DAV:  13    -0.499092466565E+03    0.11933E-05   -0.84149E-06  4290   0.388E-02
   1 F= -.49909247E+03 E0= -.49909247E+03  d E =-.440383E-86
  in kB      -9.75018    -8.94846    -7.96137    -0.00000     0.00000    -0.35774
  largest force 123.2 meV/Å
point 4
DAV:  13    -0.499099704516E+03   -0.94987E-06   -0.12693E-05  4335   0.305E-02
   1 F= -.49909970E+03 E0= -.49909970E+03  d E =-.165255E-81
  in kB      -9.68900   -11.33016    -8.44015    -0.00000     0.00000    -0.19989
  largest force 14.4 meV/Å
point 5
DAV:  14    -0.499099700874E+03   -0.70795E-07   -0.68016E-07  2160   0.883E-03
   1 F= -.49909970E+03 E0= -.49909970E+03  d E =-.491132E-81
  in kB     -10.00626   -11.64486    -8.64807    -0.00000     0.00000    -0.26561
  largest force 8.9 meV/Å
point 6
DAV:  14    -0.499099773939E+03   -0.39574E-07   -0.52528E-07  2160   0.836E-03
   1 F= -.49909977E+03 E0= -.49909977E+03  d E =-.121376E-79
  in kB     -10.02438   -11.79339    -8.68434    -0.00000     0.00000    -0.24745
  largest force 17.7 meV/Å
point 7
DAV:  14    -0.499099706516E+03   -0.11698E-06   -0.76033E-07  2160   0.102E-02
   1 F= -.49909971E+03 E0= -.49909971E+03  d E =-.618076E-80
  in kB     -10.05861   -11.80007    -8.75049    -0.00000     0.00000    -0.22419
  largest force 10.1 meV/Å
point 8
DAV:  14    -0.499099807094E+03   -0.35368E-07   -0.49380E-07  2160   0.866E-03
   1 F= -.49909981E+03 E0= -.49909981E+03  d E =-.159915E-80
  in kB     -10.03576   -11.62545    -8.63873    -0.00000     0.00000    -0.24159
  largest force 5.0 meV/Å
point 9
DAV:  14    -0.499099811244E+03   -0.10553E-06   -0.82163E-07  2160   0.101E-02
   1 F= -.49909981E+03 E0= -.49909981E+03  d E =-.848757E-81
  in kB     -10.01849   -11.57180    -8.59104    -0.00000     0.00000    -0.24980
  largest force 13.4 meV/Å
point 10
DAV:  16    -0.499068427701E+03    0.84104E-06   -0.13060E-05  4575   0.293E-02
   1 F= -.49906843E+03 E0= -.49906843E+03  d E =-.560454E-12
  in kB     -10.78905   -12.34944    -8.77982    -0.00000     0.00000    -0.34353
  largest force 121.5 meV/Å
point 11
DAV:  18    -0.499099690927E+03    0.52260E-06   -0.32059E-06  3525   0.128E-02
   1 F= -.49909969E+03 E0= -.49909969E+03  d E =-.126850E-80
  in kB     -10.00259   -11.63109    -8.60566    -0.00000     0.00000    -0.25625
  largest force 14.5 meV/Å
point 12
DAV:  14    -0.499099798322E+03   -0.48669E-07   -0.51271E-07  2160   0.823E-03
   1 F= -.49909980E+03 E0= -.49909980E+03  d E =-.153677E-80
  in kB     -10.06518   -11.70259    -8.64238    -0.00000     0.00000    -0.25612
  largest force 13.0 meV/Å
point 13
DAV:  14    -0.499099819660E+03   -0.19150E-07   -0.22412E-07  2160   0.520E-03
   1 F= -.49909982E+03 E0= -.49909982E+03  d E =-.180706E-80
  in kB     -10.05795   -11.73011    -8.65644    -0.00000     0.00000    -0.26411
  largest force 6.2 meV/Å
point 14
DAV:  14    -0.499099835029E+03   -0.32276E-07   -0.33143E-07  2160   0.626E-03
   1 F= -.49909984E+03 E0= -.49909984E+03  d E =-.142111E-80
  in kB     -10.04914   -11.66300    -8.62570    -0.00000     0.00000    -0.25757
  largest force 4.6 meV/Å
point 15
DAV:  14    -0.499099835149E+03   -0.40236E-08   -0.52069E-08  2115   0.197E-03
   1 F= -.49909984E+03 E0= -.49909984E+03  d E =-.140362E-80
  in kB     -10.04254   -11.65514    -8.61811    -0.00000     0.00000    -0.25964
  largest force 3.2 meV/Å
```

The last point's cell, positions and forces are:

```
  volume of cell :      598.65
      direct lattice vectors                 reciprocal lattice vectors
     5.344360900 -4.971325800  0.002623600     0.093547312 -0.100576792  0.018830129
     5.344360900  4.971325800  0.002623600     0.093547312  0.100576792  0.018830129
    -2.267539500 -0.000000000 11.265043400    -0.000043574  0.000000000  0.088761415

 POSITION                                       TOTAL-FORCE (eV/Angst)
 -----------------------------------------------------------------------------------
      5.46885     -0.10481      7.12905        -0.000625      0.001674     -0.000102
      3.43378     -0.06773      1.30412         0.000576     -0.000171     -0.000257
      4.98740     -0.06773      9.96618        -0.000576     -0.000171      0.000257
      1.63795     -0.19127      9.71614        -0.000177      0.000225      0.000457
      7.42056      0.97689      8.79690         0.000423      0.000170     -0.001042
     -0.84931     -0.77456     10.76386        -0.000769     -0.001014      0.001356
      9.27049     -0.77456      0.50643         0.000769     -0.001014     -0.001356
     -0.30121      0.76716      7.89935        -0.000869     -0.000814      0.000973
      1.76214      2.37768      8.61002        -0.000105      0.000147      0.000208
      5.09539     -2.61166     11.25402        -0.000335     -0.000612      0.000367
      3.32580     -2.61166      0.01628         0.000335     -0.000612     -0.000367
      5.08682      2.32214      8.38751         0.000321      0.001315      0.000355
      6.78324     -0.19127      1.55415         0.000177      0.000225     -0.000457
      2.27981      0.13443      6.92396        -0.001992     -0.001751      0.000866
      3.33436      2.32214      2.88278        -0.000321      0.001315     -0.000355
      5.88477     -2.38052      5.50891        -0.000887     -0.000628      0.000641
      8.72239      0.76716      3.37094         0.000869     -0.000814     -0.000973
      0.37333     -0.87601      5.08698         0.000567     -0.000298     -0.003091
      6.14137      0.13443      4.34633         0.001992     -0.001751     -0.000866
      2.95234     -0.10481      4.14124         0.000625      0.001674      0.000102
      1.00062      0.97689      2.47339        -0.000423      0.000170      0.001042
      8.04785     -0.87601      6.18331        -0.000567     -0.000298      0.003091
      2.53641     -2.38052      5.76138         0.000887     -0.000628     -0.000641
      6.65905      2.37768      2.66027         0.000105      0.000147     -0.000208
      3.70354     -1.94547      8.24997        -0.000584      0.000320      0.000325
      4.71764     -1.94547      3.02032         0.000584      0.000320     -0.000325
      4.21059      1.96806      5.63515        -0.000000     -0.000047     -0.000000
      5.79329      0.85377      8.62182         0.000249     -0.000807      0.001150
      0.73018     -0.93805     11.06807         0.000706      0.000801      0.000691
      7.69101     -0.93805      0.20222        -0.000706      0.000801     -0.000691
      1.30857      0.83434      8.26835         0.000342      0.000037      0.000468
      7.11261      0.83434      3.00194        -0.000342      0.000037     -0.000468
      1.98556     -0.86059      5.45264        -0.000334      0.000423      0.000048
      6.43562     -0.86059      5.81765         0.000334      0.000423     -0.000048
      2.62789      0.85377      2.64847        -0.000249     -0.000807     -0.001150
      5.34436      1.84706      0.00262        -0.000000      0.000825     -0.000000
      3.46313      4.06719      8.56399        -0.000702     -0.000099      0.000080
      4.95805      4.06719      2.70630         0.000702     -0.000099     -0.000080
      4.21059     -4.08909      5.63515         0.000000      0.001797     -0.000000
      5.34436     -2.73835      0.00262        -0.000000     -0.000410     -0.000000
 -----------------------------------------------------------------------------------
    total drift:                                0.000000     -0.000450     -0.000000
```

Strain 2 reversed is ε₂ = −1%.

```
point 1
DAV:  23    -0.499058177838E+03   -0.11759E-05   -0.11823E-05  4920   0.207E-02
   1 F= -.49905818E+03 E0= -.49905818E+03  d E =-.720437E-19
  in kB       3.27142    19.42101     2.04275     0.00000     0.00000     0.50572
  largest force 574.5 meV/Å
point 2
DAV:  12    -0.499082051534E+03   -0.20397E-06   -0.12801E-05  4410   0.434E-02
   1 F= -.49908205E+03 E0= -.49908205E+03  d E =-.137203E-17
  in kB      -5.34104    -1.95144    -4.49616     0.00000     0.00000    -0.50762
  largest force 106.3 meV/Å
point 3
DAV:  16    -0.499060607431E+03    0.54597E-06   -0.91555E-06  4380   0.264E-02
   1 F= -.49906061E+03 E0= -.49906061E+03  d E =-.220807E-16
  in kB      -4.31107    -8.95258    -6.54069     0.00000     0.00000     1.12383
  largest force 313.2 meV/Å
point 4
DAV:  15    -0.499093797667E+03   -0.97190E-06   -0.95804E-06  4395   0.201E-02
   1 F= -.49909380E+03 E0= -.49909380E+03  d E =-.511166E-14
  in kB      -2.22070    -0.45375    -3.50981     0.00000     0.00000    -0.06354
  largest force 27.2 meV/Å
point 5
DAV:  14    -0.499091684362E+03    0.87341E-07   -0.16468E-06  2655   0.200E-02
   1 F= -.49909168E+03 E0= -.49909168E+03  d E =-.948415E-11
  in kB      -1.83637    -0.60065    -3.89148     0.00000     0.00000     0.67230
  largest force 52.1 meV/Å
point 6
DAV:  14    -0.499094994445E+03   -0.24725E-06   -0.24535E-06  2700   0.194E-02
   1 F= -.49909499E+03 E0= -.49909499E+03  d E =-.204429E-96
  in kB      -2.49353    -0.84249    -3.75452     0.00000     0.00000     0.08100
  largest force 32.9 meV/Å
point 7
DAV:  14    -0.499094841563E+03    0.87333E-07   -0.60628E-07  2220   0.902E-03
   1 F= -.49909484E+03 E0= -.49909484E+03  d E =-.304961E-96
  in kB      -2.71429    -0.84996    -3.77094     0.00000     0.00000     0.17561
  largest force 17.5 meV/Å
point 8
DAV:  14    -0.499095077072E+03   -0.15687E-07   -0.97141E-07  2205   0.104E-02
   1 F= -.49909508E+03 E0= -.49909508E+03  d E =-.179961E-94
  in kB      -2.57511    -0.74129    -3.71600     0.00000     0.00000     0.08026
  largest force 13.6 meV/Å
point 9
DAV:  14    -0.499095114385E+03   -0.50706E-07   -0.45905E-07  2160   0.747E-03
   1 F= -.49909511E+03 E0= -.49909511E+03  d E =-.890322E-94
  in kB      -2.56168    -0.74651    -3.76577     0.00000     0.00000     0.18185
  largest force 9.7 meV/Å
point 10
DAV:  14    -0.499095141056E+03   -0.50219E-07   -0.52920E-07  2160   0.701E-03
   1 F= -.49909514E+03 E0= -.49909514E+03  d E =-.113960E-93
  in kB      -2.59401    -0.72150    -3.78017     0.00000     0.00000     0.17833
  largest force 16.7 meV/Å
point 11
DAV:  14    -0.499095095286E+03   -0.83848E-07   -0.53286E-07  2160   0.776E-03
   1 F= -.49909510E+03 E0= -.49909510E+03  d E =-.470745E-92
  in kB      -2.46879    -0.65986    -3.68839     0.00000     0.00000     0.20312
  largest force 10.3 meV/Å
point 12
DAV:  14    -0.499094956200E+03   -0.63679E-07   -0.70209E-07  2160   0.792E-03
   1 F= -.49909496E+03 E0= -.49909496E+03  d E =-.227694E-92
  in kB      -2.32412    -0.71004    -3.74808     0.00000     0.00000     0.20856
  largest force 14.1 meV/Å
point 13
DAV:  14    -0.499095136598E+03   -0.45766E-07   -0.49342E-07  2160   0.695E-03
   1 F= -.49909514E+03 E0= -.49909514E+03  d E =-.173915E-91
  in kB      -2.42529    -0.71344    -3.71781     0.00000     0.00000     0.18885
  largest force 10.0 meV/Å
point 14
DAV:  14    -0.499095169225E+03   -0.20271E-07   -0.23454E-07  2160   0.496E-03
   1 F= -.49909517E+03 E0= -.49909517E+03  d E =-.568608E-92
  in kB      -2.47886    -0.76423    -3.78825     0.00000     0.00000     0.18183
  largest force 5.9 meV/Å
point 15
DAV:  14    -0.499095169345E+03   -0.37253E-08   -0.30848E-08  2070   0.187E-03
   1 F= -.49909517E+03 E0= -.49909517E+03  d E =-.749026E-92
  in kB      -2.46887    -0.75281    -3.77774     0.00000     0.00000     0.18229
  largest force 5.8 meV/Å
```

The last point's cell, positions and forces are:

```
  volume of cell :      586.80
      direct lattice vectors                 reciprocal lattice vectors
     5.344360900 -4.872883800  0.002623600     0.093547312 -0.102608644  0.018830129
     5.344360900  4.872883800  0.002623600     0.093547312  0.102608644  0.018830129
    -2.267539500 -0.000000000 11.265043400    -0.000043574 -0.000000000  0.088761415

 POSITION                                       TOTAL-FORCE (eV/Angst)
 -----------------------------------------------------------------------------------
      5.45232     -0.11459      7.11947         0.000814     -0.000685      0.001452
      3.46564     -0.07703      1.31377        -0.000526      0.000483      0.000289
      4.95554     -0.07703      9.95652         0.000526      0.000483     -0.000289
      1.63980     -0.20368      9.71561         0.000357      0.000448     -0.000788
      7.40308      0.95181      8.80135        -0.000934      0.000913      0.000588
     -0.84245     -0.75447     10.79294         0.001306      0.000838     -0.001361
      9.26363     -0.75447      0.47735        -0.001306      0.000838      0.001361
     -0.30883      0.76426      7.90981         0.000516      0.001300      0.000378
      1.73965      2.37714      8.64016         0.000568     -0.001329     -0.001588
      5.09877     -2.61167     11.25245         0.000095     -0.000077      0.001125
      3.32241     -2.61167      0.01784        -0.000095     -0.000077     -0.001125
      5.08416      2.30838      8.37911        -0.001475     -0.001720     -0.001452
      6.78138     -0.20368      1.55468        -0.000357      0.000448      0.000788
      2.27568      0.15847      6.92839         0.000320      0.000715      0.000479
      3.33702      2.30838      2.89118         0.001475     -0.001720      0.001452
      5.91638     -2.36667      5.47731         0.002928     -0.001125      0.002340
      8.73001      0.76426      3.36048        -0.000516      0.001300     -0.000378
      0.37319     -0.84689      5.08213        -0.000997      0.001970      0.001362
      6.14550      0.15847      4.34190        -0.000320      0.000715     -0.000479
      2.96886     -0.11459      4.15082        -0.000814     -0.000685     -0.001452
      1.01810      0.95181      2.46894         0.000934      0.000913     -0.000588
      8.04800     -0.84689      6.18816         0.000997      0.001970     -0.001362
      2.50480     -2.36667      5.79298        -0.002928     -0.001125     -0.002340
      6.68154      2.37714      2.63013        -0.000568     -0.001329      0.001588
      3.66131     -1.89473      8.26705        -0.000365      0.000259      0.000656
      4.75987     -1.89473      3.00324         0.000365      0.000259     -0.000656
      4.21059      1.93211      5.63515         0.000000     -0.000825     -0.000000
      5.77723      0.83449      8.61672         0.003302      0.001492      0.000912
      0.73805     -0.93660     11.07867        -0.001625     -0.000177      0.003035
      7.68314     -0.93660      0.19162         0.001625     -0.000177     -0.003035
      1.29916      0.83468      8.27975        -0.001962      0.000888      0.002132
      7.12203      0.83468      2.99054         0.001962      0.000888     -0.002132
      1.98007     -0.84251      5.46133         0.005114      0.001416      0.002438
      6.44111     -0.84251      5.80897        -0.005114      0.001416     -0.002438
      2.64395      0.83449      2.65358        -0.003302      0.001492     -0.000912
      5.34436      1.80245      0.00262         0.000000      0.000725      0.000000
      3.46438      3.99847      8.58344        -0.001040     -0.004459      0.001858
      4.95680      3.99847      2.68685         0.001040     -0.004459     -0.001858
      4.21059     -3.99343      5.63515         0.000000     -0.002791     -0.000000
      5.34436     -2.74837      0.00262         0.000000      0.000588      0.000000
 -----------------------------------------------------------------------------------
    total drift:                                0.000000      0.004575     -0.000000
```

Strain 3 is ε₃ = 1%, ε₄ = 1.5%.

```
point 1
DAV:  25    -0.499047688090E+03   -0.80094E-07   -0.42172E-06  3885   0.165E-02
   1 F= -.49904769E+03 E0= -.49904769E+03  d E =-.272238E-93
  in kB     -12.85354   -14.09849   -24.36226    -0.44755   -10.15376     0.79225
  largest force 513.1 meV/Å
point 2
DAV:  12    -0.499081457670E+03    0.31673E-06   -0.89210E-06  5595   0.568E-02
   1 F= -.49908146E+03 E0= -.49908146E+03  d E =-.301964E-67
  in kB      -9.19436    -8.85356   -15.28263    -0.46986    -1.62091     0.04426
  largest force 68.8 meV/Å
point 3
DAV:  13    -0.499074142065E+03    0.13803E-05   -0.29096E-06  4050   0.272E-02
   1 F= -.49907414E+03 E0= -.49907414E+03  d E =-.203682E-80
  in kB      -8.67747    -8.13156   -14.21430     0.85639    -0.65933    -0.50142
  largest force 149.8 meV/Å
point 4
DAV:  12    -0.499086217320E+03   -0.15806E-06   -0.87850E-06  5505   0.401E-02
   1 F= -.49908622E+03 E0= -.49908622E+03  d E =-.676774E-67
  in kB      -8.66167    -8.31040   -15.35669     0.20312    -2.22730     0.10377
  largest force 18.3 meV/Å
point 5
DAV:  14    -0.499086312316E+03   -0.23766E-06   -0.19925E-06  3150   0.142E-02
   1 F= -.49908631E+03 E0= -.49908631E+03  d E =-.297751E-69
  in kB      -9.46323    -9.04824   -15.94731     0.18394    -2.08119    -0.24589
  largest force 21.3 meV/Å
point 6
DAV:  14    -0.499086315554E+03   -0.17438E-06   -0.15908E-06  2820   0.136E-02
   1 F= -.49908632E+03 E0= -.49908632E+03  d E =-.549734E-68
  in kB      -9.39132    -9.04431   -15.84106     0.23278    -2.06615    -0.09727
  largest force 11.9 meV/Å
point 7
DAV:  14    -0.499085852613E+03   -0.21846E-06   -0.11646E-06  3150   0.130E-02
   1 F= -.49908585E+03 E0= -.49908585E+03  d E =-.176712E-64
  in kB      -9.14488    -8.86466   -15.60852     0.20113    -2.11848     0.10896
  largest force 25.4 meV/Å
point 8
DAV:  14    -0.499086563476E+03   -0.67368E-07   -0.13831E-06  3120   0.125E-02
   1 F= -.49908656E+03 E0= -.49908656E+03  d E =-.431715E-66
  in kB      -9.26391    -8.94971   -15.77398     0.20715    -2.12889    -0.04048
  largest force 28.9 meV/Å
point 9
DAV:  14    -0.499086776018E+03   -0.59510E-07   -0.58221E-07  2700   0.926E-03
   1 F= -.49908678E+03 E0= -.49908678E+03  d E =-.484521E-65
  in kB      -9.08672    -8.79189   -15.65578     0.17895    -2.18187     0.01701
  largest force 14.0 meV/Å
point 10
DAV:  14    -0.499086786455E+03    0.51354E-07   -0.59078E-07  2700   0.922E-03
   1 F= -.49908679E+03 E0= -.49908679E+03  d E =-.439599E-64
  in kB      -9.12175    -8.76429   -15.66753     0.12277    -2.11285    -0.02882
  largest force 7.8 meV/Å
point 11
DAV:  14    -0.499086877282E+03   -0.71574E-07   -0.68399E-07  2700   0.804E-03
   1 F= -.49908688E+03 E0= -.49908688E+03  d E =-.765473E-64
  in kB      -9.18004    -8.81607   -15.67001     0.13176    -2.06828    -0.05970
  largest force 5.9 meV/Å
point 12
DAV:  14    -0.499086486333E+03   -0.55559E-07   -0.10265E-06  3105   0.128E-02
   1 F= -.49908649E+03 E0= -.49908649E+03  d E =-.128756E-64
  in kB      -9.31885    -8.94137   -15.73243     0.13949    -2.05353    -0.12302
  largest force 13.0 meV/Å
point 13
DAV:  14    -0.499086900764E+03   -0.18092E-06   -0.10540E-06  2745   0.114E-02
   1 F= -.49908690E+03 E0= -.49908690E+03  d E =-.616226E-64
  in kB      -9.20037    -8.83322   -15.70114     0.13859    -2.08327    -0.06580
  largest force 7.2 meV/Å
point 14
DAV:  14    -0.499086886950E+03   -0.38490E-07   -0.35409E-07  2700   0.634E-03
   1 F= -.49908689E+03 E0= -.49908689E+03  d E =-.787017E-64
  in kB      -9.19483    -8.83806   -15.68178     0.09915    -2.09014    -0.05930
  largest force 6.6 meV/Å
point 15
DAV:  14    -0.499086876515E+03   -0.25488E-07   -0.38374E-07  2700   0.640E-03
   1 F= -.49908688E+03 E0= -.49908688E+03  d E =-.142653E-63
  in kB      -9.17494    -8.79870   -15.69231     0.13462    -2.08176    -0.05528
  largest force 4.5 meV/Å
point 16
DAV:  14    -0.499086876671E+03   -0.60245E-08   -0.66975E-08  2700   0.192E-03
   1 F= -.49908688E+03 E0= -.49908688E+03  d E =-.155857E-63
  in kB      -9.16393    -8.78908   -15.68229     0.13354    -2.08221    -0.05512
  largest force 5.8 meV/Å
```

The last point's cell, positions and forces are:

```
  volume of cell :      598.62
      direct lattice vectors                 reciprocal lattice vectors
     5.344360900 -4.922085100 -0.034266000     0.093547313 -0.101728052  0.019399099
     5.344360900  4.922124500  0.039565600     0.093547312  0.101448381  0.017890363
    -2.267539500  0.084487800 11.377693800    -0.000043573 -0.000659156  0.087887484

 POSITION                                       TOTAL-FORCE (eV/Angst)
 -----------------------------------------------------------------------------------
      5.47483     -0.04597      7.19449        -0.000183     -0.000081     -0.000768
      3.42519     -0.07662      1.32425        -0.000063      0.000649     -0.000916
      4.97450      0.01716     10.05928        -0.000412     -0.000242     -0.000458
      1.63601     -0.11793      9.82343         0.000068     -0.000312     -0.001348
      7.41702      1.01646      8.89704         0.000425     -0.002250      0.000857
     -0.84926     -0.68341     10.86812         0.000220      0.002404     -0.001429
      9.26002     -0.74451      0.49665         0.000018     -0.000927      0.000593
     -0.29425      0.81889      7.98771         0.002177     -0.000343      0.000442
      1.77101      2.42358      8.68934        -0.001452     -0.001420      0.001880
      7.35760     -2.58411     -0.00368        -0.001597     -0.000500      0.001870
      3.31976     -2.60719      0.00485        -0.002288     -0.000330     -0.000865
      5.10544      2.38175      8.45879         0.003834      0.002166     -0.000187
      6.78434     -0.16858      1.57032        -0.000148      0.000969     -0.001004
      2.27445      0.17382      6.99825         0.000105      0.000871     -0.000097
      3.35119      2.30816      2.91042        -0.001775      0.000605      0.000893
      5.88617     -2.31406      5.55352        -0.001091      0.000956     -0.000112
      8.72119      0.79481      3.40205         0.000053     -0.002331     -0.000009
      0.37594     -0.82407      5.13578        -0.000522      0.001496      0.002400
      6.14325      0.18582      4.38140         0.001435     -0.001481     -0.001062
      2.95964     -0.09540      4.19424        -0.000060     -0.001022     -0.001276
      1.01132      0.97698      2.51710         0.000013     -0.000774      0.000587
      8.04461     -0.81130      6.22656        -0.000565     -0.000016     -0.000137
      2.51512     -2.34299      5.83830        -0.000301      0.000276      0.000776
      6.66463      2.40191      2.67327         0.002748      0.001682      0.002616
      3.69833     -1.87283      8.33946        -0.000546      0.000009      0.000198
      4.76065     -1.89811      3.03908        -0.000068      0.000684      0.000702
      4.19462      1.99154      5.69317        -0.000134      0.000017     -0.000046
      5.79222      0.90548      8.69787        -0.002098     -0.001401      0.000838
      0.72677     -0.84836     11.18558         0.001327     -0.002365      0.001410
      7.68001     -0.90885      0.20185        -0.000307      0.002185     -0.000793
      1.31573      0.87956      8.35298        -0.000051      0.001173     -0.001104
      7.11400      0.85987      3.02133        -0.002350      0.001981     -0.002212
      1.98344     -0.81903      5.51991         0.001880     -0.000485     -0.000018
      6.43212     -0.79283      5.86727        -0.000936     -0.000421     -0.000264
      2.63838      0.84134      2.68450         0.001746      0.000376     -0.001984
      3.04908      1.92115     11.38867         0.001766      0.000841     -0.000274
      3.47548      4.08658      8.66479        -0.003522     -0.000919      0.004449
      4.94753      4.05239      2.76356        -0.001313     -0.002279     -0.000222
      4.21427     -3.99938      5.65936         0.000723     -0.001345     -0.003493
      5.33885     -2.72363      0.00245         0.003246      0.001904     -0.000432
 -----------------------------------------------------------------------------------
    total drift:                                0.000885      0.000526      0.002518
```

Strain 3 reversed is ε₃ = −1%, ε₄ = −1.5%.

```
point 1
DAV:  23    -0.499038121373E+03    0.17776E-05   -0.54948E-06  4740   0.271E-02
   1 F= -.49903812E+03 E0= -.49903812E+03  d E =-.627367E-27
  in kB       0.68385     2.14236    13.67912     0.34887    11.05762    -0.96365
  largest force 585.8 meV/Å
point 2
DAV:  12    -0.499074515044E+03    0.84602E-06   -0.87591E-06  5535   0.496E-02
   1 F= -.49907452E+03 E0= -.49907452E+03  d E =-.177289E-28
  in kB      -4.41343    -4.57049     3.20479     0.12723     1.92235    -0.05482
  largest force 74.6 meV/Å
point 3
DAV:  14    -0.499061488220E+03    0.32994E-06   -0.86060E-06  5070   0.212E-02
   1 F= -.49906149E+03 E0= -.49906149E+03  d E =-.317789E-19
  in kB      -4.09032    -5.04144     1.50003    -0.57295     0.47481     0.84254
  largest force 161.5 meV/Å
point 4
DAV:  13    -0.499080289175E+03    0.96090E-06   -0.13703E-05  5745   0.406E-02
   1 F= -.49908029E+03 E0= -.49908029E+03  d E =-.335333E-22
  in kB      -3.18451    -3.80087     3.36567    -0.16704     2.08354     0.12238
  largest force 19.6 meV/Å
point 5
DAV:  14    -0.499080374644E+03   -0.28822E-06   -0.63406E-06  4215   0.239E-02
   1 F= -.49908037E+03 E0= -.49908037E+03  d E =-.262784E-19
  in kB      -3.32738    -3.72132     3.61850    -0.06475     2.00937     0.25793
  largest force 16.2 meV/Å
point 6
DAV:  14    -0.499080538604E+03   -0.18075E-06   -0.17875E-06  3120   0.116E-02
   1 F= -.49908054E+03 E0= -.49908054E+03  d E =-.513948E-19
  in kB      -3.40310    -3.84684     3.45504    -0.15665     2.01224     0.18988
  largest force 39.6 meV/Å
point 7
DAV:  14    -0.499080564008E+03   -0.68656E-07   -0.46228E-07  2925   0.863E-03
   1 F= -.49908056E+03 E0= -.49908056E+03  d E =-.112711E-19
  in kB      -3.68059    -4.23261     3.20466    -0.25793     2.06258     0.05728
  largest force 20.0 meV/Å
point 8
DAV:  14    -0.499080933823E+03   -0.15186E-06   -0.19212E-06  3270   0.143E-02
   1 F= -.49908093E+03 E0= -.49908093E+03  d E =-.977717E-19
  in kB      -3.49687    -4.04435     3.27639    -0.15779     2.07550     0.22653
  largest force 24.1 meV/Å
point 9
DAV:  15    -0.499078624751E+03   -0.16783E-06   -0.45994E-06  4560   0.174E-02
   1 F= -.49907862E+03 E0= -.49907862E+03  d E =-.244619E-17
  in kB      -3.40808    -3.86167     3.63107    -0.02761     2.05652     0.35696
  largest force 34.1 meV/Å
point 10
DAV:  14    -0.499081133427E+03   -0.51323E-06   -0.14522E-05  5700   0.263E-02
   1 F= -.49908113E+03 E0= -.49908113E+03  d E =-.101465E-17
  in kB      -3.39716    -3.88916     3.46193    -0.13412     2.06134     0.23137
  largest force 25.9 meV/Å
point 11
DAV:  14    -0.499081051268E+03   -0.11154E-06   -0.74128E-07  2700   0.959E-03
   1 F= -.49908105E+03 E0= -.49908105E+03  d E =-.295167E-17
  in kB      -3.36396    -3.86612     3.46973    -0.16960     2.05243     0.22014
  largest force 15.3 meV/Å
point 12
DAV:  14    -0.499081025843E+03   -0.10002E-06   -0.61939E-07  2700   0.999E-03
   1 F= -.49908103E+03 E0= -.49908103E+03  d E =-.213327E-17
  in kB      -3.61646    -4.08015     3.37805    -0.17291     2.07959     0.12198
  largest force 18.8 meV/Å
point 13
DAV:  14    -0.499081089832E+03   -0.13215E-06   -0.84938E-07  2700   0.100E-02
   1 F= -.49908109E+03 E0= -.49908109E+03  d E =-.419792E-17
  in kB      -3.46830    -3.99333     3.30454    -0.19745     2.09403     0.23253
  largest force 26.6 meV/Å
point 14
DAV:  14    -0.499080674279E+03   -0.83470E-07   -0.64355E-07  2700   0.102E-02
   1 F= -.49908067E+03 E0= -.49908067E+03  d E =-.659448E-17
  in kB      -3.33699    -3.90695     3.36938    -0.18469     2.09429     0.27627
  largest force 14.4 meV/Å
point 15
DAV:  14    -0.499081160392E+03   -0.11030E-06   -0.45299E-07  2700   0.807E-03
   1 F= -.49908116E+03 E0= -.49908116E+03  d E =-.143473E-16
  in kB      -3.39909    -3.92512     3.36686    -0.19878     2.09168     0.22289
  largest force 15.0 meV/Å
point 16
DAV:  14    -0.499081218465E+03   -0.72047E-07   -0.53511E-07  2700   0.783E-03
   1 F= -.49908122E+03 E0= -.49908122E+03  d E =-.325359E-16
  in kB      -3.44184    -3.93412     3.41091    -0.15803     2.06616     0.20463
  largest force 14.6 meV/Å
point 17
DAV:  14    -0.499081101526E+03   -0.13982E-06   -0.80667E-07  2700   0.101E-02
   1 F= -.49908110E+03 E0= -.49908110E+03  d E =-.482849E-16
  in kB      -3.48126    -3.95197     3.46960    -0.15909     2.02720     0.17110
  largest force 9.1 meV/Å
point 18
DAV:  14    -0.499080876828E+03   -0.76034E-07   -0.81114E-07  2700   0.953E-03
   1 F= -.49908088E+03 E0= -.49908088E+03  d E =-.769799E-16
  in kB      -3.54056    -3.99040     3.52106    -0.15862     2.01995     0.15072
  largest force 17.4 meV/Å
point 19
DAV:  14    -0.499081101578E+03   -0.22657E-07   -0.69317E-07  2700   0.949E-03
   1 F= -.49908110E+03 E0= -.49908110E+03  d E =-.151973E-15
  in kB      -3.51764    -3.98559     3.43736    -0.15495     2.03012     0.17203
  largest force 12.5 meV/Å
point 20
DAV:  14    -0.499081101820E+03   -0.69704E-08   -0.64252E-08  2610   0.262E-03
   1 F= -.49908110E+03 E0= -.49908110E+03  d E =-.249094E-15
  in kB      -3.51059    -3.97956     3.44152    -0.15601     2.02939     0.17191
  largest force 12.0 meV/Å
```

The last point's cell, positions and forces are:

```
  volume of cell :      586.76
      direct lattice vectors                 reciprocal lattice vectors
     5.344360900 -4.922124500  0.039513200     0.093547312 -0.101445670  0.018251805
     5.344360900  4.922085100 -0.034318400     0.093547312  0.101730991  0.019791022
    -2.267539500 -0.084487800 11.152393000    -0.000043574  0.000672473  0.089663089

 POSITION                                       TOTAL-FORCE (eV/Angst)
 -----------------------------------------------------------------------------------
      5.44411     -0.17385      7.05270         0.002314      0.000897     -0.000592
      3.47570     -0.07105      1.29557        -0.001207      0.001782     -0.000454
      4.97176     -0.16361      9.86197        -0.000858      0.000244      0.000448
      1.64209     -0.27553      9.60999         0.000058      0.000895      0.000962
      7.40825      0.91100      8.69239        -0.000626      0.001291      0.002554
     -0.84059     -0.84756     10.69194        -0.000793      0.000320      0.002031
      9.27659     -0.78299      0.48614         0.000386      0.001134      0.000549
     -0.31640      0.71884      7.82872        -0.000284     -0.000034     -0.000562
      1.73846      2.33155      8.55872         0.002094      0.001100      0.002095
      5.10696     -2.72484     11.13629         0.001146     -0.001121     -0.000202
      3.33146     -2.61833      0.02702         0.000414     -0.000127      0.001327
      5.06626      2.24816      8.30711        -0.002258      0.000420      0.000304
      6.78201     -0.22436      1.53598        -0.001516     -0.003484      0.004225
      2.27753      0.11649      6.85565        -0.000014      0.000493      0.000245
      3.31718      2.32333      2.85929         0.001351     -0.000727      0.001428
      5.91892     -2.43672      5.43636        -0.003395      0.002947     -0.003803
      8.73139      0.73476      3.32900         0.001393     -0.001102     -0.001004
      0.36654     -0.89408      5.03501        -0.002298     -0.001171     -0.001689
      6.14173      0.10216      4.30402         0.002016      0.002807      0.002184
      2.95871     -0.11983      4.09817        -0.001710     -0.000388      0.000428
      1.00562      0.94897      2.42122         0.000530      0.003736      0.002953
      8.05075     -0.90731      6.14306         0.000698     -0.004648      0.002155
      2.52148     -2.40409      5.71078         0.000426     -0.001571      0.000031
      6.67564      2.35222      2.61975         0.000955     -0.002158     -0.002748
      3.66003     -1.96352      8.17862         0.000715      0.001582      0.000441
      4.71483     -1.94421      2.98511         0.002889      0.000723      0.001118
      4.22517      1.90998      5.57688        -0.001109     -0.000366     -0.000504
      5.77950      0.78225      8.53908         0.000398     -0.001344     -0.002900
      0.74320     -1.02793     10.96238         0.000520      0.000961     -0.002165
      7.69690     -0.96598      0.19119         0.000365      0.001234      0.000232
      1.29264      0.79091      8.19773         0.003110      0.000464     -0.001443
      7.12106      0.80774      2.97135        -0.000359     -0.001527      0.000957
      1.97881     -0.88236      5.39268        -0.002451      0.002326      0.004094
      6.44404     -0.91108      5.75889         0.002946     -0.000096     -0.001124
      2.63149      0.84714      2.61545        -0.008296     -0.001438     -0.002465
      5.37149      1.81315     -0.00472         0.001748     -0.000762     -0.000325
      3.45602      3.98042      8.48158         0.000204     -0.004234     -0.001872
      4.96627      4.00803      2.63254         0.000089      0.008060      0.000540
      4.20480     -4.07712      5.61898         0.000046     -0.007216     -0.009553
      3.08525     -2.84924     11.15603         0.000362      0.000099      0.002106
 -----------------------------------------------------------------------------------
    total drift:                               -0.000170      0.001747      0.006096
```

Strain 4 is ε₅ = 1.5%, ε₆ = 1.5%.

```
point 1
DAV:  21    -0.499063652671E+03   -0.10850E-05   -0.12935E-05  5715   0.277E-02
   1 F= -.49906365E+03 E0= -.49906365E+03  d E =-.577402E-11
  in kB     -11.20366    -6.78744    -4.63051    -8.96168    -0.33779    -6.84489
  largest force 507.6 meV/Å
point 2
DAV:  13    -0.499082717183E+03    0.18245E-05   -0.10662E-05  5580   0.262E-02
   1 F= -.49908272E+03 E0= -.49908272E+03  d E =-.283362E-65
  in kB      -7.07444    -6.75338    -5.86463    -3.37248    -0.26234    -0.86944
  largest force 105.1 meV/Å
point 3
DAV:  14    -0.499082651802E+03    0.40737E-06   -0.33473E-06  4155   0.203E-02
   1 F= -.49908265E+03 E0= -.49908265E+03  d E =-.258318E-81
  in kB      -4.70933    -6.53952    -7.11759    -2.61690     0.58522    -0.80904
  largest force 129.5 meV/Å
point 4
DAV:  12    -0.499088464337E+03    0.19591E-05   -0.10809E-05  5340   0.447E-02
   1 F= -.49908846E+03 E0= -.49908846E+03  d E =-.310414E-73
  in kB      -5.77144    -6.23584    -6.05223    -3.94137     0.42717    -1.99440
  largest force 48.1 meV/Å
point 5
DAV:  14    -0.499086453814E+03    0.10055E-07   -0.22047E-06  3735   0.182E-02
   1 F= -.49908645E+03 E0= -.49908645E+03  d E =-.313481E-64
  in kB      -7.11992    -6.55723    -6.02074    -4.41652    -0.14923    -2.27871
  largest force 93.2 meV/Å
point 6
DAV:  14    -0.499091699215E+03   -0.15448E-06   -0.22264E-06  3195   0.179E-02
   1 F= -.49909170E+03 E0= -.49909170E+03  d E =-.210692E-64
  in kB      -6.36764    -6.35119    -6.13970    -3.89966     0.18605    -1.73021
  largest force 20.5 meV/Å
point 7
DAV:  14    -0.499091757604E+03   -0.21324E-06   -0.59598E-07  2700   0.900E-03
   1 F= -.49909176E+03 E0= -.49909176E+03  d E =-.320607E-65
  in kB      -6.26022    -6.45084    -6.17105    -3.87962     0.25390    -1.77362
  largest force 11.3 meV/Å
point 8
DAV:  14    -0.499091587044E+03   -0.14043E-07   -0.91322E-07  2790   0.106E-02
   1 F= -.49909159E+03 E0= -.49909159E+03  d E =-.121593E-67
  in kB      -6.18225    -6.67363    -6.26452    -3.78800     0.32430    -1.88039
  largest force 44.1 meV/Å
point 9
DAV:  14    -0.499091965490E+03   -0.74229E-07   -0.58704E-07  2745   0.893E-03
   1 F= -.49909197E+03 E0= -.49909197E+03  d E =-.504754E-65
  in kB      -6.27243    -6.49310    -6.17578    -3.88950     0.25238    -1.77952
  largest force 6.9 meV/Å
point 10
DAV:  14    -0.499092091596E+03   -0.47141E-07   -0.44231E-07  2700   0.691E-03
   1 F= -.49909209E+03 E0= -.49909209E+03  d E =-.925881E-65
  in kB      -6.29967    -6.57393    -6.21653    -3.80402     0.22575    -1.75596
  largest force 8.9 meV/Å
point 11
DAV:  14    -0.499092092040E+03   -0.61649E-07   -0.57753E-07  2700   0.767E-03
   1 F= -.49909209E+03 E0= -.49909209E+03  d E =-.853405E-65
  in kB      -6.30206    -6.54743    -6.24932    -3.77006     0.20647    -1.73282
  largest force 10.8 meV/Å
point 12
DAV:  14    -0.499091922821E+03   -0.23356E-07   -0.56402E-07  2700   0.821E-03
   1 F= -.49909192E+03 E0= -.49909192E+03  d E =-.149841E-64
  in kB      -6.32929    -6.51375    -6.29886    -3.73958     0.16406    -1.69024
  largest force 13.0 meV/Å
point 13
DAV:  14    -0.499092091784E+03   -0.61744E-07   -0.48595E-07  2700   0.759E-03
   1 F= -.49909209E+03 E0= -.49909209E+03  d E =-.211699E-64
  in kB      -6.29609    -6.49066    -6.21740    -3.78249     0.17353    -1.71427
  largest force 8.8 meV/Å
point 14
DAV:  14    -0.499092096180E+03   -0.37275E-07   -0.35870E-07  2700   0.578E-03
   1 F= -.49909210E+03 E0= -.49909210E+03  d E =-.566648E-64
  in kB      -6.33763    -6.52092    -6.24723    -3.78539     0.19721    -1.72585
  largest force 5.3 meV/Å
point 15
DAV:  14    -0.499092096320E+03   -0.47658E-08   -0.47169E-08  2655   0.231E-03
   1 F= -.49909210E+03 E0= -.49909210E+03  d E =-.582210E-64
  in kB      -6.32868    -6.50965    -6.23725    -3.78412     0.19826    -1.72539
  largest force 5.7 meV/Å
```

The last point's cell, positions and forces are:

```
  volume of cell :      592.66
      direct lattice vectors                 reciprocal lattice vectors
     5.307464800 -4.882022100  0.042706300     0.094178550 -0.102288898  0.018123791
     5.381296400  4.962187500  0.042706300     0.092654640  0.100887649  0.018135219
    -2.183051700 -0.017006500 11.248036900    -0.000709364  0.000005320  0.088766735

 POSITION                                       TOTAL-FORCE (eV/Angst)
 -----------------------------------------------------------------------------------
      5.50650     -0.06228      7.16787         0.000106      0.000243      0.000980
      3.46724     -0.05742      1.33234         0.000434     -0.000578      0.000274
      5.05502     -0.04483     10.00286        -0.000200      0.000833      0.000208
      1.71153     -0.18716      9.72136         0.000215     -0.000392     -0.000009
      7.47654      1.02591      8.82227        -0.001450      0.000324     -0.000518
     -0.76590     -0.76954     10.80144         0.000858      0.000564     -0.000280
      9.27028     -0.70840      0.54668        -0.000687     -0.000056      0.000231
     -0.24779      0.78127      7.92288        -0.000341     -0.000458      0.000248
      1.81136      2.39893      8.63866        -0.000014     -0.000490     -0.000661
      5.18675     -2.58630     11.30474        -0.000197      0.000638     -0.000493
      3.33048     -2.59215      0.02958        -0.000865     -0.000325     -0.000997
      5.12962      2.35141      8.44339         0.000948     -0.000981     -0.001330
      6.79274     -0.14648      1.60787         0.000073     -0.001294      0.000555
      2.32490      0.16755      6.93751        -0.000190      0.000087      0.000141
      3.35503      2.34328      2.90008        -0.001004      0.001293     -0.001008
      5.94465     -2.33403      5.54372        -0.001124      0.000707      0.000410
      8.75349      0.83331      3.40765        -0.000441      0.001646      0.000441
      0.40634     -0.85546      5.10845        -0.000294     -0.001064      0.000095
      6.17803      0.19212      4.39479         0.000269      0.000237      0.000821
      2.98923     -0.08270      4.16225         0.000218      0.000514     -0.000151
      1.03127      0.97437      2.48800         0.000516     -0.001625     -0.002042
      8.08981     -0.80891      6.23440        -0.000686     -0.000176      0.000294
      2.57000     -2.34939      5.78732         0.002587     -0.001320     -0.000571
      6.68153      2.42756      2.69730        -0.001605      0.000004     -0.000171
      3.71463     -1.86951      8.28690        -0.000953     -0.000626     -0.000485
      4.75526     -1.88129      3.06431        -0.001940     -0.000379      0.000185
      4.26855      1.97271      5.64982         0.001006      0.000120      0.000665
      5.84920      0.88653      8.66072         0.001876     -0.000755      0.001013
      0.81679     -0.93493     11.08232        -0.000295     -0.000545      0.001573
      7.69237     -0.89255      0.25309        -0.000665     -0.000447      0.000534
      1.36027      0.85661      8.29052         0.001772      0.002981      0.001833
      7.14262      0.88770      3.04513         0.000962     -0.001436     -0.000832
      2.01793     -0.83054      5.47260        -0.002440      0.002536      0.003443
      6.48201     -0.81067      5.85991         0.001529     -0.000435     -0.001551
      2.65836      0.86959      2.66787        -0.002279     -0.000965      0.002220
      3.18097      1.83466     11.27676         0.001389      0.001462      0.001417
      3.55236      4.06790      8.61166         0.002331     -0.000471     -0.005226
      5.00517      4.07171      2.72801         0.001587     -0.000094     -0.000463
      4.22033     -4.01207      5.67279        -0.001021      0.001604     -0.001686
      5.34985     -2.71125      0.04318         0.000013     -0.000876      0.000891
 -----------------------------------------------------------------------------------
    total drift:                                0.000754      0.003753      0.000309
```

Strain 4 reversed is ε₅ = −1.5%, ε₆ = −1.5%.

```
point 1
DAV:  21    -0.499063455188E+03   -0.38289E-06   -0.39645E-06  4665   0.315E-02
   1 F= -.49906346E+03 E0= -.49906346E+03  d E =-.325237E-15
  in kB      -1.19228    -5.36171    -7.29190     8.89976     0.45651     6.69116
  largest force 503.9 meV/Å
point 2
DAV:  14    -0.499073428025E+03   -0.86897E-06   -0.16301E-05  6360   0.234E-02
   1 F= -.49907343E+03 E0= -.49907343E+03  d E =-.830203E-23
  in kB      -7.52038    -7.84231    -6.32186     3.50016     0.83301     0.08924
  largest force 161.0 meV/Å
point 3
DAV:  14    -0.499065956607E+03    0.17560E-05   -0.54094E-06  4845   0.362E-02
   1 F= -.49906596E+03 E0= -.49906596E+03  d E =-.418144E-21
  in kB      -6.77468    -4.23719    -4.51727     0.81813    -0.55292     0.38501
  largest force 362.2 meV/Å
point 4
DAV:  15    -0.499086615784E+03   -0.11150E-06   -0.45064E-06  4620   0.226E-02
   1 F= -.49908662E+03 E0= -.49908662E+03  d E =-.160775E-16
  in kB      -6.17464    -6.12626    -5.88045     3.39146     0.03949     1.17957
  largest force 41.7 meV/Å
point 5
DAV:  14    -0.499089843850E+03   -0.39526E-06   -0.66431E-06  4365   0.231E-02
   1 F= -.49908984E+03 E0= -.49908984E+03  d E =-.432732E-12
  in kB      -5.61322    -5.44577    -5.58672     3.92894    -0.09154     1.77372
  largest force 34.7 meV/Å
point 6
DAV:  14    -0.499089506898E+03   -0.28629E-06   -0.19149E-06  3150   0.159E-02
   1 F= -.49908951E+03 E0= -.49908951E+03  d E =-.718884E-12
  in kB      -5.91003    -5.82368    -6.00685     3.89234    -0.26910     1.98882
  largest force 44.8 meV/Å
point 7
DAV:  14    -0.499091262415E+03   -0.13454E-06   -0.16777E-06  3150   0.143E-02
   1 F= -.49909126E+03 E0= -.49909126E+03  d E =-.306608E-12
  in kB      -6.08175    -5.88275    -5.87260     3.76514    -0.08058     1.84835
  largest force 12.3 meV/Å
point 8
DAV:  14    -0.499091183980E+03   -0.78813E-07   -0.62406E-07  2700   0.861E-03
   1 F= -.49909118E+03 E0= -.49909118E+03  d E =-.347897E-12
  in kB      -6.09423    -5.86344    -5.84180     3.71360    -0.11061     1.76977
  largest force 13.1 meV/Å
point 9
DAV:  14    -0.499091251893E+03   -0.68649E-07   -0.67958E-07  2700   0.905E-03
   1 F= -.49909125E+03 E0= -.49909125E+03  d E =-.160132E-11
  in kB      -6.03163    -5.86157    -5.88135     3.72660    -0.14165     1.70566
  largest force 18.2 meV/Å
point 10
DAV:  14    -0.499091303168E+03   -0.43852E-07   -0.56915E-07  2745   0.790E-03
   1 F= -.49909130E+03 E0= -.49909130E+03  d E =-.649787E-11
  in kB      -5.98896    -5.82399    -5.88428     3.73988    -0.12573     1.78891
  largest force 13.1 meV/Å
point 11
DAV:  14    -0.499091310138E+03   -0.69973E-07   -0.40719E-07  2700   0.696E-03
   1 F= -.49909131E+03 E0= -.49909131E+03  d E =-.810604E-11
  in kB      -6.02375    -5.86575    -5.92976     3.72946    -0.09608     1.85213
  largest force 15.5 meV/Å
point 12
DAV:  14    -0.499091437464E+03   -0.97869E-07   -0.72152E-07  2700   0.100E-02
   1 F= -.49909144E+03 E0= -.49909144E+03  d E =-.619040E-11
  in kB      -6.06278    -5.78583    -5.83669     3.72311    -0.10807     1.81051
  largest force 13.7 meV/Å
point 13
DAV:  15    -0.499084981737E+03    0.48592E-06   -0.10558E-05  5730   0.201E-02
   1 F= -.49908498E+03 E0= -.49908498E+03  d E =-.178141E-13
  in kB      -6.59311    -5.79477    -5.46528     3.64422    -0.05393     1.58761
  largest force 125.0 meV/Å
point 14
DAV:  15    -0.499091423551E+03   -0.63957E-06   -0.94193E-06  5790   0.187E-02
   1 F= -.49909142E+03 E0= -.49909142E+03  d E =-.354117E-11
  in kB      -6.01173    -5.75452    -5.76380     3.71338    -0.11456     1.75649
  largest force 8.6 meV/Å
point 15
DAV:  14    -0.499091435266E+03   -0.68445E-07   -0.66477E-07  2700   0.852E-03
   1 F= -.49909144E+03 E0= -.49909144E+03  d E =-.344709E-11
  in kB      -6.05351    -5.81932    -5.81556     3.72284    -0.08140     1.79998
  largest force 7.2 meV/Å
point 16
DAV:  14    -0.499091480877E+03   -0.38468E-07   -0.36924E-07  2700   0.639E-03
   1 F= -.49909148E+03 E0= -.49909148E+03  d E =-.573272E-11
  in kB      -6.04993    -5.82814    -5.83021     3.71902    -0.10724     1.80653
  largest force 5.4 meV/Å
point 17
DAV:  14    -0.499091481045E+03   -0.40818E-08   -0.51128E-08  2700   0.232E-03
   1 F= -.49909148E+03 E0= -.49909148E+03  d E =-.705645E-11
  in kB      -6.03837    -5.81926    -5.81949     3.72089    -0.10621     1.80569
  largest force 3.1 meV/Å
```

The last point's cell, positions and forces are:

```
  volume of cell :      592.66
      direct lattice vectors                 reciprocal lattice vectors
     5.381257000 -4.962187500 -0.037459100     0.092937125 -0.100885530  0.019527157
     5.307425400  4.882022100 -0.037459100     0.094461034  0.102291017  0.019538588
    -2.352027300  0.017006500 11.282049900     0.000622207  0.000004667  0.088766082

 POSITION                                       TOTAL-FORCE (eV/Angst)
 -----------------------------------------------------------------------------------
      5.41328     -0.15103      7.07727         0.000785      0.000204     -0.000525
      3.43212     -0.08929      1.28920         0.000603     -0.000205     -0.000371
      4.88776     -0.09942      9.91509        -0.000653      0.000613      0.000007
      1.56620     -0.20710      9.71580         0.001053      0.000122     -0.001325
      7.34749      0.90390      8.77356        -0.001122      0.000362      0.000007
     -0.92534     -0.76183     10.76017         0.000508      0.000418      0.000281
      9.26171     -0.81369      0.43499        -0.000840      0.000304     -0.001876
     -0.36113      0.74246      7.88841         0.000987      0.000198      0.000918
      1.68810      2.35320      8.60863         0.001086     -0.000936      0.000003
      5.00961     -2.63517     11.20225        -0.000593     -0.000171      0.000306
      3.32053     -2.63317      0.00619         0.000308     -0.000091      0.000455
      5.04283      2.28278      8.32604        -0.001191     -0.001110      0.000096
      6.76821     -0.24411      1.49615        -0.000283      0.000344     -0.000476
      2.23290      0.11822      6.91912         0.000194     -0.000020     -0.000784
      3.31566      2.28773      2.87337         0.000163      0.000114      0.000099
      5.85603     -2.41179      5.44437         0.000963      0.000461      0.001258
      8.69807      0.70009      3.31633         0.000522     -0.002526      0.000628
      0.34293     -0.87164      5.06543         0.000501      0.000188     -0.001454
      6.10945      0.09938      4.28893        -0.000839     -0.000403     -0.000486
      2.93151     -0.13360      4.13271         0.001048     -0.001346     -0.000301
      0.98668      0.95399      2.45599         0.000930     -0.000147     -0.000620
      8.00463     -0.91093      6.13514        -0.000939      0.001163      0.000938
      2.47679     -2.40175      5.76332         0.000394     -0.000022      0.000742
      6.65653      2.32987      2.59321         0.001392      0.000916      0.000338
      3.65971     -1.97511      8.22843         0.000529     -0.000541     -0.000386
      4.72408     -1.95690      2.95837        -0.000003     -0.000528      0.000061
      4.14640      1.92871      5.62134        -0.000195      0.000083     -0.000629
      5.72167      0.80466      8.57560         0.002285      0.000775      0.001518
      0.65207     -0.94204     11.06819        -0.000915      0.001336      0.000074
      7.68027     -0.97877      0.13782        -0.000464      0.000562     -0.000082
      1.24823      0.80751      8.25972        -0.000731     -0.000421     -0.000161
      7.09074      0.78341      2.94338        -0.002227      0.000253      0.001403
      1.95099     -0.87619      5.44333        -0.001980      0.001418      0.001405
      6.39344     -0.88981      5.76478         0.000582     -0.002601     -0.000653
      2.61271      0.81888      2.63564        -0.002946      0.000415     -0.000843
      5.31580      1.80095     -0.02030         0.001220     -0.000480      0.000077
      3.37188      3.99690      8.53879         0.000454      0.000183      0.002970
      4.90726      3.99529      2.66495        -0.000600      0.001036     -0.000449
      4.20476     -4.07694      5.59687        -0.000437      0.000106     -0.001617
      2.98937     -2.75877     11.24406         0.000449     -0.000026     -0.000545
 -----------------------------------------------------------------------------------
    total drift:                                0.006012     -0.002396      0.002565
```

### From the stresses to their changes

With a finite basis, VASP's normal stresses carry an offset, which its energies don't, and which falls as one over the volume. It can be read from any strain that changes the volume, provided that both its cells settled and stayed in the same state. Between the two signs, Simpson's rule gives the work per volume as (σ₊ + 4σ₀ + σ₋)·ε/3, and the excess of that over the rise in energy per volume, divided by the change in relative volume, is the offset.

| strain | work (MPa) | rise in energy (MPa) | change in relative volume | offset (GPa) |
| --- | --- | --- | --- | --- |
| 1 | 12.72 | -1.03 | 0.020 | 0.687 |
| 2 | 12.69 | -1.26 | 0.020 | 0.698 |
| 3 | 12.41 | -1.56 | 0.020 | 0.699 |

Their median, 0.698 GPa, times the unstrained volume over the cell's own, is taken off every normal stress from here on. The values span 0.011 GPa. That leaves the unstrained cell with a stress of -0.056 -0.056 -0.075 0.000 0.003 0.000 GPa.

Strain 1. Less the offset, the relaxed stress is 0.591 0.311 0.227 0.000 0.013 0.000 GPa, and the opposite strain's -0.739 -0.455 -0.372 0.000 -0.005 0.000. Half their difference is 0.665 0.383 0.299 0.000 0.009 0.000 GPa. From the first points, with the atoms clamped, it is 3.115 0.945 0.682 0.000 0.335 0.000 GPa. The atoms relaxed away from where the strain put them. Taking half the difference between the two signs, the root mean square and the largest shift of each element are, in mÅ: O 16.2 and 23.8; K 8.0 and 8.9; V 8.1 and 13.3; Rb 7.1 and 7.1; Ag 14.8 and 15.2; Au 17.8 and 17.8.

Strain 2. Less the offset, the relaxed stress is 0.313 0.475 0.171 0.000 0.026 0.000 GPa, and the opposite strain's -0.458 -0.629 -0.327 0.000 -0.018 0.000. Half their difference is 0.386 0.552 0.249 0.000 0.022 0.000 GPa. From the first points, with the atoms clamped, it is 0.944 2.512 0.813 0.000 0.050 0.000 GPa. The atoms relaxed away from where the strain put them. Taking half the difference between the two signs, the root mean square and the largest shift of each element are, in mÅ: O 17.8 and 30.1; K 19.3 and 23.6; V 9.3 and 11.3; Rb 4.0 and 4.0; Ag 10.3 and 11.4; Au 32.4 and 32.4.

Strain 3. Less the offset, the relaxed stress is 0.226 0.188 0.877 0.208 0.006 -0.013 GPa, and the opposite strain's -0.354 -0.307 -1.049 -0.203 -0.017 0.016. Half their difference is 0.290 0.247 0.963 0.206 0.011 -0.014 GPa. From the first points, with the atoms clamped, it is 0.684 0.819 1.909 1.061 -0.088 0.040 GPa. The atoms relaxed away from where the strain put them. Taking half the difference between the two signs, the root mean square and the largest shift of each element are, in mÅ: O 23.5 and 46.0; K 24.8 and 28.1; V 20.0 and 30.2; Rb 30.4 and 30.4; Ag 18.6 and 28.5; Au 29.5 and 29.5.

Strain 4. Less the offset, the relaxed stress is -0.065 -0.047 -0.074 -0.020 0.173 0.378 GPa, and the opposite strain's -0.094 -0.116 -0.116 0.011 -0.181 -0.372. Half their difference is 0.015 0.035 0.021 -0.015 0.177 0.375 GPa. From the first points, with the atoms clamped, it is 0.501 0.071 -0.133 0.040 0.677 0.893 GPa. The atoms relaxed away from where the strain put them. Taking half the difference between the two signs, the root mean square and the largest shift of each element are, in mÅ: O 21.9 and 42.3; K 24.6 and 32.3; V 11.8 and 20.0; Rb 23.8 and 23.8; Ag 10.2 and 14.7; Au 26.0 and 26.0.

### Checks

The energies give a second estimate of each strain's stiffness, ε·Cε/|ε|², which owes nothing to the stresses. It can be much noisier, since the number of plane waves changes in steps with the cell, and so is only a check against gross errors. The sag is the work done on a cell, by the trapezoid rule, less its rise in energy, as a mean over the two signs. It is near zero if the response is linear, and large if the atoms or electrons fell into another state.

| strain | stiffness from the stresses (GPa) | from the energies (GPa) | mean sag (meV/atom) | largest shift of an atom (mÅ) | largest stress that the fit misses (GPa) |
| --- | --- | --- | --- | --- | --- |
| 1 | 66.5 | 68.6 | -0.010 | 24.1 | 0.005 |
| 2 | 55.2 | 54.6 | 0.003 | 32.8 | 0.001 |
| 3 | 39.1 | 39.3 | -0.002 | 46.3 | 0.005 |
| 4 | 18.4 | 19.0 | -0.012 | 48.6 | 0.001 |

To test the k-mesh, strain 1's relaxed cells were calculated again on a 4×4×3 mesh, without relaxing further. Less the offset, the stress came out, in GPa, as:

```
strain 1          0.5927 0.3120 0.2267 0.0000 0.0139 0.0000
strain 1 reversed -0.7368 -0.4544 -0.3707 0.0000 -0.0063 0.0000
```

Divided by the strain's smallest component, 1%, the change in half their difference moves a constant by at most 0.08 GPa.

To test the strain's size, strain 4 was repeated at half of it.

For ε₅ = 0.75%, ε₆ = 0.75%, the points were:

```
point 1
DAV:  24    -0.499096795870E+03   -0.76732E-07   -0.25243E-06  3675   0.176E-02
   1 F= -.49909680E+03 E0= -.49909680E+03  d E =-.878859E-16
  in kB      -8.94473    -6.76183    -5.54562    -4.47210    -0.18729    -3.43122
  largest force 253.4 meV/Å
point 2
DAV:  11    -0.499101505227E+03    0.38610E-06   -0.54983E-06  4530   0.401E-02
   1 F= -.49910151E+03 E0= -.49910151E+03  d E =-.256484E-82
  in kB      -6.60955    -6.42280    -6.08846    -1.75671    -0.11402    -0.39860
  largest force 46.6 meV/Å
point 3
DAV:  12    -0.499101026302E+03    0.12799E-05   -0.43271E-06  4470   0.332E-02
   1 F= -.49910103E+03 E0= -.49910103E+03  d E =-.634870E-82
  in kB      -5.90929    -6.84441    -6.86341    -1.24191     0.29141    -0.37276
  largest force 78.0 meV/Å
point 4
DAV:  10    -0.499103481446E+03    0.77798E-06   -0.11810E-05  5805   0.304E-02
   1 F= -.49910348E+03 E0= -.49910348E+03  d E =-.894385E-77
  in kB      -6.15430    -6.40163    -6.20440    -1.79625     0.06029    -0.68757
  largest force 22.0 meV/Å
point 5
DAV:  14    -0.499103552863E+03   -0.40199E-06   -0.12488E-06  3015   0.133E-02
   1 F= -.49910355E+03 E0= -.49910355E+03  d E =-.790817E-80
  in kB      -6.35890    -6.51640    -6.37519    -1.90646     0.19154    -0.92470
  largest force 22.5 meV/Å
point 6
DAV:  14    -0.499103598670E+03   -0.10803E-06   -0.63767E-07  2700   0.955E-03
   1 F= -.49910360E+03 E0= -.49910360E+03  d E =-.139535E-77
  in kB      -6.53721    -6.62046    -6.37465    -1.98810     0.17529    -0.95435
  largest force 12.2 meV/Å
point 7
DAV:  14    -0.499103677313E+03   -0.82000E-08   -0.68189E-07  2700   0.974E-03
   1 F= -.49910368E+03 E0= -.49910368E+03  d E =-.485085E-75
  in kB      -6.59158    -6.58965    -6.28430    -2.04333     0.06938    -0.95659
  largest force 21.8 meV/Å
point 8
DAV:  14    -0.499103826476E+03   -0.58571E-07   -0.54929E-07  2700   0.829E-03
   1 F= -.49910383E+03 E0= -.49910383E+03  d E =-.553054E-76
  in kB      -6.58336    -6.61939    -6.36650    -1.90842     0.03469    -0.93163
  largest force 13.9 meV/Å
point 9
DAV:  14    -0.499103813901E+03   -0.89116E-07   -0.85944E-07  2700   0.969E-03
   1 F= -.49910381E+03 E0= -.49910381E+03  d E =-.153747E-75
  in kB      -6.43582    -6.53785    -6.30352    -1.84859     0.09035    -0.82173
  largest force 13.7 meV/Å
point 10
DAV:  14    -0.499103878064E+03   -0.36336E-07   -0.57857E-07  2700   0.848E-03
   1 F= -.49910388E+03 E0= -.49910388E+03  d E =-.157692E-75
  in kB      -6.39609    -6.44576    -6.25557    -1.90885     0.12294    -0.86968
  largest force 7.1 meV/Å
point 11
DAV:  14    -0.499103792570E+03   -0.71414E-07   -0.48031E-07  2700   0.748E-03
   1 F= -.49910379E+03 E0= -.49910379E+03  d E =-.185991E-75
  in kB      -6.51810    -6.58787    -6.21815    -1.94784     0.08300    -0.94804
  largest force 14.9 meV/Å
point 12
DAV:  14    -0.499103907158E+03   -0.58404E-07   -0.61987E-07  2700   0.750E-03
   1 F= -.49910391E+03 E0= -.49910391E+03  d E =-.218201E-75
  in kB      -6.48864    -6.55290    -6.26654    -1.90216     0.05900    -0.90445
  largest force 7.0 meV/Å
point 13
DAV:  14    -0.499103891013E+03   -0.88221E-07   -0.10901E-06  2700   0.123E-02
   1 F= -.49910389E+03 E0= -.49910389E+03  d E =-.142509E-75
  in kB      -6.39764    -6.53714    -6.34310    -1.85603     0.10107    -0.82247
  largest force 9.6 meV/Å
point 14
DAV:  17    -0.499074738768E+03    0.13795E-07   -0.76289E-06  5220   0.223E-02
   1 F= -.49907474E+03 E0= -.49907474E+03  d E =-.281431E-70
  in kB      -6.70426    -7.65883    -7.82825    -1.36390     0.47202    -0.20255
  largest force 128.8 meV/Å
point 15
DAV:  17    -0.499103750161E+03   -0.47959E-06   -0.30407E-06  4320   0.176E-02
   1 F= -.49910375E+03 E0= -.49910375E+03  d E =-.179883E-75
  in kB      -6.26470    -6.49123    -6.36432    -1.83547     0.13750    -0.78171
  largest force 10.1 meV/Å
point 16
DAV:  14    -0.499103882032E+03   -0.69376E-07   -0.77624E-07  2700   0.926E-03
   1 F= -.49910388E+03 E0= -.49910388E+03  d E =-.111754E-75
  in kB      -6.38343    -6.52423    -6.32537    -1.86917     0.10587    -0.83928
  largest force 16.4 meV/Å
point 17
DAV:  14    -0.499103889848E+03   -0.55952E-07   -0.33477E-07  2700   0.692E-03
   1 F= -.49910389E+03 E0= -.49910389E+03  d E =-.452226E-76
  in kB      -6.48478    -6.59616    -6.32975    -1.89805     0.10571    -0.88836
  largest force 9.0 meV/Å
point 18
DAV:  14    -0.499103936592E+03   -0.45642E-07   -0.56061E-07  2700   0.810E-03
   1 F= -.49910394E+03 E0= -.49910394E+03  d E =-.302768E-75
  in kB      -6.40343    -6.56537    -6.34382    -1.87506     0.10673    -0.85006
  largest force 13.8 meV/Å
point 19
DAV:  14    -0.499103907123E+03   -0.14516E-06   -0.81333E-07  2700   0.103E-02
   1 F= -.49910391E+03 E0= -.49910391E+03  d E =-.307652E-75
  in kB      -6.44234    -6.50580    -6.22250    -1.90231     0.05906    -0.90258
  largest force 4.7 meV/Å
point 20
DAV:  14    -0.499103907424E+03   -0.79453E-08   -0.77417E-08  2700   0.273E-03
   1 F= -.49910391E+03 E0= -.49910391E+03  d E =-.332368E-75
  in kB      -6.46570    -6.53003    -6.24591    -1.90138     0.05938    -0.90094
  largest force 6.3 meV/Å
```

For ε₅ = −0.75%, ε₆ = −0.75%, the points were:

```
point 1
DAV:  21    -0.499096767757E+03    0.13506E-05   -0.11486E-05  5850   0.320E-02
   1 F= -.49909677E+03 E0= -.49909677E+03  d E =-.114340E-30
  in kB      -3.81704    -5.93825    -6.77719     4.45564     0.21633     3.34096
  largest force 252.6 meV/Å
point 2
DAV:  11    -0.499101334580E+03    0.17164E-05   -0.38333E-06  4185   0.328E-02
   1 F= -.49910133E+03 E0= -.49910133E+03  d E =-.948823E-27
  in kB      -6.48523    -6.54867    -6.17590     1.81211     0.19818     0.34577
  largest force 50.8 meV/Å
point 3
DAV:  12    -0.499100825013E+03   -0.89451E-07   -0.14162E-05  5775   0.395E-02
   1 F= -.49910083E+03 E0= -.49910083E+03  d E =-.173358E-19
  in kB      -6.37638    -5.65891    -5.68509     1.13760    -0.21399     0.54074
  largest force 90.6 meV/Å
point 4
DAV:  12    -0.499103112045E+03    0.33268E-06   -0.69043E-06  4755   0.275E-02
   1 F= -.49910311E+03 E0= -.49910311E+03  d E =-.379239E-20
  in kB      -6.41904    -6.27341    -6.11086     1.74778    -0.03317     0.60742
  largest force 11.1 meV/Å
point 5
DAV:  14    -0.499103475988E+03   -0.18747E-06   -0.10195E-06  2715   0.111E-02
   1 F= -.49910348E+03 E0= -.49910348E+03  d E =-.669936E-18
  in kB      -6.41528    -6.20725    -6.02716     1.88576    -0.04496     0.81020
  largest force 11.7 meV/Å
point 6
DAV:  14    -0.499101484111E+03    0.14261E-06   -0.12689E-06  3330   0.124E-02
   1 F= -.49910148E+03 E0= -.49910148E+03  d E =-.344032E-15
  in kB      -6.36130    -6.21576    -6.03389     2.25025    -0.02734     1.30576
  largest force 35.4 meV/Å
point 7
DAV:  14    -0.499103603649E+03   -0.12988E-06   -0.11050E-06  3150   0.116E-02
   1 F= -.49910360E+03 E0= -.49910360E+03  d E =-.797074E-14
  in kB      -6.33444    -6.18052    -6.05749     1.92910    -0.03641     0.97845
  largest force 26.1 meV/Å
point 8
DAV:  14    -0.499103549529E+03   -0.65680E-07   -0.85564E-07  2700   0.997E-03
   1 F= -.49910355E+03 E0= -.49910355E+03  d E =-.410979E-11
  in kB      -6.33118    -6.25931    -6.18392     1.95067    -0.03011     0.99686
  largest force 19.7 meV/Å
point 9
DAV:  14    -0.499103455104E+03   -0.77751E-07   -0.75045E-07  2835   0.914E-03
   1 F= -.49910346E+03 E0= -.49910346E+03  d E =-.186362E-92
  in kB      -6.27670    -6.25661    -6.20118     1.87962    -0.06687     0.91259
  largest force 14.7 meV/Å
point 10
DAV:  14    -0.499103693106E+03   -0.46508E-07   -0.56403E-07  2730   0.875E-03
   1 F= -.49910369E+03 E0= -.49910369E+03  d E =-.842670E-93
  in kB      -6.32708    -6.21605    -6.17421     1.88286    -0.07493     0.93956
  largest force 19.7 meV/Å
point 11
DAV:  14    -0.499103707054E+03   -0.64298E-07   -0.52790E-07  2700   0.826E-03
   1 F= -.49910371E+03 E0= -.49910371E+03  d E =-.100974E-92
  in kB      -6.31361    -6.12144    -6.06644     1.81129    -0.09171     0.83443
  largest force 15.0 meV/Å
point 12
DAV:  14    -0.499103771201E+03   -0.34015E-07   -0.34604E-07  2700   0.666E-03
   1 F= -.49910377E+03 E0= -.49910377E+03  d E =-.124445E-92
  in kB      -6.33868    -6.19628    -6.10905     1.89011    -0.07474     0.88559
  largest force 6.6 meV/Å
point 13
DAV:  14    -0.499103750036E+03   -0.54912E-07   -0.51856E-07  2700   0.765E-03
   1 F= -.49910375E+03 E0= -.49910375E+03  d E =-.317554E-92
  in kB      -6.28263    -6.19220    -6.13376     1.88754    -0.03846     0.93665
  largest force 7.8 meV/Å
point 14
DAV:  14    -0.499103772024E+03   -0.26106E-07   -0.32811E-07  2700   0.646E-03
   1 F= -.49910377E+03 E0= -.49910377E+03  d E =-.766041E-92
  in kB      -6.32039    -6.21814    -6.11688     1.89568    -0.05851     0.90658
  largest force 8.8 meV/Å
point 15
DAV:  14    -0.499103720017E+03   -0.67717E-07   -0.64585E-07  2700   0.969E-03
   1 F= -.49910372E+03 E0= -.49910372E+03  d E =-.139442E-92
  in kB      -6.30545    -6.18825    -6.09437     1.86313    -0.09917     0.86155
  largest force 10.5 meV/Å
point 16
DAV:  14    -0.499103779876E+03   -0.25037E-07   -0.28094E-07  2700   0.621E-03
   1 F= -.49910378E+03 E0= -.49910378E+03  d E =-.300974E-92
  in kB      -6.27931    -6.19404    -6.09698     1.86958    -0.06271     0.89896
  largest force 3.9 meV/Å
point 17
DAV:  14    -0.499103780034E+03   -0.61191E-08   -0.67859E-08  2610   0.214E-03
   1 F= -.49910378E+03 E0= -.49910378E+03  d E =-.332194E-92
  in kB      -6.28576    -6.19818    -6.10143     1.87224    -0.06184     0.89801
  largest force 5.7 meV/Å
```

Less the offset, the relaxed stress is -0.051 -0.045 -0.073 -0.006 0.090 0.190 GPa, and the opposite strain's -0.069 -0.078 -0.088 0.006 -0.090 -0.187. Half their difference is 0.009 0.017 0.007 -0.006 0.090 0.189 GPa. Doubled, that is 0.018 0.033 0.014 -0.012 0.180 0.377 GPa, against the whole strain's 0.015 0.035 0.021 -0.015 0.177 0.375. The difference has a part of 0.0014 GPa that is common to the three normal stresses, and at most 0.0050 GPa besides. The first is read as noise in the pressure, which any strain would have, and over a normal strain of 1% it is 0.14 GPa in a constant. The second holds noise as well as any curvature, and over the whole strain's smallest component, 1.5%, it is 0.33 GPa.

### The tensor

A least-squares fit of a tensor with the crystal's symmetry to all these stresses has 7 to spare. It leaves at most 0.49 GPa unexplained in a constant, and a standard deviation of 0.28 GPa. With the atoms relaxed it is, in GPa:

```
    66.5     38.4     29.4      0.0      1.0      0.0
    38.4     55.2     24.8      0.0      2.3      0.0
    29.4     24.8     96.3      0.0      1.3      0.0
     0.0      0.0      0.0     13.7      0.0     -1.0
     1.0      2.3      1.3      0.0     11.8      0.0
     0.0      0.0      0.0     -1.0      0.0     25.0
```

With the atoms clamped it is:

```
   311.5     94.5     68.3      0.0     33.4      0.0
    94.5    251.2     81.6      0.0      4.8      0.0
    68.3     81.6    190.9      0.0     -8.8      0.0
     0.0      0.0      0.0     70.7      0.0      2.7
    33.4      4.8     -8.8      0.0     45.1      0.0
     0.0      0.0      0.0      2.7      0.0     59.5
```

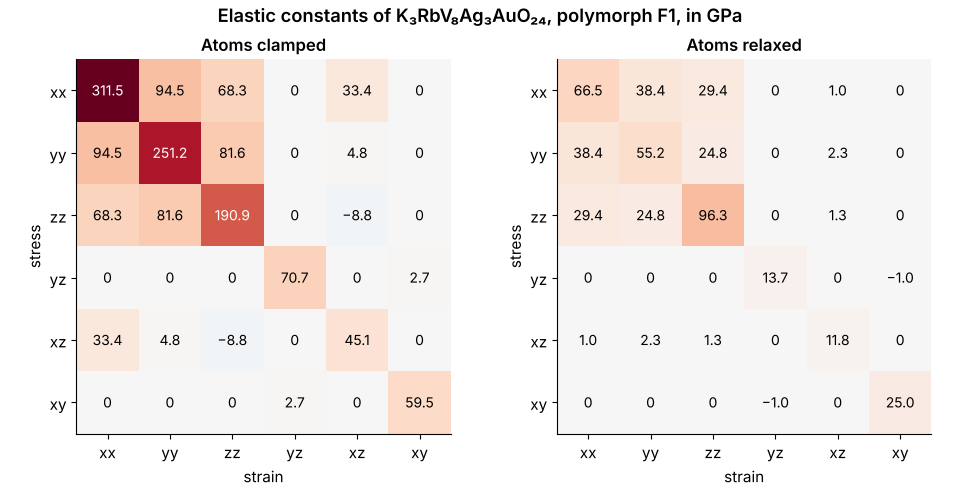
The elastic constants of polymorph F1 in GPa, with the atoms carried along by the strain (left) and after they relax (right). The atoms' own relaxation lowers the six diagonal constants by 50 to 81%.

The error bar of a constant is taken as the root of the summed squares of the fit's scatter, the change with the mesh and the change with the size of the strain, which is √(0.28² + 0.08² + 0.33²) = 0.44 GPa. A constant with an index of 1, 2 or 3 also has the noise in the pressure, which makes √(0.44² + 0.14²) = 0.47 GPa. It covers those alone, as far as the runs here test them. It leaves out the cutoff, the Fourier grids, the limit on forces, the stress left in the unstrained cell, the functional's error and the effect of temperature.

A crystal is mechanically stable if every strain costs energy, which needs all six eigenvalues to be positive in Kelvin's form, where each shear's row and column is multiplied by √2. They are 21.0, 24.4, 27.2, 50.2, 59.5 and 136.7 GPa. It is mechanically stable, since the tensor's least eigenvalue is 21.0 GPa, for a strain in the proportions ε₁ = −0.83, ε₂ = 1, ε₅ = −1.18. This tests uniform strains only. The atoms relax within each strained cell's own size and symmetry, so an unstable vibration need not show.

In 2 of the 11 cells the relaxation stopped above the limit on forces, at up to 12 meV/Å.

### A polycrystal's moduli

The compliance is the tensor's inverse. In 1/TPa it is:

```
   26.36   -16.72    -3.77     0.00     1.51     0.00
  -16.72    31.23    -2.88     0.00    -4.35     0.00
   -3.77    -2.88    12.28     0.00    -0.51     0.00
    0.00     0.00     0.00    73.17     0.00     2.90
    1.51    -4.35    -0.51     0.00    85.73     0.00
    0.00     0.00     0.00     2.90     0.00    40.09
```

Voigt's bound gives every grain the same strain. With A = C₁₁ + C₂₂ + C₃₃ = 218.0, B = C₁₂ + C₁₃ + C₂₃ = 92.7 and D = C₄₄ + C₅₅ + C₆₆ = 50.5 GPa, the bulk modulus is (A + 2B)/9 = 44.8 GPa and the shear modulus (A − B + 3D)/15 = 18.5 GPa. Reuss's bound gives every grain the same stress. The same sums of the compliance are A′ = 69.87, B′ = -23.37 and D′ = 199.00 per TPa, so the bulk modulus is 1/(A′ + 2B′) = 43.2 GPa and the shear modulus 15/(4A′ − 4B′ + 3D′) = 15.5 GPa.

Hill's means of the two bounds are K = 44.0 GPa and G = 17.0 GPa. Young's modulus is then 9KG/(3K + G) = 45.1 GPa, and Poisson's ratio (3K − 2G)/(6K + 2G) = 0.329. The universal index of anisotropy comes from the ratios of the bounds, as 5 × 18.451/15.465 + 44.828/43.226 − 6 = 1.00, where an isotropic solid has 0.

Pugh's ratio K/G is 2.60. The larger it is, the more easily the crystal shears for its resistance to compression.

### How it depends on direction

Written with four indices, C_ijkl is the entry of Voigt's matrix, and S_ijkl is that of the compliance above, halved for each of its two pairs of indices that is a shear. Along a unit vector n, Young's modulus is 1/(S_ijkl n_i n_j n_k n_l), and the linear compressibility, by which a pressure shortens that direction, is S_ijkk n_i n_j. The shear modulus and Poisson's ratio also depend on a second direction at right angles, so the table has their ranges. The squares of the three sound speeds are the eigenvalues of C_ijkl n_j n_l over the density. The directions are those of the conventional cell.

| direction | Young's modulus (GPa) | linear compressibility (1/TPa) | shear modulus (GPa) | Poisson's ratio | sound speeds (km/s) |
| --- | --- | --- | --- | --- | --- |
| [1 0 0] | 37.9 | 5.86 | 11.7 to 24.9 | 0.14 to 0.63 | 1.66, 2.43, 3.96 |
| [0 1 0] | 32.0 | 11.63 | 13.6 to 25.1 | 0.08 to 0.55 | 1.79, 2.43, 3.61 |
| [0 0 1] | 69.1 | 6.29 | 12.8 to 14.1 | 0.18 to 0.39 | 1.75, 1.85, 4.68 |
| [1 1 0] | 62.7 | 8.51 | 10.9 to 12.7 | 0.17 to 0.30 | 1.62, 1.74, 4.21 |
| [1 0 1] | 37.6 | 4.11 | 15.6 to 19.8 | 0.37 to 0.47 | 1.99, 2.30, 4.26 |
| [1 0 −1] | 34.1 | 7.43 | 19.4 to 21.0 | 0.29 to 0.45 | 2.23, 2.43, 3.88 |
| [0 1 1] | 37.8 | 8.55 | 14.6 to 21.7 | 0.20 to 0.48 | 1.95, 2.37, 4.04 |
| [1 1 1] | 39.8 | 6.58 | 11.0 to 28.1 | 0.18 to 0.56 | 1.63, 2.60, 4.03 |
| [1 1 −1] | 40.1 | 8.47 | 12.3 to 24.3 | 0.12 to 0.54 | 1.74, 2.52, 3.95 |

Over all directions, given as Cartesian unit vectors, Young's modulus runs from 31.8 GPa along (-0.01, 0.95, 0.32) to 81.4 GPa along (0.01, 0.00, 1.00), and the linear compressibility runs from 4.07 per TPa along (0.68, 0.00, 0.73) to 11.63 per TPa along (0.00, 1.00, 0.00). The shear modulus runs from 10.7 to 28.7 GPa, and Poisson's ratio from 0.07 to 0.64.

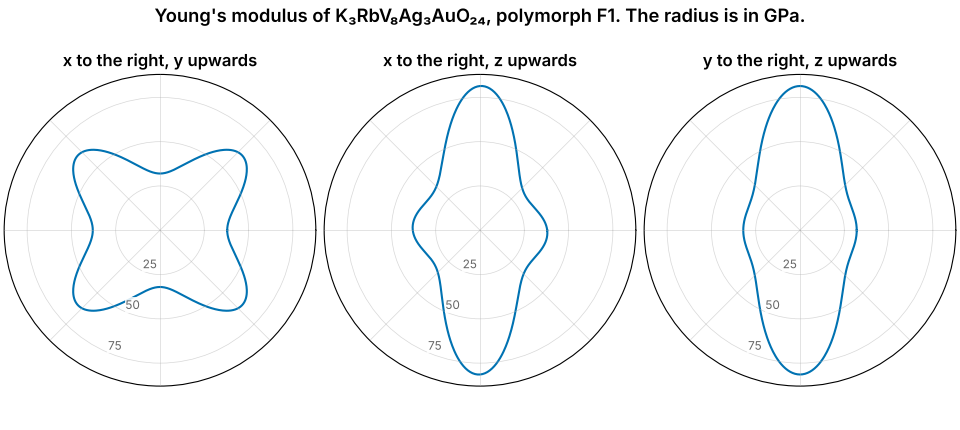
Young's modulus of polymorph F1 along each direction in the three Cartesian planes. An isotropic solid would give three equal circles. Over all directions, in these planes or not, it runs from 31.8 to 81.4 GPa.

### Sound and the Debye temperature

With the standard atomic masses, the cell's 1514.84 u in 592.72 Å³ make a density ρ of 4.244 g/cm³. In a polycrystal the longitudinal speed is √((K + 4G/3)/ρ) = 3.963 km/s and the transverse √(G/ρ) = 1.999 km/s. With these as v_l and v_t, Debye's mean speed is v = [(2/v_t³ + 1/v_l³)/3]^(−1/3) = 2.241 km/s. Averaging the single crystal's own 1/v³ over directions gives 2.204 km/s instead. With 40 atoms in the cell, Debye's wave number is k_D = (6π² N/V)^(1/3) = 1.5869 per Å, and the Debye temperature is ħ k_D v/k_B = 272 K. It governs the lattice's heat capacity at low temperatures, and ignores the optical branches.

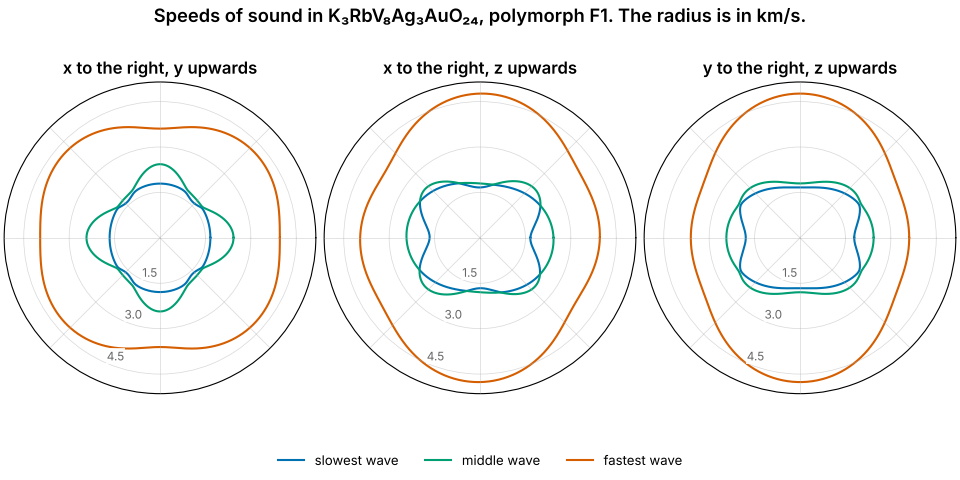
The phase speeds of the three sound waves of polymorph F1 along each direction in the three Cartesian planes. In these planes the slowest falls to 1.60 km/s, and the fastest reaches 4.77 km/s.

For error bars, the working above was repeated on 1,000 tensors. In each, every independent constant was shifted by a Gaussian draw with a standard deviation of 0.44 GPa. The noise in the pressure, 0.14 GPa, was drawn once for all the constants whose indices are both at most 3, and separately for each that has one such index. Half the range that holds the middle 68% of the results gives K = 44.0 ± 0.2 GPa, G = 17.0 ± 0.2 GPa, a Young's modulus of 45.1 ± 0.5 GPa, a Poisson's ratio of 0.329 ± 0.002, a longitudinal speed of 3.96 ± 0.01 km/s, a transverse speed of 2.00 ± 0.01 km/s and a Debye temperature of 272 ± 1 K. These leave out the uncertainty of Hill's mean itself, which the bounds put within ±0.8 GPa for K and ±1.5 GPa for G.

### Films

A film that is held to a substrate has an equal strain e in its plane and no stress on its faces. Its energy per volume is M e², where M is the plane's biaxial modulus, and its strain along the normal is proportional to e. The tensor gives these for the low-index planes:

| plane | biaxial modulus (GPa) | normal strain over e | energy at a misfit of 2% (meV/atom) |
| --- | --- | --- | --- |
| (1 0 0) | 57.1 | -1.08 | 2.1 |
| (0 1 0) | 74.6 | -1.15 | 2.8 |
| (0 0 1) | 83.7 | -0.56 | 3.1 |
| (1 1 0) | 88.1 | -0.74 | 3.3 |
| (1 0 1) | 46.2 | -1.12 | 1.7 |
| (1 0 −1) | 53.0 | -1.19 | 2.0 |
| (0 1 1) | 58.9 | -1.17 | 2.2 |
| (1 1 1) | 60.1 | -1.00 | 2.2 |
| (1 1 −1) | 74.0 | -0.94 | 2.7 |

### How far to trust it

These are the constants of a perfect crystal at 0 K without vibrations. Warming usually softens a crystal, and pores soften a polycrystal much more. No error bar here covers the functional's own error. The cell has no centre of inversion, so a strain may polarise it. These constants are at zero electric field, and the sound speeds leave out the stiffening that such a polarisation would bring.

## Compression and biaxial strain of K3RbV8Ag3AuO24, polymorph F1

The elastic constants hold for small strains. These calculations go further, to see how the crystal stiffens under pressure, which of its bonds give way, and what it would cost to hold it to a substrate. They also follow its gap.

This polymorph has several orderings, and the values are for one of them: F1-1, 40 atoms in C2, standing for 91% of the weight at 300 K.

### The set-up

The settings and the unstrained structure are those of the elastic constants: VASP with plane waves up to 600 eV and r²SCAN+rVV10, in a cell of 40 atoms with a 3×3×2 k-mesh. There is no spin polarisation or spin–orbit coupling. Normal stresses first have the finite basis's offset taken off, which the strained cells put at 0.698 GPa, with tension positive, times the unstrained volume over the cell's own. The unstrained cell keeps a stress of -0.056 -0.056 -0.075 0.000 0.003 0.000 GPa, with tension positive and in the order xx, yy, zz, yz, xz, xy. All pressures, stresses and energies here are counted from the unstrained cell's. A gap is the least over the k-mesh and the two k-points at which an earlier k-mesh had its band edges, so an edge that moved elsewhere, or to another k-point that was equivalent before the strain, would be missed. The k-points are in the calculated cell's reciprocal vectors. A relaxation starts from a guess in the open learned potential PET-OMat, as far as that stays near the start, and DFT takes it to forces under 10 meV/Å, or 20 after eight points. One that doesn't get there may end by repeating its best geometry. For each point the listings have VASP's last cycle, its energy in eV and its stress, and then the largest force. The stress is in kbar, in the order xx, yy, zz, xy, yz, zx, and is positive in compression, so a tenth of the mean of the first three is a pressure in GPa. The unstrained cell's last point was:

```
DAV:  14    -0.499107594053E+03   -0.32451E-08   -0.49517E-08  2115   0.229E-03
   1 F= -.49910759E+03 E0= -.49910759E+03  d E =-.130980E-86
  in kB      -6.41857    -6.41769    -6.23048     0.00000     0.00000    -0.02501
```

The levels, in eV, are:

```
on the mesh  k = 0.0000 0.0000 0.5000  highest filled 2.5815  lowest empty 4.6374
on the mesh  k = 0.0000 0.0000 0.0000  highest filled 2.5795  lowest empty 4.5794
at an edge   k = 0.0000 0.0000 0.5000  highest filled 2.5815  lowest empty 4.6373
at an edge   k = 0.0000 0.0000 0.0000  highest filled 2.5795  lowest empty 4.5793
```

The gap is 4.5793 − 2.5815 = 1.9978 eV.

### Under pressure

At each pressure the cell and the atoms relax to the least enthalpy, E + PV. The cell keeps its atoms and whatever symmetry it has, so a transition that needs a larger or less symmetric one would not show. Space groups are those found within 0.01 Å.

At a target of 1.50 GPa the points were:

```
point 1
DAV:  13    -0.498454186548E+03   -0.15541E-06   -0.13561E-05  5475   0.284E-02
   1 F= -.49845419E+03 E0= -.49845419E+03  d E =-.421095E-86
  in kB       4.17629     4.03934     3.94727     0.00000     0.00000     0.48862
  largest force 429.6 meV/Å
point 2
DAV:  14    -0.498690502096E+03    0.19974E-05   -0.26485E-06  3030   0.277E-02
   1 F= -.49869050E+03 E0= -.49869050E+03  d E =-.109556E-78
  in kB       7.94482     5.89784     6.28457     0.00000     0.00000    -0.18541
  largest force 247.6 meV/Å
point 3
DAV:  15    -0.498873137332E+03    0.19714E-06   -0.30641E-06  3615   0.190E-02
   1 F= -.49887314E+03 E0= -.49887314E+03  d E =-.563447E-89
  in kB       3.86501     0.15375     4.23903     0.00000     0.00000     0.75250
  largest force 397.5 meV/Å
point 4
DAV:  15    -0.498961826201E+03   -0.12485E-05   -0.16379E-05  4485   0.258E-02
   1 F= -.49896183E+03 E0= -.49896183E+03  d E =-.453693E-96
  in kB       4.63189     3.74982     6.41160     0.00000     0.00000    -0.91911
  largest force 298.0 meV/Å
point 5
DAV:  14    -0.498986980199E+03    0.10637E-05   -0.60810E-06  3660   0.263E-02
   1 F= -.49898698E+03 E0= -.49898698E+03  d E =-.113253E-19
  in kB      10.60191     7.06969     7.31970     0.00000     0.00000     1.65466
  largest force 245.4 meV/Å
point 6
DAV:  14    -0.498998340074E+03    0.12133E-05   -0.15561E-05  4590   0.310E-02
   1 F= -.49899834E+03 E0= -.49899834E+03  d E =-.102230E-21
  in kB       6.40166     7.09825     8.50698     0.00000     0.00000     0.41927
  largest force 323.7 meV/Å
point 7
DAV:  13    -0.498994033622E+03   -0.18255E-05   -0.12268E-05  4815   0.409E-02
   1 F= -.49899403E+03 E0= -.49899403E+03  d E =-.106227E-94
  in kB       8.83031    11.02174     9.15030     0.00000     0.00000    -0.63123
  largest force 299.3 meV/Å
point 8
DAV:  14    -0.499011495914E+03    0.84001E-06   -0.98645E-06  4050   0.224E-02
   1 F= -.49901150E+03 E0= -.49901150E+03  d E =-.368992E-19
  in kB       7.81804     8.62842     8.67088     0.00000     0.00000     0.13390
  largest force 76.6 meV/Å
point 9
DAV:  12    -0.499012386136E+03    0.15765E-05   -0.14699E-05  4665   0.359E-02
   1 F= -.49901239E+03 E0= -.49901239E+03  d E =-.158805E-16
  in kB       8.83120     8.67868     8.31825     0.00000     0.00000     0.22019
  largest force 157.2 meV/Å
point 10
DAV:  12    -0.499014439319E+03   -0.30619E-06   -0.93797E-06  4290   0.230E-02
   1 F= -.49901444E+03 E0= -.49901444E+03  d E =-.288424E-18
  in kB       8.03574     8.23375     8.66485     0.00000     0.00000    -0.04578
  largest force 35.2 meV/Å
point 11
DAV:  10    -0.499015008329E+03    0.17495E-05   -0.40140E-06  3555   0.373E-02
   1 F= -.49901501E+03 E0= -.49901501E+03  d E =-.950007E-17
  in kB       8.54182     8.82865     8.56679     0.00000     0.00000    -0.00848
  largest force 58.7 meV/Å
point 12
DAV:  11    -0.499016417018E+03    0.13500E-05   -0.11633E-05  4335   0.224E-02
   1 F= -.49901642E+03 E0= -.49901642E+03  d E =-.124010E-16
  in kB       8.41040     8.33076     8.46683     0.00000     0.00000     0.07355
  largest force 36.4 meV/Å
point 13
DAV:  11    -0.499015691042E+03    0.15311E-05   -0.51944E-06  3210   0.247E-02
   1 F= -.49901569E+03 E0= -.49901569E+03  d E =-.205302E-17
  in kB       8.24986     8.15691     8.57863     0.00000     0.00000    -0.10176
  largest force 42.0 meV/Å
point 14
DAV:  10    -0.499016429997E+03    0.17123E-06   -0.52825E-06  3645   0.236E-02
   1 F= -.49901643E+03 E0= -.49901643E+03  d E =-.164008E-16
  in kB       8.33494     8.32652     8.50017     0.00000     0.00000    -0.01789
  largest force 9.5 meV/Å
```

The last point's cell, positions and forces are:

```
  volume of cell :      574.33
      direct lattice vectors                 reciprocal lattice vectors
     5.302534138 -4.847765351  0.013311263     0.094247355 -0.103140306  0.018794702
     5.302534138  4.847765351  0.013311263     0.094247355  0.103140306  0.018794702
    -2.226651594  0.000000000 11.165700775    -0.000224715 -0.000000000  0.089515173

 POSITION                                       TOTAL-FORCE (eV/Angst)
 -----------------------------------------------------------------------------------
      5.40132     -0.11126      7.07099         0.000375     -0.000587      0.003011
      3.47301     -0.09089      1.31018         0.000941      0.001520      0.001480
      4.90541     -0.09089      9.88214        -0.000941      0.001520     -0.001480
      1.65432     -0.22176      9.63105        -0.001110     -0.001447     -0.001698
      7.35547      0.95858      8.74422         0.000028     -0.000184     -0.000108
     -0.82470     -0.74567     10.72789        -0.000603     -0.000335      0.001318
      9.20311     -0.74567      0.46443         0.000603     -0.000335     -0.001318
     -0.31213      0.75607      7.85162         0.001141      0.001116     -0.000483
      1.71066      2.38687      8.59447         0.002627     -0.000575     -0.002564
      5.09991     -2.63436     11.16805         0.000584     -0.001991     -0.002403
      3.27851     -2.63436      0.02427        -0.000584     -0.001991      0.002403
      5.03571      2.31213      8.32682         0.000541      0.000786     -0.000803
      6.72410     -0.22176      1.56128         0.001110     -0.001447      0.001698
      2.27630      0.17893      6.87144        -0.001167      0.001272      0.003438
      3.34271      2.31213      2.86550        -0.000541      0.000786      0.000803
      5.89977     -2.36357      5.43405         0.000065     -0.002028     -0.001768
      8.69054      0.75607      3.34071        -0.001141      0.001116      0.000483
      0.37082     -0.82995      5.02870        -0.002614      0.000436     -0.000044
      6.10212      0.17893      4.32088         0.001167      0.001272     -0.003438
      2.97710     -0.11126      4.12134        -0.000375     -0.000587     -0.003011
      1.02295      0.95858      2.44810        -0.000028     -0.000184      0.000108
      8.00760     -0.82995      6.16362         0.002614      0.000436      0.000044
      2.47864     -2.36357      5.75827        -0.000065     -0.002028      0.001768
      6.66776      2.38687      2.59785        -0.002627     -0.000575      0.002564
      3.63669     -1.87594      8.20809         0.002955     -0.002383      0.000759
      4.74173     -1.87594      2.98424        -0.002955     -0.002383     -0.000759
      4.18921      1.92840      5.59616        -0.000000      0.006009      0.000000
      5.73071      0.83908      8.56195         0.001847      0.000800      0.001632
      0.75600     -0.95490     10.99246         0.000445      0.002010     -0.002110
      7.62242     -0.95490      0.19986        -0.000445      0.002010      0.002110
      1.29330      0.84085      8.22058        -0.005819     -0.005974     -0.004603
      7.08512      0.84085      2.97174         0.005819     -0.005974      0.004603
      1.97306     -0.83465      5.41795         0.008985      0.001322     -0.001215
      6.40535     -0.83465      5.77437        -0.008985      0.001322      0.001215
      2.64771      0.83908      2.63038        -0.001847      0.000800     -0.001632
      5.30253      1.77838      0.01331        -0.000000      0.004847      0.000000
      3.43139      3.98199      8.55093        -0.000443     -0.001647     -0.003714
      4.94703      3.98199      2.64139         0.000443     -0.001647      0.003714
      4.18921     -3.95742      5.59616        -0.000000      0.007172      0.000000
      5.30253     -2.78269      0.01331        -0.000000     -0.002251     -0.000000
 -----------------------------------------------------------------------------------
    total drift:                                0.000000     -0.004390     -0.000000
```

The levels, in eV, are:

```
on the mesh  k = 0.0000 0.0000 0.5000  highest filled 2.9462  lowest empty 4.9057
on the mesh  k = 0.0000 0.0000 0.0000  highest filled 2.9422  lowest empty 4.8514
at an edge   k = 0.0000 0.0000 0.5000  highest filled 2.9463  lowest empty 4.9057
at an edge   k = 0.0000 0.0000 0.0000  highest filled 2.9422  lowest empty 4.8514
```

The gap is 4.8514 − 2.9463 = 1.9051 eV.

At a target of 4.00 GPa the points were:

```
point 1
DAV:  13    -0.497998370916E+03   -0.14113E-06   -0.17575E-05  6045   0.298E-02
   1 F= -.49799837E+03 E0= -.49799837E+03  d E =-.217809E-13
  in kB      21.36201    15.70066    19.44637    -0.00000     0.00000    -0.79651
  largest force 576.6 meV/Å
point 2
DAV:  14    -0.498270817287E+03    0.83563E-06   -0.11061E-05  4860   0.292E-02
   1 F= -.49827082E+03 E0= -.49827082E+03  d E =-.188821E-13
  in kB      31.99005    27.41055    29.09145     0.00000     0.00000    -0.33533
  largest force 360.4 meV/Å
point 3
DAV:  16    -0.498466830360E+03    0.44098E-06   -0.58817E-06  3870   0.220E-02
   1 F= -.49846683E+03 E0= -.49846683E+03  d E =-.198360E-18
  in kB      27.97909    22.81645    26.88572     0.00000     0.00000     1.62068
  largest force 503.6 meV/Å
point 4
DAV:  15    -0.498535123436E+03   -0.92063E-06   -0.16098E-05  4350   0.305E-02
   1 F= -.49853512E+03 E0= -.49853512E+03  d E =-.226645E-32
  in kB      33.64770    33.18542    33.84485     0.00000     0.00000     0.47083
  largest force 152.6 meV/Å
point 5
DAV:  13    -0.498533609842E+03    0.11997E-06   -0.10194E-05  5100   0.301E-02
   1 F= -.49853361E+03 E0= -.49853361E+03  d E =-.237518E-27
  in kB      36.16875    31.69642    32.98725     0.00000     0.00000     1.48694
  largest force 588.0 meV/Å
point 6
DAV:  13    -0.498576104071E+03    0.17708E-05   -0.53611E-06  4140   0.396E-02
   1 F= -.49857610E+03 E0= -.49857610E+03  d E =-.702992E-20
  in kB      36.43035    34.60389    33.82505     0.00000     0.00000     1.36516
  largest force 193.5 meV/Å
point 7
DAV:  13    -0.498623267642E+03    0.49731E-06   -0.42375E-06  3885   0.301E-02
   1 F= -.49862327E+03 E0= -.49862327E+03  d E =-.821498E-17
  in kB      30.71310    30.73568    31.86231     0.00000     0.00000    -0.39438
  largest force 281.2 meV/Å
point 8
DAV:  12    -0.498606818047E+03   -0.10676E-05   -0.33367E-06  3645   0.276E-02
   1 F= -.49860682E+03 E0= -.49860682E+03  d E =-.316625E-17
  in kB      31.23295    31.55641    32.39446     0.00000     0.00000    -0.16528
  largest force 151.7 meV/Å
point 9
DAV:  13    -0.498583169450E+03   -0.30926E-06   -0.30731E-06  3240   0.292E-02
   1 F= -.49858317E+03 E0= -.49858317E+03  d E =-.111518E-12
  in kB      35.38585    35.89095    34.24982     0.00000     0.00000     0.57673
  largest force 154.7 meV/Å
point 10
DAV:  11    -0.498601608396E+03    0.10514E-05   -0.18043E-06  2880   0.308E-02
   1 F= -.49860161E+03 E0= -.49860161E+03  d E =-.252528E-13
  in kB      33.47822    33.09227    33.56085     0.00000     0.00000     0.12216
  largest force 54.6 meV/Å
point 11
DAV:  11    -0.498612007401E+03    0.15552E-05   -0.18052E-05  5160   0.237E-02
   1 F= -.49861201E+03 E0= -.49861201E+03  d E =-.125345E-14
  in kB      32.30549    32.27502    32.93441     0.00000     0.00000    -0.19927
  largest force 44.3 meV/Å
point 12
DAV:  11    -0.498607781429E+03   -0.76365E-06   -0.17522E-06  2520   0.167E-02
   1 F= -.49860778E+03 E0= -.49860778E+03  d E =-.585717E-14
  in kB      32.81667    32.92335    33.06941     0.00000     0.00000    -0.03076
  largest force 12.0 meV/Å
```

The last point's cell, positions and forces are:

```
  volume of cell :      550.54
      direct lattice vectors                 reciprocal lattice vectors
     5.250047423 -4.753515357  0.019684164     0.095166323 -0.105185313  0.018913242
     5.250047423  4.753515357  0.019684164     0.095166323  0.105185313  0.018913242
    -2.190476496  0.000000000 11.021885815    -0.000339918 -0.000000000  0.090661021

 POSITION                                       TOTAL-FORCE (eV/Angst)
 -----------------------------------------------------------------------------------
      5.32097     -0.13184      6.97905         0.003070     -0.000203     -0.007559
      3.49539     -0.10513      1.30629        -0.000073     -0.000567     -0.000086
      4.81423     -0.10513      9.75497         0.000073     -0.000567      0.000086
      1.65723     -0.24562      9.50634        -0.002792      0.001266     -0.000580
      7.27962      0.94413      8.64605         0.003126     -0.002336      0.000017
     -0.81487     -0.72317     10.63484         0.007399      0.001329      0.003729
      9.12448     -0.72317      0.42642        -0.007399      0.001329     -0.003729
     -0.32611      0.74842      7.75743        -0.001823      0.002953     -0.000387
      1.65521      2.39922      8.53008         0.001270      0.004786      0.001061
      5.08802     -2.65339     11.02737         0.001061      0.001414      0.000751
      3.22159     -2.65339      0.03388        -0.001061      0.001414     -0.000751
      4.97870      2.30420      8.21066         0.002597      0.001461      0.000842
      6.65239     -0.24562      1.55492         0.002792      0.001266      0.000580
      2.27162      0.21374      6.79127        -0.005087      0.005522     -0.000346
      3.33092      2.30420      2.85060        -0.002597      0.001461     -0.000842
      5.92111     -2.36023      5.32846        -0.003362      0.005744      0.002714
      8.63573      0.74842      3.30382         0.001823      0.002953      0.000387
      0.35370     -0.78208      4.94808         0.004223     -0.003194     -0.001173
      6.03799      0.21374      4.26998         0.005087      0.005522      0.000346
      2.98864     -0.13184      4.08221        -0.003070     -0.000203      0.007559
      1.03000      0.94413      2.41520        -0.003126     -0.002336     -0.000017
      7.95592     -0.78208      6.11317        -0.004223     -0.003194      0.001173
      2.38851     -2.36023      5.73279         0.003362      0.005744     -0.002714
      6.65441      2.39922      2.53118        -0.001270      0.004786     -0.001061
      3.56943     -1.82493      8.12315        -0.000486     -0.005347      0.000665
      4.74019     -1.82493      2.93810         0.000486     -0.005347     -0.000665
      4.15481      1.90077      5.53063         0.000000     -0.005981     -0.000000
      5.65884      0.82713      8.45642         0.000634     -0.003287     -0.002121
      0.76535     -0.96990     10.86947        -0.002912     -0.002507     -0.002384
      7.54427     -0.96990      0.19178         0.002912     -0.002507      0.002384
      1.27310      0.85037      8.13259        -0.002295     -0.009133     -0.001997
      7.03652      0.85037      2.92866         0.002295     -0.009133      0.001997
      1.94508     -0.81922      5.36034         0.003540     -0.001233      0.000833
      6.36454     -0.81922      5.70092        -0.003540     -0.001233     -0.000833
      2.65078      0.82713      2.60483        -0.000634     -0.003287      0.002121
      5.25005      1.72555      0.01968         0.000000     -0.003428     -0.000000
      3.39311      3.91267      8.48883        -0.001005      0.003379     -0.001449
      4.91650      3.91267      2.57242         0.001005      0.003379      0.001449
      4.15481     -3.82812      5.53063         0.000000      0.012023      0.000000
      5.25005     -2.82009      0.01968         0.000000     -0.002707     -0.000000
 -----------------------------------------------------------------------------------
    total drift:                                0.000000     -0.006284      0.000000
```

The levels, in eV, are:

```
on the mesh  k = 0.0000 0.0000 0.5000  highest filled 3.4257  lowest empty 5.2867
on the mesh  k = 0.0000 0.0000 0.0000  highest filled 3.4227  lowest empty 5.2378
at an edge   k = 0.0000 0.0000 0.5000  highest filled 3.4256  lowest empty 5.2867
at an edge   k = 0.0000 0.0000 0.0000  highest filled 3.4226  lowest empty 5.2378
```

The gap is 5.2378 − 3.4257 = 1.8121 eV.

At a target of 7.00 GPa the points were:

```
point 1
DAV:  14    -0.497072605159E+03    0.23626E-06   -0.10203E-05  4545   0.203E-02
   1 F= -.49707261E+03 E0= -.49707261E+03  d E =-.267690E-44
  in kB      46.78693    36.00048    44.80070    -0.00000    -0.00000    -2.77264
  largest force 624.3 meV/Å
point 2
DAV:  14    -0.497352072239E+03   -0.15542E-06   -0.72148E-06  4185   0.278E-02
   1 F= -.49735207E+03 E0= -.49735207E+03  d E =-.838249E-44
  in kB      61.03030    54.09230    58.02311    -0.00000    -0.00000    -1.74261
  largest force 318.1 meV/Å
point 3
DAV:  15    -0.497614562816E+03   -0.46106E-06   -0.11536E-05  4860   0.373E-02
   1 F= -.49761456E+03 E0= -.49761456E+03  d E =-.889811E-54
  in kB      56.02830    50.19070    55.43501    -0.00000    -0.00000     1.39694
  largest force 479.2 meV/Å
point 4
DAV:  15    -0.497692404234E+03    0.14999E-05   -0.14566E-05  5115   0.361E-02
   1 F= -.49769240E+03 E0= -.49769240E+03  d E =-.326022E-90
  in kB      62.02541    59.55642    62.72663    -0.00000    -0.00000     1.49281
  largest force 249.0 meV/Å
point 5
DAV:  15    -0.497656468343E+03   -0.13244E-06   -0.58330E-06  4020   0.344E-02
   1 F= -.49765647E+03 E0= -.49765647E+03  d E =-.756970E-52
  in kB      72.50479    69.19961    64.65431    -0.00000    -0.00000     3.14753
  largest force 685.3 meV/Å
point 6
DAV:  16    -0.497766029076E+03    0.36461E-06   -0.21597E-06  3450   0.201E-02
   1 F= -.49776603E+03 E0= -.49776603E+03  d E =-.111958E-62
  in kB      65.39413    64.58423    63.28034    -0.00000    -0.00000     1.38759
  largest force 131.7 meV/Å
point 7
DAV:  12    -0.497824001718E+03    0.44424E-06   -0.73805E-06  4335   0.406E-02
   1 F= -.49782400E+03 E0= -.49782400E+03  d E =-.459856E-57
  in kB      62.93217    61.24148    61.53163    -0.00000    -0.00000     0.60745
  largest force 159.6 meV/Å
point 8
DAV:  14    -0.497820602639E+03    0.14846E-06   -0.14616E-05  5025   0.329E-02
   1 F= -.49782060E+03 E0= -.49782060E+03  d E =-.603092E-46
  in kB      59.08237    57.49467    60.17336    -0.00000    -0.00000     0.00431
  largest force 570.5 meV/Å
point 9
DAV:  14    -0.497812501095E+03   -0.80317E-06   -0.70335E-06  3960   0.215E-02
   1 F= -.49781250E+03 E0= -.49781250E+03  d E =-.216592E-52
  in kB      63.62173    63.95555    62.82677    -0.00000    -0.00000     0.69491
  largest force 73.9 meV/Å
point 10
DAV:  13    -0.497826948764E+03    0.17053E-05   -0.61902E-06  3570   0.243E-02
   1 F= -.49782695E+03 E0= -.49782695E+03  d E =-.202684E-47
  in kB      62.13220    61.57037    62.60670    -0.00000    -0.00000    -0.17374
  largest force 70.6 meV/Å
point 11
DAV:  11    -0.497819229691E+03   -0.64963E-06   -0.21289E-06  2565   0.178E-02
   1 F= -.49781923E+03 E0= -.49781923E+03  d E =-.225932E-47
  in kB      63.25817    62.72432    63.34107    -0.00000    -0.00000     0.02331
  largest force 39.7 meV/Å
point 12
DAV:  11    -0.497827181590E+03    0.14088E-05   -0.91735E-06  3885   0.289E-02
   1 F= -.49782718E+03 E0= -.49782718E+03  d E =-.109950E-46
  in kB      62.46341    62.86563    62.99123    -0.00000    -0.00000    -0.14371
  largest force 39.1 meV/Å
point 13
DAV:  11    -0.497823042837E+03    0.96354E-06   -0.41413E-06  3090   0.243E-02
   1 F= -.49782304E+03 E0= -.49782304E+03  d E =-.512949E-47
  in kB      62.58062    63.00627    62.97627    -0.00000    -0.00000    -0.03484
  largest force 20.9 meV/Å
point 14
DAV:  11    -0.497826776431E+03    0.12468E-05   -0.31176E-06  2565   0.194E-02
   1 F= -.49782678E+03 E0= -.49782678E+03  d E =-.769325E-47
  in kB      62.49116    62.70181    62.76542    -0.00000    -0.00000    -0.03052
  largest force 12.8 meV/Å
```

The last point's cell, positions and forces are:

```
  volume of cell :      527.85
      direct lattice vectors                 reciprocal lattice vectors
     5.198108579 -4.662647793  0.019081843     0.096118469 -0.107235207  0.019167919
     5.198108579  4.662647793  0.019081843     0.096118469  0.107235207  0.019167919
    -2.169952450 -0.000000000 10.881333147    -0.000337113  0.000000000  0.091833277

 POSITION                                       TOTAL-FORCE (eV/Angst)
 -----------------------------------------------------------------------------------
      5.24276     -0.16720      6.87058         0.002767      0.000101      0.001869
      3.50779     -0.11102      1.30281         0.000770      0.000995      0.000105
      4.71847     -0.11102      9.61669        -0.000770      0.000995     -0.000105
      1.64279     -0.26093      9.38633         0.000852      0.000037     -0.003145
      7.20699      0.90589      8.54744        -0.004751      0.001970     -0.001490
     -0.82064     -0.70451     10.53145        -0.001587     -0.000870     -0.000674
      9.04691     -0.70451      0.38804         0.001587     -0.000870      0.000674
     -0.34628      0.74474      7.65192         0.002389      0.002380     -0.000853
      1.59239      2.41272      8.45950        -0.002580     -0.000695     -0.000620
      5.05955     -2.66309     10.87474        -0.000400     -0.003852      0.001144
      3.16672     -2.66309      0.04476         0.000400     -0.003852     -0.001144
      4.94966      2.29338      8.06943        -0.002059     -0.003557      0.002484
      6.58348     -0.26093      1.53317        -0.000852      0.000037      0.003145
      2.26182      0.24657      6.71682         0.003339     -0.001736      0.002412
      3.27661      2.29338      2.85007         0.002059     -0.003557     -0.002484
      5.96789     -2.35786      5.20437        -0.004873      0.005307      0.001829
      8.57255      0.74474      3.26757        -0.002389      0.002380      0.000853
      0.31898     -0.72040      4.87372         0.012205     -0.001810     -0.000175
      5.96444      0.24657      4.20268        -0.003339     -0.001736     -0.002412
      2.98351     -0.16720      4.04891        -0.002767      0.000101     -0.001869
      1.01927      0.90589      2.37206         0.004751      0.001970      0.001490
      7.90729     -0.72040      6.04578        -0.012205     -0.001810      0.000175
      2.25838     -2.35786      5.71513         0.004873      0.005307     -0.001829
      6.63387      2.41272      2.46000         0.002580     -0.000695      0.000620
      3.49206     -1.78356      8.03484        -0.002936     -0.000486     -0.003548
      4.73420     -1.78356      2.88466         0.002936     -0.000486      0.003548
      4.11313      1.87219      5.45975         0.000000      0.001881     -0.000000
      5.59233      0.80407      8.33367         0.004891     -0.003487     -0.005841
      0.75709     -0.97833     10.74913        -0.001997      0.004706      0.003451
      7.46917     -0.97833      0.17037         0.001997      0.004706     -0.003451
      1.24411      0.86079      8.04397         0.003088     -0.000777      0.002588
      6.98216      0.86079      2.87552        -0.003088     -0.000777     -0.002588
      1.89696     -0.80315      5.31015        -0.012182     -0.000625     -0.003961
      6.32931     -0.80315      5.60934         0.012182     -0.000625      0.003961
      2.63394      0.80407      2.58582        -0.004891     -0.003487      0.005841
      5.19811      1.67729      0.01908         0.000000     -0.000442      0.000000
      3.36713      3.82589      8.40040        -0.004686     -0.002610     -0.005657
      4.85914      3.82589      2.51910         0.004686     -0.002610      0.005657
      4.11313     -3.65323      5.45975         0.000000      0.008870     -0.000000
      5.19811     -2.84021      0.01908         0.000000     -0.000294      0.000000
 -----------------------------------------------------------------------------------
    total drift:                                0.000000      0.004440      0.000000
```

The levels, in eV, are:

```
on the mesh  k = 0.3333 0.0000 0.5000  highest filled 3.8961  lowest empty 5.6962
on the mesh  k = 0.0000 0.0000 0.0000  highest filled 3.8896  lowest empty 5.6563
at an edge   k = 0.0000 0.0000 0.5000  highest filled 3.8907  lowest empty 5.6962
at an edge   k = 0.0000 0.0000 0.0000  highest filled 3.8895  lowest empty 5.6565
```

The gap is 5.6563 − 3.8961 = 1.7602 eV.

Together, the points are:

| pressure (GPa) | volume (Å³/atom) | energy (meV/atom) | a, b, c (Å) | space group | gap (eV) | Ag–O (Å) | Au–O (Å) | K–O (Å) | Rb–O (Å) | V–O (Å) |
| --- | --- | --- | --- | --- | --- | --- | --- | --- | --- | --- |
| 0.000 | 14.818 | 0.00 | 10.6887, 9.8442, 11.4910 | C2 | 1.998 | 2.3977 | 2.0246 | 2.8077 | 2.9226 | 1.7261 |
| 1.497 | 14.358 | 2.28 | 10.6051, 9.6955, 11.3856 | C2 | 1.905 | 2.3722 | 2.0295 | 2.7660 | 2.8888 | 1.7238 |
| 3.983 | 13.763 | 12.50 | 10.5002, 9.5070, 11.2374 | C2 | 1.812 | 2.3382 | 2.0353 | 2.7128 | 2.8439 | 1.7204 |
| 6.987 | 13.196 | 32.02 | 10.3963, 9.3253, 11.0956 | C2 | 1.760 | 2.3073 | 2.0393 | 2.6652 | 2.7993 | 1.7168 |

By 6.99 GPa the crystal's lengths have changed by -3.79% on average, and its mean bond lengths by -3.77% for Ag–O, +0.73% for Au–O, -5.07% for K–O, -4.22% for Rb–O and -0.54% for V–O. The columns of bonds follow the same pairs of atoms at every pressure, those that at rest are within 1.2 times an atom's nearest distance and under 1 Å longer than the sum of the covalent radii, or else under 1.1 times that sum, counting only a cation's distances to anions.

The Birch–Murnaghan equation of third order is P = (3K/2)(x⁷ − x⁵)[1 + (3/4)(K′ − 4)(x² − 1)], with x = (V₀/V)^(1/3). With V₀ held at 14.818 Å³/atom, a fit to 4 points gives K = 44.0 ± 0.5 GPa and K′ = 5.43 ± 0.23, where the error bars are the standard errors of the fit. It returns the pressures 0.000 1.512 3.971 6.990 GPa, and misses none by more than 0.015. A single crystal under pressure has the same stress everywhere, so K should equal Reuss's bound from the elastic tensor, which is 43.2 GPa.

The parabola through the three points nearest to zero pressure gives the gap a slope of -71.2 ± 6.8 meV/GPa. Against the logarithm of the volume the slope, which is the gap's deformation potential, is +3.26 ± 0.06 eV. The error bar is the largest change as further points join the fit.

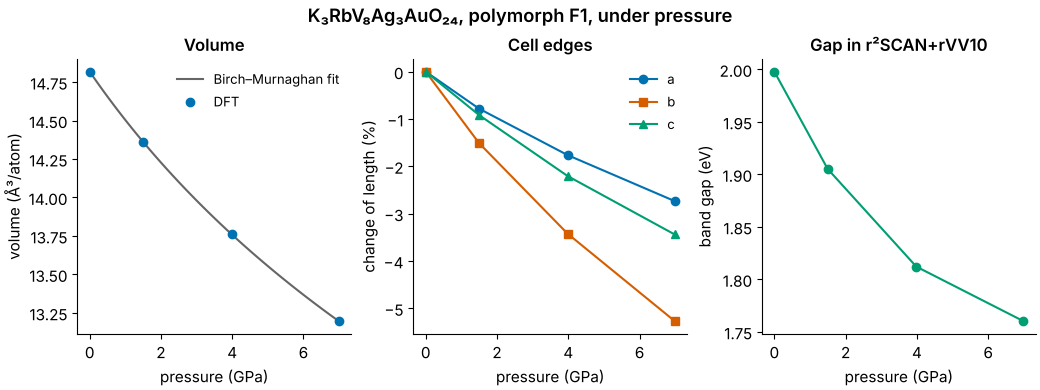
The volume of polymorph F1 against pressure (left), and the change in its cell's edges (middle) and its gap in DFT (right). That is the conventional C2 cell of these runs, whose a, b and c at rest are 10.69, 9.84 and 11.49 Å. At 6.99 GPa the volume is 10.9% smaller than at rest.

### As a strained film

The (0 0 1) planes are the lattice's most widely spaced, with the normal (0.00, 0.00, 1.00), and are the one orientation tried for a film. That plane is stretched or squeezed equally in all directions, as a substrate would hold it, with a positive misfit for a stretch, while the atoms, the thickness and the tilt of the cell's third axis relax. The cell is bulk crystal, with no surface or interface.

At a misfit of -2.0% the points were:

```
point 1
DAV:  23    -0.498509775569E+03   -0.33986E-07   -0.12322E-05  4545   0.251E-02
   1 F= -.49850978E+03 E0= -.49850978E+03  d E =-.221146E-23
  in kB      83.69404    70.05743    26.32222    -0.00000    -0.00000     8.61259
  largest force 1566.7 meV/Å
point 2
DAV:  17    -0.498892291752E+03    0.54683E-06   -0.38993E-06  3915   0.181E-02
   1 F= -.49889229E+03 E0= -.49889229E+03  d E =-.218846E-17
  in kB      10.61807     9.29216    -6.21661     0.00000    -0.00000    -1.74305
  largest force 249.6 meV/Å
point 3
DAV:  15    -0.498942145753E+03    0.19667E-06   -0.22734E-06  3240   0.191E-02
   1 F= -.49894215E+03 E0= -.49894215E+03  d E =-.393406E-84
  in kB       7.04210     6.26970   -10.18454     0.00000     0.00000     0.93603
  largest force 269.9 meV/Å
point 4
DAV:  16    -0.498849213546E+03    0.74951E-06   -0.47833E-06  3720   0.201E-02
   1 F= -.49884921E+03 E0= -.49884921E+03  d E =-.215827E-12
  in kB      10.30399    11.13572   -10.07188     0.00000    -0.00000    -6.68814
  largest force 418.3 meV/Å
point 5
DAV:  14    -0.498963954503E+03   -0.16277E-06   -0.11776E-05  4725   0.248E-02
   1 F= -.49896395E+03 E0= -.49896395E+03  d E =-.163897E-90
  in kB      15.87172    14.11606    -5.87821     0.00000    -0.00000     1.11963
  largest force 102.5 meV/Å
point 6
DAV:  13    -0.498961055319E+03    0.10378E-05   -0.92706E-06  3810   0.322E-02
   1 F= -.49896106E+03 E0= -.49896106E+03  d E =-.216873E-11
  in kB      14.71891    12.32999    -6.38729     0.00000    -0.00000     0.39670
  largest force 110.0 meV/Å
point 7
DAV:  12    -0.498967249865E+03    0.16471E-05   -0.18702E-05  4260   0.479E-02
   1 F= -.49896725E+03 E0= -.49896725E+03  d E =-.411610E-93
  in kB      12.94605    11.44941    -6.55267     0.00000    -0.00000    -0.26912
  largest force 43.9 meV/Å
point 8
DAV:  12    -0.498966935968E+03   -0.85821E-06   -0.80767E-06  4260   0.226E-02
   1 F= -.49896694E+03 E0= -.49896694E+03  d E =-.335503E-91
  in kB      12.46600    11.09225    -6.65795     0.00000    -0.00000    -0.13641
  largest force 45.5 meV/Å
point 9
DAV:  12    -0.498967783486E+03   -0.13198E-06   -0.89790E-06  3975   0.211E-02
   1 F= -.49896778E+03 E0= -.49896778E+03  d E =-.220350E-90
  in kB      13.32899    11.75941    -6.49539     0.00000    -0.00000    -0.04052
  largest force 17.4 meV/Å
```

The last point's cell, positions and forces are:

```
  volume of cell :      575.98
      direct lattice vectors                 reciprocal lattice vectors
     5.237476689 -4.823662700 -0.003516517     0.095478388 -0.103655672  0.018721225
     5.237476689  4.823662700 -0.003516517     0.095478388  0.103655672  0.018721225
    -2.235460838 -0.000000000 11.400866829     0.000058899  0.000000000  0.087724178

 POSITION                                       TOTAL-FORCE (eV/Angst)
 -----------------------------------------------------------------------------------
      5.31419     -0.13226      7.18829         0.000048     -0.001598     -0.001937
      3.42791     -0.08432      1.33304         0.002584     -0.000840      0.000851
      4.81158     -0.08432     10.06079        -0.002584     -0.000840     -0.000851
      1.61353     -0.20657      9.83206         0.002921     -0.004629     -0.003587
      7.24530      0.92063      8.91886        -0.003843      0.005606     -0.005751
     -0.85586     -0.69400     10.93042        -0.002035     -0.001261      0.003440
      9.09535     -0.69400      0.46341         0.002035     -0.001261     -0.003440
     -0.33023      0.73237      8.00014        -0.000138      0.004263     -0.003230
      1.66172      2.37554      8.75239         0.005315      0.001224      0.004053
      5.02459     -2.59735     11.38501         0.000551     -0.004042      0.004472
      3.21490     -2.59735      0.00882        -0.000551     -0.004042     -0.004472
      4.95500      2.28396      8.46079        -0.005635      0.003701     -0.004826
      6.62596     -0.20657      1.56177        -0.002921     -0.004629      0.003587
      2.23942      0.17718      7.01468         0.000069      0.000586     -0.000866
      3.28449      2.28396      2.93304         0.005635      0.003701      0.004826
      5.81840     -2.35605      5.49728         0.000524     -0.002254      0.005646
      8.56972      0.73237      3.39369         0.000138      0.004263      0.003230
      0.34482     -0.81035      5.14311         0.000536     -0.004622     -0.001541
      6.00007      0.17718      4.37915        -0.000069      0.000586      0.000866
      2.92530     -0.13226      4.20554        -0.000048     -0.001598      0.001937
      0.99420      0.92063      2.47498         0.003843      0.005606      0.005751
      7.89468     -0.81035      6.25072        -0.000536     -0.004622      0.001541
      2.42109     -2.35605      5.89656        -0.000524     -0.002254     -0.005646
      6.57777      2.37554      2.64144        -0.005315      0.001224     -0.004053
      3.55702     -1.89171      8.38138        -0.001292      0.000426     -0.000240
      4.68248     -1.89171      3.01245         0.001292      0.000426      0.000240
      4.11975      1.92383      5.69692         0.000000     -0.001706      0.000000
      5.62580      0.80161      8.70134         0.000367     -0.004725      0.008563
      0.71834     -0.91290     11.21641        -0.000837      0.005603     -0.001197
      7.52115     -0.91290      0.17743         0.000837      0.005603      0.001197
      1.26945      0.82171      8.38672        -0.007043      0.003514      0.001097
      6.97004      0.82171      3.00711         0.007043      0.003514     -0.001097
      1.94304     -0.82151      5.54207        -0.001464      0.006776      0.006055
      6.29645     -0.82151      5.85176         0.001464      0.006776     -0.006055
      2.61369      0.80161      2.69249        -0.000367     -0.004725     -0.008563
      5.23748      1.80988     -0.00352        -0.000000     -0.002668      0.000000
      3.37848      3.94098      8.68537        -0.001185     -0.016914     -0.004137
      4.86102      3.94098      2.70846         0.001185     -0.016914      0.004137
      4.11975     -3.92145      5.69692        -0.000000      0.015321     -0.000000
      5.23748     -2.75712     -0.00352         0.000000      0.007423     -0.000000
 -----------------------------------------------------------------------------------
    total drift:                                0.000000      0.004233     -0.000000
```

The levels, in eV, are:

```
on the mesh  k = 0.0000 0.0000 0.5000  highest filled 2.9785  lowest empty 4.9023
on the mesh  k = 0.3333 0.3333 0.5000  highest filled 2.8762  lowest empty 4.8658
at an edge   k = 0.0000 0.0000 0.5000  highest filled 2.9785  lowest empty 4.9024
at an edge   k = 0.0000 0.0000 0.0000  highest filled 2.9716  lowest empty 4.8756
```

The gap is 4.8658 − 2.9785 = 1.8873 eV.

At a misfit of +2.0% the points were:

```
point 1
DAV:  14    -0.498589666829E+03    0.10143E-05   -0.65838E-06  4350   0.337E-02
   1 F= -.49858967E+03 E0= -.49858967E+03  d E =-.157285E-93
  in kB     -78.99046   -68.39280   -33.05477     0.00000     0.00000    -6.91689
  largest force 1321.4 meV/Å
point 2
DAV:  13    -0.498999193323E+03   -0.15844E-05   -0.55514E-06  3465   0.326E-02
   1 F= -.49899919E+03 E0= -.49899919E+03  d E =-.365381E-17
  in kB     -20.46259   -20.20913    -6.31547     0.00000     0.00000    -0.16258
  largest force 152.4 meV/Å
point 3
DAV:  12    -0.499000912052E+03    0.10084E-05   -0.11002E-05  4350   0.277E-02
   1 F= -.49900091E+03 E0= -.49900091E+03  d E =-.402433E-17
  in kB     -21.17983   -18.52251    -5.53065     0.00000     0.00000     0.20386
  largest force 60.3 meV/Å
point 4
DAV:  10    -0.499001719834E+03    0.13502E-05   -0.75941E-06  4230   0.339E-02
   1 F= -.49900172E+03 E0= -.49900172E+03  d E =-.115595E-15
  in kB     -21.40004   -19.19476    -6.06807     0.00000     0.00000    -0.06104
  largest force 42.1 meV/Å
point 5
DAV:  10    -0.499002299639E+03   -0.82604E-07   -0.65318E-06  3615   0.235E-02
   1 F= -.49900230E+03 E0= -.49900230E+03  d E =-.370442E-15
  in kB     -21.22995   -19.45503    -6.17766     0.00000     0.00000    -0.02440
  largest force 28.3 meV/Å
point 6
DAV:   9    -0.499002247330E+03   -0.84990E-07   -0.88694E-06  4215   0.310E-02
   1 F= -.49900225E+03 E0= -.49900225E+03  d E =-.774173E-15
  in kB     -21.23171   -19.32689    -6.13551     0.00000     0.00000    -0.02279
  largest force 14.8 meV/Å
point 7
DAV:  10    -0.499002242357E+03    0.86899E-06   -0.26445E-06  2925   0.289E-02
   1 F= -.49900224E+03 E0= -.49900224E+03  d E =-.420293E-14
  in kB     -21.15023   -19.10202    -5.94143     0.00000     0.00000     0.01601
  largest force 20.6 meV/Å
point 8
DAV:   9    -0.499002368421E+03   -0.70386E-06   -0.95305E-06  3945   0.316E-02
   1 F= -.49900237E+03 E0= -.49900237E+03  d E =-.137641E-13
  in kB     -21.31524   -19.32358    -6.10119     0.00000     0.00000    -0.00411
  largest force 30.0 meV/Å
point 9
DAV:   9    -0.499002276347E+03   -0.69673E-06   -0.52015E-06  3135   0.155E-02
   1 F= -.49900228E+03 E0= -.49900228E+03  d E =-.373621E-13
  in kB     -21.27581   -19.22077    -5.98896     0.00000     0.00000    -0.01260
  largest force 14.7 meV/Å
```

The last point's cell, positions and forces are:

```
  volume of cell :      610.01
      direct lattice vectors                 reciprocal lattice vectors
     5.451260786 -5.020546900 -0.023165724     0.091804657 -0.099590744  0.019473812
     5.451260786  5.020546900 -0.023165724     0.091804657  0.099590744  0.019473812
    -2.366133071 -0.000000000 11.154571533     0.000381318  0.000000000  0.089730228

 POSITION                                       TOTAL-FORCE (eV/Angst)
 -----------------------------------------------------------------------------------
      5.57161     -0.09513      7.02667        -0.000604     -0.001815     -0.000152
      3.45498     -0.04900      1.27041         0.001870     -0.001022     -0.001415
      5.08141     -0.04900      9.83783        -0.001870     -0.001022      0.001415
      1.59643     -0.18088      9.60834         0.001618      0.001952     -0.002990
      7.53187      1.00445      8.66562        -0.002566     -0.004151      0.000476
     -0.90234     -0.83256     10.62348        -0.002761      0.000504     -0.002022
      9.43873     -0.83256      0.48476         0.002761      0.000504      0.002022
     -0.32883      0.78296      7.79093         0.002298      0.003425     -0.000994
      1.76585      2.37595      8.49641         0.003923      0.005031      0.000770
      5.10327     -2.60892     11.08740        -0.007475     -0.002918      0.000879
      3.43312     -2.60892      0.02084         0.007475     -0.002918     -0.000879
      5.18400      2.34240      8.26280         0.000311     -0.005540      0.000292
      6.93996     -0.18088      1.49990        -0.001618      0.001952      0.002990
      2.27242      0.11300      6.84022         0.001568      0.001061     -0.002142
      3.35239      2.34240      2.84544        -0.000311     -0.005540     -0.000292
      5.96207     -2.39019      5.44418         0.001546     -0.002128     -0.001727
      8.86522      0.78296      3.31731        -0.002298      0.003425      0.000994
      0.37247     -0.91114      5.00841        -0.002193      0.002704      0.001368
      6.26396      0.11300      4.26802        -0.001568      0.001061      0.002142
      2.96478     -0.09513      4.08157         0.000604     -0.001815      0.000152
      1.00452      1.00445      2.44262         0.002566     -0.004151     -0.000476
      8.16392     -0.91114      6.09983         0.002193      0.002704     -0.001368
      2.57432     -2.39019      5.66406        -0.001546     -0.002128      0.001727
      6.77054      2.37595      2.61183        -0.003923      0.005031     -0.000770
      3.78077     -1.96268      8.12343        -0.001430      0.001235      0.001528
      4.75562     -1.96268      2.98481         0.001430      0.001235     -0.001528
      4.26819      1.98518      5.55412        -0.000000     -0.000460      0.000000
      5.90139      0.88071      8.50536         0.008029      0.012295     -0.000987
      0.68206     -0.95060     10.93897        -0.001090      0.001560      0.001404
      7.85433     -0.95060      0.16927         0.001090      0.001560     -0.001404
      1.28583      0.84051      8.15772        -0.003480     -0.008509      0.002417
      7.25056      0.84051      2.95052         0.003480     -0.008509     -0.002417
      1.98978     -0.88104      5.36881        -0.001505      0.003925      0.004865
      6.54660     -0.88104      5.73943         0.001505      0.003925     -0.004865
      2.63500      0.88071      2.60288        -0.008029      0.012295      0.000987
      5.45126      1.84803     -0.02317         0.000000      0.003706     -0.000000
      3.50036      4.11883      8.44488        -0.006705     -0.002679      0.006968
      5.03603      4.11883      2.66336         0.006705     -0.002679     -0.006968
      4.26819     -4.15872      5.55412        -0.000000     -0.011704      0.000000
      5.45126     -2.71277     -0.02317        -0.000000     -0.001406      0.000000
 -----------------------------------------------------------------------------------
    total drift:                                0.000000     -0.004335     -0.000000
```

The levels, in eV, are:

```
on the mesh  k = 0.0000 0.0000 0.0000  highest filled 2.1678  lowest empty 4.3073
at an edge   k = 0.0000 0.0000 0.5000  highest filled 2.1661  lowest empty 4.3856
at an edge   k = 0.0000 0.0000 0.0000  highest filled 2.1678  lowest empty 4.3072
```

The gap is 4.3072 − 2.1678 = 2.1394 eV.

The stress that the unstrained cell keeps does work on any strain, which would favour one sign. So the strain energy is the energy less V₀ σ₀:ε, where ε is the whole strain of the relaxed cell. Together, the points are:

| misfit (%) | energy (meV/atom) | strain energy (meV/atom) | from the elastic tensor (meV/atom) | mean tension in the plane (GPa) | strain along the normal (%) | space group | gap (eV) |
| --- | --- | --- | --- | --- | --- | --- | --- |
| -2.0 | 3.50 | 3.37 | 3.10 | -1.917 | 1.18 | C2 | 1.887 |
| 0.0 | 0.00 | 0.00 | 0.00 | 0.000 | 0.00 | C2 | 1.998 |
| 2.0 | 2.63 | 2.77 | 3.10 | 1.403 | -1.08 | C2 | 2.139 |

The elastic tensor gives this plane a biaxial modulus M of 83.7 GPa, an energy of M e² per volume, and a strain along the normal of -0.56 e. The strain energies depart from that as the response stops being linear.

A strain can split a band edge or change which band it is, so the gap's slope is given for each side, from the unstrained point and the nearest other. For each 1% by which the misfit rises it is +55 meV when squeezed and +71 meV when stretched.

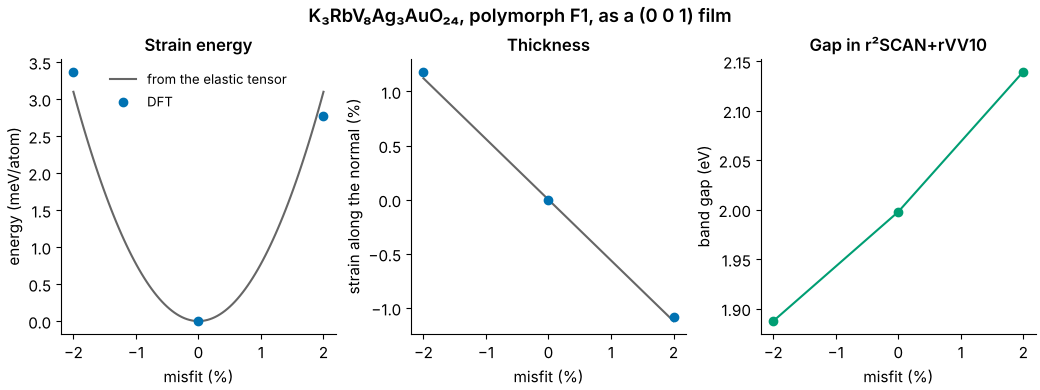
The strain energy of polymorph F1 when its (0 0 1) plane is stretched or squeezed equally in all directions (left), and its strain along the normal (middle) and its gap in DFT (right). The grey lines are what the elastic tensor predicts.

### How far to trust it

The error bars are those of the fits, and leave out the functional's error and the effect of temperature. These runs follow this polymorph alone, in its own cell and symmetry, so they would miss most transitions. These gaps are those of r²SCAN+rVV10, which are usually too small, so their changes mean more than their sizes.

## Ideal strength of K3RbV8Ag3AuO24, polymorph F1

The ideal strength is the highest stress that a perfect crystal bears before it gives way. A real one fails at its flaws far sooner, but the ideal strength sets the limit, and shows which bonds go first and whether shear or tension is the easier way to fail.

This polymorph has several orderings, and the values are for one of them: F1-1, 40 atoms in C2, standing for 91% of the weight at 300 K.

The settings and the unstrained structure are those of the elastic constants: VASP with plane waves up to 600 eV and r²SCAN+rVV10, in a cell of 40 atoms with a 3×3×2 k-mesh. There is no spin polarisation or spin–orbit coupling. A load is applied in steps, each to the last one's relaxed cell. One strain is imposed, and the other five and the atoms relax until those stresses match the unstrained cell's, to forces under 10 meV/Å, or 20 after eight points. A relaxation starts from a guess in the open learned potential PET-OMat, where that stays near the start. That guess could break a bond too soon, so where the stress falls by over 3% straight after its highest, the step is done again without it. A load ends once its stress has fallen by about 2% from its highest, or after twelve steps, or at a step that doesn't settle. So only the first peak is found, which may be a slip or a change of structure rather than a fracture. The first pull is across the most widely spaced planes. The shear slides the most widely spaced planes along their shortest repeat, in one sense only. The cell keeps whatever symmetry the load leaves it, so a weaker way of failing that breaks that symmetry, or needs a larger cell, would be missed. The numbers of k-points and of points in the Fourier grids stay as they were, so along a stretch the k-mesh gets finer and the grids coarser.

For each point the listings have VASP's last cycle, its energy in eV and its stress, and then the largest force. The stress is in kbar, in the order xx, yy, zz, xy, yz, zx, and is positive in compression. In the tables it is multiplied by −0.1 and resolved on the load. It is the true stress, and the strain is the engineering one. Normal stresses first have the finite basis's offset taken off, which is 0.698 GPa, with tension positive, times the unstrained volume over the cell's own. The unstrained cell keeps a stress of -0.056 -0.056 -0.075 0.000 0.003 0.000 GPa, with tension positive and in the order xx, yy, zz, yz, xz, xy. Indices are the conventional cell's, and Cartesian directions refer to the frame that has x along a and y along b. The unstrained cell's last point was:

```
DAV:  14    -0.499107594053E+03   -0.32451E-08   -0.49517E-08  2115   0.229E-03
   1 F= -.49910759E+03 E0= -.49910759E+03  d E =-.130980E-86
  in kB      -6.41857    -6.41769    -6.23048     0.00000     0.00000    -0.02501
```

Gaps are followed on the k-mesh alone, whose points are in the calculated cell's reciprocal vectors, so the true one may be smaller.

The levels, in eV, are:

```
on the mesh  k = 0.0000 0.0000 0.5000  highest filled 2.5815  lowest empty 4.6374
on the mesh  k = 0.0000 0.0000 0.0000  highest filled 2.5795  lowest empty 4.5794
```

The gap is 4.5794 − 2.5815 = 1.9979 eV.

### The pull across (0 0 1)

In Cartesian axes the pull is along (0.00, 0.00, 1.00). Each step adds a strain of 4% to the last cell.

Step 1:

```
point 1
DAV:  13    -0.498595131063E+03    0.26602E-06   -0.10462E-05  4650   0.221E-02
   1 F= -.49859513E+03 E0= -.49859513E+03  d E =-.706164E-56
  in kB     -29.72114   -34.19636   -73.63718     0.00000    -0.00000     3.24211
  largest force 934.1 meV/Å
point 2
DAV:  16    -0.498860626137E+03   -0.11427E-05   -0.26357E-06  3240   0.136E-02
   1 F= -.49886063E+03 E0= -.49886063E+03  d E =-.748897E-30
  in kB      -5.89351    -8.77837   -37.46088     0.00000    -0.00000     0.07166
  largest force 106.8 meV/Å
point 3
DAV:  13    -0.498842266169E+03    0.13100E-05   -0.35013E-06  3600   0.341E-02
   1 F= -.49884227E+03 E0= -.49884227E+03  d E =-.307480E-35
  in kB      -4.51646    -1.37057   -36.16225     0.00000    -0.00000    -0.19968
  largest force 134.2 meV/Å
point 4
DAV:  13    -0.498873576653E+03   -0.55535E-06   -0.60406E-06  4320   0.292E-02
   1 F= -.49887358E+03 E0= -.49887358E+03  d E =-.188661E-32
  in kB      -5.62480    -5.58796   -38.34091     0.00000    -0.00000     0.00679
  largest force 51.1 meV/Å
point 5
DAV:  12    -0.498873256534E+03   -0.68577E-06   -0.15138E-05  4545   0.224E-02
   1 F= -.49887326E+03 E0= -.49887326E+03  d E =-.741902E-33
  in kB      -6.43635    -6.02099   -38.79870     0.00000    -0.00000    -0.32715
  largest force 31.8 meV/Å
point 6
DAV:  10    -0.498874358812E+03    0.14809E-05   -0.99454E-06  4095   0.345E-02
   1 F= -.49887436E+03 E0= -.49887436E+03  d E =-.867977E-32
  in kB      -6.45075    -6.49014   -38.65809     0.00000    -0.00000     0.04277
  largest force 14.7 meV/Å
point 7
DAV:  12    -0.498874248482E+03    0.75687E-06   -0.68553E-06  3495   0.190E-02
   1 F= -.49887425E+03 E0= -.49887425E+03  d E =-.126282E-31
  in kB      -6.13623    -6.19599   -38.56871     0.00000    -0.00000    -0.00330
  largest force 12.4 meV/Å
point 8
DAV:  10    -0.498874349960E+03    0.18990E-08   -0.19133E-06  2685   0.222E-02
   1 F= -.49887435E+03 E0= -.49887435E+03  d E =-.388358E-32
  in kB      -6.24357    -6.19410   -38.59010     0.00000    -0.00000    -0.06642
  largest force 19.4 meV/Å
point 9
DAV:  10    -0.498874532143E+03   -0.15946E-06   -0.16086E-05  4380   0.333E-02
   1 F= -.49887453E+03 E0= -.49887453E+03  d E =-.400140E-32
  in kB      -6.46695    -6.36014   -38.68760     0.00000    -0.00000    -0.13280
  largest force 33.3 meV/Å
point 10
DAV:  10    -0.498874402945E+03    0.13145E-06   -0.21725E-06  3045   0.185E-02
   1 F= -.49887440E+03 E0= -.49887440E+03  d E =-.651201E-32
  in kB      -6.29584    -6.32317   -38.63151     0.00000    -0.00000    -0.03308
  largest force 22.1 meV/Å
point 11
DAV:   9    -0.498874398004E+03    0.10745E-05   -0.11763E-05  3510   0.234E-02
   1 F= -.49887440E+03 E0= -.49887440E+03  d E =-.674371E-32
  in kB      -6.34771    -6.34642   -38.61053     0.00000    -0.00000    -0.04717
  largest force 26.3 meV/Å
point 12
DAV:   8    -0.498874472386E+03    0.10987E-05   -0.75316E-06  3015   0.276E-02
   1 F= -.49887447E+03 E0= -.49887447E+03  d E =-.534107E-32
  in kB      -6.31324    -6.34073   -38.63004     0.00000    -0.00000    -0.05050
  largest force 13.6 meV/Å
```

The last point's cell, positions and forces are:

```
  volume of cell :      604.38
      direct lattice vectors                 reciprocal lattice vectors
     5.291618655 -4.873992146  0.016268871     0.094434116 -0.102585311  0.017866505
     5.291618655  4.873992146  0.016268871     0.094434116  0.102585311  0.017866505
    -2.215465268  0.000000000 11.709928932    -0.000262399 -0.000000000  0.085347970

 POSITION                                       TOTAL-FORCE (eV/Angst)
 -----------------------------------------------------------------------------------
      5.43492     -0.12321      7.40827        -0.000126     -0.000386     -0.002150
      3.39983     -0.08360      1.37736         0.000429      0.000622      0.000575
      4.96794     -0.08360     10.36511        -0.000429      0.000622     -0.000575
      1.64669     -0.16291     10.12022         0.000112     -0.000333     -0.001150
      7.36145      0.91065      9.15427        -0.000630      0.001791     -0.000400
     -0.81236     -0.70301     11.20653         0.001301      0.000512      0.000781
      9.18014     -0.70301      0.53594        -0.001301      0.000512     -0.000781
     -0.27363      0.73792      8.23316        -0.001889     -0.001043     -0.000046
      1.76089      2.35695      8.94343        -0.000123     -0.001916     -0.001233
      7.30835     -2.55516      0.05232        -0.000318      0.000261      0.000314
      1.05943     -2.55516     11.69015         0.000318      0.000261     -0.000314
      5.05177      2.25957      8.73644        -0.001052      0.001984     -0.000309
      6.72108     -0.16291      1.62224        -0.000112     -0.000333      0.001150
      2.27176      0.13615      7.22229         0.000330      0.000449     -0.000391
      3.31600      2.25957      3.00603         0.001052      0.001984      0.000309
      5.85688     -2.34985      5.71429        -0.000519      0.000932      0.000160
      8.64140      0.73792      3.50930         0.001889     -0.001043      0.000046
      0.38514     -0.83231      5.33078        -0.001364     -0.000388     -0.000502
      6.09601      0.13615      4.52018        -0.000330      0.000449      0.000391
      2.93286     -0.12321      4.33420         0.000126     -0.000386      0.002150
      1.00632      0.91065      2.58820         0.000630      0.001791      0.000400
      7.98263     -0.83231      6.41169         0.001364     -0.000388      0.000502
      2.51089     -2.34985      6.02817         0.000519      0.000932     -0.000160
      6.60688      2.35695      2.79903         0.000123     -0.001916      0.001233
      3.63639     -1.92821      8.60514        -0.001545      0.000634     -0.000200
      4.73138     -1.92821      3.13733         0.001545      0.000634      0.000200
      4.18389      1.93386      5.87123         0.000000      0.001538      0.000000
      5.73889      0.78067      8.95475        -0.000624     -0.000083      0.004162
      0.76066     -0.87331     11.52077        -0.000071     -0.001407     -0.001092
      7.60711     -0.87331      0.22169         0.000071     -0.001407      0.001092
      1.33053      0.80505      8.61657        -0.001036      0.000018      0.000422
      7.03724      0.80505      3.12590         0.001036      0.000018     -0.000422
      1.99175     -0.82119      5.70801         0.003175      0.002430     -0.002979
      6.37602     -0.82119      6.03445        -0.003175      0.002430      0.002979
      2.62888      0.78067      2.78772         0.000624     -0.000083     -0.004162
      5.29162      1.84697      0.01627         0.000000     -0.001558     -0.000000
      3.47328      3.96547      8.89141         0.010139     -0.000217     -0.009109
      4.89449      3.96547      2.85106        -0.010139     -0.000217      0.009109
      4.18389     -3.98457      5.87123         0.000000     -0.004927     -0.000000
      5.29162     -2.68501      0.01627         0.000000     -0.002772     -0.000000
 -----------------------------------------------------------------------------------
    total drift:                                0.000000     -0.005044      0.000000
```

The levels, in eV, are:

```
on the mesh  k = 0.0000 0.0000 0.5000  highest filled 2.4974  lowest empty 4.4882
on the mesh  k = 0.3333 0.3333 0.5000  highest filled 2.3660  lowest empty 4.4517
```

The gap is 4.4517 − 2.4974 = 1.9543 eV.

Step 2:

```
point 1
DAV:  14    -0.497874990833E+03   -0.21147E-06   -0.84843E-06  4305   0.241E-02
   1 F= -.49787499E+03 E0= -.49787499E+03  d E =-.279717E-22
  in kB     -27.26849   -31.31398  -104.10046     0.00000    -0.00000     3.68661
  largest force 854.8 meV/Å
point 2
DAV:  26    -0.498134925052E+03   -0.42815E-06   -0.49783E-06  2700   0.137E-02
   1 F= -.49813493E+03 E0= -.49813493E+03  d E =-.138646E-15
  in kB      -5.98473    -7.73649   -68.06086     0.00000    -0.00000     2.17137
  largest force 156.7 meV/Å
point 3
DAV:  15    -0.498128238595E+03    0.93644E-06   -0.14780E-05  4905   0.296E-02
   1 F= -.49812824E+03 E0= -.49812824E+03  d E =-.841869E-18
  in kB      -2.19401    -1.61952   -65.60152    -0.00000    -0.00000    -1.90454
  largest force 197.1 meV/Å
point 4
DAV:  14    -0.498155161898E+03    0.15458E-05   -0.86432E-06  4140   0.328E-02
   1 F= -.49815516E+03 E0= -.49815516E+03  d E =-.666081E-15
  in kB      -5.57346    -5.51072   -69.11400     0.00000    -0.00000     0.53905
  largest force 53.5 meV/Å
point 5
DAV:  12    -0.498159694918E+03    0.16702E-06   -0.89261E-06  4290   0.290E-02
   1 F= -.49815969E+03 E0= -.49815969E+03  d E =-.210827E-14
  in kB      -5.83477    -5.81935   -68.60964     0.00000    -0.00000    -0.20226
  largest force 24.9 meV/Å
point 6
DAV:  11    -0.498160615740E+03   -0.11544E-05   -0.18965E-05  4650   0.296E-02
   1 F= -.49816062E+03 E0= -.49816062E+03  d E =-.335359E-11
  in kB      -5.54054    -6.00241   -68.08047     0.00000    -0.00000    -0.64269
  largest force 20.2 meV/Å
point 7
DAV:  10    -0.498161167892E+03   -0.46261E-06   -0.59964E-06  3825   0.272E-02
   1 F= -.49816117E+03 E0= -.49816117E+03  d E =-.235753E-93
  in kB      -5.79030    -6.10711   -67.75415    -0.00000    -0.00000    -0.55004
  largest force 20.0 meV/Å
point 8
DAV:  11    -0.498161722417E+03    0.88481E-06   -0.47807E-06  3135   0.181E-02
   1 F= -.49816172E+03 E0= -.49816172E+03  d E =-.202530E-92
  in kB      -6.13506    -6.23795   -67.72958    -0.00000    -0.00000    -0.63889
  largest force 18.4 meV/Å
point 9
DAV:  10    -0.498161851194E+03   -0.13878E-06   -0.59441E-06  3570   0.255E-02
   1 F= -.49816185E+03 E0= -.49816185E+03  d E =-.841201E-92
  in kB      -6.31111    -6.17105   -67.50591     0.00000    -0.00000    -0.63742
  largest force 24.8 meV/Å
point 10
DAV:  11    -0.498161685721E+03   -0.92786E-06   -0.30860E-06  2745   0.171E-02
   1 F= -.49816169E+03 E0= -.49816169E+03  d E =-.722326E-92
  in kB      -6.13760    -6.08350   -67.57737    -0.00000    -0.00000    -0.66831
  largest force 16.0 meV/Å
```

The last point's cell, positions and forces are:

```
  volume of cell :      620.20
      direct lattice vectors                 reciprocal lattice vectors
     5.286200934 -4.816830509  0.136156611     0.094198080 -0.103802697  0.015056357
     5.286200934  4.816830509  0.136156611     0.094198080  0.103802697  0.015056357
    -1.938612414  0.000000000 12.128669047    -0.002114938 -0.000000000  0.082111232

 POSITION                                       TOTAL-FORCE (eV/Angst)
 -----------------------------------------------------------------------------------
      5.62069     -0.11225      7.83094        -0.000278     -0.000235      0.001138
      3.40649     -0.10319      1.50084        -0.001623     -0.000427      0.000055
      5.22730     -0.10319     10.90015         0.001623     -0.000427     -0.000055
      1.87799     -0.12155     10.55646         0.000733     -0.000081      0.001183
      7.56309      0.85834      9.61403         0.000777     -0.000171     -0.002837
     -0.53494     -0.66094     11.72701         0.000515     -0.000754      0.000266
      9.16873     -0.66094      0.67397        -0.000515     -0.000754     -0.000266
     -0.06751      0.72829      8.64683        -0.000452      0.000150      0.002195
      1.97763      2.34522      9.27723         0.002051     -0.000358     -0.000792
      7.29540     -2.50469      0.27378        -0.001325      0.000027      0.000889
      1.33839     -2.50469     12.12720         0.001325      0.000027     -0.000889
      5.25992      2.21289      9.26988         0.001335     -0.001900      0.000513
      6.75580     -0.12155      1.84452        -0.000733     -0.000081     -0.001183
      2.42591      0.11986      7.55703         0.000010     -0.001324      0.000238
      3.37387      2.21289      3.13110        -0.001335     -0.001900     -0.000513
      5.96513     -2.32331      6.10394        -0.004573     -0.003657      0.000647
      8.70130      0.72829      3.75416         0.000452      0.000150     -0.002195
      0.52149     -0.82597      5.66180        -0.000418     -0.002181      0.000995
      6.20788      0.11986      4.84395        -0.000010     -0.001324     -0.000238
      3.01310     -0.11225      4.57004         0.000278     -0.000235     -0.001138
      1.07070      0.85834      2.78696        -0.000777     -0.000171      0.002837
      8.11229     -0.82597      6.73919         0.000418     -0.002181     -0.000995
      2.66865     -2.32331      6.29704         0.004573     -0.003657     -0.000647
      6.65616      2.34522      3.12375        -0.002051     -0.000358      0.000792
      3.78954     -1.90470      9.00718        -0.002058      0.001853     -0.000141
      4.84425     -1.90470      3.39380         0.002058      0.001853      0.000141
      4.31689      1.88326      6.20049         0.000000     -0.002940     -0.000000
      5.93996      0.72416      9.43123         0.006572     -0.000838      0.002126
      1.03864     -0.81934     12.01040        -0.001905     -0.000019      0.000772
      7.59515     -0.81934      0.39058         0.001905     -0.000019     -0.000772
      1.54022      0.78583      9.00458         0.000485      0.005586     -0.000294
      7.09357      0.78583      3.39641        -0.000485      0.005586      0.000294
      2.13336     -0.79482      6.00371        -0.002341     -0.002617      0.003124
      6.50043     -0.79482      6.39727         0.002341     -0.002617     -0.003124
      2.69383      0.72416      2.96975        -0.006572     -0.000838     -0.002126
      5.28620      1.83601      0.13616         0.000000     -0.001180     -0.000000
      3.69870      3.89232      9.29453         0.011344      0.009089     -0.006673
      4.93509      3.89232      3.10645        -0.011344      0.009089      0.006673
      4.31689     -3.94092      6.20049         0.000000     -0.006331     -0.000000
      5.28620     -2.62185      0.13616        -0.000000      0.006168      0.000000
 -----------------------------------------------------------------------------------
    total drift:                                0.000000      0.007897     -0.000000
```

The levels, in eV, are:

```
on the mesh  k = 0.0000 0.0000 0.5000  highest filled 2.3565  lowest empty 4.2780
on the mesh  k = 0.3333 0.3333 0.5000  highest filled 2.2230  lowest empty 4.2640
```

The gap is 4.2640 − 2.3565 = 1.9075 eV.

Step 3:

```
point 1
DAV:  14    -0.496716861614E+03   -0.83920E-06   -0.57315E-06  3900   0.262E-02
   1 F= -.49671686E+03 E0= -.49671686E+03  d E =-.958555E-12
  in kB     -23.38477   -27.67484  -128.86920    -0.00000     0.00000     3.47152
  largest force 788.8 meV/Å
point 2
DAV:  16    -0.496997979278E+03    0.10521E-05   -0.14195E-06  3240   0.151E-02
   1 F= -.49699798E+03 E0= -.49699798E+03  d E =-.989569E-48
  in kB      -5.94605    -7.84885   -96.34814    -0.00000     0.00000     2.80403
  largest force 79.1 meV/Å
point 3
DAV:  13    -0.497026542284E+03    0.56862E-07   -0.16164E-06  2880   0.223E-02
   1 F= -.49702654E+03 E0= -.49702654E+03  d E =-.262383E-37
  in kB      -3.64375    -4.62000   -92.43191    -0.00000     0.00000     1.31207
  largest force 62.8 meV/Å
point 4
DAV:  13    -0.497057099639E+03   -0.45565E-06   -0.17024E-06  3000   0.269E-02
   1 F= -.49705710E+03 E0= -.49705710E+03  d E =-.293451E-28
  in kB      -3.21147    -4.48409   -89.93793    -0.00000     0.00000     0.49456
  largest force 106.6 meV/Å
point 5
DAV:  13    -0.497095899282E+03    0.12894E-05   -0.26759E-06  3120   0.386E-02
   1 F= -.49709590E+03 E0= -.49709590E+03  d E =-.448300E-21
  in kB      -4.56641    -5.79533   -88.32018    -0.00000     0.00000     0.20541
  largest force 128.0 meV/Å
point 6
DAV:  12    -0.497141391872E+03   -0.15792E-05   -0.25178E-06  3360   0.302E-02
   1 F= -.49714139E+03 E0= -.49714139E+03  d E =-.370653E-16
  in kB      -6.86669    -7.84745   -86.77455    -0.00000     0.00000     0.34108
  largest force 98.6 meV/Å
point 7
DAV:  13    -0.497190038652E+03    0.39260E-06   -0.13338E-06  3015   0.254E-02
   1 F= -.49719004E+03 E0= -.49719004E+03  d E =-.565261E-14
  in kB      -8.06104    -8.73480   -84.63268    -0.00000     0.00000     0.75975
  largest force 101.9 meV/Å
point 8
DAV:  13    -0.497252873110E+03   -0.58599E-06   -0.14117E-06  2985   0.248E-02
   1 F= -.49725287E+03 E0= -.49725287E+03  d E =-.174467E-13
  in kB      -8.28309    -9.05664   -82.29898    -0.00000     0.00000     1.14721
  largest force 110.0 meV/Å
point 9
DAV:  12    -0.497327147312E+03   -0.19136E-05   -0.26528E-06  3345   0.242E-02
   1 F= -.49732715E+03 E0= -.49732715E+03  d E =-.115451E-14
  in kB      -8.19771    -9.50624   -80.11282    -0.00000     0.00000     1.50153
  largest force 121.5 meV/Å
point 10
DAV:  12    -0.497419550301E+03   -0.41880E-06   -0.41293E-06  3645   0.248E-02
   1 F= -.49741955E+03 E0= -.49741955E+03  d E =-.597605E-18
  in kB      -8.26165   -10.47016   -78.15410    -0.00000     0.00000     1.68297
  largest force 151.1 meV/Å
point 11
DAV:  13    -0.497519708487E+03   -0.70414E-06   -0.15981E-06  3180   0.201E-02
   1 F= -.49751971E+03 E0= -.49751971E+03  d E =-.421672E-23
  in kB      -8.45057   -11.12623   -76.11986    -0.00000     0.00000     1.76313
  largest force 175.5 meV/Å
point 12
DAV:  12    -0.497621670206E+03   -0.17412E-05   -0.63735E-06  4080   0.234E-02
   1 F= -.49762167E+03 E0= -.49762167E+03  d E =-.135281E-30
  in kB      -8.66684   -12.14540   -74.52166    -0.00000     0.00000     1.71854
  largest force 226.5 meV/Å
point 13
DAV:  13    -0.497736269515E+03    0.23596E-07   -0.16706E-06  3135   0.265E-02
   1 F= -.49773627E+03 E0= -.49773627E+03  d E =-.796376E-42
  in kB      -8.92958   -13.35465   -72.95208    -0.00000     0.00000     1.45089
  largest force 281.5 meV/Å
point 14
DAV:  13    -0.497861297131E+03   -0.44110E-06   -0.19928E-06  3285   0.275E-02
   1 F= -.49786130E+03 E0= -.49786130E+03  d E =-.233640E-63
  in kB      -9.35710   -14.39589   -71.28841    -0.00000     0.00000     0.98372
  largest force 318.3 meV/Å
point 15
DAV:  13    -0.497998220451E+03   -0.15573E-05   -0.74108E-06  4290   0.200E-02
   1 F= -.49799822E+03 E0= -.49799822E+03  d E =-.246085E-11
  in kB     -10.76392   -14.84770   -69.77079    -0.00000     0.00000     0.32408
  largest force 344.5 meV/Å
point 16
DAV:  13    -0.498136006260E+03   -0.13732E-05   -0.17636E-05  5160   0.379E-02
   1 F= -.49813601E+03 E0= -.49813601E+03  d E =-.736922E-27
  in kB     -15.97268   -14.38344   -67.82969    -0.00000     0.00000    -0.04791
  largest force 270.0 meV/Å
point 17
DAV:  13    -0.498265846947E+03   -0.94200E-06   -0.78847E-06  4320   0.324E-02
   1 F= -.49826585E+03 E0= -.49826585E+03  d E =-.181655E-30
  in kB     -14.25696   -14.80814   -64.59399    -0.00000     0.00000    -1.18362
  largest force 277.7 meV/Å
point 18
DAV:  14    -0.498394316374E+03   -0.10691E-05   -0.25283E-06  3360   0.190E-02
   1 F= -.49839432E+03 E0= -.49839432E+03  d E =-.933583E-64
  in kB     -13.85334   -13.59268   -59.72074    -0.00000     0.00000    -1.59438
  largest force 301.3 meV/Å
```

The last point's cell, positions and forces are:

```
  volume of cell :      614.47
      direct lattice vectors                 reciprocal lattice vectors
     5.242606746 -4.815724203  1.117898765     0.096068493 -0.103826544 -0.003264453
     5.242606746  4.815724203  1.117898765     0.096068493  0.103826544 -0.003264453
     0.416533738 -0.000000000 12.258030655    -0.017522366  0.000000000  0.082174591

 POSITION                                       TOTAL-FORCE (eV/Angst)
 -----------------------------------------------------------------------------------
      7.06419      0.04755      9.16875         0.136372     -0.004901     -0.106959
      3.62568     -0.10981      2.27060        -0.057665     -0.047159     -0.095362
      7.27606     -0.10981     12.22323         0.057665     -0.047159      0.095362
      4.01286     -0.03095     11.43772        -0.149529      0.009061      0.096901
      9.39239      0.76708     10.60735         0.035377     -0.077621     -0.153364
      1.37495     -0.63925      0.78081         0.020836     -0.016108      0.074811
      9.52680     -0.63925     13.71302        -0.020836     -0.016108     -0.074811
      1.75357      0.77730      9.84420         0.010505     -0.033728      0.078084
      3.97201      2.29446      9.75630        -0.054801     -0.293468      0.040770
      7.18763     -2.47896      1.63481         0.106905      0.072293      0.009133
      3.71411     -2.47896     12.85902        -0.106905      0.072293     -0.009133
      7.19421      2.30567     10.87869         0.092410     -0.130850     -0.041497
      6.88888     -0.03095      3.05611         0.149529      0.009061     -0.096901
      3.95886     -0.10678      8.38022        -0.122168     -0.109396     -0.084685
      3.70754      2.30567      3.61514        -0.092410     -0.130850      0.041497
      7.06221     -2.37197      7.81628         0.044469      0.176200      0.004564
      9.14818      0.77730      4.64963        -0.010505     -0.033728     -0.078084
      1.64698     -0.82236      6.90331         0.042881      0.033783      0.055647
      6.94289     -0.10678      6.11361         0.122168     -0.109396      0.084685
      3.83756      0.04755      5.32508        -0.136372     -0.004901      0.106959
      1.50936      0.76708      3.88648        -0.035377     -0.077621      0.153364
      9.25477     -0.82236      7.59052        -0.042881      0.033783     -0.055647
      3.83954     -2.37197      6.67755        -0.044469      0.176200     -0.004564
      6.92974      2.29446      4.73753         0.054801     -0.293468     -0.040770
      5.55083     -1.98839     10.16403        -0.035071     -0.016609      0.035910
      5.35092     -1.98839      4.32980         0.035071     -0.016609     -0.035910
      5.45087      1.93975      7.24691        -0.000000      0.017731     -0.000000
      7.74476      0.76363     10.70053         0.026806      0.067159      0.050038
      2.97576     -0.79364      0.71284         0.040643      0.051247      0.118680
      7.92598     -0.79364     13.78099        -0.040643      0.051247     -0.118680
      3.39139      0.75061      9.89045         0.182043      0.205608     -0.100919
      7.51035      0.75061      4.60337        -0.182043      0.205608      0.100919
      3.29799     -0.82332      6.83399         0.018186      0.012140      0.154047
      7.60375     -0.82332      7.65984        -0.018186      0.012140     -0.154047
      3.15699      0.76363      3.79330        -0.026806      0.067159     -0.050038
      5.24261      1.94691      1.11790        -0.000000      0.077735     -0.000000
      5.58497      3.87709     10.28478        -0.041183      0.060811      0.045123
      5.31678      3.87709      4.20904         0.041183      0.060811     -0.045123
      5.45087     -3.94842      7.24691        -0.000000     -0.040345     -0.000000
      5.24261     -2.62540      1.11790         0.000000      0.027951     -0.000000
 -----------------------------------------------------------------------------------
    total drift:                                0.000000      0.006001      0.000000
```

The levels, in eV, are:

```
on the mesh  k = 0.0000 0.0000 0.5000  highest filled 2.2838  lowest empty 4.3375
on the mesh  k = 0.3333 0.0000 0.5000  highest filled 2.2699  lowest empty 4.3102
```

The gap is 4.3102 − 2.2838 = 2.0264 eV.

The table follows the longest of each kind of bond that the unstrained crystal has, which are the contacts within 1.2 times an atom's nearest distance and under 1 Å longer than the sum of the covalent radii, or else under 1.1 times that sum, counting only a cation's distances to anions. Together, the steps are:

| strain (%) | stress (GPa) | energy (meV/atom) | volume (Å³/atom) | space group | gap on the mesh (eV) | longest Ag–O (Å) | longest Au–O (Å) | longest K–O (Å) | longest Rb–O (Å) | longest V–O (Å) |
| --- | --- | --- | --- | --- | --- | --- | --- | --- | --- | --- |
| 0.00 | -0.075 | 0.00 | 14.818 | C2 | 1.998 | 2.507 | 2.025 | 3.043 | 3.006 | 1.818 |
| 4.00 | 3.179 | 5.83 | 15.110 | C2 | 1.954 | 2.617 | 2.021 | 3.061 | 3.120 | 1.825 |
| 8.17 | 6.091 | 23.65 | 15.505 | C2 | 1.907 | 2.831 | 2.017 | 3.228 | 3.326 | 1.834 |
| 12.99 | 5.299 | 17.83 | 15.362 | C2 | 2.026 | 4.145 | 2.018 | 4.045 | 4.009 | 1.841 |

At step 3 the atoms were still moving when the relaxation stopped, with a force of 301 meV/Å, so that row is no relaxed state. In the relaxed steps the other five stresses stay within 0.067 GPa of the unstrained cell's. The first step's rise in stress over its strain is 81.3 GPa, where the elastic tensor, calculated separately, gives 81.4 for a very small one. The work of a step is the mean of stress times volume at its two ends, times its logarithmic strain, summed over the components. Up to step 2 that comes to 23.4 meV per atom, against a rise in energy of 23.6.

The stress was at its highest in the last relaxed step, and the next step did not settle, so that stress, 6.09 GPa at a strain of 8.2%, is only a lower bound on this path's strength.

### The shear on (0 0 1) along [1 1 0]

In Cartesian axes the plane's normal is (0.00, 0.00, 1.00), and the side that it faces slides along (0.74, 0.68, 0.00). Each step adds a strain of 5.3% to the last cell. Step 3, where the stress falls, started without a guess.

Step 1:

```
point 1
DAV:  21    -0.498807833488E+03   -0.50086E-06   -0.16752E-05  6270   0.356E-02
   1 F= -.49880783E+03 E0= -.49880783E+03  d E =-.323557E-85
  in kB     -18.83911    -8.23092    -0.05443    -1.24731   -25.75736   -17.65253
  largest force 1450.4 meV/Å
point 2
DAV:  15    -0.499021663367E+03    0.84088E-06   -0.52861E-06  4200   0.300E-02
   1 F= -.49902166E+03 E0= -.49902166E+03  d E =-.447390E-54
  in kB     -10.23744    -8.48821    -4.24518    -0.53522    -5.21512    -4.09673
  largest force 300.0 meV/Å
point 3
DAV:  15    -0.498995341892E+03    0.41924E-06   -0.40172E-06  4170   0.256E-02
   1 F= -.49899534E+03 E0= -.49899534E+03  d E =-.117948E-62
  in kB      -0.82715    -3.79513    -7.45105     1.39541    -0.79778    -3.91960
  largest force 377.4 meV/Å
point 4
DAV:  21    -0.498995341994E+03    0.54811E-06   -0.56218E-06  4965   0.307E-02
   1 F= -.49899534E+03 E0= -.49899534E+03  d E =-.426285E-74
  in kB      -0.70050    -3.61548    -7.30153     1.38825    -0.79561    -3.92260
  largest force 378.3 meV/Å
point 5
DAV:  14    -0.499031407873E+03    0.12313E-05   -0.17726E-05  6945   0.330E-02
   1 F= -.49903141E+03 E0= -.49903141E+03  d E =-.118898E-37
  in kB      -8.52158    -9.31147    -8.16266    -0.34486    -3.00032    -3.50569
  largest force 229.0 meV/Å
point 6
DAV:  12    -0.499039369414E+03    0.18355E-05   -0.45680E-06  4470   0.456E-02
   1 F= -.49903937E+03 E0= -.49903937E+03  d E =-.343590E-42
  in kB      -7.17090    -5.98642    -5.92287    -0.13963    -5.32311    -4.91834
  largest force 93.6 meV/Å
point 7
DAV:  13    -0.499038339184E+03    0.19776E-05   -0.63310E-06  4845   0.397E-02
   1 F= -.49903834E+03 E0= -.49903834E+03  d E =-.337502E-40
  in kB      -5.30926    -5.69605    -5.56330     0.12993    -4.32457    -5.05583
  largest force 81.2 meV/Å
point 8
DAV:  13    -0.499042959096E+03    0.61542E-06   -0.89835E-06  5115   0.379E-02
   1 F= -.49904296E+03 E0= -.49904296E+03  d E =-.195468E-39
  in kB      -6.41259    -6.31462    -6.10490     0.02488    -4.24857    -4.50922
  largest force 28.5 meV/Å
point 9
DAV:  12    -0.499044418667E+03    0.52538E-06   -0.58215E-06  5085   0.251E-02
   1 F= -.49904442E+03 E0= -.49904442E+03  d E =-.335812E-37
  in kB      -6.70728    -6.54090    -6.22658    -0.01137    -4.09907    -4.46091
  largest force 18.8 meV/Å
point 10
DAV:  11    -0.499044402275E+03    0.94115E-07   -0.75424E-06  4320   0.213E-02
   1 F= -.49904440E+03 E0= -.49904440E+03  d E =-.154556E-35
  in kB      -6.40575    -6.51109    -6.37131    -0.01594    -4.13755    -4.56990
  largest force 23.6 meV/Å
point 11
DAV:  11    -0.499044069691E+03   -0.11384E-05   -0.64807E-06  4545   0.196E-02
   1 F= -.49904407E+03 E0= -.49904407E+03  d E =-.565335E-35
  in kB      -6.30810    -6.41073    -6.33181     0.00646    -4.18557    -4.55259
  largest force 15.4 meV/Å
point 12
DAV:  10    -0.499043949130E+03    0.13353E-05   -0.44178E-06  4170   0.251E-02
   1 F= -.49904395E+03 E0= -.49904395E+03  d E =-.129627E-35
  in kB      -6.26042    -6.34058    -6.16586     0.00947    -4.13101    -4.42247
  largest force 34.9 meV/Å
point 13
DAV:  10    -0.499044097797E+03    0.14155E-05   -0.92017E-06  4875   0.269E-02
   1 F= -.49904410E+03 E0= -.49904410E+03  d E =-.347987E-35
  in kB      -6.37200    -6.40526    -6.28755     0.01863    -4.12263    -4.48482
  largest force 8.1 meV/Å
```

The last point's cell, positions and forces are:

```
  volume of cell :      591.96
      direct lattice vectors                 reciprocal lattice vectors
     5.347789742 -4.902484275  0.033926847     0.093448304 -0.101915633  0.018225432
     5.356578062  4.912016000  0.002638236     0.093289712  0.101843303  0.011537353
    -1.794821029  0.368260588 11.261982257    -0.000303368  0.000283164  0.088736708

 POSITION                                       TOTAL-FORCE (eV/Angst)
 -----------------------------------------------------------------------------------
      5.77543      0.17409      7.15146        -0.001546     -0.000581      0.001575
      3.49276     -0.07617      1.31780         0.000135     -0.001619      0.000346
      5.38495      0.25712      9.98344         0.000594      0.000852      0.001793
      2.06210      0.10769      9.72780        -0.001557     -0.000145      0.001797
      7.79476      1.25289      8.77063        -0.002348      0.002585     -0.000942
     -0.38909     -0.43661     10.84936         0.002088     -0.000595     -0.000954
      9.29234     -0.74564      0.43980        -0.000390     -0.003188     -0.000597
      0.03580      1.05322      7.98095        -0.001209     -0.002039     -0.002241
      2.14554      2.65150      8.58014        -0.001683      0.000593     -0.002902
      7.36622     -2.60483      0.08551        -0.001937     -0.000120     -0.002299
      3.32864     -2.65160      0.04573        -0.001371     -0.000493     -0.000998
      5.46946      2.62929      8.39629        -0.001176      0.000521     -0.001129
      6.86155     -0.12715      1.59068         0.000372     -0.002158      0.001008
      2.55875      0.35910      6.91859         0.002031     -0.002746      0.002151
      3.50276      2.38094      2.80523         0.002504      0.001753     -0.001658
      6.10390     -2.15497      5.58192        -0.002647     -0.003281     -0.000172
      8.88292      0.92396      3.31315         0.000898     -0.001366      0.000208
      0.58594     -0.70019      5.14848        -0.000485      0.002003     -0.000416
      6.33754      0.32411      4.36006        -0.001665      0.002019      0.001461
      3.15289      0.01294      4.15348         0.003046      0.001485      0.001691
      1.12881      1.05757      2.55199         0.002166      0.000885      0.000916
      8.31081     -0.66405      6.14325         0.001923     -0.000657      0.000133
      2.75016     -2.20581      5.82924        -0.001456     -0.004029     -0.001527
      6.78643      2.50285      2.60589         0.000743     -0.001450     -0.000855
      4.02793     -1.61271      8.28486         0.000469     -0.001181      0.000494
      4.93766     -1.76483      3.07728        -0.000056     -0.000659      0.000415
      4.42873      2.10386      5.60329         0.000595      0.002719     -0.000604
      6.16547      1.15299      8.61416        -0.000322      0.000897      0.004814
      1.19294     -0.61052     11.11670        -0.002620      0.004501     -0.000316
      7.70313     -0.92433      0.22515        -0.001354     -0.000892      0.001114
      1.65626      1.10848      8.28300         0.004233     -0.006109     -0.003275
      7.26888      0.97374      2.96827         0.000624     -0.003471      0.005864
      2.19894     -0.69037      5.49864         0.003140      0.005077     -0.002851
      6.68973     -0.63614      5.83865         0.000345      0.004155     -0.000279
      2.76087      0.91760      2.64776         0.002146      0.004292      0.000322
      3.52189      2.15793     11.25372         0.000628     -0.002375      0.000913
      3.83728      4.30970      8.57087         0.001499     -0.000293     -0.003764
      5.07570      4.13984      2.65026         0.000120      0.000233      0.002434
      4.45113     -3.84833      5.67276        -0.003219      0.004460     -0.000516
      5.34797     -2.75800      0.07227        -0.003256      0.000413     -0.001154
 -----------------------------------------------------------------------------------
    total drift:                                0.004460     -0.001546      0.009035
```

The levels, in eV, are:

```
on the mesh  k = 0.0000 0.0000 0.0000  highest filled 2.6439  lowest empty 4.5468
```

The gap is 4.5468 − 2.6439 = 1.9029 eV.

Step 2:

```
point 1
DAV:  13    -0.498635745325E+03   -0.54097E-07   -0.11456E-05  6225   0.340E-02
   1 F= -.49863575E+03 E0= -.49863575E+03  d E =-.147677E-38
  in kB     -17.35053    -8.49555     0.29018    -1.21415   -29.79226   -20.70824
  largest force 1446.2 meV/Å
point 2
DAV:  15    -0.498862425411E+03   -0.39933E-06   -0.10261E-05  5715   0.310E-02
   1 F= -.49886243E+03 E0= -.49886243E+03  d E =-.693746E-12
  in kB      -9.49634    -8.41330    -3.79727    -0.80299    -8.08859    -5.82532
  largest force 282.1 meV/Å
point 3
DAV:  14    -0.498873607062E+03    0.12818E-05   -0.95800E-06  5175   0.263E-02
   1 F= -.49887361E+03 E0= -.49887361E+03  d E =-.237538E-18
  in kB      -0.12406    -3.62421    -5.69413     1.06811    -3.62415    -5.93726
  largest force 292.3 meV/Å
point 4
DAV:  14    -0.498885353899E+03   -0.18992E-06   -0.14975E-05  6120   0.277E-02
   1 F= -.49888535E+03 E0= -.49888535E+03  d E =-.128646E-14
  in kB      -4.14604    -6.77546    -6.05171    -0.00730    -5.42322    -6.08841
  largest force 145.3 meV/Å
point 5
DAV:  14    -0.498881583565E+03    0.27464E-06   -0.92550E-06  5280   0.210E-02
   1 F= -.49888158E+03 E0= -.49888158E+03  d E =-.727041E-14
  in kB      -9.60425    -7.55805    -6.60628    -0.04560    -7.05700    -6.00758
  largest force 173.9 meV/Å
point 6
DAV:  12    -0.498894223540E+03    0.15455E-05   -0.34097E-06  4440   0.403E-02
   1 F= -.49889422E+03 E0= -.49889422E+03  d E =-.864031E-28
  in kB      -6.74195    -6.38328    -5.67758    -0.14313    -5.75689    -5.84428
  largest force 48.2 meV/Å
point 7
DAV:  12    -0.498894766356E+03   -0.11661E-05   -0.18057E-05  5805   0.387E-02
   1 F= -.49889477E+03 E0= -.49889477E+03  d E =-.110941E-27
  in kB      -6.45873    -6.11881    -6.06831     0.14983    -5.09488    -5.73768
  largest force 64.3 meV/Å
point 8
DAV:  11    -0.498895763329E+03   -0.32849E-06   -0.61218E-06  5055   0.261E-02
   1 F= -.49889576E+03 E0= -.49889576E+03  d E =-.760484E-26
  in kB      -6.34826    -6.26008    -6.30634     0.08848    -5.05723    -5.55941
  largest force 40.2 meV/Å
point 9
DAV:  13    -0.498895315844E+03   -0.56068E-06   -0.60825E-06  4410   0.208E-02
   1 F= -.49889532E+03 E0= -.49889532E+03  d E =-.246989E-23
  in kB      -6.41547    -6.49630    -6.30382    -0.09625    -5.31061    -5.50219
  largest force 45.4 meV/Å
point 10
DAV:  12    -0.498896044905E+03   -0.56223E-06   -0.62533E-06  4245   0.215E-02
   1 F= -.49889604E+03 E0= -.49889604E+03  d E =-.306662E-23
  in kB      -6.42997    -6.37856    -6.20864     0.01252    -5.12222    -5.60260
  largest force 17.2 meV/Å
```

The last point's cell, positions and forces are:

```
  volume of cell :      593.45
      direct lattice vectors                 reciprocal lattice vectors
     5.374411807 -4.866248268  0.131399412     0.092881850 -0.102475117  0.016326783
     5.391964739  4.887649613  0.002867014     0.092623894  0.102413795  0.004353163
    -1.257035717  0.657496679 11.277962816    -0.001105712  0.001167901  0.088477166

 POSITION                                       TOTAL-FORCE (eV/Angst)
 -----------------------------------------------------------------------------------
      6.16050      0.42219      7.19966         0.000240     -0.001009      0.002160
      3.58441     -0.05897      1.39073         0.000110      0.002435      0.003623
      5.91168      0.48869     10.03902        -0.002344     -0.005932     -0.006057
      2.56528      0.36399      9.81397        -0.000617     -0.000120      0.000732
      8.27078      1.45865      8.76011        -0.001443     -0.000924     -0.000914
      0.16430     -0.15673     11.06050        -0.000763      0.003918      0.002507
      9.34682     -0.75117      0.41728        -0.004794     -0.000731     -0.001009
      0.45795      1.29509      8.13493         0.001728     -0.000976      0.002573
      2.62230      2.87253      8.58456        -0.000550     -0.002736      0.001293
      7.39677     -2.60900      0.22022         0.002383     -0.003022     -0.000434
      3.36462     -2.66469      0.13694        -0.003135     -0.002629      0.001304
      5.95492      2.87888      8.50908        -0.005146     -0.001824      0.000250
      6.96661     -0.06385      1.62877        -0.000128     -0.001725      0.001919
      2.91992      0.52749      6.98936         0.000712      0.000186      0.002890
      3.64419      2.46021      2.76312        -0.001818     -0.008547      0.003630
      6.34292     -1.98237      5.73436         0.002202      0.000322     -0.000042
      9.06177      1.05574      3.24762        -0.000509     -0.003304     -0.001453
      0.85506     -0.56136      5.34644        -0.005372      0.005264     -0.000360
      6.57586      0.42786      4.39439        -0.000507      0.002165      0.000531
      3.36757      0.14715      4.21828        -0.003437     -0.002383     -0.009620
      1.26516      1.12052      2.66342         0.001759      0.000481      0.001062
      8.62130     -0.53480      6.12232         0.001018      0.001047      0.001414
      3.06169     -2.05883      5.91140        -0.002039     -0.003115     -0.001999
      6.89552      2.59133      2.63334         0.002604     -0.002531      0.003119
      4.44112     -1.35904      8.36920        -0.000214     -0.000553      0.000152
      5.13380     -1.64382      3.19537        -0.000593     -0.000166      0.000173
      4.72642      2.21626      5.54890         0.002196      0.000884      0.000018
      6.63745      1.38575      8.64700         0.004689      0.007859      0.004270
      1.75154     -0.33294     11.24811         0.001438     -0.004342      0.001939
      7.75100     -0.92756      0.27176         0.005929      0.003924     -0.000859
      2.08723      1.32975      8.36788         0.000408      0.004417     -0.004847
      7.43964      1.07433      2.95920        -0.008327      0.003613     -0.000494
      2.47929     -0.54644      5.61139         0.011935     -0.001958      0.004697
      6.99067     -0.47394      5.88893         0.002937     -0.005220      0.001236
      2.90022      0.98983      2.70000         0.004028      0.009648     -0.001194
      4.10080      2.41563     11.25144        -0.000266      0.001410     -0.000515
      4.30397      4.50470      8.48290        -0.006451     -0.001635      0.003772
      5.20652      4.23341      2.49889         0.002410      0.009183     -0.014401
      4.73565     -3.69867      5.81348        -0.000305     -0.000875     -0.003673
      5.38090     -2.76463      0.19038         0.000029     -0.000498      0.002607
 -----------------------------------------------------------------------------------
    total drift:                                0.000641      0.001915     -0.002551
```

The levels, in eV, are:

```
on the mesh  k = 0.0000 0.0000 0.0000  highest filled 2.6724  lowest empty 4.4869
```

The gap is 4.4869 − 2.6724 = 1.8145 eV.

Step 3:

```
point 1
DAV:  13    -0.498474984124E+03   -0.10683E-05   -0.11056E-05  6255   0.346E-02
   1 F= -.49847498E+03 E0= -.49847498E+03  d E =-.974385E-24
  in kB     -14.81131    -8.19014     0.65238    -1.24118   -30.15855   -19.69721
  largest force 1395.5 meV/Å
point 2
DAV:  16    -0.498738759760E+03    0.25403E-06   -0.50841E-06  4500   0.307E-02
   1 F= -.49873876E+03 E0= -.49873876E+03  d E =-.204376E-91
  in kB      -9.02284    -8.29366    -3.63354    -0.24667    -8.75562    -4.64201
  largest force 282.5 meV/Å
point 3
DAV:  15    -0.498780515881E+03   -0.11029E-05   -0.93398E-06  5670   0.205E-02
   1 F= -.49878052E+03 E0= -.49878052E+03  d E =-.331266E-14
  in kB      -1.86126    -5.37538    -4.77752     0.45216    -3.13347    -3.36898
  largest force 231.6 meV/Å
point 4
DAV:  14    -0.498783460842E+03    0.57304E-06   -0.15961E-05  6345   0.399E-02
   1 F= -.49878346E+03 E0= -.49878346E+03  d E =-.178331E-11
  in kB      -5.95743   -11.40560    -7.18796    -0.48511    -1.10845    -0.99165
  largest force 296.8 meV/Å
point 5
DAV:  15    -0.498796516337E+03   -0.18606E-05   -0.11911E-05  6420   0.237E-02
   1 F= -.49879652E+03 E0= -.49879652E+03  d E =-.432393E-94
  in kB      -6.76139    -6.27239    -6.23157    -0.08242    -4.48498    -3.28838
  largest force 50.2 meV/Å
point 6
DAV:  13    -0.498806573546E+03    0.28473E-06   -0.15074E-05  5595   0.374E-02
   1 F= -.49880657E+03 E0= -.49880657E+03  d E =-.171545E-88
  in kB      -7.40259    -6.97443    -6.40750    -0.25857    -3.57262    -2.48339
  largest force 53.5 meV/Å
point 7
DAV:  14    -0.498813368430E+03    0.65433E-06   -0.68082E-06  4650   0.252E-02
   1 F= -.49881337E+03 E0= -.49881337E+03  d E =-.724811E-91
  in kB      -6.57856    -7.22989    -6.67511    -0.28791    -1.00206    -1.36607
  largest force 119.7 meV/Å
point 8
DAV:  15    -0.498813772990E+03   -0.10061E-05   -0.29329E-06  4305   0.165E-02
   1 F= -.49881377E+03 E0= -.49881377E+03  d E =-.549149E-89
  in kB      -6.19292    -7.51640    -7.01629     0.06062    -0.30503    -1.01760
  largest force 114.3 meV/Å
point 9
DAV:  12    -0.498813169636E+03    0.17465E-06   -0.18768E-06  3780   0.220E-02
   1 F= -.49881317E+03 E0= -.49881317E+03  d E =-.956583E-82
  in kB      -6.64133    -5.98383    -6.12632     0.01466    -1.20340    -1.13497
  largest force 106.6 meV/Å
point 10
DAV:  11    -0.498815856517E+03    0.10191E-06   -0.14131E-05  5625   0.297E-02
   1 F= -.49881586E+03 E0= -.49881586E+03  d E =-.289528E-85
  in kB      -6.47696    -6.31252    -6.17435     0.07120    -0.92475    -1.18488
  largest force 26.4 meV/Å
point 11
DAV:  12    -0.498816800350E+03   -0.36816E-08   -0.64361E-06  4320   0.211E-02
   1 F= -.49881680E+03 E0= -.49881680E+03  d E =-.132220E-83
  in kB      -6.48650    -6.19453    -6.05462    -0.02261    -0.96505    -1.14752
  largest force 27.0 meV/Å
point 12
DAV:  12    -0.498816810851E+03    0.75704E-06   -0.44259E-06  4425   0.138E-02
   1 F= -.49881681E+03 E0= -.49881681E+03  d E =-.931042E-82
  in kB      -6.34622    -6.13500    -6.05256     0.01058    -1.03201    -1.10109
  largest force 25.5 meV/Å
point 13
DAV:  10    -0.498816824373E+03    0.66339E-06   -0.15077E-06  3300   0.259E-02
   1 F= -.49881682E+03 E0= -.49881682E+03  d E =-.182327E-82
  in kB      -6.29047    -6.25391    -6.13475    -0.00800    -1.00648    -1.17994
  largest force 24.9 meV/Å
point 14
DAV:  10    -0.498816997235E+03    0.94670E-06   -0.21645E-06  3420   0.251E-02
   1 F= -.49881700E+03 E0= -.49881700E+03  d E =-.968347E-82
  in kB      -6.43181    -6.39520    -6.24254    -0.01479    -1.06574    -1.09705
  largest force 35.0 meV/Å
point 15
DAV:   9    -0.498816903151E+03    0.11495E-06   -0.62949E-06  4245   0.232E-02
   1 F= -.49881690E+03 E0= -.49881690E+03  d E =-.508322E-82
  in kB      -6.47419    -6.63726    -6.43936    -0.07844    -1.01888    -1.15708
  largest force 36.1 meV/Å
point 16
DAV:  10    -0.498816880618E+03   -0.31351E-06   -0.32043E-06  3855   0.169E-02
   1 F= -.49881688E+03 E0= -.49881688E+03  d E =-.773370E-82
  in kB      -6.42545    -6.50198    -6.31633    -0.05091    -1.01918    -1.13707
  largest force 27.5 meV/Å
point 17
DAV:  10    -0.498816846564E+03    0.18227E-05   -0.45101E-06  4215   0.238E-02
   1 F= -.49881685E+03 E0= -.49881685E+03  d E =-.218577E-81
  in kB      -6.31116    -6.14961    -6.00687     0.04177    -1.00889    -1.11416
  largest force 21.3 meV/Å
point 18
DAV:   8    -0.498816840133E+03    0.12210E-05   -0.18952E-05  5130   0.410E-02
   1 F= -.49881684E+03 E0= -.49881684E+03  d E =-.570193E-82
  in kB      -6.46951    -6.37075    -6.18854     0.01020    -1.02448    -1.09553
  largest force 27.4 meV/Å
```

The last point's cell, positions and forces are:

```
  volume of cell :      596.83
      direct lattice vectors                 reciprocal lattice vectors
     5.408387393 -4.836173425  0.349948140     0.092192651 -0.102795631  0.012141596
     5.422593641  4.863819320  0.004619762     0.092149128  0.102866603 -0.002564536
    -0.588077330  0.808859445 11.313473699    -0.002889330  0.003137668  0.088015666

 POSITION                                       TOTAL-FORCE (eV/Angst)
 -----------------------------------------------------------------------------------
      6.64601      0.62991      7.28926         0.000736      0.000303     -0.001271
      3.67951     -0.06364      1.54081         0.002526      0.002854      0.004014
      6.57567      0.55021     10.13447         0.000232      0.002576      0.001270
      3.17212      0.51317      9.99921         0.002044      0.001532      0.000138
      8.86497      1.56335      8.77254        -0.001589      0.000155     -0.000860
      1.42686     -0.81971      0.13159         0.002315     -0.000443      0.002366
      9.39087     -0.79381      0.42058         0.004398      0.000309      0.000309
      1.00629      1.46223      8.40467         0.000381      0.002352     -0.000393
      3.22348      3.01039      8.69825        -0.000664      0.003121      0.000061
      7.42273     -2.65229      0.40488        -0.001281     -0.002234     -0.000772
      3.39449     -2.67099      0.28788         0.002072     -0.000271      0.001116
      6.56156      3.01973      8.77615         0.003284     -0.005500     -0.001000
      7.04612     -0.05771      1.67729         0.001239     -0.001624      0.000352
      3.41903      0.64404      7.16857         0.003187      0.000157     -0.002882
      3.73804      2.54210      2.70911         0.001990      0.003447     -0.001453
      6.69755     -1.90753      6.08119         0.003793      0.005434     -0.002467
      9.22066      1.11632      3.15316         0.009166      0.001619      0.001071
      1.23159     -0.46437      5.75053         0.008991      0.000226     -0.000650
      6.87263      0.34636      4.48255        -0.003247     -0.004195      0.009177
      3.59452      0.32397      4.35373         0.003301     -0.001264      0.004533
      1.39775      1.13970      2.81264         0.004889      0.001295     -0.002027
      9.01786     -0.47780      6.18988        -0.002944      0.000130     -0.000327
      3.52686     -1.91260      6.00185        -0.000828      0.002922      0.000074
      6.93022      2.55781      2.81309        -0.004763      0.009749     -0.001758
      4.97938     -1.19387      8.53433         0.000715     -0.000599     -0.000080
      5.27301     -1.61406      3.43027         0.000207      0.000029      0.000118
      5.16478      2.31098      5.41572         0.000211     -0.000773      0.000122
      7.22473      1.51210      8.74815        -0.003082      0.005469      0.000743
      3.03012     -0.99691      0.16179        -0.004104     -0.000601     -0.005292
      7.79011     -0.97537      0.33724        -0.001727      0.004584     -0.001177
      2.64181      1.47546      8.56345        -0.000385     -0.005739      0.006167
      7.58797      1.06238      2.99786         0.004124     -0.004694     -0.004515
      2.87240     -0.40833      5.82126        -0.008740     -0.000178     -0.001741
      7.38075     -0.40831      6.02425         0.001129     -0.007534      0.006408
      3.03523      1.05795      2.81138        -0.004650     -0.005579      0.004866
      4.82340      2.51171     11.32686         0.000377      0.001806      0.001653
      4.89877      4.60214      8.47239        -0.023302     -0.007121      0.012495
      5.35188      4.31781      2.16677         0.004588      0.002038     -0.016743
      5.10223     -3.61423      6.18577        -0.004409     -0.006079     -0.012074
      5.40856     -2.78491      0.36371        -0.000181      0.002323      0.000428
 -----------------------------------------------------------------------------------
    total drift:                               -0.038378     -0.027706     -0.006807
```

The levels, in eV, are:

```
on the mesh  k = 0.0000 0.0000 0.5000  highest filled 2.6441  lowest empty 4.4664
on the mesh  k = 0.0000 0.0000 0.0000  highest filled 2.6440  lowest empty 4.4165
```

The gap is 4.4165 − 2.6441 = 1.7724 eV.

The table follows the longest of each kind of bond that the unstrained crystal has, which are the contacts within 1.2 times an atom's nearest distance and under 1 Å longer than the sum of the covalent radii, or else under 1.1 times that sum, counting only a cation's distances to anions. Together, the steps are:

| strain (%) | stress (GPa) | energy (meV/atom) | volume (Å³/atom) | space group | gap on the mesh (eV) | longest Ag–O (Å) | longest Au–O (Å) | longest K–O (Å) | longest Rb–O (Å) | longest V–O (Å) |
| --- | --- | --- | --- | --- | --- | --- | --- | --- | --- | --- |
| 0.00 | 0.002 | 0.00 | 14.818 | C2 | 1.998 | 2.507 | 2.025 | 3.043 | 3.006 | 1.818 |
| 5.33 | 0.609 | 1.59 | 14.799 | P1 | 1.903 | 2.648 | 2.024 | 3.027 | 3.083 | 1.814 |
| 10.69 | 0.759 | 5.29 | 14.836 | P1 | 1.815 | 3.036 | 2.022 | 3.273 | 3.183 | 1.814 |
| 16.06 | 0.150 | 7.27 | 14.921 | P1 | 1.772 | 3.818 | 2.019 | 3.708 | 3.298 | 1.814 |

In the relaxed steps the other five stresses stay within 0.010 GPa of the unstrained cell's. The first step's rise in stress over its strain is 11.4 GPa, where the elastic tensor, calculated separately, gives 12.5 for a very small one. The work of a step is the mean of stress times volume at its two ends, times its logarithmic strain, summed over the components. Up to step 2 that comes to 4.9 meV per atom, against a rise in energy of 5.3.

The highest stress is 0.76 GPa, at step 2, so the peak lies at a strain between 5.3 and 16.1%. If the curve bends downwards, no step rises by more than the one before it, so the peak is at most 2 × 0.609 − 0.002 = 1.22 GPa. The strength is then 0.76 to 1.22 GPa. At step 3 the bond that has stretched most in proportion, which need not be the longest, is Ag–O, from 2.51 Å at rest to 3.82. By the last relaxed step a new bond has formed, Ag–O, from 3.67 Å at rest to 2.54, so the structure is rearranging and not only stretching. A contact that was no bond at rest counts as a new one once it comes from beyond 1.25 to within 1.15 times its atom's nearest distance at rest, or from beyond 1.5 to within 1.2, if it is then under 1 Å longer than the sum of the covalent radii.

### All the loads

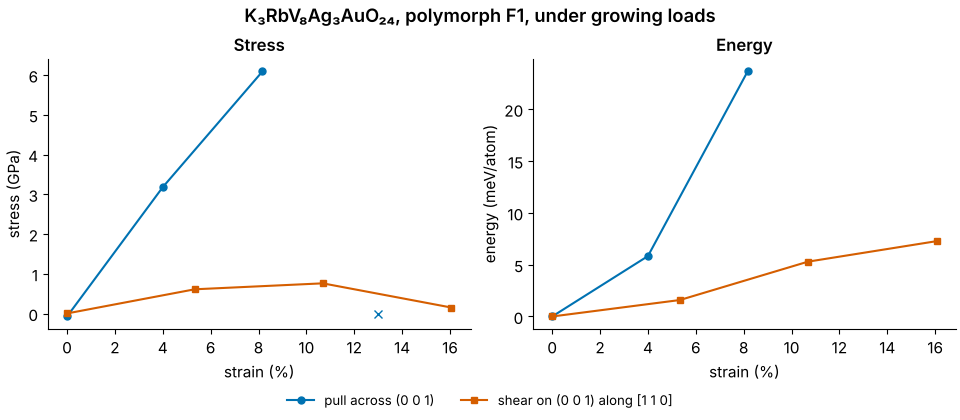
The stress (left) and the energy (right) of polymorph F1 along each load, with the other strains and the atoms relaxed at every step. A curve's peak, which lies near its highest point, is its ideal strength. A curve that ends without a peak gives only a lower bound on its strength. A cross at zero stress marks the strain of a further step, which isn't drawn since its atoms didn't settle.

In the pull across (0 0 1), the atoms were still moving when the last step stopped, with a force of 301 meV/Å. By then one Rb–O contact had come from 3.55 Å at rest to a bond's 2.95, so the structure may have been changing into another. In the shear on (0 0 1) along [1 1 0], step 3 stopped short of the limits, with a force of 27 meV/Å. These strengths are for a perfect crystal at 0 K, with its symmetry kept, and along these loads alone. The weakest direction may be another, and vibrations and flaws would lower them all. Their ranges come from the steps' size alone, and leave out the k-mesh and the functional's error.

## Vibrations at the zone centre, in DFT: polymorph F1 of K3RbV8Ag3AuO24

Polymorph F1 of K3RbV8Ag3AuO24 has several orderings, and each that is calculated stands for those nearest to it. At 300 K, ordering F1-1 (C2) stands for 91% of the polymorph. Orderings that stand for the other 9% weren't taken further.

### The relaxed cell

Frequencies are curvatures of the energy at its minimum, and a low one moves a lot with a small error in the structure. So the cell and the atoms were relaxed again with the settings that give the forces: r²SCAN+rVV10 in our DFT code, with projector-augmented waves up to 500 eV and a mesh of 3×3×2 k-points through Γ. All the runs here are without spin polarisation or spin–orbit coupling. Our DFT code's steps follow, between which the energy can also shift slightly as the basis follows the cell. The aim was forces under 0.004 eV/Å and stresses under 0.01 GPa.

| Step | Energy above the lowest (meV/atom) | Largest force component (eV/Å) | Pressure (GPa) |
| --- | --- | --- | --- |
| 1 | 0.028 | 0.0503 | -0.094 |
| 2 | 0.004 | 0.0267 | -0.011 |
| 3 | 0.000 | 0.0107 | 0.014 |
| 4 | 0.001 | 0.0034 | 0.005 |
| 5 | 0.000 | 0.0022 | 0.002 |
| 6 | 0.008 | 0.0022 | 0.002 |

The volume went from 14.846 to 14.833 Å³ per atom. The total energy at rest is -2021.5623 eV per atom, which compares only with runs of the same build and settings. The space group is C2 and the point group 2. The gap on this mesh is 2.00 eV. The primitive cell that it returned, averaged over that symmetry, has these vectors, as rows in Å. They fix the Cartesian axes x, y and z of every tensor below:

```
 5.3429  -4.9255   0.0011
 5.3429   4.9255   0.0011
-2.2704   0.0000  11.2726
```

The conventional cell, to whose axes a, b and c the modes' labels refer, is:

```
10.6859   0.0000   0.0021
 0.0000   9.8509   0.0000
-2.2704   0.0000  11.2726
```

| Atom | Fractional coordinates in the primitive cell |
| --- | --- |
| O1 | 0.65600 0.63420 0.63217 |
| O2 | 0.35449 0.33998 0.11596 |
| O3 | 0.66002 0.64551 0.88404 |
| O4 | 0.35614 0.31640 0.86241 |
| O5 | 0.76134 0.95699 0.78084 |
| O6 | 0.20195 0.04594 0.95664 |
| O7 | 0.95406 0.79805 0.04336 |
| O8 | 0.04269 0.19814 0.70164 |
| O9 | 0.08513 0.56763 0.76530 |
| O10 | 0.95358 0.42320 0.99858 |
| O11 | 0.57680 0.04642 0.00142 |
| O12 | 0.39873 0.86904 0.74409 |
| O13 | 0.68360 0.64386 0.13759 |
| O14 | 0.32884 0.35806 0.61470 |
| O15 | 0.13096 0.60127 0.25591 |
| O16 | 0.89637 0.41449 0.48772 |
| O17 | 0.80186 0.95731 0.29836 |
| O18 | 0.21805 0.04327 0.45117 |
| O19 | 0.64194 0.67116 0.38530 |
| O20 | 0.36580 0.34400 0.36783 |
| O21 | 0.04301 0.23866 0.21916 |
| O22 | 0.95673 0.78195 0.54883 |
| O23 | 0.58551 0.10363 0.51228 |
| O24 | 0.43237 0.91487 0.23470 |
| K1 | 0.69516 0.30496 0.73278 |
| K2 | 0.69504 0.30484 0.26722 |
| K3 | 0.30179 0.69821 0.50000 |
| V1 | 0.61785 0.78937 0.76491 |
| V2 | 0.37252 0.18210 0.98283 |
| V3 | 0.81790 0.62748 0.01717 |
| V4 | 0.19323 0.36255 0.73434 |
| V5 | 0.63745 0.80677 0.26566 |
| V6 | 0.37468 0.20185 0.48418 |
| V7 | 0.79815 0.62532 0.51582 |
| V8 | 0.21063 0.38215 0.23509 |
| Rb1 | 0.31460 0.68540 0.00000 |
| Ag1 | 0.07601 0.89513 0.76086 |
| Ag2 | 0.10487 0.92399 0.23914 |
| Ag3 | 0.91060 0.08940 0.50000 |
| Au1 | 0.77826 0.22174 0.00000 |

### Displaced cells and force constants

Each atom that symmetry doesn't relate to an earlier one was moved by 0.015 Å, in as many directions as its site's symmetry needs, and in both senses unless symmetry turns one into the other. That takes 120 cells, where there would be 240 without symmetry. Our DFT code returned these energies in eV (at zero smearing) and forces along x, y and z in eV/Å, with the shifts in Å:

```
at rest; energy -80862.490940
O1 -0.00042 0.00083 0.00161
O2 -0.00165 -0.00088 0.00176
O3 0.00165 -0.00088 -0.00176
O4 0.00038 0.00090 -0.00038
O5 -0.00222 0.00024 -0.00106
O6 0.00026 0.00141 0.00094
O7 -0.00026 0.00141 -0.00094
O8 0.00159 -0.00004 0.00085
O9 -0.00079 -0.00170 0.00125
O10 0.00145 -0.00035 0.00013
O11 -0.00145 -0.00035 -0.00013
O12 0.00030 -0.00104 -0.00022
O13 -0.00038 0.00090 0.00038
O14 0.00018 0.00009 0.00062
O15 -0.00030 -0.00104 0.00022
O16 0.00046 0.00064 -0.00026
O17 -0.00159 -0.00004 -0.00085
O18 0.00074 -0.00023 0.00064
O19 -0.00018 0.00009 -0.00062
O20 0.00042 0.00083 -0.00161
O21 0.00222 0.00024 0.00106
O22 -0.00074 -0.00023 -0.00064
O23 -0.00046 0.00064 0.00026
O24 0.00079 -0.00170 -0.00125
K1 0.00035 0.00017 -0.00007
K2 -0.00035 0.00017 0.00007
K3 0.00000 -0.00020 0.00000
V1 0.00106 0.00025 -0.00007
V2 0.00037 -0.00015 0.00046
V3 -0.00037 -0.00015 -0.00046
V4 -0.00137 0.00055 -0.00026
V5 0.00137 0.00055 0.00026
V6 -0.00057 -0.00069 -0.00108
V7 0.00057 -0.00069 0.00108
V8 -0.00106 0.00025 0.00007
Rb1 0.00000 -0.00053 0.00000
Ag1 0.00021 -0.00039 -0.00096
Ag2 -0.00021 -0.00039 0.00096
Ag3 0.00000 0.00017 0.00000
Au1 0.00000 0.00132 0.00000

O1 moved by 0.01103 -0.01017 0.00000; energy -80862.489448
O1 -0.13941 0.14215 0.16865
O2 -0.00145 -0.00303 -0.00301
O3 0.00429 0.01257 -0.02147
O4 0.00030 -0.00177 0.00169
O5 -0.02447 0.00659 0.00705
O6 -0.00098 0.00109 -0.00117
O7 -0.00211 0.00149 -0.00256
O8 0.00208 -0.00103 0.00488
O9 0.00170 -0.00719 0.00530
O10 0.00115 0.00103 -0.00051
O11 -0.00121 -0.00262 -0.00239
O12 0.00246 -0.02205 -0.01805
O13 0.00150 -0.00456 -0.00990
O14 0.00853 0.00075 0.00463
O15 -0.00031 -0.00191 -0.00099
O16 -0.00993 -0.02459 -0.00896
O17 -0.00125 -0.00009 -0.00290
O18 0.00330 -0.00232 0.00161
O19 -0.00423 0.02159 -0.02125
O20 0.00077 0.00148 -0.00184
O21 0.00303 0.00009 -0.00070
O22 0.03304 -0.00130 0.00360
O23 -0.00262 0.00274 0.00221
O24 0.00017 0.00134 -0.00324
K1 0.00222 -0.00214 -0.00254
K2 0.00079 -0.00002 0.00307
K3 -0.00107 0.00032 -0.00344
V1 0.03431 -0.04081 -0.00909
V2 0.00246 0.00425 0.00475
V3 0.00107 -0.00384 0.01410
V4 -0.00428 0.00843 -0.00337
V5 -0.00358 -0.00331 0.01574
V6 -0.00428 -0.00338 -0.00731
V7 0.10318 -0.08432 -0.11588
V8 -0.00241 0.00167 0.00440
Rb1 -0.00079 -0.00034 0.00170
Ag1 -0.00246 0.00103 -0.00552
Ag2 -0.00033 -0.00016 0.00229
Ag3 0.00017 0.00086 -0.00073
Au1 0.00066 0.00129 0.00111

O1 moved by -0.01103 0.01017 0.00000; energy -80862.489499
O1 0.13439 -0.13772 -0.15690
O2 -0.00184 0.00124 0.00644
O3 -0.00093 -0.01423 0.01769
O4 0.00047 0.00354 -0.00244
O5 0.02016 -0.00623 -0.00934
O6 0.00147 0.00173 0.00302
O7 0.00158 0.00132 0.00066
O8 0.00108 0.00094 -0.00313
O9 -0.00325 0.00380 -0.00273
O10 0.00175 -0.00171 0.00076
O11 -0.00168 0.00189 0.00210
O12 -0.00161 0.02018 0.01813
O13 -0.00225 0.00629 0.01052
O14 -0.00824 -0.00058 -0.00333
O15 -0.00028 -0.00019 0.00138
O16 0.01061 0.02525 0.00821
O17 -0.00191 0.00001 0.00118
O18 -0.00177 0.00185 -0.00033
O19 0.00370 -0.02095 0.01975
O20 0.00007 0.00018 -0.00139
O21 0.00141 0.00037 0.00280
O22 -0.03360 0.00082 -0.00494
O23 0.00168 -0.00148 -0.00164
O24 0.00140 -0.00470 0.00071
K1 -0.00154 0.00245 0.00236
K2 -0.00147 0.00034 -0.00288
K3 0.00082 -0.00033 0.00317
V1 -0.03268 0.04130 0.00872
V2 -0.00170 -0.00450 -0.00378
V3 -0.00179 0.00351 -0.01481
V4 0.00155 -0.00734 0.00274
V5 0.00622 0.00436 -0.01500
V6 0.00307 0.00205 0.00508
V7 -0.09792 0.07993 0.11033
V8 0.00028 -0.00113 -0.00417
Rb1 0.00078 -0.00071 -0.00168
Ag1 0.00286 -0.00180 0.00347
Ag2 -0.00009 -0.00062 -0.00033
Ag3 -0.00015 -0.00052 0.00073
Au1 -0.00066 0.00135 -0.00110

O1 moved by 0.01103 0.01017 0.00000; energy -80862.489911
O1 -0.09712 -0.09713 -0.07386
O2 -0.00183 0.00031 0.00409
O3 -0.00553 -0.01560 0.00324
O4 0.00149 0.00271 -0.00312
O5 0.01687 0.00459 0.01446
O6 0.00109 0.00166 0.00193
O7 0.00049 0.00131 -0.00030
O8 0.00362 0.00208 -0.00024
O9 -0.00329 -0.00094 -0.00036
O10 0.00185 -0.00125 0.00025
O11 -0.00184 0.00158 0.00120
O12 -0.01059 0.01493 0.00305
O13 -0.00095 0.00272 0.00366
O14 0.00745 -0.00154 -0.00117
O15 -0.00037 -0.00114 0.00089
O16 -0.01418 -0.00206 0.01331
O17 -0.00142 -0.00006 -0.00001
O18 0.00123 0.00006 0.00068
O19 -0.00066 -0.00556 0.00108
O20 0.00114 -0.00022 0.00101
O21 0.00246 0.00017 0.00179
O22 -0.00432 -0.00619 -0.00982
O23 0.00191 0.00295 -0.00004
O24 0.00087 -0.00208 -0.00066
K1 0.00198 0.00128 -0.00068
K2 -0.00047 -0.00005 -0.00129
K3 0.00191 0.00231 0.00093
V1 0.04752 0.08311 0.09025
V2 -0.00161 -0.00363 -0.00059
V3 -0.00167 0.00186 -0.00618
V4 -0.00425 -0.00031 0.00483
V5 0.00178 0.00074 -0.00354
V6 -0.00452 -0.00266 -0.00350
V7 0.06375 0.01461 -0.03527
V8 -0.00093 0.00065 -0.00334
Rb1 0.00055 -0.00042 -0.00055
Ag1 -0.00094 0.00138 -0.00152
Ag2 -0.00026 -0.00039 0.00029
Ag3 -0.00057 -0.00093 -0.00009
Au1 -0.00062 0.00107 -0.00083

O1 moved by -0.01103 -0.01017 0.00000; energy -80862.489900
O1 0.09827 0.09784 0.07172
O2 -0.00146 -0.00205 -0.00054
O3 0.00875 0.01367 -0.00673
O4 -0.00073 -0.00090 0.00236
O5 -0.02095 -0.00401 -0.01608
O6 -0.00057 0.00115 -0.00005
O7 -0.00099 0.00151 -0.00157
O8 -0.00044 -0.00219 0.00192
O9 0.00172 -0.00241 0.00283
O10 0.00107 0.00057 0.00003
O11 -0.00108 -0.00225 -0.00145
O12 0.01102 -0.01679 -0.00340
O13 0.00017 -0.00088 -0.00283
O14 -0.00719 0.00176 0.00239
O15 -0.00021 -0.00093 -0.00044
O16 0.01530 0.00341 -0.01391
O17 -0.00176 -0.00003 -0.00168
O18 0.00021 -0.00051 0.00059
O19 0.00028 0.00559 -0.00214
O20 -0.00030 0.00189 -0.00425
O21 0.00198 0.00030 0.00035
O22 0.00280 0.00562 0.00845
O23 -0.00286 -0.00168 0.00052
O24 0.00071 -0.00135 -0.00182
K1 -0.00175 -0.00141 0.00087
K2 -0.00023 0.00038 0.00142
K3 -0.00192 -0.00273 -0.00092
V1 -0.04574 -0.08129 -0.08675
V2 0.00234 0.00330 0.00148
V3 0.00092 -0.00219 0.00517
V4 0.00151 0.00134 -0.00535
V5 0.00101 0.00039 0.00395
V6 0.00347 0.00126 0.00142
V7 -0.06399 -0.01600 0.03833
V8 -0.00118 -0.00018 0.00345
Rb1 -0.00054 -0.00063 0.00054
Ag1 0.00133 -0.00211 -0.00042
Ag2 -0.00016 -0.00039 0.00162
Ag3 0.00058 0.00129 0.00011
Au1 0.00062 0.00157 0.00081

O1 moved by -0.00296 0.00000 0.01470; energy -80862.488195
O1 0.08549 -0.17554 -0.35740
O2 -0.00241 0.00463 0.01362
O3 -0.00539 -0.02035 0.04780
O4 0.00039 0.00446 -0.00267
O5 0.04168 -0.00032 -0.00148
O6 0.00306 0.00189 0.00511
O7 0.00356 0.00131 0.00284
O8 0.00087 0.00217 -0.00672
O9 -0.00231 -0.00744 -0.00334
O10 0.00158 -0.00354 0.00205
O11 -0.00235 0.00404 0.00387
O12 -0.02088 0.03857 -0.00942
O13 -0.00449 0.01242 0.02262
O14 -0.00006 -0.00402 -0.01383
O15 0.00044 0.00060 0.00413
O16 0.01821 0.03786 0.00524
O17 -0.00252 0.00021 0.00306
O18 -0.00329 0.00133 -0.00045
O19 -0.00991 -0.02082 0.04756
O20 0.00188 -0.00120 0.00355
O21 0.00210 0.00004 0.00484
O22 -0.04554 -0.00436 -0.02110
O23 0.00247 -0.00345 -0.00275
O24 0.00249 -0.00723 0.00292
K1 -0.00340 -0.00078 0.00926
K2 -0.00190 -0.00022 -0.00602
K3 0.00184 -0.00144 0.00840
V1 0.01548 0.07240 0.15393
V2 -0.00382 -0.00845 -0.00980
V3 -0.00294 0.00843 -0.03342
V4 0.00097 0.00078 0.01347
V5 0.00979 0.00792 -0.03138
V6 0.00076 0.00379 0.00758
V7 -0.08383 0.06013 0.15226
V8 0.00001 -0.00176 -0.01322
Rb1 0.00124 -0.00080 -0.00375
Ag1 0.00201 -0.00138 0.00514
Ag2 -0.00024 -0.00034 -0.00243
Ag3 0.00007 -0.00086 0.00252
Au1 -0.00112 0.00129 -0.00255

O1 moved by 0.00296 0.00000 -0.01470; energy -80862.488132
O1 -0.09769 0.17680 0.36110
O2 -0.00088 -0.00640 -0.01012
O3 0.00857 0.01845 -0.05055
O4 0.00041 -0.00261 0.00183
O5 -0.04495 0.00056 -0.00100
O6 -0.00258 0.00092 -0.00326
O7 -0.00400 0.00150 -0.00469
O8 0.00236 -0.00222 0.00842
O9 0.00068 0.00420 0.00580
O10 0.00130 0.00275 -0.00180
O11 -0.00057 -0.00471 -0.00415
O12 0.02091 -0.03983 0.00845
O13 0.00371 -0.01063 -0.02186
O14 0.00063 0.00418 0.01507
O15 -0.00102 -0.00270 -0.00367
O16 -0.01788 -0.03760 -0.00576
O17 -0.00059 -0.00030 -0.00474
O18 0.00483 -0.00181 0.00175
O19 0.00971 0.02128 -0.04959
O20 -0.00104 0.00283 -0.00668
O21 0.00236 0.00042 -0.00272
O22 0.04519 0.00408 0.02065
O23 -0.00340 0.00471 0.00334
O24 -0.00096 0.00394 -0.00544
K1 0.00386 0.00083 -0.00927
K2 0.00123 0.00053 0.00618
K3 -0.00199 0.00128 -0.00854
V1 -0.01114 -0.06460 -0.14330
V2 0.00452 0.00810 0.01076
V3 0.00216 -0.00854 0.03240
V4 -0.00382 0.00022 -0.01391
V5 -0.00716 -0.00702 0.03204
V6 -0.00204 -0.00514 -0.00992
V7 0.09334 -0.06837 -0.16104
V8 -0.00216 0.00231 0.01331
Rb1 -0.00123 -0.00023 0.00377
Ag1 -0.00157 0.00064 -0.00720
Ag2 -0.00018 -0.00044 0.00434
Ag3 -0.00003 0.00121 -0.00250
Au1 0.00111 0.00134 0.00253

O2 moved by 0.01103 -0.01017 0.00000; energy -80862.489648
O1 0.00002 -0.00101 -0.00265
O2 -0.11222 0.13061 0.12948
O3 0.00198 -0.00386 0.00078
O4 0.00450 0.01123 -0.01733
O5 -0.00360 0.00000 -0.00281
O6 -0.01690 0.01289 0.01132
O7 0.00059 0.00069 0.00260
O8 0.00042 0.00064 -0.00119
O9 -0.00080 -0.00070 0.00056
O10 0.00690 -0.00849 0.00634
O11 -0.00119 -0.01404 -0.01230
O12 0.00061 -0.00255 -0.00223
O13 0.00504 0.00184 0.00387
O14 0.00223 -0.00437 -0.00879
O15 -0.01421 -0.02303 -0.00385
O16 0.00074 -0.00067 -0.00135
O17 0.00089 -0.00205 -0.00016
O18 0.00102 -0.00027 -0.00122
O19 0.00011 0.00120 -0.00158
O20 -0.00236 0.01991 -0.02068
O21 0.03021 -0.00291 0.00051
O22 -0.00054 -0.00033 -0.00226
O23 -0.00126 0.00341 -0.00156
O24 -0.00157 0.00009 0.00048
K1 -0.00003 0.00004 0.00136
K2 0.00015 -0.00094 -0.00080
K3 0.00073 -0.00015 0.00284
V1 0.00318 0.00433 0.00422
V2 0.03199 -0.03430 -0.00316
V3 -0.00322 0.00551 -0.00450
V4 -0.00202 -0.00369 0.01204
V5 -0.00161 -0.00178 -0.00476
V6 -0.00496 -0.00457 0.01274
V7 -0.00030 0.00034 0.00513
V8 0.07743 -0.08110 -0.09867
Rb1 0.00157 -0.00239 -0.00237
Ag1 0.00069 -0.00040 0.00102
Ag2 -0.00035 -0.00016 0.00030
Ag3 -0.00019 0.00046 0.00136
Au1 -0.00365 0.00051 -0.00275

O2 moved by -0.01103 0.01017 0.00000; energy -80862.489645
O1 -0.00087 0.00271 0.00595
O2 0.11132 -0.13598 -0.13415
O3 0.00130 0.00214 -0.00433
O4 -0.00386 -0.00959 0.01685
O5 -0.00082 0.00047 0.00071
O6 0.01733 -0.01002 -0.00932
O7 -0.00110 0.00213 -0.00452
O8 0.00278 -0.00073 0.00292
O9 -0.00077 -0.00271 0.00196
O10 -0.00406 0.00784 -0.00619
O11 -0.00195 0.01348 0.01172
O12 -0.00003 0.00050 0.00183
O13 -0.00577 -0.00004 -0.00318
O14 -0.00190 0.00463 0.01019
O15 0.01396 0.02150 0.00439
O16 0.00019 0.00199 0.00087
O17 -0.00411 0.00198 -0.00154
O18 0.00045 -0.00019 0.00252
O19 -0.00046 -0.00102 0.00036
O20 0.00331 -0.01870 0.01773
O21 -0.02655 0.00349 0.00177
O22 -0.00093 -0.00013 0.00102
O23 0.00034 -0.00217 0.00211
O24 0.00317 -0.00346 -0.00303
K1 0.00073 0.00029 -0.00153
K2 -0.00061 0.00095 0.00126
K3 -0.00074 -0.00027 -0.00289
V1 -0.00109 -0.00390 -0.00441
V2 -0.03053 0.03418 0.00483
V3 0.00251 -0.00580 0.00369
V4 -0.00072 0.00484 -0.01281
V5 0.00439 0.00282 0.00534
V6 0.00392 0.00323 -0.01515
V7 0.00143 -0.00175 -0.00306
V8 -0.08222 0.08490 0.10561
Rb1 -0.00157 0.00135 0.00242
Ag1 -0.00027 -0.00037 -0.00296
Ag2 -0.00009 -0.00060 0.00163
Ag3 0.00020 -0.00012 -0.00139
Au1 0.00371 0.00207 0.00278

O2 moved by 0.01103 0.01017 0.00000; energy -80862.489905
O1 -0.00085 0.00227 0.00474
O2 -0.08811 -0.10527 -0.10041
O3 0.00237 0.00169 -0.00518
O4 -0.01120 -0.01667 0.01012
O5 -0.00116 0.00046 0.00022
O6 0.01853 0.00342 0.01314
O7 0.00031 0.00265 -0.00248
O8 0.00246 -0.00060 0.00228
O9 -0.00093 -0.00308 0.00114
O10 -0.00315 0.00136 -0.00274
O11 -0.00714 0.01937 0.00430
O12 -0.00016 0.00091 0.00127
O13 0.00498 -0.00044 -0.00225
O14 -0.00109 0.00280 0.00637
O15 -0.01030 0.00349 0.01379
O16 0.00052 0.00127 0.00095
O17 -0.00268 0.00041 -0.00113
O18 0.00064 -0.00023 0.00179
O19 0.00066 -0.00089 0.00189
O20 -0.00127 -0.00785 0.00612
O21 -0.01047 -0.00539 -0.00928
O22 -0.00022 -0.00024 0.00057
O23 -0.00010 -0.00050 0.00127
O24 0.00339 0.00173 -0.00321
K1 0.00075 0.00025 -0.00080
K2 0.00093 0.00262 0.00020
K3 -0.00029 -0.00044 -0.00183
V1 -0.00133 -0.00401 -0.00250
V2 0.05562 0.08108 0.09462
V3 -0.00122 -0.00085 0.00596
V4 -0.00174 0.00469 -0.00926
V5 -0.00070 -0.00266 -0.00010
V6 0.00119 0.00077 -0.00837
V7 0.00055 -0.00081 -0.00315
V8 0.04838 0.02005 -0.01691
Rb1 0.00012 -0.00076 0.00070
Ag1 -0.00058 -0.00054 -0.00277
Ag2 -0.00106 -0.00112 0.00127
Ag3 0.00001 0.00019 -0.00109
Au1 0.00432 0.00082 0.00075

O2 moved by -0.01103 -0.01017 0.00000; energy -80862.489958
O1 0.00002 -0.00064 -0.00157
O2 0.08357 0.10519 0.11008
O3 0.00093 -0.00348 0.00169
O4 0.01213 0.01872 -0.01099
O5 -0.00328 0.00000 -0.00236
O6 -0.01836 -0.00064 -0.01166
O7 -0.00084 0.00017 0.00064
O8 0.00069 0.00052 -0.00060
O9 -0.00066 -0.00033 0.00134
O10 0.00607 -0.00214 0.00305
O11 0.00433 -0.02039 -0.00475
O12 0.00076 -0.00303 -0.00174
O13 -0.00568 0.00222 0.00304
O14 0.00148 -0.00266 -0.00522
O15 0.00942 -0.00562 -0.01316
O16 0.00039 -0.00001 -0.00149
O17 -0.00045 -0.00050 -0.00056
O18 0.00085 -0.00023 -0.00053
O19 -0.00103 0.00107 -0.00314
O20 0.00213 0.00962 -0.00956
O21 0.01499 0.00588 0.01141
O22 -0.00126 -0.00021 -0.00185
O23 -0.00083 0.00181 -0.00077
O24 -0.00182 -0.00514 0.00075
K1 -0.00006 0.00008 0.00067
K2 -0.00160 -0.00228 -0.00005
K3 0.00030 0.00003 0.00185
V1 0.00345 0.00456 0.00241
V2 -0.05492 -0.08289 -0.09797
V3 0.00050 0.00063 -0.00692
V4 -0.00097 -0.00359 0.00886
V5 0.00336 0.00375 0.00055
V6 -0.00238 -0.00219 0.00633
V7 0.00059 -0.00055 0.00536
V8 -0.04926 -0.01990 0.01592
Rb1 0.00020 0.00002 -0.00094
Ag1 0.00103 -0.00023 0.00090
Ag2 0.00063 0.00033 0.00063
Ag3 -0.00002 0.00015 0.00110
Au1 -0.00441 0.00186 -0.00076

O2 moved by -0.00296 0.00000 0.01470; energy -80862.488306
O1 -0.00203 0.00598 0.01332
O2 0.04766 -0.17627 -0.35091
O3 0.00091 0.00349 -0.00483
O4 -0.01117 -0.01836 0.04699
O5 0.00025 0.00057 0.00248
O6 0.03892 -0.00495 0.00220
O7 -0.00234 0.00315 -0.00782
O8 0.00501 -0.00125 0.00587
O9 -0.00100 -0.00440 0.00367
O10 -0.00168 -0.00787 -0.00475
O11 -0.01333 0.03852 -0.00896
O12 -0.00090 0.00289 0.00427
O13 0.00063 -0.00444 -0.01505
O14 -0.00483 0.01067 0.02356
O15 0.02286 0.03519 0.00102
O16 0.00116 0.00374 0.00427
O17 -0.00605 0.00156 -0.00194
O18 -0.00034 0.00006 0.00449
O19 0.00106 -0.00261 0.00517
O20 -0.00879 -0.01846 0.04756
O21 -0.04264 -0.00085 -0.01319
O22 0.00027 -0.00024 0.00337
O23 0.00153 -0.00475 0.00465
O24 0.00352 -0.00754 -0.00405
K1 0.00106 0.00018 -0.00369
K2 0.00033 -0.00008 0.00667
K3 -0.00118 -0.00078 -0.00614
V1 -0.00260 -0.00861 -0.01147
V2 0.02398 0.06448 0.15751
V3 0.00318 0.00280 0.01515
V4 -0.00060 0.01125 -0.03274
V5 0.00273 0.00610 0.00908
V6 0.00857 0.00703 -0.03317
V7 0.00096 -0.00297 -0.01233
V8 -0.06587 0.06833 0.14422
Rb1 -0.00271 -0.00090 0.00891
Ag1 -0.00140 -0.00040 -0.00627
Ag2 -0.00005 -0.00105 0.00382
Ag3 0.00009 0.00022 -0.00382
Au1 0.00485 0.00052 0.00291

O2 moved by 0.00296 0.00000 -0.01470; energy -80862.488247
O1 0.00120 -0.00431 -0.01008
O2 -0.04097 0.17438 0.35583
O3 0.00236 -0.00529 0.00141
O4 0.01204 0.02024 -0.04850
O5 -0.00468 -0.00010 -0.00460
O6 -0.03956 0.00810 -0.00010
O7 0.00179 -0.00035 0.00594
O8 -0.00191 0.00116 -0.00419
O9 -0.00053 0.00112 -0.00113
O10 0.00470 0.00696 0.00509
O11 0.01079 -0.03986 0.00917
O12 0.00149 -0.00498 -0.00469
O13 -0.00156 0.00624 0.01581
O14 0.00520 -0.01047 -0.02228
O15 -0.02271 -0.03631 -0.00066
O16 -0.00024 -0.00244 -0.00481
O17 0.00283 -0.00161 0.00023
O18 0.00176 -0.00052 -0.00323
O19 -0.00142 0.00281 -0.00648
O20 0.00948 0.01990 -0.04992
O21 0.04590 0.00119 0.01487
O22 -0.00176 -0.00021 -0.00462
O23 -0.00241 0.00592 -0.00410
O24 -0.00192 0.00422 0.00148
K1 -0.00038 0.00016 0.00352
K2 -0.00087 0.00019 -0.00631
K3 0.00116 0.00036 0.00612
V1 0.00472 0.00915 0.01128
V2 -0.02650 -0.07210 -0.16808
V3 -0.00378 -0.00299 -0.01613
V4 -0.00207 -0.01038 0.03228
V5 0.00011 -0.00506 -0.00841
V6 -0.00957 -0.00822 0.03084
V7 0.00018 0.00156 0.01452
V8 0.05787 -0.06057 -0.13451
Rb1 0.00288 0.00007 -0.00904
Ag1 0.00187 -0.00039 0.00440
Ag2 -0.00041 0.00027 -0.00192
Ag3 -0.00008 0.00012 0.00383
Au1 -0.00499 0.00204 -0.00281

O4 moved by 0.01103 -0.01017 0.00000; energy -80862.489935
O1 0.00049 -0.00074 -0.00066
O2 -0.00204 0.00450 0.00620
O3 0.00687 0.00031 -0.00356
O4 -0.09029 0.09924 -0.07505
O5 -0.00048 -0.00200 -0.00211
O6 -0.00094 0.01122 -0.01058
O7 -0.00029 0.00099 -0.00114
O8 0.02037 -0.00126 0.01190
O9 -0.00840 -0.01995 0.00312
O10 0.00475 -0.00254 -0.00188
O11 -0.01034 0.00303 0.00668
O12 -0.00189 -0.00123 -0.00147
O13 -0.00027 0.00209 0.00262
O14 -0.00982 0.01561 0.00828
O15 0.00009 -0.00019 0.00096
O16 0.00002 -0.00098 0.00096
O17 -0.00123 -0.00002 0.00012
O18 0.00145 0.00026 0.00178
O19 -0.00063 -0.00111 0.00200
O20 -0.00059 -0.00144 0.00304
O21 0.00317 -0.00014 0.00282
O22 0.00029 -0.00038 0.00035
O23 -0.00051 0.00166 0.00034
O24 0.00080 -0.00225 -0.00030
K1 -0.00281 0.00311 0.00318
K2 -0.00032 0.00013 -0.00145
K3 0.00046 -0.00029 -0.00060
V1 -0.00114 0.00096 0.00484
V2 0.05321 -0.01432 -0.03097
V3 -0.00212 0.00072 -0.00128
V4 0.04257 -0.08732 0.08687
V5 0.00145 0.00058 -0.00331
V6 -0.00084 -0.00357 -0.00835
V7 -0.00131 0.00244 -0.00081
V8 -0.00137 -0.00059 -0.00521
Rb1 0.00178 -0.00251 0.00099
Ag1 -0.00161 -0.00160 -0.00067
Ag2 -0.00019 -0.00018 -0.00007
Ag3 -0.00073 0.00017 -0.00152
Au1 0.00240 -0.00243 0.00395

O4 moved by -0.01103 0.01017 0.00000; energy -80862.489944
O1 -0.00132 0.00243 0.00389
O2 -0.00127 -0.00641 -0.00294
O3 -0.00351 -0.00205 0.00010
O4 0.08950 -0.09932 0.07988
O5 -0.00398 0.00246 0.00001
O6 0.00140 -0.00855 0.01257
O7 -0.00019 0.00182 -0.00072
O8 -0.01758 0.00123 -0.01064
O9 0.00697 0.01687 -0.00073
O10 -0.00186 0.00184 0.00217
O11 0.00723 -0.00355 -0.00690
O12 0.00248 -0.00080 0.00107
O13 -0.00051 -0.00030 -0.00186
O14 0.01033 -0.01568 -0.00715
O15 -0.00068 -0.00191 -0.00054
O16 0.00091 0.00229 -0.00151
O17 -0.00194 -0.00006 -0.00183
O18 0.00000 -0.00071 -0.00052
O19 0.00027 0.00131 -0.00329
O20 0.00144 0.00314 -0.00635
O21 0.00129 0.00061 -0.00070
O22 -0.00178 -0.00007 -0.00164
O23 -0.00042 -0.00038 0.00015
O24 0.00077 -0.00114 -0.00222
K1 0.00364 -0.00289 -0.00343
K2 -0.00037 0.00019 0.00161
K3 -0.00046 -0.00012 0.00062
V1 0.00327 -0.00053 -0.00502
V2 -0.05112 0.01400 0.03090
V3 0.00137 -0.00100 0.00029
V4 -0.04506 0.09034 -0.09139
V5 0.00129 0.00049 0.00388
V6 -0.00027 0.00220 0.00632
V7 0.00246 -0.00386 0.00302
V8 -0.00080 0.00114 0.00550
Rb1 -0.00177 0.00145 -0.00102
Ag1 0.00207 0.00087 -0.00126
Ag2 -0.00023 -0.00059 0.00201
Ag3 0.00075 0.00017 0.00156
Au1 -0.00234 0.00504 -0.00390

O4 moved by 0.01103 0.01017 0.00000; energy -80862.489576
O1 -0.00030 0.00370 0.00406
O2 -0.00863 -0.02329 -0.02157
O3 0.00722 -0.00198 0.00384
O4 -0.12285 -0.13527 0.15634
O5 -0.00228 0.00133 0.00234
O6 0.03279 0.00328 -0.00010
O7 0.00074 0.00304 -0.00009
O8 -0.01982 -0.00937 0.00633
O9 0.00026 0.01899 -0.01085
O10 -0.00254 -0.00317 0.00139
O11 -0.00874 0.02349 -0.00400
O12 0.00303 0.00413 0.00365
O13 -0.00017 -0.00039 -0.00110
O14 0.00508 -0.01099 -0.02081
O15 -0.00138 -0.00379 -0.00149
O16 0.00088 0.00263 -0.00237
O17 -0.00167 -0.00004 -0.00268
O18 -0.00100 -0.00100 -0.00159
O19 0.00048 0.00216 -0.00527
O20 0.00274 0.00574 -0.01212
O21 0.00334 0.00033 -0.00054
O22 -0.00233 0.00000 -0.00271
O23 -0.00024 -0.00078 -0.00072
O24 0.00122 0.00001 -0.00271
K1 0.00136 0.00238 -0.00172
K2 0.00024 -0.00013 0.00283
K3 -0.00067 -0.00030 0.00140
V1 -0.00109 -0.00743 -0.00578
V2 0.09389 0.07355 -0.10071
V3 -0.00119 0.00406 -0.00560
V4 0.02719 0.04459 -0.01482
V5 0.00043 -0.00080 0.00537
V6 -0.00117 0.00436 0.01371
V7 0.00279 -0.00488 0.00541
V8 -0.00573 0.00583 0.01589
Rb1 -0.00023 0.00137 -0.00160
Ag1 -0.00366 -0.00286 -0.00529
Ag2 -0.00046 -0.00079 0.00247
Ag3 0.00073 0.00035 0.00212
Au1 0.00175 0.00187 -0.00089

O4 moved by -0.01103 -0.01017 0.00000; energy -80862.489528
O1 -0.00054 -0.00205 -0.00086
O2 0.00556 0.02200 0.02538
O3 -0.00388 0.00021 -0.00741
O4 0.12734 0.13949 -0.16497
O5 -0.00214 -0.00086 -0.00451
O6 -0.03323 -0.00049 0.00218
O7 -0.00129 -0.00023 -0.00178
O8 0.02280 0.00914 -0.00451
O9 -0.00207 -0.02223 0.01289
O10 0.00549 0.00243 -0.00116
O11 0.00597 -0.02469 0.00391
O12 -0.00245 -0.00622 -0.00414
O13 -0.00059 0.00218 0.00188
O14 -0.00481 0.01122 0.02220
O15 0.00080 0.00175 0.00196
O16 0.00003 -0.00137 0.00187
O17 -0.00149 -0.00005 0.00101
O18 0.00249 0.00055 0.00289
O19 -0.00086 -0.00201 0.00410
O20 -0.00193 -0.00413 0.00902
O21 0.00106 0.00014 0.00268
O22 0.00087 -0.00045 0.00146
O23 -0.00068 0.00206 0.00127
O24 0.00036 -0.00345 0.00026
K1 -0.00063 -0.00207 0.00157
K2 -0.00094 0.00047 -0.00271
K3 0.00067 -0.00012 -0.00142
V1 0.00317 0.00793 0.00575
V2 -0.09647 -0.07662 0.10873
V3 0.00050 -0.00431 0.00471
V4 -0.02957 -0.04346 0.01448
V5 0.00230 0.00193 -0.00494
V6 0.00003 -0.00575 -0.01605
V7 -0.00168 0.00354 -0.00329
V8 0.00372 -0.00539 -0.01594
Rb1 0.00051 -0.00203 0.00187
Ag1 0.00413 0.00210 0.00347
Ag2 0.00005 0.00001 -0.00057
Ag3 -0.00073 -0.00001 -0.00213
Au1 -0.00188 0.00081 0.00086

O4 moved by -0.00296 0.00000 0.01470; energy -80862.488222
O1 -0.00102 -0.00280 -0.00072
O2 -0.00505 0.02158 0.05160
O3 0.00072 0.00358 -0.01761
O4 0.09036 0.17839 -0.35200
O5 -0.00171 -0.00240 -0.00753
O6 -0.04212 0.00609 -0.01383
O7 -0.00270 -0.00015 -0.00214
O8 0.04185 0.00386 0.00595
O9 -0.01595 -0.04114 -0.01536
O10 0.00612 0.00707 -0.00108
O11 0.01436 -0.03825 -0.00017
O12 -0.00174 0.00261 -0.00552
O13 0.00006 0.00360 0.00579
O14 -0.01105 0.01452 0.04812
O15 0.00187 0.00371 0.00411
O16 -0.00042 -0.00302 0.00385
O17 -0.00055 0.00005 0.00299
O18 0.00443 0.00086 0.00555
O19 -0.00197 -0.00488 0.01048
O20 -0.00440 -0.00927 0.02050
O21 0.00038 -0.00004 0.00449
O22 0.00238 -0.00064 0.00334
O23 -0.00109 0.00332 0.00299
O24 0.00113 -0.00531 0.00311
K1 0.00089 -0.00195 0.00491
K2 -0.00123 0.00085 -0.00529
K3 0.00106 -0.00006 -0.00337
V1 0.00319 0.00110 0.01548
V2 -0.09552 -0.06473 0.16673
V3 0.00007 -0.00831 0.00816
V4 0.00919 -0.06072 0.13543
V5 0.00202 0.00327 -0.01292
V6 0.00076 -0.01054 -0.03364
V7 -0.00318 0.00696 -0.00922
V8 0.00631 -0.00948 -0.03162
Rb1 0.00296 0.00162 0.00894
Ag1 0.00245 0.00187 0.00596
Ag2 0.00001 -0.00018 -0.00275
Ag3 -0.00165 0.00000 -0.00500
Au1 -0.00122 -0.00110 0.00127

O4 moved by 0.00296 0.00000 -0.01470; energy -80862.488260
O1 0.00016 0.00450 0.00401
O2 0.00168 -0.02303 -0.04721
O3 0.00242 -0.00533 0.01404
O4 -0.07853 -0.17649 0.34833
O5 -0.00277 0.00289 0.00538
O6 0.04134 -0.00308 0.01484
O7 0.00215 0.00294 0.00026
O8 -0.03975 -0.00425 -0.00416
O9 0.01480 0.03853 0.01853
O10 -0.00317 -0.00781 0.00129
O11 -0.01670 0.03662 -0.00025
O12 0.00236 -0.00455 0.00511
O13 -0.00084 -0.00183 -0.00509
O14 0.01155 -0.01436 -0.04762
O15 -0.00240 -0.00567 -0.00365
O16 0.00135 0.00432 -0.00436
O17 -0.00262 -0.00014 -0.00467
O18 -0.00302 -0.00132 -0.00429
O19 0.00161 0.00504 -0.01169
O20 0.00524 0.01091 -0.02369
O21 0.00397 0.00051 -0.00238
O22 -0.00383 0.00019 -0.00458
O23 0.00021 -0.00214 -0.00243
O24 0.00044 0.00189 -0.00562
K1 -0.00003 0.00214 -0.00522
K2 0.00052 -0.00052 0.00543
K3 -0.00107 -0.00035 0.00335
V1 -0.00096 -0.00068 -0.01565
V2 0.08816 0.05714 -0.15351
V3 -0.00070 0.00803 -0.00896
V4 -0.01398 0.06890 -0.14533
V5 0.00073 -0.00214 0.01346
V6 -0.00185 0.00936 0.03154
V7 0.00431 -0.00837 0.01134
V8 -0.00831 0.00975 0.03157
Rb1 -0.00281 -0.00246 -0.00882
Ag1 -0.00199 -0.00261 -0.00776
Ag2 -0.00041 -0.00059 0.00469
Ag3 0.00168 0.00035 0.00503
Au1 0.00111 0.00367 -0.00128

O5 moved by 0.01103 -0.01017 0.00000; energy -80862.488661
O1 -0.00684 0.02405 0.03275
O2 -0.00181 0.00020 0.00332
O3 0.00543 0.02245 -0.03459
O4 0.00175 -0.00178 0.00213
O5 -0.38340 0.02787 -0.03500
O6 0.00513 -0.00052 0.00496
O7 -0.00469 0.00057 -0.00022
O8 0.01377 0.00252 -0.00287
O9 -0.00295 -0.00728 0.00070
O10 0.00314 0.00372 0.00077
O11 -0.00275 -0.00481 -0.00451
O12 0.02635 -0.01893 0.00468
O13 0.00052 0.00056 -0.00096
O14 0.00269 -0.00206 -0.00317
O15 0.00008 -0.00039 0.00040
O16 0.00110 0.00176 -0.00003
O17 -0.00200 -0.00012 -0.00098
O18 -0.00022 -0.00073 0.00064
O19 -0.00058 -0.00029 0.00072
O20 0.00084 0.00110 -0.00175
O21 0.00229 0.00015 0.00117
O22 -0.00783 -0.00239 -0.00652
O23 -0.00101 0.00091 -0.00008
O24 0.00079 -0.00208 -0.00119
K1 -0.00271 -0.00576 0.00088
K2 -0.00039 0.00008 -0.00030
K3 -0.00113 0.00032 -0.00213
V1 0.33993 -0.01955 0.04001
V2 -0.00180 0.00388 0.00042
V3 0.00462 -0.00904 0.00998
V4 -0.00807 0.00394 -0.00071
V5 0.00222 0.00154 0.00033
V6 0.00031 0.00030 0.00008
V7 0.01096 -0.00636 -0.00746
V8 -0.00106 -0.00091 -0.00053
Rb1 -0.00130 0.00057 0.00027
Ag1 0.00971 -0.01219 -0.00011
Ag2 -0.00019 -0.00025 0.00089
Ag3 -0.00057 -0.00005 0.00204
Au1 -0.00034 -0.00104 -0.00398

O5 moved by -0.01103 0.01017 0.00000; energy -80862.488677
O1 0.00644 -0.02277 -0.03015
O2 -0.00149 -0.00199 0.00015
O3 -0.00209 -0.02458 0.03170
O4 -0.00096 0.00352 -0.00287
O5 0.39555 -0.02052 0.03569
O6 -0.00458 0.00332 -0.00302
O7 0.00426 0.00225 -0.00164
O8 -0.01049 -0.00256 0.00451
O9 0.00132 0.00384 0.00181
O10 -0.00026 -0.00449 -0.00051
O11 -0.00014 0.00405 0.00421
O12 -0.02716 0.01756 -0.00537
O13 -0.00130 0.00125 0.00175
O14 -0.00234 0.00222 0.00440
O15 -0.00067 -0.00171 0.00004
O16 -0.00020 -0.00055 -0.00049
O17 -0.00117 0.00004 -0.00071
O18 0.00174 0.00027 0.00065
O19 0.00023 0.00050 -0.00200
O20 -0.00002 0.00055 -0.00146
O21 0.00216 0.00032 0.00095
O22 0.00645 0.00194 0.00528
O23 0.00007 0.00034 0.00066
O24 0.00078 -0.00131 -0.00131
K1 0.00350 0.00610 -0.00103
K2 -0.00030 0.00025 0.00047
K3 0.00113 -0.00075 0.00214
V1 -0.35522 0.01536 -0.04237
V2 0.00249 -0.00408 0.00052
V3 -0.00542 0.00888 -0.01103
V4 0.00536 -0.00283 0.00017
V5 0.00049 -0.00049 0.00020
V6 -0.00146 -0.00161 -0.00228
V7 -0.01007 0.00506 0.00964
V8 -0.00106 0.00144 0.00069
Rb1 0.00131 -0.00160 -0.00026
Ag1 -0.00764 0.00926 -0.00210
Ag2 -0.00024 -0.00053 0.00103
Ag3 0.00059 0.00039 -0.00205
Au1 0.00041 0.00367 0.00400

O5 moved by 0.01103 0.01017 0.00000; energy -80862.488034
O1 0.00281 0.02208 0.03429
O2 -0.00182 0.00068 0.00380
O3 0.01348 0.02015 -0.03175
O4 0.00069 0.00158 -0.00172
O5 -0.43855 -0.08976 -0.04400
O6 -0.00028 -0.00005 0.00055
O7 -0.00244 0.00066 -0.00097
O8 0.01126 -0.00155 -0.00117
O9 0.00136 0.00279 0.00164
O10 0.00535 0.00615 0.00125
O11 -0.00714 0.00335 0.00068
O12 -0.00106 -0.06064 0.00562
O13 0.00078 0.00103 -0.00054
O14 0.00105 0.00070 -0.00047
O15 0.00035 0.00016 0.00069
O16 0.00168 0.00377 0.00047
O17 -0.00223 -0.00032 -0.00076
O18 -0.00142 -0.00066 0.00070
O19 -0.00094 -0.00191 0.00297
O20 0.00104 0.00118 -0.00146
O21 0.00284 -0.00027 0.00176
O22 -0.00517 -0.00212 -0.00358
O23 -0.00136 0.00374 -0.00329
O24 0.00075 -0.00254 -0.00101
K1 0.00766 0.00882 -0.00275
K2 -0.00048 -0.00006 -0.00106
K3 -0.00078 0.00020 -0.00233
V1 0.41492 0.09379 0.03716
V2 0.00230 -0.00349 0.00292
V3 0.00191 -0.01214 0.01241
V4 -0.00679 -0.00319 -0.00027
V5 0.00297 0.00237 -0.00113
V6 0.00187 -0.00366 0.00031
V7 0.01159 -0.00646 -0.00907
V8 -0.00151 -0.00131 -0.00141
Rb1 -0.00099 0.00006 0.00083
Ag1 -0.01231 0.01650 0.00192
Ag2 -0.00006 -0.00014 0.00089
Ag3 -0.00102 0.00065 0.00196
Au1 -0.00030 -0.00017 -0.00406

O5 moved by -0.01103 -0.01017 0.00000; energy -80862.487994
O1 -0.00365 -0.02053 -0.03138
O2 -0.00148 -0.00245 -0.00030
O3 -0.01032 -0.02201 0.02844
O4 0.00006 0.00023 0.00101
O5 0.45935 0.08743 0.04579
O6 0.00080 0.00286 0.00134
O7 0.00202 0.00218 -0.00093
O8 -0.00795 0.00146 0.00284
O9 -0.00290 -0.00608 0.00087
O10 -0.00240 -0.00680 -0.00096
O11 0.00419 -0.00415 -0.00100
O12 0.00199 0.06018 -0.00617
O13 -0.00156 0.00077 0.00130
O14 -0.00071 -0.00051 0.00169
O15 -0.00093 -0.00223 -0.00026
O16 -0.00075 -0.00245 -0.00099
O17 -0.00094 0.00024 -0.00094
O18 0.00291 0.00020 0.00057
O19 0.00058 0.00209 -0.00420
O20 -0.00021 0.00048 -0.00177
O21 0.00161 0.00074 0.00037
O22 0.00374 0.00170 0.00238
O23 0.00042 -0.00247 0.00380
O24 0.00083 -0.00087 -0.00149
K1 -0.00610 -0.00738 0.00227
K2 -0.00022 0.00038 0.00122
K3 0.00078 -0.00062 0.00235
V1 -0.43931 -0.09303 -0.04045
V2 -0.00162 0.00329 -0.00205
V3 -0.00276 0.01181 -0.01339
V4 0.00401 0.00419 -0.00028
V5 -0.00024 -0.00128 0.00165
V6 -0.00301 0.00229 -0.00243
V7 -0.01061 0.00503 0.01121
V8 -0.00060 0.00180 0.00157
Rb1 0.00099 -0.00109 -0.00084
Ag1 0.01297 -0.01727 -0.00386
Ag2 -0.00035 -0.00064 0.00104
Ag3 0.00104 -0.00030 -0.00194
Au1 0.00034 0.00278 0.00395

O5 moved by -0.00296 0.00000 0.01470; energy -80862.490544
O1 0.01551 -0.00009 -0.00404
O2 -0.00192 0.00098 0.00475
O3 -0.00786 0.00021 -0.00891
O4 0.00175 0.00441 -0.00670
O5 0.05481 0.00177 -0.04202
O6 -0.00058 0.00157 0.00054
O7 -0.00100 0.00066 -0.00013
O8 -0.00493 -0.00056 0.00046
O9 -0.00043 -0.00139 0.00005
O10 0.00348 0.00059 0.00022
O11 -0.00614 0.01049 0.00635
O12 0.00258 0.00513 -0.00286
O13 -0.00056 0.00337 0.00415
O14 0.00048 -0.00065 -0.00022
O15 -0.00018 -0.00089 0.00104
O16 0.00061 0.00191 0.00040
O17 -0.00121 -0.00002 0.00022
O18 0.00171 -0.00008 0.00146
O19 -0.00080 -0.00152 0.00304
O20 -0.00041 -0.00104 0.00203
O21 0.00267 -0.00011 0.00198
O22 0.00098 0.00232 0.00267
O23 -0.00001 -0.00366 0.00392
O24 0.00079 -0.00202 -0.00036
K1 -0.00235 -0.00314 0.00260
K2 -0.00026 0.00017 -0.00138
K3 -0.00034 -0.00017 -0.00035
V1 -0.05529 -0.01184 0.04083
V2 0.00009 -0.00905 0.00325
V3 -0.00040 -0.00061 -0.00270
V4 0.00135 -0.00051 0.00504
V5 0.00164 0.00032 -0.00444
V6 -0.00136 0.00359 -0.00409
V7 -0.00167 -0.00334 -0.00399
V8 -0.00115 0.00042 -0.00412
Rb1 0.00037 -0.00046 0.00006
Ag1 -0.00141 0.00143 0.00181
Ag2 -0.00037 -0.00032 -0.00006
Ag3 0.00112 0.00003 -0.00168
Au1 0.00069 0.00204 0.00119

O5 moved by 0.00296 0.00000 -0.01470; energy -80862.490558
O1 -0.01668 0.00169 0.00740
O2 -0.00138 -0.00272 -0.00123
O3 0.01097 -0.00187 0.00511
O4 -0.00096 -0.00261 0.00588
O5 -0.06331 -0.00173 0.03999
O6 0.00107 0.00122 0.00129
O7 0.00047 0.00216 -0.00174
O8 0.00815 0.00046 0.00126
O9 -0.00112 -0.00198 0.00245
O10 -0.00052 -0.00123 0.00005
O11 0.00307 -0.01097 -0.00644
O12 -0.00186 -0.00779 0.00255
O13 -0.00020 -0.00156 -0.00338
O14 -0.00011 0.00084 0.00148
O15 -0.00041 -0.00119 -0.00060
O16 0.00032 -0.00061 -0.00092
O17 -0.00197 -0.00007 -0.00192
O18 -0.00025 -0.00038 -0.00018
O19 0.00043 0.00169 -0.00426
O20 0.00125 0.00270 -0.00525
O21 0.00178 0.00058 0.00015
O22 -0.00250 -0.00286 -0.00407
O23 -0.00092 0.00500 -0.00346
O24 0.00078 -0.00138 -0.00213
K1 0.00307 0.00349 -0.00270
K2 -0.00043 0.00016 0.00152
K3 0.00034 -0.00023 0.00032
V1 0.06197 0.01302 -0.04130
V2 0.00066 0.00869 -0.00223
V3 -0.00038 0.00020 0.00189
V4 -0.00410 0.00157 -0.00556
V5 0.00111 0.00078 0.00495
V6 0.00024 -0.00501 0.00191
V7 0.00294 0.00193 0.00611
V8 -0.00096 0.00007 0.00425
Rb1 -0.00038 -0.00060 -0.00005
Ag1 0.00164 -0.00201 -0.00368
Ag2 -0.00005 -0.00046 0.00199
Ag3 -0.00115 0.00031 0.00170
Au1 -0.00061 0.00062 -0.00115

O6 moved by 0.01103 -0.01017 0.00000; energy -80862.487797
O1 -0.00059 0.00167 0.00337
O2 -0.00740 0.02338 0.03493
O3 0.00260 -0.00167 -0.00195
O4 0.01086 0.02365 -0.03306
O5 0.00145 -0.00293 -0.00108
O6 -0.49334 0.08701 -0.07981
O7 0.00887 0.00157 -0.00333
O8 -0.00509 -0.00189 0.00265
O9 0.00125 0.00272 0.00289
O10 0.00196 -0.00492 -0.00168
O11 0.02141 -0.03544 0.00437
O12 -0.00136 -0.00103 -0.00123
O13 0.00065 -0.00068 -0.00227
O14 0.00009 0.00052 0.00071
O15 0.00083 0.00133 0.00026
O16 0.00070 0.00145 0.00022
O17 -0.00246 -0.00024 -0.00071
O18 0.00029 -0.00023 0.00079
O19 0.00005 -0.00016 0.00000
O20 -0.00015 -0.00050 0.00107
O21 -0.00189 -0.00103 -0.00082
O22 -0.00153 -0.00007 -0.00187
O23 -0.00034 0.00014 0.00052
O24 0.00019 -0.00161 -0.00153
K1 -0.00050 0.00113 -0.00005
K2 -0.00103 0.00052 -0.00094
K3 -0.00017 -0.00039 -0.00060
V1 -0.00134 0.00110 0.00145
V2 0.46824 -0.07551 0.08165
V3 -0.00554 0.00081 0.00026
V4 0.00562 -0.00996 0.00856
V5 0.00236 0.00137 0.00053
V6 0.00051 0.00032 -0.00241
V7 0.00119 -0.00153 -0.00033
V8 0.00700 -0.00603 -0.00606
Rb1 -0.00362 -0.00893 0.00159
Ag1 -0.00410 -0.00149 -0.01156
Ag2 -0.00106 -0.00065 0.00341
Ag3 -0.00007 0.00028 -0.00055
Au1 -0.00455 0.00790 0.00264

O6 moved by -0.01103 0.01017 0.00000; energy -80862.487922
O1 -0.00024 0.00001 -0.00012
O2 0.00372 -0.02462 -0.03073
O3 0.00070 -0.00001 -0.00166
O4 -0.01012 -0.02142 0.03164
O5 -0.00596 0.00339 -0.00109
O6 0.46506 -0.08527 0.07516
O7 -0.00947 0.00119 0.00151
O8 0.00819 0.00178 -0.00097
O9 -0.00279 -0.00606 -0.00038
O10 0.00108 0.00433 0.00195
O11 -0.02366 0.03405 -0.00449
O12 0.00186 -0.00088 0.00085
O13 -0.00143 0.00252 0.00308
O14 0.00028 -0.00033 0.00053
O15 -0.00138 -0.00335 0.00019
O16 0.00023 -0.00014 -0.00073
O17 -0.00074 0.00015 -0.00099
O18 0.00118 -0.00022 0.00049
O19 -0.00041 0.00033 -0.00122
O20 0.00098 0.00212 -0.00423
O21 0.00629 0.00149 0.00296
O22 0.00008 -0.00040 0.00063
O23 -0.00058 0.00113 0.00001
O24 0.00138 -0.00174 -0.00102
K1 0.00118 -0.00080 -0.00008
K2 0.00034 -0.00018 0.00106
K3 0.00016 -0.00003 0.00058
V1 0.00354 -0.00077 -0.00155
V2 -0.43869 0.07625 -0.07452
V3 0.00484 -0.00119 -0.00116
V4 -0.00827 0.01091 -0.00899
V5 0.00041 -0.00035 -0.00001
V6 -0.00163 -0.00167 0.00021
V7 -0.00007 0.00014 0.00246
V8 -0.00903 0.00646 0.00614
Rb1 0.00345 0.00780 -0.00157
Ag1 0.00441 0.00081 0.00962
Ag2 0.00063 -0.00011 -0.00148
Ag3 0.00007 0.00007 0.00054
Au1 0.00441 -0.00544 -0.00263

O6 moved by 0.01103 0.01017 0.00000; energy -80862.488598
O1 -0.00065 0.00223 0.00401
O2 0.00525 0.01369 0.02816
O3 0.00212 0.00024 -0.00445
O4 0.02189 0.01545 -0.02434
O5 -0.00160 -0.00246 -0.00144
O6 -0.42018 -0.00848 -0.06262
O7 0.00980 0.00020 -0.00281
O8 -0.00226 -0.00122 0.00015
O9 0.00282 0.00381 0.00326
O10 0.00286 0.00590 0.00064
O11 -0.01834 -0.03767 0.00011
O12 -0.00452 0.00537 0.00316
O13 -0.00046 0.00134 -0.00037
O14 0.00031 0.00006 0.00007
O15 0.00108 0.00138 0.00046
O16 0.00082 0.00168 0.00022
O17 -0.00296 -0.00023 -0.00072
O18 0.00019 -0.00038 0.00072
O19 0.00014 0.00000 -0.00020
O20 -0.00013 -0.00067 0.00118
O21 -0.00041 -0.00095 0.00049
O22 -0.00176 -0.00028 -0.00201
O23 -0.00039 -0.00001 0.00048
O24 -0.00029 0.00004 -0.00313
K1 -0.00020 0.00067 0.00044
K2 -0.00079 0.00045 -0.00105
K3 -0.00026 -0.00035 -0.00068
V1 0.00227 -0.00368 0.00260
V2 0.39734 0.01236 0.06426
V3 -0.00652 -0.00424 -0.00009
V4 0.00078 -0.01025 0.01010
V5 0.00314 -0.00090 0.00062
V6 0.00061 0.00072 -0.00214
V7 0.00149 -0.00184 -0.00047
V8 0.00502 -0.00500 -0.00781
Rb1 0.00603 0.00936 -0.00264
Ag1 -0.00109 0.00018 -0.00759
Ag2 -0.00102 0.00003 0.00311
Ag3 0.00007 0.00031 -0.00030
Au1 -0.00023 0.00308 0.00061

O6 moved by -0.01103 -0.01017 0.00000; energy -80862.488600
O1 -0.00019 -0.00058 -0.00080
O2 -0.00849 -0.01545 -0.02444
O3 0.00118 -0.00201 0.00089
O4 -0.02079 -0.01363 0.02332
O5 -0.00280 0.00293 -0.00069
O6 0.40398 0.01849 0.06025
O7 -0.01043 0.00262 0.00098
O8 0.00535 0.00111 0.00159
O9 -0.00442 -0.00725 -0.00079
O10 0.00005 -0.00662 -0.00037
O11 0.01498 0.03615 -0.00040
O12 0.00511 -0.00738 -0.00361
O13 -0.00030 0.00044 0.00116
O14 0.00006 0.00012 0.00116
O15 -0.00168 -0.00348 -0.00002
O16 0.00011 -0.00040 -0.00074
O17 -0.00021 0.00014 -0.00097
O18 0.00129 -0.00007 0.00056
O19 -0.00051 0.00016 -0.00101
O20 0.00097 0.00232 -0.00439
O21 0.00482 0.00141 0.00160
O22 0.00031 -0.00017 0.00078
O23 -0.00054 0.00129 0.00005
O24 0.00187 -0.00343 0.00065
K1 0.00089 -0.00033 -0.00059
K2 0.00010 -0.00012 0.00119
K3 0.00026 -0.00006 0.00067
V1 -0.00017 0.00414 -0.00266
V2 -0.37914 -0.01802 -0.05934
V3 0.00586 0.00404 -0.00083
V4 -0.00335 0.01135 -0.01057
V5 -0.00040 0.00199 -0.00015
V6 -0.00174 -0.00210 -0.00004
V7 -0.00038 0.00047 0.00262
V8 -0.00703 0.00553 0.00794
Rb1 -0.00662 -0.01146 0.00288
Ag1 0.00142 -0.00101 0.00565
Ag2 0.00059 -0.00082 -0.00121
Ag3 -0.00008 0.00003 0.00030
Au1 0.00006 -0.00038 -0.00062

O6 moved by -0.00296 0.00000 0.01470; energy -80862.490540
O1 -0.00110 0.00275 0.00508
O2 0.01346 -0.00454 -0.00202
O3 0.00279 0.00278 -0.00796
O4 -0.01218 0.00348 -0.00882
O5 -0.00042 -0.00212 -0.00091
O6 0.02980 0.00294 -0.04912
O7 -0.00578 0.00117 -0.00141
O8 -0.00077 -0.00087 0.00217
O9 0.00023 -0.00179 0.00108
O10 0.00207 0.00022 -0.00021
O11 0.00195 0.00038 -0.00105
O12 -0.00422 0.00917 0.00458
O13 -0.00009 0.00028 -0.00028
O14 -0.00047 0.00183 0.00375
O15 -0.00017 -0.00024 0.00058
O16 0.00050 0.00092 0.00048
O17 -0.00091 0.00004 -0.00023
O18 0.00105 -0.00013 0.00152
O19 -0.00087 -0.00147 0.00243
O20 -0.00008 -0.00041 0.00128
O21 0.00359 0.00110 0.00229
O22 -0.00161 -0.00019 -0.00194
O23 -0.00040 0.00037 0.00098
O24 0.00136 -0.00513 0.00136
K1 0.00045 0.00039 -0.00001
K2 -0.00057 0.00026 -0.00055
K3 -0.00008 -0.00016 -0.00105
V1 0.00094 -0.00705 0.00153
V2 -0.03329 0.00041 0.05023
V3 0.00189 -0.00142 0.00417
V4 -0.00071 0.00122 -0.00195
V5 0.00101 0.00382 -0.00219
V6 -0.00038 -0.00089 -0.00479
V7 0.00200 -0.00070 -0.00240
V8 -0.00231 -0.00174 -0.00383
Rb1 -0.00179 -0.00394 0.00229
Ag1 0.00381 -0.00075 0.00765
Ag2 0.00103 -0.00027 -0.00100
Ag3 -0.00023 0.00011 -0.00096
Au1 0.00052 0.00013 -0.00078

O6 moved by 0.00296 0.00000 -0.01470; energy -80862.490512
O1 0.00027 -0.00111 -0.00189
O2 -0.01647 0.00282 0.00546
O3 0.00050 -0.00455 0.00451
O4 0.01332 -0.00165 0.00817
O5 -0.00404 0.00264 -0.00121
O6 -0.02436 -0.00070 0.05259
O7 0.00516 0.00165 -0.00048
O8 0.00400 0.00085 -0.00058
O9 -0.00183 -0.00160 0.00141
O10 0.00081 -0.00095 0.00048
O11 -0.00484 -0.00064 0.00073
O12 0.00492 -0.01147 -0.00514
O13 -0.00068 0.00150 0.00102
O14 0.00083 -0.00166 -0.00252
O15 -0.00043 -0.00184 -0.00014
O16 0.00043 0.00036 -0.00101
O17 -0.00225 -0.00012 -0.00147
O18 0.00043 -0.00033 -0.00025
O19 0.00051 0.00165 -0.00366
O20 0.00092 0.00208 -0.00452
O21 0.00087 -0.00061 -0.00016
O22 0.00017 -0.00027 0.00073
O23 -0.00052 0.00091 -0.00045
O24 0.00023 0.00167 -0.00381
K1 0.00025 -0.00006 -0.00014
K2 -0.00013 0.00007 0.00071
K3 0.00008 -0.00025 0.00105
V1 0.00115 0.00761 -0.00172
V2 0.02879 -0.00056 -0.04996
V3 -0.00258 0.00117 -0.00510
V4 -0.00205 -0.00014 0.00142
V5 0.00171 -0.00269 0.00272
V6 -0.00077 -0.00049 0.00264
V7 -0.00091 -0.00067 0.00457
V8 0.00020 0.00224 0.00401
Rb1 0.00179 0.00290 -0.00234
Ag1 -0.00375 -0.00003 -0.01025
Ag2 -0.00142 -0.00050 0.00289
Ag3 0.00023 0.00023 0.00095
Au1 -0.00053 0.00250 0.00075

O8 moved by 0.01103 -0.01017 0.00000; energy -80862.488637
O1 0.00033 0.00010 -0.00035
O2 -0.00185 0.00087 0.00515
O3 0.00163 -0.00014 -0.00397
O4 0.00410 -0.01697 0.02826
O5 0.00809 0.00089 -0.00350
O6 -0.00361 0.00262 -0.00105
O7 -0.00155 0.00168 -0.00063
O8 -0.38333 0.04112 -0.07526
O9 -0.01597 0.05176 0.00650
O10 0.00075 -0.00105 -0.00056
O11 -0.00043 -0.00295 0.00008
O12 0.00234 -0.00544 0.00002
O13 -0.00024 0.00115 0.00127
O14 0.01978 -0.01610 -0.02535
O15 -0.00016 -0.00037 0.00051
O16 -0.00370 -0.00373 0.00210
O17 -0.00287 -0.00003 -0.00243
O18 -0.00331 0.00118 -0.00037
O19 -0.00067 -0.00162 0.00225
O20 0.00064 0.00090 -0.00211
O21 0.00152 0.00046 0.00123
O22 0.00171 0.00272 -0.00027
O23 0.00432 -0.00644 0.00266
O24 0.00121 -0.00305 -0.00060
K1 0.00758 -0.01088 -0.00239
K2 -0.00064 0.00042 -0.00064
K3 -0.00071 -0.00098 0.00038
V1 -0.00491 0.00253 0.00138
V2 0.00834 0.00589 -0.01083
V3 0.00169 -0.00021 -0.00046
V4 0.36675 -0.04779 0.07080
V5 0.00227 0.00187 -0.00189
V6 0.00080 0.01158 0.01078
V7 0.00007 0.00225 0.00245
V8 0.00015 -0.00138 -0.00130
Rb1 -0.00110 -0.00079 -0.00169
Ag1 -0.00815 -0.01025 0.00309
Ag2 -0.00011 -0.00053 0.00060
Ag3 -0.00050 -0.00077 -0.00484
Au1 -0.00028 0.00144 0.00100

O8 moved by -0.01103 0.01017 0.00000; energy -80862.488645
O1 -0.00114 0.00157 0.00351
O2 -0.00144 -0.00262 -0.00162
O3 0.00168 -0.00160 0.00050
O4 -0.00323 0.01872 -0.02882
O5 -0.01269 -0.00042 0.00142
O6 0.00406 0.00022 0.00288
O7 0.00104 0.00114 -0.00123
O8 0.36942 -0.04669 0.07181
O9 0.01381 -0.05393 -0.00396
O10 0.00215 0.00034 0.00084
O11 -0.00249 0.00228 -0.00035
O12 -0.00179 0.00345 -0.00046
O13 -0.00053 0.00066 -0.00048
O14 -0.01914 0.01626 0.02641
O15 -0.00043 -0.00171 -0.00007
O16 0.00460 0.00492 -0.00262
O17 -0.00028 -0.00006 0.00076
O18 0.00469 -0.00162 0.00167
O19 0.00030 0.00180 -0.00350
O20 0.00020 0.00076 -0.00111
O21 0.00292 0.00001 0.00091
O22 -0.00318 -0.00318 -0.00102
O23 -0.00528 0.00775 -0.00218
O24 0.00037 -0.00036 -0.00189
K1 -0.00763 0.01250 0.00247
K2 -0.00004 -0.00008 0.00078
K3 0.00070 0.00055 -0.00038
V1 0.00709 -0.00213 -0.00150
V2 -0.00751 -0.00622 0.01173
V3 -0.00241 -0.00008 -0.00053
V4 -0.35125 0.05173 -0.06653
V5 0.00044 -0.00080 0.00240
V6 -0.00178 -0.01297 -0.01287
V7 0.00107 -0.00357 -0.00020
V8 -0.00227 0.00188 0.00143
Rb1 0.00109 -0.00026 0.00168
Ag1 0.00848 0.00959 -0.00505
Ag2 -0.00031 -0.00025 0.00131
Ag3 0.00042 0.00117 0.00486
Au1 0.00027 0.00121 -0.00102

O8 moved by 0.01103 0.01017 0.00000; energy -80862.488438
O1 0.00137 0.00319 0.00291
O2 -0.00174 -0.00035 0.00354
O3 0.00306 0.00231 -0.00591
O4 -0.00587 -0.02525 0.03217
O5 0.00909 -0.00313 -0.00402
O6 -0.00641 0.00329 -0.00280
O7 -0.00121 0.00169 -0.00068
O8 -0.40202 -0.06075 -0.07932
O9 0.02293 0.02628 0.01108
O10 0.00080 0.00036 0.00063
O11 -0.00064 -0.00194 -0.00018
O12 -0.00104 0.00500 -0.00133
O13 -0.00026 0.00113 0.00112
O14 0.01239 -0.02241 -0.03401
O15 -0.00015 -0.00054 0.00049
O16 0.00008 0.00417 -0.00227
O17 -0.00259 -0.00038 -0.00208
O18 -0.00649 0.00139 0.00183
O19 -0.00054 -0.00111 0.00161
O20 0.00070 0.00094 -0.00245
O21 0.00184 0.00026 0.00126
O22 0.00716 0.00317 0.00343
O23 0.00211 -0.00471 0.00170
O24 0.00111 -0.00273 -0.00072
K1 -0.00248 0.00822 0.00099
K2 -0.00050 0.00037 -0.00039
K3 -0.00123 -0.00176 -0.00027
V1 -0.00454 -0.00429 0.00074
V2 0.00857 0.00616 -0.01001
V3 0.00130 -0.00217 -0.00014
V4 0.36116 0.05069 0.08122
V5 0.00196 0.00169 -0.00146
V6 0.00586 0.01099 0.01084
V7 -0.00451 -0.00432 0.00079
V8 -0.00041 -0.00083 -0.00044
Rb1 -0.00144 -0.00097 -0.00184
Ag1 0.00411 0.00453 -0.00180
Ag2 -0.00020 -0.00048 0.00050
Ag3 -0.00179 0.00069 -0.00551
Au1 0.00045 0.00153 0.00080

O8 moved by -0.01103 -0.01017 0.00000; energy -80862.488466
O1 -0.00221 -0.00159 0.00028
O2 -0.00156 -0.00135 0.00005
O3 0.00024 -0.00408 0.00238
O4 0.00617 0.02646 -0.03221
O5 -0.01359 0.00365 0.00192
O6 0.00679 -0.00045 0.00461
O7 0.00069 0.00112 -0.00119
O8 0.38513 0.06429 0.07447
O9 -0.02341 -0.02864 -0.00808
O10 0.00211 -0.00108 -0.00040
O11 -0.00225 0.00116 -0.00008
O12 0.00170 -0.00714 0.00089
O13 -0.00050 0.00067 -0.00034
O14 -0.01193 0.02217 0.03461
O15 -0.00043 -0.00152 -0.00004
O16 0.00077 -0.00300 0.00178
O17 -0.00058 0.00030 0.00038
O18 0.00787 -0.00183 -0.00057
O19 0.00017 0.00127 -0.00281
O20 0.00014 0.00072 -0.00077
O21 0.00258 0.00021 0.00087
O22 -0.00872 -0.00364 -0.00480
O23 -0.00298 0.00590 -0.00115
O24 0.00047 -0.00070 -0.00176
K1 0.00301 -0.00782 -0.00114
K2 -0.00019 -0.00003 0.00052
K3 0.00122 0.00134 0.00028
V1 0.00661 0.00481 -0.00083
V2 -0.00758 -0.00638 0.01086
V3 -0.00201 0.00190 -0.00078
V4 -0.34299 -0.05189 -0.07625
V5 0.00077 -0.00058 0.00195
V6 -0.00690 -0.01219 -0.01286
V7 0.00570 0.00305 0.00139
V8 -0.00168 0.00129 0.00055
Rb1 0.00143 -0.00011 0.00182
Ag1 -0.00505 -0.00674 0.00035
Ag2 -0.00022 -0.00030 0.00142
Ag3 0.00169 -0.00044 0.00549
Au1 -0.00047 0.00112 -0.00079

O8 moved by -0.00296 0.00000 0.01470; energy -80862.490528
O1 0.00119 -0.00307 -0.00546
O2 -0.00202 0.00134 0.00601
O3 0.00173 -0.00071 -0.00193
O4 0.01199 0.00252 -0.00129
O5 -0.00897 0.00183 -0.00150
O6 0.00239 -0.00087 0.00327
O7 0.00023 0.00134 -0.00035
O8 0.00688 0.00024 -0.05493
O9 0.00625 -0.00060 0.00022
O10 0.00180 0.00259 0.00224
O11 -0.00167 -0.00160 -0.00007
O12 0.00136 -0.00255 -0.00161
O13 -0.00101 0.00288 0.00388
O14 -0.00794 -0.00410 -0.01086
O15 -0.00016 -0.00087 0.00111
O16 -0.00460 -0.00987 0.00425
O17 -0.00312 -0.00026 -0.00308
O18 -0.00271 0.00068 0.00214
O19 -0.00111 -0.00192 0.00313
O20 -0.00045 -0.00126 0.00230
O21 0.00234 0.00004 0.00208
O22 0.00169 0.00230 -0.00189
O23 0.00138 -0.00034 0.00022
O24 0.00080 -0.00216 -0.00031
K1 -0.00161 0.00350 0.00278
K2 -0.00045 0.00018 -0.00125
K3 0.00012 -0.00062 0.00020
V1 0.00399 0.00239 0.00526
V2 -0.00054 0.00237 -0.00407
V3 -0.00047 -0.00346 -0.00309
V4 -0.01032 0.00632 0.04617
V5 0.00304 0.00044 -0.00379
V6 0.00098 0.00045 -0.00207
V7 -0.00056 0.00735 0.00301
V8 -0.00064 0.00026 -0.00486
Rb1 -0.00025 -0.00063 -0.00060
Ag1 -0.00363 -0.00524 0.00286
Ag2 -0.00044 -0.00031 -0.00020
Ag3 0.00399 0.00017 0.01273
Au1 0.00054 0.00124 -0.00061

O8 moved by 0.00296 0.00000 -0.01470; energy -80862.490506
O1 -0.00204 0.00473 0.00873
O2 -0.00127 -0.00311 -0.00251
O3 0.00156 -0.00106 -0.00158
O4 -0.01089 -0.00076 0.00043
O5 0.00446 -0.00135 -0.00063
O6 -0.00186 0.00361 -0.00129
O7 -0.00073 0.00147 -0.00152
O8 0.00062 0.00008 0.05887
O9 -0.00777 -0.00327 0.00212
O10 0.00113 -0.00325 -0.00195
O11 -0.00125 0.00091 -0.00020
O12 -0.00079 0.00049 0.00117
O13 0.00024 -0.00107 -0.00311
O14 0.00855 0.00427 0.01221
O15 -0.00042 -0.00121 -0.00067
O16 0.00563 0.01134 -0.00488
O17 0.00003 0.00018 0.00150
O18 0.00423 -0.00117 -0.00096
O19 0.00076 0.00212 -0.00441
O20 0.00129 0.00293 -0.00554
O21 0.00211 0.00043 0.00005
O22 -0.00322 -0.00282 0.00063
O23 -0.00234 0.00163 0.00029
O24 0.00077 -0.00125 -0.00219
K1 0.00231 -0.00321 -0.00298
K2 -0.00024 0.00015 0.00139
K3 -0.00011 0.00020 -0.00020
V1 -0.00187 -0.00190 -0.00541
V2 0.00123 -0.00266 0.00502
V3 -0.00027 0.00314 0.00218
V4 0.00304 -0.00507 -0.04767
V5 -0.00039 0.00064 0.00431
V6 -0.00212 -0.00182 -0.00010
V7 0.00169 -0.00878 -0.00087
V8 -0.00147 0.00023 0.00501
Rb1 0.00026 -0.00041 0.00062
Ag1 0.00404 0.00441 -0.00482
Ag2 0.00003 -0.00047 0.00212
Ag3 -0.00439 0.00015 -0.01375
Au1 -0.00053 0.00141 0.00060

O9 moved by 0.01103 -0.01017 0.00000; energy -80862.489815
O1 0.00173 -0.00492 0.00489
O2 -0.00155 0.00025 0.00350
O3 0.00413 -0.00437 -0.00323
O4 -0.00396 -0.01380 0.01467
O5 -0.00169 -0.00243 -0.00090
O6 -0.00149 0.00170 0.00142
O7 -0.00025 0.00084 -0.00285
O8 -0.03150 0.03344 -0.00148
O9 0.02179 0.24572 0.04561
O10 0.00424 -0.00042 -0.00339
O11 -0.00045 -0.00250 0.00014
O12 0.00444 -0.00491 -0.00002
O13 0.00037 -0.00046 -0.00168
O14 0.00255 -0.01254 -0.01308
O15 -0.00010 -0.00011 0.00004
O16 0.00190 0.00159 0.00311
O17 -0.00231 -0.00015 -0.00129
O18 -0.00029 -0.00074 -0.00069
O19 -0.00032 -0.00129 0.00118
O20 0.00137 0.00214 -0.00397
O21 0.00164 0.00048 0.00073
O22 -0.00306 -0.00221 0.00254
O23 0.00001 -0.00088 0.00031
O24 0.00103 -0.00252 -0.00121
K1 -0.00594 0.00093 -0.00122
K2 -0.00074 0.00013 0.00009
K3 -0.00039 -0.00055 0.00037
V1 -0.00356 0.01159 0.00009
V2 0.00423 0.00356 -0.00753
V3 -0.00353 0.00292 0.00614
V4 0.00148 -0.26169 -0.04421
V5 0.00244 0.00250 0.00058
V6 -0.00120 0.00277 0.00621
V7 0.00055 0.00358 -0.00892
V8 -0.00019 -0.00185 0.00101
Rb1 0.00153 -0.00319 0.00190
Ag1 0.00776 0.00655 -0.00123
Ag2 0.00008 -0.00040 0.00153
Ag3 0.00037 0.00015 0.00087
Au1 -0.00114 0.00104 -0.00003

O9 moved by -0.01103 0.01017 0.00000; energy -80862.489795
O1 -0.00263 0.00672 -0.00180
O2 -0.00174 -0.00201 0.00000
O3 -0.00090 0.00269 -0.00019
O4 0.00460 0.01562 -0.01563
O5 -0.00272 0.00294 -0.00122
O6 0.00202 0.00111 0.00046
O7 -0.00024 0.00198 0.00101
O8 0.03425 -0.03321 0.00310
O9 -0.01868 -0.24466 -0.04172
O10 -0.00135 -0.00031 0.00369
O11 -0.00247 0.00184 -0.00041
O12 -0.00382 0.00287 -0.00042
O13 -0.00115 0.00227 0.00247
O14 -0.00241 0.01267 0.01447
O15 -0.00049 -0.00198 0.00040
O16 -0.00099 -0.00036 -0.00366
O17 -0.00086 0.00007 -0.00040
O18 0.00179 0.00028 0.00196
O19 -0.00004 0.00149 -0.00245
O20 -0.00054 -0.00049 0.00078
O21 0.00280 -0.00001 0.00140
O22 0.00162 0.00175 -0.00382
O23 -0.00096 0.00220 0.00021
O24 0.00054 -0.00088 -0.00129
K1 0.00669 -0.00059 0.00108
K2 0.00006 0.00019 0.00006
K3 0.00041 0.00013 -0.00037
V1 0.00572 -0.01129 -0.00025
V2 -0.00357 -0.00396 0.00853
V3 0.00284 -0.00321 -0.00720
V4 -0.00789 0.25815 0.04229
V5 0.00029 -0.00143 -0.00006
V6 0.00003 -0.00424 -0.00848
V7 0.00054 -0.00496 0.01128
V8 -0.00194 0.00237 -0.00088
Rb1 -0.00149 0.00215 -0.00180
Ag1 -0.00760 -0.00737 -0.00069
Ag2 -0.00050 -0.00037 0.00039
Ag3 -0.00037 0.00019 -0.00086
Au1 0.00115 0.00161 0.00003

O9 moved by 0.01103 0.01017 0.00000; energy -80862.487813
O1 -0.00263 0.00122 -0.00395
O2 -0.00188 -0.00212 -0.00036
O3 -0.00064 -0.00276 0.00388
O4 -0.00179 0.02506 -0.03950
O5 -0.00275 0.00757 -0.00070
O6 0.00760 0.00285 0.00312
O7 -0.00193 0.00250 0.00149
O8 0.04196 0.00761 0.01516
O9 -0.16175 -0.43187 -0.08223
O10 -0.00014 -0.00392 -0.00027
O11 -0.00223 0.00279 -0.00019
O12 0.01031 -0.00426 -0.00093
O13 -0.00070 0.00180 0.00304
O14 -0.02405 0.00730 0.03469
O15 -0.00103 -0.00267 0.00036
O16 -0.00245 -0.00480 -0.00198
O17 -0.00014 0.00018 -0.00024
O18 0.00328 0.00051 0.00247
O19 -0.00016 0.00223 -0.00350
O20 -0.00105 -0.00122 0.00318
O21 0.00276 0.00004 0.00139
O22 -0.00253 0.00558 -0.01169
O23 -0.00108 0.00353 0.00053
O24 0.00093 -0.00079 -0.00041
K1 0.00016 0.00268 0.00098
K2 0.00018 0.00028 -0.00004
K3 -0.00093 0.00062 0.00271
V1 0.00400 0.00176 -0.00094
V2 -0.01147 -0.00953 0.01445
V3 0.00435 0.00260 -0.00726
V4 0.14329 0.39109 0.07813
V5 -0.00081 -0.00171 -0.00058
V6 -0.00254 -0.00902 -0.01536
V7 0.00754 -0.00101 0.01269
V8 -0.00151 0.00361 -0.00187
Rb1 0.00015 0.00156 -0.00235
Ag1 0.00251 0.00043 -0.00072
Ag2 -0.00066 -0.00065 -0.00009
Ag3 -0.00206 -0.00047 -0.00279
Au1 -0.00011 0.00135 -0.00030

O9 moved by -0.01103 -0.01017 0.00000; energy -80862.487758
O1 0.00179 0.00038 0.00723
O2 -0.00140 0.00039 0.00389
O3 0.00393 0.00097 -0.00740
O4 0.00268 -0.02356 0.03954
O5 -0.00172 -0.00705 -0.00141
O6 -0.00718 -0.00003 -0.00126
O7 0.00141 0.00030 -0.00338
O8 -0.04032 -0.00831 -0.01379
O9 0.16383 0.45613 0.09248
O10 0.00312 0.00320 0.00045
O11 -0.00065 -0.00357 -0.00007
O12 -0.00966 0.00213 0.00050
O13 -0.00006 -0.00004 -0.00233
O14 0.02510 -0.00716 -0.03437
O15 0.00046 0.00062 0.00007
O16 0.00341 0.00605 0.00155
O17 -0.00305 -0.00027 -0.00147
O18 -0.00188 -0.00096 -0.00124
O19 -0.00021 -0.00207 0.00228
O20 0.00193 0.00293 -0.00653
O21 0.00166 0.00044 0.00073
O22 0.00101 -0.00604 0.01033
O23 0.00020 -0.00234 0.00000
O24 0.00064 -0.00264 -0.00210
K1 0.00040 -0.00236 -0.00117
K2 -0.00088 0.00005 0.00019
K3 0.00095 -0.00103 -0.00274
V1 -0.00184 -0.00120 0.00079
V2 0.01240 0.00935 -0.01368
V3 -0.00510 -0.00281 0.00646
V4 -0.15091 -0.41852 -0.08588
V5 0.00358 0.00284 0.00114
V6 0.00146 0.00784 0.01351
V7 -0.00636 -0.00023 -0.01067
V8 -0.00060 -0.00318 0.00208
Rb1 -0.00008 -0.00259 0.00247
Ag1 -0.00045 0.00031 -0.00137
Ag2 0.00025 -0.00013 0.00204
Ag3 0.00208 0.00079 0.00284
Au1 0.00008 0.00128 0.00030

O9 moved by -0.00296 0.00000 0.01470; energy -80862.490503
O1 0.00119 -0.00249 -0.00232
O2 -0.00217 -0.00043 0.00410
O3 0.00146 0.00258 -0.00513
O4 -0.00533 -0.01042 -0.01546
O5 -0.00231 0.00029 -0.00236
O6 0.00193 0.00146 0.00089
O7 -0.00147 0.00253 0.00132
O8 0.01061 -0.00248 0.00029
O9 -0.01099 -0.07101 -0.06336
O10 -0.00255 0.00152 0.00469
O11 -0.00176 -0.00022 -0.00021
O12 -0.00132 0.00038 -0.00210
O13 -0.00079 0.00273 0.00461
O14 0.00559 0.01564 0.00446
O15 -0.00047 -0.00133 0.00143
O16 0.00149 -0.00248 0.00387
O17 -0.00091 0.00003 0.00023
O18 0.00126 -0.00005 0.00138
O19 -0.00098 -0.00231 0.00365
O20 -0.00044 -0.00093 0.00207
O21 0.00244 0.00010 0.00199
O22 -0.00042 -0.00381 0.00458
O23 -0.00062 0.00125 0.00065
O24 0.00133 -0.00229 0.00022
K1 0.00145 0.00000 0.00240
K2 -0.00038 0.00018 -0.00103
K3 0.00164 -0.00031 -0.00156
V1 0.00113 -0.00231 0.00712
V2 -0.00110 0.00004 -0.00021
V3 0.00428 -0.00585 -0.00499
V4 0.00608 0.07713 0.06711
V5 0.00134 0.00078 -0.00523
V6 0.00012 -0.00233 -0.00707
V7 -0.00344 0.00752 -0.00306
V8 -0.00086 0.00119 -0.00442
Rb1 -0.00108 -0.00151 0.00141
Ag1 -0.00452 -0.00446 0.00091
Ag2 -0.00039 -0.00054 -0.00028
Ag3 -0.00039 0.00032 -0.00091
Au1 0.00135 0.00191 0.00033

O9 moved by 0.00296 0.00000 -0.01470; energy -80862.490472
O1 -0.00205 0.00418 0.00557
O2 -0.00114 -0.00134 -0.00059
O3 0.00181 -0.00427 0.00156
O4 0.00617 0.01211 0.01455
O5 -0.00208 0.00017 0.00023
O6 -0.00142 0.00137 0.00096
O7 0.00094 0.00031 -0.00314
O8 -0.00691 0.00231 0.00149
O9 0.00882 0.06502 0.06374
O10 0.00538 -0.00221 -0.00433
O11 -0.00116 -0.00044 -0.00007
O12 0.00190 -0.00243 0.00166
O13 0.00002 -0.00092 -0.00382
O14 -0.00536 -0.01576 -0.00307
O15 -0.00012 -0.00076 -0.00099
O16 -0.00061 0.00377 -0.00446
O17 -0.00226 -0.00012 -0.00192
O18 0.00023 -0.00040 -0.00008
O19 0.00061 0.00250 -0.00488
O20 0.00127 0.00257 -0.00525
O21 0.00201 0.00037 0.00014
O22 -0.00101 0.00348 -0.00599
O23 -0.00031 0.00004 -0.00013
O24 0.00026 -0.00111 -0.00270
K1 -0.00077 0.00035 -0.00254
K2 -0.00031 0.00015 0.00118
K3 -0.00165 -0.00010 0.00157
V1 0.00095 0.00275 -0.00722
V2 0.00179 -0.00038 0.00120
V3 -0.00490 0.00548 0.00401
V4 -0.00853 -0.07277 -0.06586
V5 0.00137 0.00030 0.00572
V6 -0.00125 0.00091 0.00483
V7 0.00463 -0.00898 0.00528
V8 -0.00125 -0.00066 0.00452
Rb1 0.00120 0.00044 -0.00116
Ag1 0.00474 0.00352 -0.00274
Ag2 -0.00004 -0.00025 0.00218
Ag3 0.00037 0.00001 0.00087
Au1 -0.00133 0.00075 -0.00032

O10 moved by 0.01103 -0.01017 0.00000; energy -80862.489063
O1 -0.00058 0.00234 0.00386
O2 0.00179 -0.01144 0.00523
O3 0.00182 -0.01435 0.01630
O4 0.00236 -0.00282 -0.00166
O5 -0.00430 0.00024 -0.00061
O6 0.00042 -0.00354 0.00103
O7 -0.02998 0.02357 -0.00402
O8 0.00089 -0.00072 -0.00106
O9 0.00146 -0.00235 -0.00259
O10 -0.12845 0.23051 0.02190
O11 0.00709 0.00217 -0.00004
O12 0.00143 -0.00309 0.00036
O13 0.00421 -0.01025 -0.01294
O14 0.00089 -0.00091 -0.00107
O15 0.00190 0.00016 0.00520
O16 0.00072 0.00178 -0.00021
O17 -0.00259 -0.00045 -0.00207
O18 -0.00008 -0.00035 0.00019
O19 0.00075 0.00121 -0.00274
O20 0.00019 -0.00093 0.00072
O21 -0.00161 -0.00147 0.00426
O22 -0.00129 -0.00006 -0.00087
O23 -0.00027 -0.00022 0.00022
O24 0.00137 -0.00342 -0.00127
K1 0.00068 -0.00120 0.00048
K2 -0.00038 -0.00002 -0.00008
K3 -0.00042 -0.00026 -0.00022
V1 0.00499 0.00413 -0.00802
V2 -0.00370 0.02112 0.00161
V3 0.00699 -0.22833 -0.02308
V4 -0.00358 0.00400 0.00617
V5 0.00117 0.00408 0.00697
V6 0.00078 0.00117 -0.00108
V7 0.00146 -0.00288 0.00139
V8 -0.00180 0.00728 -0.01518
Rb1 -0.00559 -0.00055 -0.00044
Ag1 0.00051 -0.00032 -0.00079
Ag2 0.00011 -0.00045 0.00219
Ag3 0.00031 0.00023 0.00052
Au1 0.14034 -0.01366 0.00146

O10 moved by -0.01103 0.01017 0.00000; energy -80862.488999
O1 -0.00026 -0.00069 -0.00063
O2 -0.00498 0.00942 -0.00161
O3 0.00155 0.01267 -0.01985
O4 -0.00153 0.00451 0.00087
O5 -0.00012 0.00024 -0.00151
O6 0.00010 0.00630 0.00083
O7 0.03024 -0.02110 0.00231
O8 0.00227 0.00064 0.00275
O9 -0.00304 -0.00105 0.00504
O10 0.13397 -0.23568 -0.02258
O11 -0.01030 -0.00295 -0.00021
O12 -0.00084 0.00100 -0.00078
O13 -0.00491 0.01210 0.01370
O14 -0.00052 0.00108 0.00232
O15 -0.00250 -0.00223 -0.00472
O16 0.00020 -0.00050 -0.00032
O17 -0.00058 0.00037 0.00038
O18 0.00156 -0.00010 0.00108
O19 -0.00112 -0.00104 0.00150
O20 0.00065 0.00257 -0.00391
O21 0.00599 0.00197 -0.00214
O22 -0.00019 -0.00040 -0.00041
O23 -0.00065 0.00149 0.00031
O24 0.00022 -0.00001 -0.00122
K1 -0.00001 0.00154 -0.00070
K2 -0.00033 0.00036 0.00026
K3 0.00042 -0.00015 0.00022
V1 -0.00288 -0.00361 0.00787
V2 0.00430 -0.02118 -0.00065
V3 -0.00441 0.23482 0.02303
V4 0.00085 -0.00289 -0.00663
V5 0.00158 -0.00295 -0.00642
V6 -0.00192 -0.00254 -0.00110
V7 -0.00031 0.00150 0.00077
V8 -0.00025 -0.00671 0.01516
Rb1 0.00561 -0.00048 0.00044
Ag1 -0.00009 -0.00047 -0.00112
Ag2 -0.00055 -0.00034 -0.00031
Ag3 -0.00031 0.00011 -0.00053
Au1 -0.14690 0.01432 -0.00149

O10 moved by 0.01103 0.01017 0.00000; energy -80862.488138
O1 -0.00015 0.00004 -0.00045
O2 -0.00416 -0.00135 -0.00629
O3 -0.00394 0.01943 -0.03954
O4 -0.00227 -0.00338 0.00774
O5 0.00553 0.00261 0.00262
O6 0.00196 0.00734 0.00215
O7 0.03641 0.02202 0.00872
O8 0.00093 0.00070 0.00300
O9 -0.00191 -0.00585 -0.00062
O10 -0.20634 -0.33065 -0.03465
O11 0.01085 -0.00676 0.00035
O12 -0.00074 0.00197 -0.00010
O13 -0.02141 0.01062 0.03430
O14 -0.00043 0.00076 0.00235
O15 -0.00373 -0.00814 0.00009
O16 -0.00014 -0.00090 -0.00062
O17 0.00130 0.00061 0.00046
O18 0.00199 0.00003 0.00114
O19 -0.00158 -0.00170 0.00393
O20 0.00051 0.00328 -0.00531
O21 -0.00097 0.00673 -0.01046
O22 -0.00008 -0.00035 -0.00026
O23 -0.00059 0.00170 0.00067
O24 0.00042 0.00201 -0.00162
K1 0.00092 0.00209 -0.00201
K2 -0.00027 0.00090 0.00214
K3 0.00043 -0.00016 0.00009
V1 -0.01107 -0.01099 0.01123
V2 0.00378 0.00944 -0.00136
V3 0.09012 0.28025 0.03009
V4 0.00251 0.00521 -0.00628
V5 -0.00168 -0.00939 -0.01337
V6 -0.00254 -0.00305 -0.00091
V7 -0.00012 0.00248 -0.00028
V8 0.00887 0.00215 0.01412
Rb1 -0.00209 0.00223 0.00117
Ag1 -0.00097 -0.00145 -0.00203
Ag2 -0.00245 -0.00158 -0.00152
Ag3 -0.00042 0.00002 -0.00075
Au1 0.10356 0.00104 0.00206

O10 moved by -0.01103 -0.01017 0.00000; energy -80862.488155
O1 -0.00068 0.00157 0.00360
O2 0.00087 -0.00032 0.00975
O3 0.00704 -0.02085 0.03497
O4 0.00304 0.00517 -0.00845
O5 -0.00979 -0.00211 -0.00472
O6 -0.00140 -0.00458 -0.00028
O7 -0.03552 -0.01834 -0.01015
O8 0.00226 -0.00077 -0.00126
O9 0.00027 0.00245 0.00319
O10 0.21647 0.30979 0.03182
O11 -0.01394 0.00639 -0.00063
O12 0.00129 -0.00396 -0.00035
O13 0.01998 -0.00863 -0.03243
O14 0.00077 -0.00056 -0.00105
O15 0.00307 0.00604 0.00022
O16 0.00105 0.00213 0.00009
O17 -0.00437 -0.00070 -0.00212
O18 -0.00048 -0.00048 0.00014
O19 0.00118 0.00182 -0.00504
O20 0.00034 -0.00157 0.00202
O21 0.00536 -0.00618 0.01255
O22 -0.00138 -0.00011 -0.00100
O23 -0.00034 -0.00039 -0.00013
O24 0.00112 -0.00530 -0.00089
K1 -0.00025 -0.00172 0.00173
K2 -0.00044 -0.00056 -0.00192
K3 -0.00042 -0.00025 -0.00008
V1 0.01290 0.01127 -0.01109
V2 -0.00328 -0.00969 0.00223
V3 -0.08887 -0.26145 -0.02841
V4 -0.00520 -0.00419 0.00559
V5 0.00433 0.01021 0.01351
V6 0.00136 0.00162 -0.00127
V7 0.00123 -0.00377 0.00241
V8 -0.01093 -0.00183 -0.01371
Rb1 0.00221 -0.00323 -0.00113
Ag1 0.00138 0.00066 0.00010
Ag2 0.00198 0.00081 0.00336
Ag3 0.00041 0.00032 0.00073
Au1 -0.11264 0.00122 -0.00188

O10 moved by -0.00296 0.00000 0.01470; energy -80862.490543
O1 -0.00078 0.00128 0.00345
O2 0.00050 -0.00606 -0.00212
O3 -0.00263 -0.01362 -0.00914
O4 -0.00001 0.00432 -0.00256
O5 -0.00180 0.00026 -0.00129
O6 -0.00088 0.00295 0.00024
O7 0.00189 -0.00124 -0.00204
O8 0.00165 0.00081 0.00286
O9 -0.00351 0.00124 0.00596
O10 0.04000 -0.02740 -0.04554
O11 -0.00398 -0.00009 -0.01052
O12 0.00038 -0.00141 0.00009
O13 0.00369 0.00896 -0.00194
O14 -0.00062 0.00196 0.00421
O15 0.00204 -0.00375 0.00614
O16 0.00044 0.00077 0.00063
O17 -0.00173 0.00012 -0.00078
O18 0.00095 -0.00016 0.00139
O19 -0.00050 -0.00080 0.00121
O20 -0.00018 -0.00185 0.00246
O21 0.00076 -0.00425 0.00821
O22 -0.00050 -0.00028 0.00007
O23 -0.00021 0.00015 0.00103
O24 0.00090 -0.00172 -0.00124
K1 -0.00211 0.00071 -0.00292
K2 0.00020 0.00002 -0.00039
K3 -0.00006 -0.00024 -0.00094
V1 0.00103 0.00139 -0.00221
V2 0.00200 -0.00452 0.00586
V3 0.00062 0.03796 0.03968
V4 0.00129 -0.00581 -0.00512
V5 0.00182 0.00022 -0.00143
V6 0.00005 -0.00041 -0.00552
V7 0.00067 -0.00048 -0.00171
V8 -0.00569 0.01105 -0.00728
Rb1 0.00153 -0.00087 0.00186
Ag1 0.00037 -0.00034 -0.00102
Ag2 -0.00036 -0.00015 0.00086
Ag3 -0.00009 0.00013 -0.00085
Au1 -0.03715 0.00108 0.02032

O10 moved by 0.00296 0.00000 -0.01470; energy -80862.490541
O1 -0.00006 0.00040 -0.00020
O2 -0.00376 0.00424 0.00558
O3 0.00591 0.01207 0.00584
O4 0.00080 -0.00259 0.00184
O5 -0.00264 0.00022 -0.00082
O6 0.00136 -0.00013 0.00164
O7 -0.00278 0.00413 0.00018
O8 0.00154 -0.00093 -0.00121
O9 0.00202 -0.00464 -0.00354
O10 -0.03738 0.02942 0.04710
O11 0.00092 -0.00057 0.01018
O12 0.00022 -0.00068 -0.00052
O13 -0.00442 -0.00700 0.00260
O14 0.00099 -0.00179 -0.00299
O15 -0.00256 0.00168 -0.00559
O16 0.00048 0.00052 -0.00115
O17 -0.00145 -0.00020 -0.00093
O18 0.00052 -0.00030 -0.00012
O19 0.00014 0.00099 -0.00247
O20 0.00102 0.00349 -0.00567
O21 0.00358 0.00455 -0.00586
O22 -0.00099 -0.00018 -0.00135
O23 -0.00072 0.00112 -0.00051
O24 0.00067 -0.00168 -0.00126
K1 0.00283 -0.00039 0.00277
K2 -0.00089 0.00031 0.00054
K3 0.00006 -0.00017 0.00094
V1 0.00110 -0.00088 0.00201
V2 -0.00126 0.00430 -0.00495
V3 -0.00155 -0.04134 -0.04174
V4 -0.00411 0.00697 0.00464
V5 0.00092 0.00087 0.00197
V6 -0.00118 -0.00095 0.00336
V7 0.00048 -0.00091 0.00388
V8 0.00345 -0.01042 0.00728
Rb1 -0.00151 -0.00021 -0.00187
Ag1 0.00006 -0.00043 -0.00091
Ag2 -0.00004 -0.00062 0.00110
Ag3 0.00009 0.00021 0.00086
Au1 0.03812 0.00146 -0.02065

O12 moved by 0.01103 -0.01017 0.00000; energy -80862.487204
O1 -0.00248 -0.02476 -0.04206
O2 -0.00192 -0.00307 -0.00194
O3 -0.01883 -0.01668 0.03649
O4 -0.00162 0.00084 -0.00482
O5 0.04762 0.00586 0.00606
O6 -0.00586 -0.00356 -0.01084
O7 0.00324 0.00122 0.00043
O8 0.00120 -0.00715 0.00262
O9 0.00952 0.00110 0.00115
O10 0.00109 -0.00406 0.00038
O11 -0.00483 0.00684 -0.00103
O12 -0.24483 0.47849 -0.06428
O13 -0.00163 0.00354 0.00504
O14 -0.00140 0.00303 0.00616
O15 -0.00036 -0.00202 0.00101
O16 -0.00024 -0.00211 -0.00093
O17 -0.00091 0.00005 -0.00050
O18 -0.00051 -0.00139 0.00269
O19 0.00010 0.00175 -0.00340
O20 -0.00008 0.00048 0.00000
O21 0.00360 -0.00018 0.00154
O22 0.00898 -0.00278 0.00367
O23 -0.00224 0.00378 -0.00045
O24 0.00018 0.00012 -0.00170
K1 0.00014 -0.00129 0.00101
K2 0.00017 0.00011 0.00006
K3 0.00052 -0.00284 -0.00415
V1 0.22126 -0.44174 0.06329
V2 0.01092 -0.00243 0.01298
V3 -0.00555 0.00859 -0.01686
V4 0.00017 -0.00192 -0.00161
V5 0.00048 -0.00313 -0.00078
V6 0.00355 -0.00405 -0.00579
V7 -0.01475 0.00821 0.01569
V8 -0.00299 0.00253 0.00000
Rb1 -0.00115 -0.00183 0.00380
Ag1 0.00104 -0.00133 -0.00020
Ag2 -0.00064 -0.00017 0.00022
Ag3 -0.00100 0.00129 -0.00102
Au1 0.00006 0.00064 -0.00193

O12 moved by -0.01103 0.01017 0.00000; energy -80862.487330
O1 0.00144 0.02613 0.04427
O2 -0.00137 0.00127 0.00541
O3 0.02145 0.01472 -0.03901
O4 0.00239 0.00088 0.00401
O5 -0.05012 -0.00561 -0.00802
O6 0.00637 0.00637 0.01276
O7 -0.00364 0.00160 -0.00226
O8 0.00202 0.00710 -0.00095
O9 -0.01113 -0.00456 0.00135
O10 0.00180 0.00328 -0.00010
O11 0.00180 -0.00752 0.00061
O12 0.23369 -0.44801 0.05748
O13 0.00083 -0.00168 -0.00415
O14 0.00177 -0.00286 -0.00489
O15 -0.00023 -0.00008 -0.00056
O16 0.00115 0.00333 0.00039
O17 -0.00225 -0.00013 -0.00119
O18 0.00200 0.00090 -0.00138
O19 -0.00046 -0.00154 0.00212
O20 0.00090 0.00116 -0.00317
O21 0.00087 0.00064 0.00060
O22 -0.01035 0.00232 -0.00495
O23 0.00125 -0.00249 0.00102
O24 0.00138 -0.00348 -0.00080
K1 0.00064 0.00161 -0.00114
K2 -0.00085 0.00022 0.00009
K3 -0.00060 0.00243 0.00399
V1 -0.20642 0.40831 -0.05728
V2 -0.01015 0.00228 -0.01184
V3 0.00471 -0.00871 0.01559
V4 -0.00296 0.00310 0.00109
V5 0.00223 0.00414 0.00126
V6 -0.00462 0.00273 0.00351
V7 0.01561 -0.00947 -0.01332
V8 0.00084 -0.00199 0.00012
Rb1 0.00109 0.00080 -0.00372
Ag1 -0.00231 0.00234 -0.00151
Ag2 0.00021 -0.00061 0.00168
Ag3 0.00100 -0.00094 0.00102
Au1 -0.00001 0.00199 0.00189

O12 moved by 0.01103 0.01017 0.00000; energy -80862.490184
O1 -0.00715 0.01239 0.01180
O2 -0.00151 0.00046 0.00363
O3 -0.00203 0.01024 -0.01025
O4 0.00298 0.00633 0.00114
O5 -0.02577 -0.03615 0.00032
O6 -0.00008 0.00291 0.00459
O7 -0.00122 0.00130 -0.00158
O8 0.00266 0.00338 0.00082
O9 0.00298 0.00184 0.00178
O10 0.00194 0.00101 0.00004
O11 0.00067 -0.00149 0.00391
O12 0.02534 -0.17599 0.01653
O13 0.00015 -0.00012 -0.00117
O14 0.00233 0.00222 0.00097
O15 -0.00003 -0.00041 0.00026
O16 0.00100 0.00202 0.00004
O17 -0.00199 -0.00014 -0.00095
O18 0.00116 0.00038 -0.00070
O19 -0.00024 -0.00100 0.00079
O20 0.00082 0.00125 -0.00214
O21 0.00187 0.00036 0.00098
O22 -0.00262 -0.00032 -0.00041
O23 0.00083 0.00103 -0.00115
O24 0.00084 -0.00249 -0.00117
K1 -0.00267 -0.00061 -0.00032
K2 -0.00064 0.00016 -0.00005
K3 0.00154 0.00203 0.00092
V1 0.00203 0.19297 -0.02364
V2 -0.00215 -0.00368 -0.00862
V3 0.00007 -0.00257 0.00512
V4 -0.00723 -0.00926 0.00017
V5 0.00207 0.00206 0.00045
V6 -0.00309 -0.00325 0.00138
V7 0.00351 -0.00246 -0.00451
V8 -0.00052 -0.00106 -0.00040
Rb1 -0.00057 0.00032 0.00126
Ag1 0.00554 -0.00488 -0.00158
Ag2 -0.00001 -0.00035 0.00121
Ag3 0.00028 -0.00012 0.00030
Au1 -0.00108 0.00166 0.00024

O12 moved by -0.01103 -0.01017 0.00000; energy -80862.490209
O1 0.00647 -0.01066 -0.00832
O2 -0.00178 -0.00219 -0.00008
O3 0.00559 -0.01199 0.00654
O4 -0.00215 -0.00441 -0.00177
O5 0.02151 0.03667 -0.00242
O6 0.00055 -0.00008 -0.00270
O7 0.00069 0.00151 -0.00029
O8 0.00047 -0.00341 0.00087
O9 -0.00461 -0.00521 0.00072
O10 0.00097 -0.00167 0.00023
O11 -0.00356 0.00073 -0.00415
O12 -0.02736 0.17365 -0.01716
O13 -0.00091 0.00191 0.00190
O14 -0.00195 -0.00203 0.00021
O15 -0.00055 -0.00166 0.00018
O16 -0.00006 -0.00070 -0.00055
O17 -0.00119 0.00005 -0.00075
O18 0.00032 -0.00082 0.00195
O19 -0.00013 0.00117 -0.00200
O20 0.00002 0.00043 -0.00111
O21 0.00257 0.00011 0.00115
O22 0.00110 -0.00013 -0.00088
O23 -0.00173 0.00023 0.00165
O24 0.00073 -0.00093 -0.00132
K1 0.00331 0.00095 0.00017
K2 -0.00006 0.00017 0.00020
K3 -0.00155 -0.00242 -0.00096
V1 0.00184 -0.19214 0.02368
V2 0.00287 0.00338 0.00933
V3 -0.00076 0.00218 -0.00592
V4 0.00449 0.01020 -0.00067
V5 0.00068 -0.00095 0.00007
V6 0.00191 0.00187 -0.00345
V7 -0.00226 0.00101 0.00657
V8 -0.00158 0.00153 0.00054
Rb1 0.00055 -0.00137 -0.00126
Ag1 -0.00484 0.00395 -0.00037
Ag2 -0.00041 -0.00043 0.00072
Ag3 -0.00027 0.00046 -0.00029
Au1 0.00108 0.00098 -0.00024

O12 moved by -0.00296 0.00000 0.01470; energy -80862.490573
O1 -0.00914 0.01801 -0.00478
O2 -0.00197 0.00179 0.00641
O3 0.01116 -0.01309 -0.00369
O4 0.00208 0.00394 -0.00497
O5 0.00137 0.00489 -0.00344
O6 0.00269 0.00514 0.00728
O7 -0.00041 0.00130 -0.00064
O8 0.00088 -0.00053 -0.00088
O9 -0.00303 -0.00320 -0.00076
O10 0.00190 -0.00035 0.00051
O11 0.00202 0.00246 0.00602
O12 0.00041 0.01470 -0.04944
O13 -0.00094 0.00246 0.00370
O14 0.00134 -0.00164 -0.00257
O15 0.00022 -0.00046 0.00171
O16 0.00090 0.00150 0.00034
O17 -0.00125 -0.00002 0.00008
O18 -0.00071 -0.00155 0.00249
O19 -0.00105 -0.00104 0.00279
O20 0.00008 -0.00052 0.00207
O21 0.00252 0.00006 0.00192
O22 0.00042 -0.00084 -0.00090
O23 -0.00185 -0.00085 0.00215
O24 0.00084 -0.00208 0.00001
K1 0.00134 0.00030 0.00155
K2 -0.00043 0.00015 -0.00106
K3 -0.00192 0.00062 -0.00053
V1 -0.00252 -0.03256 0.05363
V2 -0.00599 -0.00771 -0.00357
V3 0.00031 0.00010 -0.00419
V4 -0.00051 0.00265 0.00693
V5 0.00181 0.00061 -0.00439
V6 0.00276 0.00315 -0.00378
V7 0.00098 -0.00214 -0.00293
V8 -0.00092 -0.00061 -0.00527
Rb1 0.00253 -0.00059 -0.00259
Ag1 -0.00417 0.00384 0.00127
Ag2 -0.00026 -0.00029 -0.00020
Ag3 0.00002 0.00049 -0.00018
Au1 -0.00149 0.00185 -0.00008

O12 moved by 0.00296 0.00000 -0.01470; energy -80862.490576
O1 0.00831 -0.01656 0.00819
O2 -0.00131 -0.00354 -0.00290
O3 -0.00775 0.01114 -0.00001
O4 -0.00128 -0.00210 0.00416
O5 -0.00641 -0.00460 0.00131
O6 -0.00217 -0.00219 -0.00526
O7 -0.00012 0.00152 -0.00125
O8 0.00223 0.00043 0.00260
O9 0.00145 -0.00017 0.00325
O10 0.00101 -0.00033 -0.00025
O11 -0.00483 -0.00317 -0.00616
O12 0.00185 -0.02025 0.05029
O13 0.00018 -0.00069 -0.00298
O14 -0.00098 0.00185 0.00386
O15 -0.00082 -0.00163 -0.00130
O16 0.00002 -0.00021 -0.00086
O17 -0.00192 -0.00006 -0.00178
O18 0.00222 0.00112 -0.00125
O19 0.00069 0.00121 -0.00403
O20 0.00075 0.00218 -0.00530
O21 0.00191 0.00041 0.00020
O22 -0.00191 0.00041 -0.00034
O23 0.00096 0.00212 -0.00163
O24 0.00074 -0.00134 -0.00250
K1 -0.00064 0.00005 -0.00172
K2 -0.00027 0.00019 0.00121
K3 0.00183 -0.00107 0.00023
V1 0.00331 0.03725 -0.05484
V2 0.00661 0.00735 0.00444
V3 -0.00102 -0.00044 0.00336
V4 -0.00218 -0.00162 -0.00746
V5 0.00093 0.00050 0.00494
V6 -0.00397 -0.00457 0.00162
V7 0.00020 0.00073 0.00504
V8 -0.00117 0.00110 0.00542
Rb1 -0.00252 -0.00047 0.00260
Ag1 0.00477 -0.00478 -0.00331
Ag2 -0.00016 -0.00049 0.00214
Ag3 -0.00001 -0.00016 0.00017
Au1 0.00148 0.00081 0.00010

O14 moved by 0.01103 -0.01017 0.00000; energy -80862.489553
O1 0.00792 0.00142 0.00583
O2 -0.00045 -0.00628 -0.00900
O3 0.00227 -0.00014 -0.00256
O4 -0.00418 0.02220 -0.01967
O5 0.00016 -0.00202 0.00015
O6 0.00009 0.00175 -0.00078
O7 -0.00012 0.00127 -0.00249
O8 0.03467 -0.00095 0.00437
O9 -0.00927 -0.02601 -0.00711
O10 0.00166 -0.00187 -0.00171
O11 -0.00197 0.00234 -0.00109
O12 -0.00177 0.00140 0.00142
O13 0.00013 -0.00134 -0.00425
O14 -0.12794 0.13315 0.16125
O15 0.00008 0.00051 -0.00112
O16 0.00291 -0.00522 0.00371
O17 -0.00333 -0.00037 -0.00329
O18 -0.02231 0.00751 0.00613
O19 -0.00018 -0.00288 0.00173
O20 0.00539 0.01233 -0.02242
O21 0.00054 0.00123 -0.00083
O22 0.00003 -0.00099 0.00308
O23 0.00163 -0.02034 -0.01458
O24 0.00108 -0.00355 -0.00344
K1 -0.00116 0.00055 -0.00377
K2 -0.00138 0.00039 0.00158
K3 0.00157 -0.00244 -0.00203
V1 -0.00238 -0.00281 -0.00604
V2 -0.00299 -0.00502 0.01603
V3 -0.00141 0.00209 0.00433
V4 0.09166 -0.06976 -0.10351
V5 0.00374 0.00471 0.00475
V6 0.03010 -0.04768 -0.01807
V7 -0.00216 0.00769 -0.00240
V8 -0.00103 -0.00407 0.01514
Rb1 0.00099 -0.00063 0.00277
Ag1 0.00047 0.00057 -0.00145
Ag2 0.00050 -0.00055 0.00324
Ag3 -0.00332 0.00228 -0.00422
Au1 -0.00026 0.00144 0.00034

O14 moved by -0.01103 0.01017 0.00000; energy -80862.489529
O1 -0.00869 0.00025 -0.00266
O2 -0.00286 0.00459 0.01264
O3 0.00102 -0.00162 -0.00093
O4 0.00513 -0.02084 0.01911
O5 -0.00464 0.00250 -0.00229
O6 0.00041 0.00106 0.00267
O7 -0.00038 0.00154 0.00065
O8 -0.03241 0.00085 -0.00256
O9 0.00786 0.02317 0.00984
O10 0.00125 0.00120 0.00201
O11 -0.00094 -0.00306 0.00084
O12 0.00236 -0.00346 -0.00190
O13 -0.00091 0.00317 0.00508
O14 0.13222 -0.13502 -0.16761
O15 -0.00066 -0.00258 0.00159
O16 -0.00200 0.00650 -0.00429
O17 0.00018 0.00029 0.00162
O18 0.02358 -0.00783 -0.00473
O19 -0.00019 0.00308 -0.00299
O20 -0.00465 -0.01072 0.01936
O21 0.00391 -0.00076 0.00299
O22 -0.00150 0.00053 -0.00440
O23 -0.00279 0.02143 0.01462
O24 0.00049 0.00016 0.00096
K1 0.00214 -0.00064 0.00387
K2 0.00070 -0.00006 -0.00145
K3 -0.00154 0.00206 0.00204
V1 0.00456 0.00327 0.00595
V2 0.00379 0.00476 -0.01528
V3 0.00069 -0.00243 -0.00533
V4 -0.09798 0.07323 0.11003
V5 -0.00104 -0.00366 -0.00427
V6 -0.03092 0.04624 0.01601
V7 0.00329 -0.00907 0.00466
V8 -0.00109 0.00458 -0.01519
Rb1 -0.00100 -0.00042 -0.00280
Ag1 -0.00006 -0.00135 -0.00048
Ag2 -0.00092 -0.00023 -0.00133
Ag3 0.00336 -0.00197 0.00432
Au1 0.00027 0.00121 -0.00035

O14 moved by 0.01103 0.01017 0.00000; energy -80862.489946
O1 0.00703 -0.00092 0.00002
O2 -0.00207 0.00090 0.00519
O3 0.00215 -0.00224 0.00116
O4 -0.00008 -0.00426 0.00095
O5 -0.00121 0.00072 -0.00116
O6 0.00046 0.00130 0.00169
O7 0.00018 0.00144 -0.00029
O8 -0.00035 -0.00699 -0.00857
O9 -0.01439 -0.00650 0.01352
O10 0.00135 -0.00023 0.00080
O11 -0.00139 -0.00052 0.00025
O12 0.00292 0.00057 -0.00001
O13 -0.00068 0.00193 0.00239
O14 -0.09417 -0.09372 -0.06435
O15 -0.00045 -0.00223 0.00030
O16 -0.00202 0.00128 -0.00165
O17 -0.00067 0.00015 0.00003
O18 0.01774 0.00159 0.01237
O19 0.00086 0.00194 -0.00345
O20 -0.00899 -0.01439 0.00367
O21 0.00274 -0.00038 0.00181
O22 0.00112 0.00187 -0.00156
O23 -0.00956 0.01713 0.00333
O24 0.00038 -0.00003 -0.00027
K1 0.00253 0.00292 0.00091
K2 0.00030 0.00022 -0.00036
K3 -0.00205 -0.00265 0.00206
V1 -0.00340 -0.00066 -0.00304
V2 0.00037 0.00006 -0.00326
V3 -0.00060 0.00015 -0.00379
V4 0.06544 0.01555 -0.04266
V5 -0.00061 -0.00258 -0.00074
V6 0.04332 0.08719 0.08761
V7 -0.00213 -0.00160 0.00613
V8 -0.00160 0.00278 -0.00587
Rb1 -0.00009 -0.00075 -0.00130
Ag1 -0.00033 -0.00164 -0.00116
Ag2 -0.00081 -0.00041 -0.00039
Ag3 -0.00121 0.00164 -0.00003
Au1 -0.00004 0.00132 -0.00026

O14 moved by -0.01103 -0.01017 0.00000; energy -80862.489943
O1 -0.00777 0.00254 0.00323
O2 -0.00122 -0.00269 -0.00174
O3 0.00114 0.00047 -0.00466
O4 0.00086 0.00620 -0.00189
O5 -0.00319 -0.00026 -0.00096
O6 0.00006 0.00152 0.00017
O7 -0.00069 0.00137 -0.00159
O8 0.00350 0.00704 0.01036
O9 0.01265 0.00300 -0.01097
O10 0.00156 -0.00047 -0.00054
O11 -0.00153 -0.00015 -0.00052
O12 -0.00231 -0.00265 -0.00039
O13 -0.00009 -0.00015 -0.00166
O14 0.09268 0.09509 0.07069
O15 -0.00016 0.00014 0.00011
O16 0.00294 -0.00004 0.00115
O17 -0.00251 -0.00023 -0.00174
O18 -0.01656 -0.00209 -0.01151
O19 -0.00121 -0.00178 0.00221
O20 0.00992 0.01625 -0.00693
O21 0.00169 0.00085 0.00030
O22 -0.00262 -0.00231 0.00031
O23 0.00878 -0.01609 -0.00292
O24 0.00120 -0.00340 -0.00224
K1 -0.00183 -0.00259 -0.00107
K2 -0.00100 0.00011 0.00052
K3 0.00228 0.00243 -0.00222
V1 0.00543 0.00118 0.00282
V2 0.00033 -0.00041 0.00430
V3 -0.00013 -0.00043 0.00289
V4 -0.06685 -0.01423 0.04136
V5 0.00335 0.00369 0.00131
V6 -0.04404 -0.09013 -0.09352
V7 0.00329 0.00028 -0.00398
V8 -0.00049 -0.00227 0.00610
Rb1 0.00009 -0.00030 0.00132
Ag1 0.00074 0.00085 -0.00079
Ag2 0.00040 -0.00037 0.00235
Ag3 0.00126 -0.00136 0.00005
Au1 0.00004 0.00133 0.00026

O14 moved by -0.00296 0.00000 0.01470; energy -80862.488172
O1 -0.00116 -0.00317 -0.01291
O2 -0.00422 0.01068 0.02519
O3 0.00251 -0.00330 0.00396
O4 -0.00820 -0.02260 0.04844
O5 -0.00594 0.00245 -0.00273
O6 -0.00008 0.00092 0.00414
O7 0.00034 0.00157 0.00238
O8 -0.04339 -0.00518 -0.01840
O9 0.01631 0.03774 0.00732
O10 0.00144 0.00231 0.00390
O11 0.00020 -0.00551 0.00211
O12 0.00415 -0.00529 -0.00292
O13 -0.00178 0.00638 0.01156
O14 0.10062 -0.17256 -0.35748
O15 -0.00121 -0.00404 0.00363
O16 -0.00083 -0.00438 -0.00505
O17 0.00193 0.00046 0.00383
O18 0.04285 -0.00325 0.00564
O19 -0.00065 0.00397 -0.00285
O20 -0.01151 -0.01463 0.04614
O21 0.00563 -0.00142 0.00554
O22 -0.00160 0.00181 -0.00784
O23 -0.01837 0.04052 -0.01433
O24 0.00009 0.00171 0.00304
K1 0.00348 -0.00182 0.00923
K2 0.00131 -0.00023 -0.00349
K3 -0.00099 0.00123 0.00686
V1 0.00231 0.00553 0.00845
V2 0.00636 0.00985 -0.03212
V3 0.00047 -0.00331 -0.01358
V4 -0.09674 0.06096 0.16291
V5 -0.00279 -0.00712 -0.01045
V6 0.00869 0.06499 0.14317
V7 0.00293 -0.00115 0.01469
V8 -0.00078 0.00875 -0.03375
Rb1 -0.00148 -0.00094 -0.00579
Ag1 0.00012 -0.00181 0.00100
Ag2 -0.00170 -0.00017 -0.00433
Ag3 0.00186 -0.00130 0.00610
Au1 -0.00020 0.00133 -0.00123

O14 moved by 0.00296 0.00000 -0.01470; energy -80862.488172
O1 0.00011 0.00484 0.01610
O2 0.00093 -0.01241 -0.02163
O3 0.00076 0.00158 -0.00755
O4 0.00884 0.02404 -0.04841
O5 0.00145 -0.00195 0.00058
O6 0.00053 0.00189 -0.00228
O7 -0.00085 0.00125 -0.00423
O8 0.04535 0.00490 0.01923
O9 -0.01730 -0.04001 -0.00477
O10 0.00146 -0.00298 -0.00362
O11 -0.00306 0.00471 -0.00236
O12 -0.00358 0.00324 0.00241
O13 0.00100 -0.00456 -0.01076
O14 -0.08884 0.17382 0.35742
O15 0.00068 0.00206 -0.00316
O16 0.00181 0.00549 0.00456
O17 -0.00507 -0.00054 -0.00549
O18 -0.04252 0.00308 -0.00424
O19 0.00026 -0.00384 0.00169
O20 0.01251 0.01633 -0.05012
O21 -0.00127 0.00190 -0.00340
O22 0.00005 -0.00230 0.00655
O23 0.01792 -0.04004 0.01554
O24 0.00148 -0.00514 -0.00552
K1 -0.00262 0.00190 -0.00926
K2 -0.00201 0.00056 0.00361
K3 0.00118 -0.00147 -0.00702
V1 -0.00004 -0.00505 -0.00840
V2 -0.00554 -0.00996 0.03288
V3 -0.00117 0.00295 0.01266
V4 0.08541 -0.05337 -0.15183
V5 0.00553 0.00825 0.01090
V6 -0.01178 -0.07387 -0.15581
V7 -0.00167 -0.00012 -0.01259
V8 -0.00128 -0.00844 0.03395
Rb1 0.00146 -0.00009 0.00577
Ag1 0.00025 0.00101 -0.00293
Ag2 0.00130 -0.00062 0.00628
Ag3 -0.00186 0.00159 -0.00598
Au1 0.00020 0.00132 0.00124

O16 moved by 0.01103 -0.01017 0.00000; energy -80862.489940
O1 -0.00005 -0.01264 -0.01095
O2 -0.00115 -0.00199 0.00022
O3 0.00218 0.00046 -0.00387
O4 0.00021 -0.00046 0.00147
O5 -0.00326 -0.00044 -0.00204
O6 -0.00030 0.00135 0.00066
O7 -0.00069 0.00151 -0.00116
O8 -0.00035 -0.00194 0.00397
O9 0.00053 -0.00085 0.00448
O10 0.00147 0.00053 0.00003
O11 -0.00133 -0.00113 -0.00026
O12 0.00085 -0.00243 -0.00037
O13 -0.00049 0.00198 0.00177
O14 0.00260 -0.00592 0.00360
O15 0.00112 -0.00131 -0.00160
O16 0.02298 0.22172 0.03166
O17 -0.00364 0.00028 -0.00055
O18 0.00147 -0.00337 0.00068
O19 -0.00557 -0.01250 0.01263
O20 0.00259 -0.00175 -0.00183
O21 0.00306 -0.00099 -0.00144
O22 -0.02899 0.03427 -0.00240
O23 0.00303 -0.00322 0.00068
O24 0.00136 -0.00335 -0.00082
K1 -0.00033 -0.00054 0.00092
K2 0.00225 -0.00291 0.00326
K3 -0.00494 0.00049 -0.00082
V1 0.00066 0.00319 0.00681
V2 0.00138 0.00155 0.00046
V3 0.00047 -0.00195 0.00018
V4 -0.00177 0.00469 -0.00985
V5 0.00536 0.00259 -0.00645
V6 -0.00577 0.01005 -0.00075
V7 0.00214 -0.23508 -0.03331
V8 -0.00458 0.00329 0.00421
Rb1 -0.00037 -0.00055 0.00000
Ag1 0.00044 -0.00028 -0.00040
Ag2 0.00005 -0.00009 0.00138
Ag3 0.00715 0.00637 -0.00058
Au1 0.00023 0.00133 0.00039

O16 moved by -0.01103 0.01017 0.00000; energy -80862.489949
O1 -0.00053 0.01438 0.01406
O2 -0.00213 0.00021 0.00326
O3 0.00111 -0.00221 0.00033
O4 0.00056 0.00223 -0.00220
O5 -0.00119 0.00091 -0.00009
O6 0.00080 0.00146 0.00121
O7 0.00017 0.00130 -0.00071
O8 0.00347 0.00185 -0.00226
O9 -0.00209 -0.00251 -0.00195
O10 0.00145 -0.00120 0.00023
O11 -0.00157 0.00042 -0.00001
O12 -0.00024 0.00032 -0.00007
O13 -0.00029 -0.00018 -0.00099
O14 -0.00217 0.00595 -0.00222
O15 -0.00169 -0.00077 0.00200
O16 -0.02611 -0.22295 -0.03302
O17 0.00044 -0.00037 -0.00116
O18 -0.00002 0.00286 0.00059
O19 0.00534 0.01264 -0.01365
O20 -0.00172 0.00337 -0.00145
O21 0.00136 0.00145 0.00353
O22 0.02780 -0.03495 0.00120
O23 -0.00399 0.00446 -0.00015
O24 0.00022 -0.00009 -0.00166
K1 0.00100 0.00087 -0.00106
K2 -0.00298 0.00322 -0.00324
K3 0.00488 -0.00091 0.00081
V1 0.00149 -0.00261 -0.00684
V2 -0.00064 -0.00183 0.00047
V3 -0.00119 0.00162 -0.00110
V4 -0.00093 -0.00358 0.00913
V5 -0.00253 -0.00142 0.00689
V6 0.00460 -0.01125 -0.00140
V7 0.00214 0.23628 0.03627
V8 0.00243 -0.00277 -0.00395
Rb1 0.00036 -0.00049 0.00000
Ag1 -0.00002 -0.00050 -0.00153
Ag2 -0.00047 -0.00068 0.00055
Ag3 -0.00689 -0.00594 0.00057
Au1 -0.00023 0.00131 -0.00038

O16 moved by 0.01103 0.01017 0.00000; energy -80862.487546
O1 -0.02605 0.00951 0.03660
O2 -0.00180 0.00001 0.00442
O3 0.00066 -0.00352 0.00328
O4 0.00054 0.00320 -0.00356
O5 0.00072 0.00152 0.00052
O6 0.00140 0.00159 0.00138
O7 0.00038 0.00135 -0.00057
O8 -0.00098 0.00597 -0.01081
O9 -0.00359 -0.00726 -0.00074
O10 0.00111 -0.00215 0.00014
O11 -0.00151 0.00078 0.00038
O12 -0.00044 0.00171 0.00057
O13 -0.00011 -0.00048 -0.00195
O14 -0.00223 0.00071 -0.00430
O15 -0.00217 -0.00404 -0.00016
O16 -0.19102 -0.46772 -0.08702
O17 0.00785 0.00208 0.00312
O18 0.00000 0.00688 0.00191
O19 -0.00175 0.02515 -0.04283
O20 -0.00150 -0.00152 0.00303
O21 -0.00005 0.00185 0.00396
O22 0.04389 0.00295 0.01354
O23 0.00895 -0.00192 -0.00042
O24 0.00005 0.00119 -0.00194
K1 -0.00118 0.00153 0.00373
K2 0.00025 0.00258 -0.00225
K3 -0.00030 0.00152 0.00147
V1 -0.00165 -0.00752 -0.01550
V2 -0.00172 -0.00281 -0.00005
V3 -0.00151 0.00339 -0.00201
V4 0.00623 0.00029 0.01142
V5 -0.01305 -0.00771 0.01477
V6 0.00235 0.00071 -0.00162
V7 0.17555 0.42849 0.08106
V8 0.00402 0.00294 -0.00498
Rb1 0.00056 -0.00042 -0.00009
Ag1 -0.00162 -0.00108 -0.00374
Ag2 -0.00099 -0.00143 -0.00012
Ag3 0.00110 0.00038 -0.00012
Au1 -0.00038 0.00131 -0.00052

O16 moved by -0.01103 -0.01017 0.00000; energy -80862.487646
O1 0.02446 -0.00782 -0.03247
O2 -0.00150 -0.00174 -0.00085
O3 0.00261 0.00169 -0.00666
O4 0.00023 -0.00138 0.00278
O5 -0.00507 -0.00105 -0.00261
O6 -0.00089 0.00122 0.00049
O7 -0.00087 0.00146 -0.00129
O8 0.00419 -0.00606 0.01257
O9 0.00199 0.00389 0.00314
O10 0.00180 0.00143 0.00013
O11 -0.00140 -0.00145 -0.00064
O12 0.00098 -0.00370 -0.00099
O13 -0.00066 0.00225 0.00269
O14 0.00259 -0.00046 0.00548
O15 0.00155 0.00198 0.00065
O16 0.18569 0.43945 0.07890
O17 -0.01092 -0.00216 -0.00482
O18 0.00152 -0.00739 -0.00066
O19 0.00125 -0.02468 0.04068
O20 0.00234 0.00320 -0.00624
O21 0.00449 -0.00134 -0.00179
O22 -0.04371 -0.00295 -0.01450
O23 -0.00993 0.00327 0.00093
O24 0.00150 -0.00451 -0.00058
K1 0.00183 -0.00119 -0.00382
K2 -0.00102 -0.00226 0.00225
K3 0.00042 -0.00194 -0.00143
V1 0.00368 0.00785 0.01503
V2 0.00242 0.00246 0.00095
V3 0.00076 -0.00362 0.00102
V4 -0.00897 0.00065 -0.01178
V5 0.01554 0.00870 -0.01408
V6 -0.00352 -0.00217 -0.00053
V7 -0.16695 -0.39919 -0.07172
V8 -0.00607 -0.00251 0.00500
Rb1 -0.00054 -0.00062 0.00009
Ag1 0.00202 0.00031 0.00177
Ag2 0.00057 0.00064 0.00204
Ag3 -0.00277 -0.00165 0.00037
Au1 0.00037 0.00135 0.00051

O16 moved by -0.00296 0.00000 0.01470; energy -80862.490501
O1 0.00636 0.01768 0.00475
O2 -0.00162 0.00083 0.00614
O3 0.00117 -0.00276 0.00210
O4 -0.00020 -0.00166 0.00379
O5 -0.00183 0.00051 -0.00037
O6 0.00081 0.00139 0.00178
O7 0.00003 0.00143 -0.00018
O8 0.00239 -0.00383 0.00668
O9 0.00052 -0.00479 0.00550
O10 0.00130 -0.00051 0.00099
O11 -0.00123 -0.00072 0.00063
O12 0.00007 -0.00054 0.00025
O13 -0.00100 0.00173 0.00310
O14 0.00194 -0.00311 -0.00358
O15 -0.00164 -0.00012 0.00211
O16 -0.01066 -0.05020 -0.06118
O17 -0.00001 0.00034 -0.00093
O18 0.00033 0.00012 -0.00087
O19 -0.00692 -0.01430 -0.01316
O20 0.00148 0.00306 -0.00500
O21 -0.00017 0.00245 0.00414
O22 0.00593 -0.00247 -0.00180
O23 -0.00237 0.00228 -0.00156
O24 0.00101 -0.00203 -0.00078
K1 0.00307 0.00016 -0.00247
K2 -0.00066 -0.00126 0.00391
K3 0.00142 -0.00042 0.00215
V1 0.00167 -0.00098 -0.00592
V2 0.00025 0.00012 -0.00482
V3 -0.00024 0.00033 -0.00492
V4 -0.00596 0.00870 -0.00420
V5 0.00059 0.00142 -0.00218
V6 -0.00028 -0.00319 0.00594
V7 0.00664 0.05844 0.06401
V8 0.00342 -0.00371 -0.00310
Rb1 -0.00006 -0.00050 -0.00107
Ag1 -0.00002 -0.00035 -0.00176
Ag2 -0.00025 -0.00074 0.00077
Ag3 -0.00498 -0.00419 0.00156
Au1 -0.00026 0.00134 -0.00043

O16 moved by 0.00296 0.00000 -0.01470; energy -80862.490502
O1 -0.00706 -0.01572 -0.00168
O2 -0.00167 -0.00259 -0.00267
O3 0.00213 0.00103 -0.00565
O4 0.00098 0.00345 -0.00455
O5 -0.00262 -0.00005 -0.00178
O6 -0.00031 0.00142 0.00008
O7 -0.00055 0.00138 -0.00170
O8 0.00074 0.00361 -0.00485
O9 -0.00204 0.00139 -0.00292
O10 0.00162 -0.00017 -0.00073
O11 -0.00168 0.00002 -0.00090
O12 0.00052 -0.00155 -0.00069
O13 0.00024 0.00007 -0.00233
O14 -0.00154 0.00326 0.00479
O15 0.00108 -0.00196 -0.00169
O16 0.01270 0.05441 0.06275
O17 -0.00317 -0.00044 -0.00074
O18 0.00110 -0.00057 0.00215
O19 0.00650 0.01465 0.01209
O20 -0.00065 -0.00145 0.00184
O21 0.00466 -0.00203 -0.00208
O22 -0.00796 0.00214 0.00043
O23 0.00145 -0.00103 0.00208
O24 0.00056 -0.00139 -0.00171
K1 -0.00235 0.00017 0.00232
K2 -0.00025 0.00167 -0.00420
K3 -0.00141 -0.00001 -0.00218
V1 0.00045 0.00152 0.00587
V2 0.00051 -0.00041 0.00577
V3 -0.00049 -0.00065 0.00403
V4 0.00315 -0.00753 0.00362
V5 0.00219 -0.00030 0.00265
V6 -0.00082 0.00186 -0.00813
V7 -0.00613 -0.06350 -0.06341
V8 -0.00563 0.00426 0.00326
Rb1 0.00006 -0.00055 0.00108
Ag1 0.00045 -0.00042 -0.00014
Ag2 -0.00016 -0.00003 0.00116
Ag3 0.00516 0.00468 -0.00167
Au1 0.00026 0.00131 0.00044

O18 moved by 0.01103 -0.01017 0.00000; energy -80862.488597
O1 0.00194 -0.00144 -0.00205
O2 -0.00154 -0.00111 0.00078
O3 0.00196 -0.00110 -0.00094
O4 0.00000 0.00016 0.00161
O5 -0.00338 -0.00044 -0.00066
O6 -0.00017 0.00142 0.00101
O7 -0.00112 0.00164 -0.00175
O8 -0.00544 -0.00188 -0.00384
O9 -0.00011 -0.00033 0.00165
O10 0.00161 0.00059 0.00028
O11 -0.00139 -0.00085 0.00003
O12 0.00012 -0.00099 -0.00045
O13 -0.00063 0.00215 0.00239
O14 -0.00734 0.02501 0.03370
O15 0.00242 0.00403 0.00121
O16 -0.00136 -0.00527 -0.00116
O17 0.00649 -0.00324 0.00435
O18 -0.38814 0.04330 -0.07666
O19 0.00174 -0.00190 0.00055
O20 0.01213 0.02343 -0.03650
O21 -0.00550 -0.00135 0.00261
O22 0.00907 0.00213 -0.00391
O23 0.02515 -0.02312 0.00914
O24 0.00047 -0.00586 -0.00359
K1 -0.00118 0.00066 -0.00221
K2 -0.00189 0.00184 0.00026
K3 -0.00291 -0.00700 0.00122
V1 0.00237 0.00150 0.00048
V2 0.00132 0.00104 -0.00009
V3 0.00003 -0.00130 -0.00205
V4 0.00817 -0.00469 -0.01077
V5 -0.00381 0.00453 -0.00009
V6 0.34573 -0.03654 0.07814
V7 -0.00523 0.00321 0.00124
V8 0.00574 -0.01084 0.01238
Rb1 -0.00019 -0.00075 -0.00045
Ag1 -0.00014 -0.00054 0.00046
Ag2 -0.00118 -0.00077 -0.00502
Ag3 0.00624 -0.00676 -0.00120
Au1 -0.00005 0.00142 -0.00011

O18 moved by -0.01103 0.01017 0.00000; energy -80862.488625
O1 -0.00276 0.00312 0.00527
O2 -0.00175 -0.00065 0.00271
O3 0.00135 -0.00066 -0.00256
O4 0.00076 0.00159 -0.00232
O5 -0.00109 0.00091 -0.00147
O6 0.00067 0.00138 0.00086
O7 0.00062 0.00117 -0.00012
O8 0.00850 0.00177 0.00546
O9 -0.00144 -0.00300 0.00085
O10 0.00131 -0.00126 -0.00001
O11 -0.00153 0.00015 -0.00029
O12 0.00046 -0.00106 -0.00003
O13 -0.00013 -0.00033 -0.00160
O14 0.00723 -0.02431 -0.03176
O15 -0.00295 -0.00602 -0.00076
O16 0.00235 0.00661 0.00064
O17 -0.00975 0.00317 -0.00615
O18 0.37180 -0.04868 0.07195
O19 -0.00212 0.00214 -0.00182
O20 -0.01121 -0.02141 0.03268
O21 0.00985 0.00181 -0.00048
O22 -0.01060 -0.00264 0.00268
O23 -0.02489 0.02352 -0.00817
O24 0.00105 0.00256 0.00112
K1 0.00185 -0.00030 0.00205
K2 0.00119 -0.00150 -0.00011
K3 0.00278 0.00655 -0.00122
V1 -0.00023 -0.00104 -0.00060
V2 -0.00057 -0.00130 0.00099
V3 -0.00075 0.00098 0.00110
V4 -0.01064 0.00570 0.01022
V5 0.00659 -0.00355 0.00062
V6 -0.32826 0.03844 -0.07539
V7 0.00633 -0.00461 0.00096
V8 -0.00777 0.01118 -0.01209
Rb1 0.00017 -0.00030 0.00044
Ag1 0.00055 -0.00024 -0.00237
Ag2 0.00068 0.00006 0.00692
Ag3 -0.00770 0.00875 0.00168
Au1 0.00004 0.00124 0.00012

O18 moved by 0.01103 0.01017 0.00000; energy -80862.488455
O1 0.00028 0.00091 -0.00020
O2 -0.00158 -0.00107 0.00118
O3 0.00206 -0.00102 -0.00088
O4 -0.00026 -0.00108 0.00304
O5 -0.00422 -0.00038 -0.00062
O6 -0.00031 0.00127 0.00112
O7 -0.00121 0.00142 -0.00182
O8 -0.00264 -0.00167 -0.00199
O9 0.00008 0.00087 0.00193
O10 0.00172 0.00096 0.00040
O11 -0.00144 -0.00114 0.00009
O12 -0.00038 0.00075 -0.00236
O13 -0.00070 0.00252 0.00293
O14 0.00168 0.01895 0.03086
O15 0.00482 0.00642 0.00254
O16 0.00229 0.00491 0.00006
O17 0.00068 -0.00279 -0.00033
O18 -0.40103 -0.05716 -0.07845
O19 0.00053 0.00091 -0.00254
O20 0.01864 0.01843 -0.02917
O21 -0.00175 -0.00111 -0.00019
O22 0.00799 -0.00147 -0.00274
O23 -0.01033 -0.05502 0.00513
O24 -0.00305 0.00194 0.00073
K1 -0.00085 0.00045 -0.00211
K2 -0.00133 0.00108 0.00077
K3 0.00702 0.00860 -0.00282
V1 0.00368 -0.00105 0.00075
V2 0.00175 0.00170 -0.00105
V3 0.00017 -0.00155 -0.00250
V4 0.00859 -0.00424 -0.01055
V5 0.00095 -0.00222 0.00156
V6 0.38372 0.06224 0.07604
V7 -0.00501 -0.00346 0.00166
V8 0.00086 -0.01185 0.01245
Rb1 -0.00034 -0.00076 -0.00076
Ag1 -0.00044 -0.00013 0.00042
Ag2 -0.00079 0.00122 -0.00647
Ag3 -0.00987 0.01223 0.00394
Au1 0.00001 0.00135 -0.00003

O18 moved by -0.01103 -0.01017 0.00000; energy -80862.488498
O1 -0.00110 0.00073 0.00345
O2 -0.00172 -0.00068 0.00233
O3 0.00124 -0.00075 -0.00260
O4 0.00103 0.00286 -0.00379
O5 -0.00022 0.00084 -0.00149
O6 0.00082 0.00153 0.00075
O7 0.00073 0.00140 -0.00004
O8 0.00577 0.00157 0.00363
O9 -0.00166 -0.00430 0.00057
O10 0.00119 -0.00165 -0.00013
O11 -0.00148 0.00045 -0.00035
O12 0.00097 -0.00282 0.00194
O13 -0.00007 -0.00072 -0.00217
O14 -0.00128 -0.01871 -0.02940
O15 -0.00544 -0.00853 -0.00214
O16 -0.00140 -0.00371 -0.00059
O17 -0.00385 0.00271 -0.00139
O18 0.38329 0.06123 0.07378
O19 -0.00087 -0.00074 0.00125
O20 -0.01755 -0.01672 0.02576
O21 0.00608 0.00155 0.00236
O22 -0.00959 0.00102 0.00150
O23 0.00889 0.05496 -0.00460
O24 0.00460 -0.00523 -0.00321
K1 0.00153 -0.00012 0.00195
K2 0.00063 -0.00074 -0.00061
K3 -0.00782 -0.01018 0.00315
V1 -0.00156 0.00156 -0.00094
V2 -0.00102 -0.00199 0.00197
V3 -0.00091 0.00126 0.00156
V4 -0.01122 0.00536 0.01000
V5 0.00179 0.00324 -0.00096
V6 -0.36441 -0.06555 -0.07274
V7 0.00620 0.00216 0.00053
V8 -0.00279 0.01236 -0.01224
Rb1 0.00033 -0.00028 0.00076
Ag1 0.00085 -0.00066 -0.00236
Ag2 0.00028 -0.00207 0.00843
Ag3 0.00975 -0.01200 -0.00395
Au1 -0.00001 0.00130 0.00003

O18 moved by -0.00296 0.00000 0.01470; energy -80862.490560
O1 -0.00015 0.00046 0.00138
O2 -0.00214 0.00137 0.00572
O3 0.00126 -0.00290 0.00196
O4 -0.00020 -0.00119 0.00367
O5 -0.00175 0.00046 -0.00035
O6 0.00055 0.00137 0.00182
O7 -0.00173 0.00148 -0.00235
O8 0.00321 0.00206 0.00349
O9 -0.00064 0.00007 0.00190
O10 0.00144 0.00004 0.00084
O11 -0.00137 -0.00061 0.00054
O12 0.00089 -0.00373 0.00207
O13 -0.00103 0.00273 0.00357
O14 0.01272 -0.00103 -0.00060
O15 0.00166 0.00022 0.00010
O16 0.00134 0.00174 -0.00152
O17 0.00000 -0.00192 -0.00227
O18 0.00623 0.00018 -0.05076
O19 0.00133 0.00363 -0.00732
O20 -0.00671 0.00514 -0.01473
O21 -0.00211 -0.00145 0.00316
O22 -0.00688 -0.00122 -0.00085
O23 0.00561 -0.00003 -0.00111
O24 -0.00383 0.00855 0.00299
K1 0.00004 0.00027 -0.00066
K2 -0.00011 0.00047 0.00043
K3 -0.00295 -0.00444 0.00329
V1 0.00047 0.00336 -0.00310
V2 0.00055 0.00002 -0.00437
V3 0.00059 -0.00009 -0.00448
V4 -0.00216 -0.00238 -0.00543
V5 0.00044 -0.00741 0.00276
V6 -0.00777 -0.00604 0.04721
V7 0.00336 -0.00240 0.00639
V8 0.00148 -0.00154 -0.00024
Rb1 -0.00012 -0.00058 -0.00125
Ag1 0.00096 -0.00048 -0.00235
Ag2 0.00168 -0.00051 0.00769
Ag3 -0.00398 0.00489 0.00324
Au1 -0.00018 0.00136 -0.00049

O18 moved by 0.00296 0.00000 -0.01470; energy -80862.490540
O1 -0.00069 0.00120 0.00183
O2 -0.00115 -0.00314 -0.00223
O3 0.00203 0.00113 -0.00546
O4 0.00098 0.00300 -0.00444
O5 -0.00268 0.00001 -0.00178
O6 -0.00003 0.00144 0.00005
O7 0.00131 0.00133 0.00057
O8 -0.00003 -0.00207 -0.00167
O9 -0.00093 -0.00347 0.00059
O10 0.00147 -0.00073 -0.00058
O11 -0.00153 -0.00009 -0.00081
O12 -0.00029 0.00161 -0.00249
O13 0.00028 -0.00096 -0.00284
O14 -0.01199 0.00124 0.00174
O15 -0.00230 -0.00232 0.00033
O16 -0.00043 -0.00049 0.00099
O17 -0.00321 0.00189 0.00059
O18 -0.00063 -0.00076 0.05396
O19 -0.00171 -0.00345 0.00613
O20 0.00776 -0.00350 0.01166
O21 0.00661 0.00199 -0.00113
O22 0.00534 0.00077 -0.00043
O23 -0.00654 0.00181 0.00148
O24 0.00551 -0.01214 -0.00559
K1 0.00066 0.00006 0.00054
K2 -0.00058 -0.00014 -0.00029
K3 0.00292 0.00399 -0.00335
V1 0.00162 -0.00284 0.00296
V2 0.00019 -0.00032 0.00531
V3 -0.00140 -0.00021 0.00355
V4 -0.00065 0.00346 0.00490
V5 0.00229 0.00855 -0.00228
V6 0.00213 0.00428 -0.05040
V7 -0.00220 0.00103 -0.00423
V8 -0.00360 0.00206 0.00035
Rb1 0.00012 -0.00048 0.00125
Ag1 -0.00053 -0.00030 0.00040
Ag2 -0.00233 -0.00023 -0.00643
Ag3 0.00404 -0.00457 -0.00329
Au1 0.00018 0.00129 0.00049

K1 moved by 0.01103 -0.01017 0.00000; energy -80862.490627
O1 0.00189 -0.00101 -0.00010
O2 -0.00162 -0.00056 0.00228
O3 0.00317 -0.00306 -0.00108
O4 -0.00318 0.00366 0.00065
O5 -0.00132 -0.00133 -0.00064
O6 -0.00111 0.00180 0.00057
O7 -0.00053 0.00131 -0.00109
O8 0.00610 -0.01614 -0.00221
O9 -0.00557 0.00078 0.00125
O10 0.00168 -0.00186 -0.00205
O11 -0.00118 -0.00084 0.00023
O12 -0.00031 -0.00283 0.00032
O13 -0.00023 0.00073 0.00024
O14 -0.00125 0.00129 0.00387
O15 -0.00022 -0.00064 0.00016
O16 -0.00092 -0.00087 0.00150
O17 -0.00161 -0.00010 -0.00092
O18 -0.00097 0.00004 -0.00001
O19 -0.00025 -0.00074 0.00033
O20 0.00074 0.00153 -0.00297
O21 0.00200 0.00035 0.00109
O22 -0.00080 -0.00016 -0.00026
O23 0.00086 -0.00099 -0.00063
O24 0.00089 -0.00228 -0.00124
K1 -0.02238 0.03761 -0.00342
K2 -0.00057 0.00025 -0.00009
K3 0.00011 -0.00072 0.00026
V1 -0.00303 0.00417 -0.00030
V2 0.00341 0.00056 -0.00327
V3 -0.00058 0.00334 0.00031
V4 0.02304 -0.02086 -0.00075
V5 0.00157 0.00138 0.00002
V6 0.00415 -0.00310 0.01020
V7 0.00125 0.00390 -0.00033
V8 -0.00069 -0.00068 0.00065
Rb1 0.00024 -0.00113 -0.00018
Ag1 0.00013 -0.00238 -0.00048
Ag2 -0.00010 -0.00044 0.00103
Ag3 -0.00052 -0.00194 -0.00423
Au1 -0.00228 0.00191 0.00130

K1 moved by -0.01103 0.01017 0.00000; energy -80862.490627
O1 -0.00273 0.00264 0.00329
O2 -0.00168 -0.00121 0.00121
O3 0.00014 0.00130 -0.00240
O4 0.00385 -0.00169 -0.00145
O5 -0.00310 0.00187 -0.00151
O6 0.00163 0.00101 0.00129
O7 0.00003 0.00150 -0.00078
O8 -0.00213 0.01480 0.00373
O9 0.00390 -0.00419 0.00124
O10 0.00124 0.00114 0.00232
O11 -0.00174 0.00019 -0.00051
O12 0.00088 0.00082 -0.00076
O13 -0.00055 0.00108 0.00054
O14 0.00130 -0.00070 -0.00277
O15 -0.00038 -0.00145 0.00028
O16 0.00185 0.00212 -0.00202
O17 -0.00156 0.00001 -0.00078
O18 0.00245 -0.00050 0.00129
O19 -0.00012 0.00092 -0.00158
O20 0.00009 0.00013 -0.00024
O21 0.00245 0.00012 0.00105
O22 -0.00066 -0.00030 -0.00101
O23 -0.00180 0.00235 0.00117
O24 0.00068 -0.00112 -0.00125
K1 0.02280 -0.03653 0.00396
K2 -0.00012 0.00008 0.00024
K3 -0.00010 0.00031 -0.00026
V1 0.00519 -0.00381 0.00017
V2 -0.00270 -0.00092 0.00429
V3 -0.00019 -0.00362 -0.00130
V4 -0.02571 0.02189 0.00017
V5 0.00117 -0.00030 0.00049
V6 -0.00528 0.00165 -0.01255
V7 -0.00016 -0.00522 0.00253
V8 -0.00144 0.00119 -0.00051
Rb1 -0.00023 0.00008 0.00019
Ag1 0.00027 0.00159 -0.00145
Ag2 -0.00032 -0.00034 0.00090
Ag3 0.00049 0.00227 0.00417
Au1 0.00228 0.00078 -0.00139

K1 moved by 0.01103 0.01017 0.00000; energy -80862.490561
O1 0.00125 0.00291 -0.00148
O2 -0.00165 -0.00035 0.00230
O3 0.00189 0.00050 -0.00112
O4 0.00166 0.00280 -0.00116
O5 0.00023 0.01211 -0.00465
O6 0.00023 0.00133 0.00116
O7 -0.00112 0.00124 -0.00134
O8 0.00235 0.00422 0.00186
O9 -0.00247 0.00258 0.00162
O10 0.00217 0.00144 -0.00119
O11 -0.00168 0.00004 0.00032
O12 -0.00232 -0.00220 0.00007
O13 0.00008 0.00045 -0.00066
O14 0.00198 0.00325 0.00199
O15 -0.00016 -0.00058 0.00020
O16 -0.00032 0.00124 0.00162
O17 -0.00203 -0.00015 -0.00103
O18 -0.00028 -0.00015 0.00028
O19 -0.00051 -0.00093 0.00085
O20 0.00110 0.00149 -0.00240
O21 0.00228 0.00021 0.00114
O22 -0.00319 -0.00091 -0.00116
O23 0.00143 0.00446 0.00143
O24 0.00081 -0.00214 -0.00128
K1 -0.02880 -0.04397 0.00157
K2 -0.00056 0.00006 -0.00023
K3 0.00030 0.00055 -0.00029
V1 0.02474 0.02103 0.00308
V2 0.00081 -0.00195 -0.00072
V3 0.00108 -0.00146 0.00656
V4 -0.00564 -0.00657 -0.00089
V5 0.00223 0.00165 0.00027
V6 -0.00058 -0.00741 0.00130
V7 0.00746 0.00107 -0.00480
V8 -0.00097 -0.00065 0.00032
Rb1 0.00001 -0.00014 0.00029
Ag1 0.00052 0.00224 -0.00097
Ag2 -0.00010 -0.00031 0.00116
Ag3 -0.00149 0.00099 0.00208
Au1 -0.00077 0.00191 -0.00611

K1 moved by -0.01103 -0.01017 0.00000; energy -80862.490550
O1 -0.00162 -0.00072 0.00451
O2 -0.00164 -0.00141 0.00121
O3 0.00163 -0.00193 -0.00226
O4 -0.00093 -0.00100 0.00045
O5 -0.00555 -0.01275 0.00284
O6 0.00027 0.00148 0.00070
O7 0.00059 0.00157 -0.00054
O8 0.00087 -0.00426 -0.00014
O9 0.00093 -0.00590 0.00088
O10 0.00075 -0.00209 0.00146
O11 -0.00123 -0.00075 -0.00060
O12 0.00298 0.00011 -0.00051
O13 -0.00084 0.00134 0.00142
O14 -0.00163 -0.00305 -0.00075
O15 -0.00043 -0.00150 0.00024
O16 0.00126 0.00009 -0.00212
O17 -0.00115 0.00006 -0.00067
O18 0.00173 -0.00031 0.00100
O19 0.00014 0.00108 -0.00206
O20 -0.00026 0.00018 -0.00084
O21 0.00217 0.00026 0.00099
O22 0.00170 0.00046 -0.00010
O23 -0.00242 -0.00318 -0.00106
O24 0.00076 -0.00127 -0.00122
K1 0.02940 0.04428 -0.00200
K2 -0.00014 0.00027 0.00038
K3 -0.00031 -0.00095 0.00027
V1 -0.02255 -0.02037 -0.00313
V2 -0.00004 0.00169 0.00163
V3 -0.00181 0.00112 -0.00740
V4 0.00285 0.00756 0.00033
V5 0.00052 -0.00054 0.00025
V6 -0.00049 0.00599 -0.00339
V7 -0.00625 -0.00247 0.00682
V8 -0.00115 0.00113 -0.00018
Rb1 -0.00002 -0.00093 -0.00028
Ag1 -0.00009 -0.00304 -0.00095
Ag2 -0.00031 -0.00046 0.00077
Ag3 0.00151 -0.00062 -0.00207
Au1 0.00081 0.00078 0.00613

K1 moved by -0.00296 0.00000 0.01470; energy -80862.490596
O1 -0.00298 0.00211 0.01101
O2 -0.00117 -0.00257 -0.00190
O3 0.00086 -0.00155 0.00454
O4 0.00176 -0.00330 0.00494
O5 -0.00380 -0.00375 0.00181
O6 0.00080 0.00173 0.00109
O7 -0.00152 0.00153 -0.00178
O8 0.00004 0.00398 0.00384
O9 0.00004 -0.00100 0.00366
O10 0.00050 -0.00215 -0.00241
O11 -0.00022 -0.00192 -0.00046
O12 0.00129 -0.00159 0.00142
O13 0.00036 -0.00213 -0.00465
O14 -0.00179 0.00301 0.00881
O15 -0.00042 -0.00108 -0.00093
O16 0.00390 0.00277 -0.00249
O17 -0.00230 -0.00021 -0.00229
O18 -0.00166 -0.00020 -0.00039
O19 0.00059 0.00175 -0.00434
O20 0.00137 0.00378 -0.00720
O21 0.00123 0.00077 -0.00060
O22 0.00017 -0.00051 -0.00014
O23 -0.00037 0.00431 0.00415
O24 0.00070 -0.00147 -0.00236
K1 0.00622 0.00506 -0.04548
K2 -0.00060 0.00027 0.00213
K3 0.00000 -0.00055 0.00019
V1 -0.00146 -0.00178 -0.01238
V2 -0.00182 0.00343 0.00315
V3 0.00326 0.00584 0.00666
V4 -0.00300 0.00361 -0.01296
V5 0.00149 0.00144 0.00595
V6 0.00787 -0.01144 0.00925
V7 -0.00407 -0.00710 0.00377
V8 -0.00049 -0.00070 0.00606
Rb1 -0.00002 -0.00004 0.00040
Ag1 0.00007 -0.00082 -0.00256
Ag2 -0.00004 -0.00050 0.00231
Ag3 -0.00070 0.00491 0.00418
Au1 -0.00409 -0.00398 0.01601

K1 moved by 0.00296 0.00000 -0.01470; energy -80862.490601
O1 0.00232 -0.00032 -0.00792
O2 -0.00212 0.00082 0.00542
O3 0.00251 -0.00013 -0.00788
O4 -0.00105 0.00509 -0.00557
O5 -0.00071 0.00416 -0.00397
O6 -0.00028 0.00109 0.00078
O7 0.00100 0.00129 -0.00009
O8 0.00316 -0.00409 -0.00209
O9 -0.00158 -0.00241 -0.00116
O10 0.00245 0.00147 0.00268
O11 -0.00269 0.00123 0.00019
O12 -0.00070 -0.00049 -0.00185
O13 -0.00113 0.00393 0.00542
O14 0.00213 -0.00283 -0.00765
O15 -0.00017 -0.00100 0.00136
O16 -0.00304 -0.00151 0.00199
O17 -0.00086 0.00012 0.00060
O18 0.00315 -0.00025 0.00166
O19 -0.00096 -0.00158 0.00311
O20 -0.00053 -0.00212 0.00399
O21 0.00321 -0.00029 0.00273
O22 -0.00167 0.00006 -0.00114
O23 -0.00083 -0.00307 -0.00413
O24 0.00087 -0.00194 -0.00013
K1 -0.00512 -0.00475 0.04518
K2 -0.00009 0.00006 -0.00199
K3 0.00000 0.00014 -0.00018
V1 0.00359 0.00224 0.01222
V2 0.00251 -0.00368 -0.00222
V3 -0.00391 -0.00608 -0.00754
V4 0.00020 -0.00250 0.01241
V5 0.00124 -0.00034 -0.00543
V6 -0.00919 0.01014 -0.01153
V7 0.00532 0.00583 -0.00159
V8 -0.00162 0.00119 -0.00593
Rb1 0.00002 -0.00102 -0.00041
Ag1 0.00035 0.00006 0.00063
Ag2 -0.00038 -0.00028 -0.00039
Ag3 0.00071 -0.00469 -0.00426
Au1 0.00389 0.00639 -0.01530

K3 moved by 0.01103 -0.01017 0.00000; energy -80862.490612
O1 -0.00112 0.00109 0.00389
O2 -0.00134 -0.00130 0.00132
O3 0.00178 -0.00017 -0.00300
O4 0.00036 0.00029 0.00031
O5 -0.00361 0.00049 -0.00163
O6 0.00019 0.00134 0.00083
O7 -0.00062 0.00144 -0.00104
O8 0.00168 0.00007 0.00123
O9 -0.00167 -0.00257 0.00237
O10 0.00146 0.00007 0.00011
O11 -0.00145 -0.00086 -0.00020
O12 0.00155 -0.00297 -0.00196
O13 -0.00057 0.00152 0.00126
O14 0.00207 -0.00178 -0.00072
O15 0.00055 -0.00401 -0.00047
O16 -0.00325 0.00259 0.00019
O17 -0.00362 0.00063 -0.00145
O18 0.00183 -0.00278 0.00158
O19 -0.00259 0.00212 -0.00102
O20 0.00221 -0.00183 -0.00076
O21 0.00169 0.00012 0.00072
O22 0.00233 -0.01330 -0.00490
O23 -0.00196 -0.00239 0.00088
O24 0.00035 -0.00201 -0.00016
K1 0.00044 -0.00036 0.00019
K2 -0.00003 -0.00058 -0.00011
K3 -0.02417 0.03842 -0.00278
V1 0.00397 -0.00105 0.00935
V2 0.00061 0.00066 0.00044
V3 0.00031 -0.00112 -0.00014
V4 -0.00113 0.00348 -0.00138
V5 0.00640 -0.00029 -0.00382
V6 -0.00471 0.00480 -0.00143
V7 0.02456 -0.02166 0.00242
V8 -0.00128 0.00521 0.00131
Rb1 -0.00025 -0.00043 -0.00014
Ag1 0.00001 -0.00145 -0.00359
Ag2 -0.00115 -0.00047 0.00197
Ag3 0.00009 -0.00234 0.00024
Au1 0.00011 0.00131 0.00010

K3 moved by -0.01103 0.01017 0.00000; energy -80862.490605
O1 0.00054 0.00019 -0.00053
O2 -0.00194 -0.00047 0.00216
O3 0.00151 -0.00158 -0.00051
O4 0.00041 0.00151 -0.00107
O5 -0.00083 -0.00002 -0.00051
O6 0.00032 0.00147 0.00104
O7 0.00010 0.00137 -0.00083
O8 0.00148 -0.00015 0.00046
O9 0.00011 -0.00081 0.00012
O10 0.00145 -0.00075 0.00015
O11 -0.00146 0.00016 -0.00007
O12 -0.00093 0.00082 0.00152
O13 -0.00020 0.00029 -0.00047
O14 -0.00174 0.00197 0.00201
O15 -0.00118 0.00192 0.00083
O16 0.00426 -0.00131 -0.00071
O17 0.00044 -0.00072 -0.00024
O18 -0.00034 0.00226 -0.00028
O19 0.00242 -0.00220 -0.00024
O20 -0.00139 0.00346 -0.00248
O21 0.00273 0.00036 0.00140
O22 -0.00465 0.01400 0.00393
O23 0.00106 0.00359 -0.00034
O24 0.00124 -0.00143 -0.00232
K1 0.00025 0.00069 -0.00033
K2 -0.00067 0.00090 0.00024
K3 0.02443 -0.03924 0.00220
V1 -0.00188 0.00161 -0.00936
V2 0.00013 -0.00095 0.00049
V3 -0.00104 0.00080 -0.00079
V4 -0.00156 -0.00244 0.00082
V5 -0.00362 0.00142 0.00424
V6 0.00351 -0.00606 -0.00077
V7 -0.02342 0.02022 -0.00016
V8 -0.00077 -0.00468 -0.00108
Rb1 0.00025 -0.00063 0.00014
Ag1 0.00042 0.00068 0.00169
Ag2 0.00074 -0.00033 -0.00003
Ag3 -0.00007 0.00269 -0.00024
Au1 -0.00011 0.00134 -0.00009

K3 moved by -0.00296 0.00000 0.01470; energy -80862.490714
O1 -0.00212 0.00346 0.00942
O2 -0.00102 -0.00414 -0.00401
O3 0.00227 0.00238 -0.00752
O4 0.00095 0.00252 -0.00384
O5 -0.00496 0.00003 -0.00187
O6 -0.00053 0.00136 -0.00025
O7 -0.00104 0.00145 -0.00212
O8 0.00192 -0.00045 0.00110
O9 0.00148 0.00009 -0.00021
O10 0.00137 -0.00025 -0.00081
O11 -0.00154 -0.00045 -0.00108
O12 -0.00201 0.00244 -0.00052
O13 0.00018 -0.00073 -0.00308
O14 0.00028 0.00362 0.00788
O15 -0.00272 -0.00452 -0.00044
O16 0.00158 0.00161 0.00185
O17 -0.00126 0.00036 -0.00061
O18 -0.00100 -0.00471 0.00420
O19 0.00002 -0.00350 0.00650
O20 -0.00132 -0.00182 0.00606
O21 -0.00050 0.00044 0.00025
O22 -0.00257 0.00435 0.00289
O23 0.00068 -0.00034 0.00237
O24 0.00301 -0.00347 -0.00269
K1 0.00028 -0.00026 0.00010
K2 -0.00041 0.00058 0.00025
K3 0.00320 -0.00013 -0.03002
V1 0.00877 -0.01041 0.00968
V2 0.00105 0.00078 0.00630
V3 0.00031 -0.00108 0.00537
V4 -0.00402 -0.00394 0.00212
V5 -0.00123 0.00495 0.00268
V6 -0.00276 -0.00316 -0.01415
V7 -0.00157 0.00180 -0.01198
V8 0.00651 0.01079 0.00972
Rb1 -0.00021 -0.00053 0.00174
Ag1 -0.00045 0.00240 0.00199
Ag2 -0.00085 -0.00311 0.00388
Ag3 -0.00007 0.00016 -0.00170
Au1 0.00033 0.00132 0.00058

V1 moved by 0.01103 -0.01017 0.00000; energy -80862.484473
O1 0.02061 -0.05367 -0.03243
O2 -0.00169 0.00081 0.00505
O3 0.03684 -0.03556 0.00415
O4 0.00139 0.00519 0.00066
O5 0.35947 -0.00908 0.03571
O6 0.00091 0.00578 0.00596
O7 0.00167 0.00202 -0.00291
O8 -0.00321 0.00356 0.00064
O9 -0.00749 0.00753 0.00172
O10 0.00073 -0.00165 -0.00083
O11 0.00717 -0.00354 0.00557
O12 0.20781 -0.40868 0.06180
O13 -0.00075 0.00014 -0.00070
O14 -0.00197 -0.00139 -0.00243
O15 -0.00055 -0.00062 -0.00031
O16 0.00109 0.00461 0.00118
O17 -0.00188 -0.00001 -0.00058
O18 0.00272 0.00176 -0.00151
O19 -0.00126 -0.00297 0.00521
O20 0.00062 0.00051 -0.00212
O21 0.00076 0.00067 0.00082
O22 -0.00681 0.00300 -0.00112
O23 0.00294 -0.00381 0.00160
O24 0.00158 -0.00368 -0.00032
K1 -0.00120 0.00697 -0.00090
K2 -0.00094 0.00030 -0.00027
K3 0.00422 -0.00016 0.01377
V1 -0.66920 0.54112 -0.06384
V2 -0.00720 -0.00696 -0.01516
V3 -0.00309 -0.00144 0.00788
V4 0.00514 -0.00828 0.00145
V5 0.00217 0.00382 -0.00225
V6 -0.00648 0.00228 0.00331
V7 0.01309 -0.01501 -0.02594
V8 0.00107 -0.00079 -0.00095
Rb1 0.00600 -0.00171 -0.00745
Ag1 0.03371 -0.03497 -0.00179
Ag2 0.00022 -0.00082 0.00147
Ag3 0.00158 -0.00087 -0.00102
Au1 0.00022 0.00556 0.00687

V1 moved by -0.01103 0.01017 0.00000; energy -80862.484331
O1 -0.02161 0.05527 0.03370
O2 -0.00159 -0.00268 -0.00171
O3 -0.03367 0.03376 -0.00636
O4 -0.00066 -0.00331 -0.00164
O5 -0.34512 0.01557 -0.03544
O6 -0.00061 -0.00304 -0.00432
O7 -0.00175 0.00084 0.00105
O8 0.00632 -0.00379 0.00113
O9 0.00613 -0.01063 0.00082
O10 0.00208 0.00061 0.00108
O11 -0.01023 0.00304 -0.00592
O12 -0.22011 0.44108 -0.06845
O13 -0.00012 0.00181 0.00177
O14 0.00226 0.00175 0.00396
O15 -0.00005 -0.00153 0.00078
O16 -0.00025 -0.00354 -0.00172
O17 -0.00124 -0.00007 -0.00109
O18 -0.00124 -0.00224 0.00285
O19 0.00091 0.00323 -0.00659
O20 0.00018 0.00112 -0.00102
O21 0.00373 -0.00021 0.00132
O22 0.00591 -0.00344 0.00011
O23 -0.00391 0.00516 -0.00106
O24 -0.00003 0.00038 -0.00220
K1 0.00203 -0.00643 0.00076
K2 0.00027 0.00004 0.00043
K3 -0.00424 -0.00032 -0.01406
V1 0.66667 -0.58225 0.06865
V2 0.00821 0.00665 0.01649
V3 0.00179 0.00186 -0.00977
V4 -0.00786 0.00906 -0.00203
V5 0.00050 -0.00294 0.00269
V6 0.00543 -0.00377 -0.00570
V7 -0.01289 0.01409 0.02848
V8 -0.00326 0.00142 0.00108
Rb1 -0.00607 0.00060 0.00768
Ag1 -0.03351 0.03442 -0.00015
Ag2 -0.00066 0.00005 0.00042
Ag3 -0.00159 0.00125 0.00095
Au1 -0.00018 -0.00294 -0.00694

V1 moved by 0.01103 0.01017 0.00000; energy -80862.485292
O1 0.05871 0.06856 0.06892
O2 -0.00185 -0.00754 -0.00719
O3 0.09349 0.06547 -0.07035
O4 -0.00493 -0.00330 0.00073
O5 0.43477 0.09863 0.03318
O6 -0.00168 0.00099 -0.00455
O7 0.01212 0.00300 0.00195
O8 -0.00525 -0.00320 0.00316
O9 0.00426 -0.00258 0.00061
O10 -0.00595 -0.01652 -0.00061
O11 -0.00102 -0.00877 -0.01099
O12 -0.00110 0.19352 -0.02679
O13 -0.00508 0.00654 0.01155
O14 -0.00555 0.00061 0.00400
O15 -0.00143 -0.00415 0.00066
O16 -0.00331 -0.00593 -0.00144
O17 0.00058 0.00056 -0.00011
O18 0.00273 -0.00079 0.00274
O19 0.00040 0.00388 -0.00633
O20 -0.00104 -0.00047 0.00032
O21 0.00325 0.00029 0.00107
O22 0.01427 0.00193 0.00557
O23 -0.00234 -0.00421 0.00610
O24 0.00040 0.00179 -0.00183
K1 0.02147 0.02346 0.00084
K2 0.00073 0.00034 0.00139
K3 -0.00154 -0.00373 -0.00186
V1 -0.59601 -0.46972 0.01130
V2 0.00462 0.01621 0.01005
V3 -0.00988 0.03424 -0.05229
V4 0.00843 0.00530 -0.00248
V5 -0.00217 -0.00730 -0.00265
V6 -0.00008 0.00548 -0.00691
V7 -0.02475 0.01327 0.02687
V8 -0.00335 0.00621 0.00196
Rb1 0.00096 -0.00443 0.00079
Ag1 0.00738 -0.01325 -0.00376
Ag2 -0.00093 -0.00065 0.00001
Ag3 0.00138 0.00082 -0.00315
Au1 0.00932 0.00543 0.00951

V1 moved by -0.01103 -0.01017 0.00000; energy -80862.485340
O1 -0.05931 -0.06900 -0.06946
O2 -0.00144 0.00576 0.01067
O3 -0.09326 -0.07114 0.07383
O4 0.00581 0.00504 -0.00146
O5 -0.41009 -0.09840 -0.03182
O6 0.00228 0.00186 0.00653
O7 -0.01252 -0.00014 -0.00387
O8 0.00837 0.00322 -0.00145
O9 -0.00594 -0.00081 0.00192
O10 0.00879 0.01574 0.00084
O11 -0.00187 0.00782 0.01055
O12 -0.00096 -0.19196 0.02587
O13 0.00430 -0.00475 -0.01081
O14 0.00598 -0.00049 -0.00276
O15 0.00084 0.00206 -0.00025
O16 0.00418 0.00709 0.00089
O17 -0.00374 -0.00064 -0.00159
O18 -0.00116 0.00035 -0.00147
O19 -0.00074 -0.00361 0.00496
O20 0.00185 0.00211 -0.00354
O21 0.00119 0.00019 0.00104
O22 -0.01562 -0.00233 -0.00674
O23 0.00143 0.00538 -0.00544
O24 0.00117 -0.00516 -0.00069
K1 -0.02082 -0.02336 -0.00111
K2 -0.00142 -0.00001 -0.00120
K3 0.00158 0.00334 0.00196
V1 0.57437 0.47349 -0.01792
V2 -0.00412 -0.01630 -0.00918
V3 0.00919 -0.03470 0.05190
V4 -0.01122 -0.00412 0.00190
V5 0.00485 0.00834 0.00326
V6 -0.00117 -0.00674 0.00468
V7 0.02575 -0.01462 -0.02471
V8 0.00125 -0.00569 -0.00179
Rb1 -0.00094 0.00347 -0.00081
Ag1 -0.00680 0.01217 0.00176
Ag2 0.00051 -0.00015 0.00192
Ag3 -0.00137 -0.00051 0.00315
Au1 -0.00921 -0.00281 -0.00952

V1 moved by -0.00296 0.00000 0.01470; energy -80862.487164
O1 0.04008 0.06501 0.15022
O2 -0.00037 -0.00511 -0.00861
O3 -0.09843 -0.07172 0.13547
O4 0.00042 -0.00687 0.01485
O5 -0.05417 -0.01394 0.04189
O6 0.00327 0.00170 0.00325
O7 -0.01138 0.00244 -0.00687
O8 0.00467 -0.00054 0.00618
O9 -0.00109 -0.00358 0.00836
O10 0.00468 0.01581 -0.00132
O11 -0.00360 -0.02013 -0.00701
O12 -0.00423 -0.03228 0.05408
O13 0.00733 -0.01511 -0.03117
O14 -0.00467 0.00240 0.00774
O15 -0.00045 -0.00037 -0.00519
O16 -0.00477 -0.01507 -0.00736
O17 -0.00306 -0.00076 -0.00617
O18 0.00114 -0.00020 -0.00221
O19 0.00600 0.01536 -0.03330
O20 0.00119 0.00661 -0.01496
O21 0.00087 0.00080 -0.00337
O22 0.01449 -0.00100 0.00158
O23 -0.00129 0.00839 -0.00398
O24 0.00003 0.00024 -0.00592
K1 -0.00040 -0.00152 -0.01200
K2 0.00015 0.00036 0.00606
K3 0.00658 -0.00557 0.00945
V1 0.14217 0.05860 -0.48505
V2 -0.00108 0.02069 -0.00114
V3 0.00552 -0.04314 0.07866
V4 -0.00372 0.00462 -0.02095
V5 -0.00322 0.00169 0.03456
V6 -0.00021 -0.00947 0.00650
V7 -0.03481 0.03693 0.07773
V8 -0.00047 -0.00251 0.01834
Rb1 -0.00568 0.00305 0.00322
Ag1 -0.00430 0.00355 -0.00968
Ag2 0.00065 -0.00042 0.00625
Ag3 -0.00072 0.00110 0.00135
Au1 0.00286 -0.00004 0.00051

V1 moved by 0.00296 0.00000 -0.01470; energy -80862.487182
O1 -0.04454 -0.07224 -0.15868
O2 -0.00292 0.00337 0.01215
O3 0.09432 0.06140 -0.12933
O4 0.00039 0.00863 -0.01545
O5 0.04719 0.01265 -0.04344
O6 -0.00257 0.00113 -0.00122
O7 0.01102 0.00045 0.00498
O8 -0.00140 0.00052 -0.00453
O9 -0.00063 0.00011 -0.00586
O10 -0.00177 -0.01646 0.00158
O11 0.00051 0.01884 0.00654
O12 0.00450 0.02676 -0.05379
O13 -0.00810 0.01695 0.03186
O14 0.00512 -0.00231 -0.00667
O15 -0.00012 -0.00168 0.00562
O16 0.00565 0.01623 0.00677
O17 -0.00008 0.00067 0.00447
O18 0.00035 -0.00026 0.00345
O19 -0.00639 -0.01507 0.03201
O20 -0.00034 -0.00493 0.01170
O21 0.00355 -0.00033 0.00549
O22 -0.01598 0.00059 -0.00294
O23 0.00034 -0.00723 0.00453
O24 0.00152 -0.00360 0.00340
K1 0.00100 0.00174 0.01187
K2 -0.00084 -0.00004 -0.00590
K3 -0.00677 0.00530 -0.00956
V1 -0.12572 -0.03405 0.48586
V2 0.00158 -0.02070 0.00182
V3 -0.00636 0.04208 -0.07881
V4 0.00087 -0.00345 0.02042
V5 0.00594 -0.00062 -0.03397
V6 -0.00099 0.00821 -0.00857
V7 0.03615 -0.03886 -0.07599
V8 -0.00164 0.00297 -0.01819
Rb1 0.00554 -0.00400 -0.00320
Ag1 0.00474 -0.00434 0.00780
Ag2 -0.00108 -0.00035 -0.00432
Ag3 0.00074 -0.00076 -0.00130
Au1 -0.00277 0.00262 -0.00060

V2 moved by 0.01103 -0.01017 0.00000; energy -80862.485113
O1 -0.00079 0.00259 0.00421
O2 0.01939 -0.04586 -0.02142
O3 0.00208 0.00118 0.00309
O4 0.04576 -0.02031 -0.01852
O5 -0.00252 0.00618 0.00486
O6 0.43412 -0.08011 0.06465
O7 -0.00742 0.00456 -0.00164
O8 0.00369 -0.00009 -0.00109
O9 -0.00213 -0.00351 -0.00021
O10 -0.01312 0.00922 0.00143
O11 0.06467 -0.30744 0.04271
O12 0.00704 -0.00757 0.00166
O13 0.00070 -0.00135 -0.00495
O14 0.00068 -0.00066 -0.00180
O15 0.00031 0.00160 0.00100
O16 0.00038 0.00117 -0.00056
O17 -0.00072 0.00116 -0.00307
O18 0.00049 -0.00033 0.00060
O19 0.00037 0.00065 -0.00210
O20 -0.00030 -0.00058 0.00229
O21 -0.00402 0.00320 -0.00058
O22 -0.00145 -0.00017 0.00002
O23 0.00019 -0.00098 0.00083
O24 0.00424 -0.00585 -0.00105
K1 0.00257 0.00005 -0.00377
K2 0.00128 0.00170 0.00729
K3 -0.00037 -0.00005 -0.00022
V1 -0.00507 -0.00473 -0.01677
V2 -0.61814 0.47513 -0.06581
V3 0.00619 0.00052 0.00234
V4 -0.00570 0.00049 0.00878
V5 -0.00348 0.00255 0.00688
V6 -0.00004 0.00224 -0.00193
V7 0.00205 -0.00203 0.00086
V8 0.00858 -0.01432 -0.02325
Rb1 -0.00127 0.00806 -0.00080
Ag1 0.01240 0.00192 0.01770
Ag2 0.00204 -0.00124 -0.00056
Ag3 0.00044 -0.00010 0.00073
Au1 0.04690 -0.02694 -0.00183

V2 moved by -0.01103 0.01017 0.00000; energy -80862.485078
O1 -0.00005 -0.00085 -0.00084
O2 -0.02315 0.04428 0.02651
O3 0.00127 -0.00304 -0.00630
O4 -0.04538 0.02227 0.01656
O5 -0.00178 -0.00564 -0.00683
O6 -0.46370 0.08154 -0.06900
O7 0.00685 -0.00166 -0.00032
O8 -0.00094 -0.00004 0.00277
O9 0.00067 0.00046 0.00280
O10 0.01568 -0.01053 -0.00132
O11 -0.06654 0.28607 -0.04028
O12 -0.00641 0.00540 -0.00202
O13 -0.00136 0.00294 0.00535
O14 -0.00024 0.00077 0.00280
O15 -0.00076 -0.00341 -0.00058
O16 0.00056 0.00018 0.00004
O17 -0.00249 -0.00123 0.00130
O18 0.00093 -0.00013 0.00066
O19 -0.00070 -0.00044 0.00079
O20 0.00109 0.00216 -0.00532
O21 0.00791 -0.00273 0.00240
O22 -0.00004 -0.00028 -0.00128
O23 -0.00108 0.00217 -0.00029
O24 -0.00262 0.00236 -0.00147
K1 -0.00189 0.00034 0.00349
K2 -0.00199 -0.00129 -0.00699
K3 0.00034 -0.00037 0.00019
V1 0.00698 0.00522 0.01626
V2 0.64739 -0.45155 0.06973
V3 -0.00681 -0.00016 -0.00315
V4 0.00352 -0.00030 -0.00847
V5 0.00614 -0.00134 -0.00609
V6 -0.00101 -0.00343 -0.00020
V7 -0.00087 0.00053 0.00128
V8 -0.00969 0.01409 0.02304
Rb1 0.00113 -0.00934 0.00079
Ag1 -0.01198 -0.00277 -0.01978
Ag2 -0.00246 0.00042 0.00257
Ag3 -0.00042 0.00045 -0.00071
Au1 -0.04609 0.02883 0.00190

V2 moved by 0.01103 0.01017 0.00000; energy -80862.485562
O1 0.00005 -0.00529 -0.00713
O2 0.06384 0.07140 0.08345
O3 -0.00252 -0.00517 -0.00198
O4 0.10409 0.07045 -0.09470
O5 -0.00207 -0.00123 -0.00740
O6 0.38311 0.01417 0.05488
O7 -0.00446 -0.00064 0.00078
O8 0.01520 0.00011 0.00469
O9 -0.00738 -0.01681 -0.00098
O10 0.01552 -0.00203 0.00111
O11 0.02943 0.20065 -0.02031
O12 0.00158 -0.00863 -0.00983
O13 -0.00404 0.00209 0.00560
O14 -0.00363 0.00448 0.01115
O15 -0.00551 -0.00950 -0.00052
O16 -0.00050 -0.00319 -0.00037
O17 0.00121 -0.00081 0.00193
O18 0.00329 0.00035 0.00140
O19 -0.00199 -0.00132 0.00177
O20 0.00124 0.00512 -0.00918
O21 0.01546 0.00017 0.00400
O22 0.00089 -0.00044 0.00040
O23 -0.00140 0.00434 -0.00018
O24 -0.00111 -0.00611 0.00566
K1 0.00159 -0.00256 0.00100
K2 -0.00074 -0.00312 -0.00144
K3 0.00127 0.00010 0.00140
V1 0.00385 0.01828 0.01381
V2 -0.58558 -0.42083 -0.01992
V3 0.00480 0.00097 -0.00343
V4 -0.00785 0.03774 -0.04836
V5 0.00237 0.00688 -0.00841
V6 -0.00434 -0.00871 -0.00346
V7 -0.00233 0.00511 0.00325
V8 -0.02212 0.02212 0.02970
Rb1 0.02623 0.02551 0.00071
Ag1 0.00902 0.00060 0.01531
Ag2 0.00116 0.00020 -0.00270
Ag3 -0.00089 -0.00010 -0.00072
Au1 -0.02674 0.00560 -0.00099

V2 moved by -0.01103 -0.01017 0.00000; energy -80862.485513
O1 -0.00090 0.00696 0.01037
O2 -0.06668 -0.07092 -0.07506
O3 0.00573 0.00340 -0.00154
O4 -0.09944 -0.06544 0.08616
O5 -0.00243 0.00169 0.00522
O6 -0.40257 -0.00628 -0.05752
O7 0.00401 0.00342 -0.00266
O8 -0.01215 -0.00026 -0.00298
O9 0.00589 0.01355 0.00357
O10 -0.01231 0.00139 -0.00084
O11 -0.02970 -0.21080 0.02099
O12 -0.00102 0.00670 0.00952
O13 0.00321 -0.00027 -0.00482
O14 0.00402 -0.00433 -0.00992
O15 0.00500 0.00754 0.00097
O16 0.00143 0.00448 -0.00014
O17 -0.00443 0.00072 -0.00362
O18 -0.00183 -0.00080 -0.00013
O19 0.00164 0.00152 -0.00305
O20 -0.00041 -0.00353 0.00606
O21 -0.01120 0.00027 -0.00192
O22 -0.00237 -0.00001 -0.00166
O23 0.00049 -0.00309 0.00071
O24 0.00267 0.00282 -0.00829
K1 -0.00089 0.00285 -0.00117
K2 0.00003 0.00343 0.00157
K3 -0.00127 -0.00052 -0.00141
V1 -0.00152 -0.01788 -0.01389
V2 0.59972 0.41887 0.02760
V3 -0.00546 -0.00131 0.00249
V4 0.00506 -0.03658 0.04748
V5 0.00045 -0.00589 0.00899
V6 0.00324 0.00738 0.00126
V7 0.00348 -0.00651 -0.00109
V8 0.02012 -0.02171 -0.02965
Rb1 -0.02629 -0.02644 -0.00066
Ag1 -0.00860 -0.00130 -0.01723
Ag2 -0.00157 -0.00095 0.00462
Ag3 0.00089 0.00045 0.00072
Au1 0.02597 -0.00268 0.00097

V2 moved by -0.00296 0.00000 0.01470; energy -80862.486940
O1 0.00171 -0.00242 -0.00742
O2 0.05075 0.07259 0.17565
O3 0.00368 -0.00819 0.01354
O4 -0.10501 -0.05453 0.14971
O5 -0.00062 0.00147 0.00201
O6 -0.01791 -0.00028 0.05339
O7 0.00195 0.00148 0.00372
O8 -0.01508 0.00055 -0.00691
O9 0.00432 0.01659 0.00186
O10 0.00115 -0.00350 0.00514
O11 -0.00938 -0.02497 0.03832
O12 0.00155 -0.01446 -0.00271
O13 -0.00402 0.00423 0.00823
O14 0.00857 -0.01450 -0.03138
O15 -0.00678 -0.01590 -0.00497
O16 0.00026 0.00071 -0.00557
O17 -0.00185 -0.00030 -0.00350
O18 -0.00095 -0.00099 -0.00458
O19 0.00098 0.00612 -0.01367
O20 0.00627 0.01494 -0.03282
O21 0.01677 -0.00190 0.00171
O22 -0.00326 0.00012 -0.00535
O23 -0.00099 0.00189 -0.00434
O24 0.00048 0.00935 -0.00679
K1 -0.00338 0.00240 0.00227
K2 0.00473 -0.00410 0.00750
K3 0.00008 -0.00001 0.00571
V1 -0.00253 0.01681 -0.00192
V2 0.09427 0.01493 -0.52473
V3 -0.00200 0.00373 -0.02025
V4 0.00273 -0.05113 0.08083
V5 0.00208 -0.01070 0.00772
V6 -0.00533 0.00084 0.03279
V7 0.00170 -0.00349 0.01773
V8 -0.02828 0.04351 0.07223
Rb1 -0.00308 -0.00376 -0.01346
Ag1 0.00640 -0.00063 0.00058
Ag2 -0.00176 0.00030 0.00226
Ag3 0.00094 0.00024 0.00529
Au1 0.00082 0.00290 0.00216

V2 moved by 0.00296 0.00000 -0.01470; energy -80862.486906
O1 -0.00256 0.00407 0.01061
O2 -0.04911 -0.06564 -0.15987
O3 -0.00043 0.00646 -0.01717
O4 0.11565 0.06484 -0.16308
O5 -0.00391 -0.00101 -0.00425
O6 0.02166 0.00426 -0.05131
O7 -0.00254 0.00128 -0.00556
O8 0.01817 -0.00063 0.00852
O9 -0.00589 -0.01998 0.00062
O10 0.00191 0.00292 -0.00487
O11 0.00799 0.02620 -0.03915
O12 -0.00088 0.01267 0.00228
O13 0.00320 -0.00235 -0.00728
O14 -0.00819 0.01461 0.03265
O15 0.00623 0.01393 0.00547
O16 0.00065 0.00054 0.00504
O17 -0.00134 0.00022 0.00183
O18 0.00240 0.00054 0.00585
O19 -0.00135 -0.00594 0.01243
O20 -0.00542 -0.01338 0.02963
O21 -0.01246 0.00234 0.00041
O22 0.00180 -0.00057 0.00410
O23 0.00009 -0.00065 0.00488
O24 0.00114 -0.01253 0.00420
K1 0.00416 -0.00213 -0.00245
K2 -0.00531 0.00435 -0.00728
K3 -0.00008 -0.00039 -0.00572
V1 0.00485 -0.01647 0.00200
V2 -0.11307 -0.03695 0.52628
V3 0.00140 -0.00412 0.01929
V4 -0.00541 0.05291 -0.08194
V5 0.00072 0.01159 -0.00727
V6 0.00421 -0.00219 -0.03501
V7 -0.00057 0.00213 -0.01555
V8 0.02622 -0.04253 -0.07187
Rb1 0.00315 0.00282 0.01344
Ag1 -0.00591 -0.00011 -0.00220
Ag2 0.00131 -0.00107 -0.00039
Ag3 -0.00094 0.00009 -0.00527
Au1 -0.00154 -0.00020 -0.00207

V4 moved by 0.01103 -0.01017 0.00000; energy -80862.485423
O1 -0.00663 0.00518 0.00197
O2 -0.00210 -0.00489 -0.00520
O3 -0.00345 -0.00097 0.00205
O4 0.05716 -0.07526 0.06658
O5 -0.00812 0.00452 0.00049
O6 0.01446 -0.00104 0.00379
O7 0.00082 0.00213 0.00128
O8 0.34575 -0.05580 0.06064
O9 0.01041 -0.25264 -0.04234
O10 -0.00148 0.00227 0.00593
O11 -0.00593 0.00775 -0.00092
O12 0.00383 -0.00147 -0.00038
O13 -0.00142 0.00214 0.00252
O14 0.10878 -0.06005 -0.08933
O15 -0.00136 -0.00444 0.00037
O16 0.00221 0.00707 -0.00888
O17 0.00032 0.00023 0.00076
O18 0.01493 -0.00012 0.00498
O19 0.00051 0.00611 -0.00890
O20 -0.00352 -0.00403 0.00912
O21 0.00475 -0.00057 0.00162
O22 -0.00299 0.00057 -0.00733
O23 -0.00844 0.01557 -0.00131
O24 0.00009 0.00219 -0.00123
K1 0.02348 -0.02256 0.00128
K2 0.00107 -0.00032 0.00106
K3 0.00085 0.00347 0.00127
V1 0.01108 -0.00460 -0.00254
V2 -0.02245 -0.01953 0.03492
V3 0.00159 -0.00546 -0.00725
V4 -0.53931 0.49592 0.00792
V5 -0.00168 -0.00518 0.00231
V6 -0.00462 -0.03660 -0.05201
V7 0.00494 -0.01687 0.01199
V8 -0.00442 0.00818 -0.00328
Rb1 -0.00135 0.00386 -0.00113
Ag1 0.00317 0.00452 -0.00648
Ag2 -0.00102 -0.00022 0.00014
Ag3 0.00718 -0.00043 0.01631
Au1 0.00291 0.00129 -0.00082

V4 moved by -0.01103 0.01017 0.00000; energy -80862.485417
O1 0.00567 -0.00356 0.00124
O2 -0.00119 0.00323 0.00885
O3 0.00666 -0.00082 -0.00560
O4 -0.05630 0.07439 -0.06322
O5 0.00372 -0.00398 -0.00264
O6 -0.01413 0.00389 -0.00204
O7 -0.00139 0.00069 -0.00314
O8 -0.36396 0.05279 -0.06448
O9 -0.00803 0.25740 0.04663
O10 0.00439 -0.00306 -0.00577
O11 0.00307 -0.00859 0.00066
O12 -0.00316 -0.00064 -0.00008
O13 0.00066 -0.00036 -0.00176
O14 -0.10439 0.05742 0.08323
O15 0.00078 0.00239 0.00007
O16 -0.00132 -0.00596 0.00846
O17 -0.00347 -0.00032 -0.00243
O18 -0.01358 -0.00025 -0.00367
O19 -0.00088 -0.00595 0.00768
O20 0.00437 0.00571 -0.01232
O21 -0.00034 0.00104 0.00051
O22 0.00141 -0.00102 0.00598
O23 0.00762 -0.01443 0.00194
O24 0.00150 -0.00561 -0.00125
K1 -0.02287 0.02280 -0.00143
K2 -0.00176 0.00065 -0.00093
K3 -0.00085 -0.00383 -0.00128
V1 -0.00889 0.00518 0.00246
V2 0.02326 0.01924 -0.03394
V3 -0.00224 0.00523 0.00636
V4 0.55005 -0.49413 -0.00109
V5 0.00440 0.00629 -0.00182
V6 0.00346 0.03507 0.04933
V7 -0.00360 0.01562 -0.00978
V8 0.00235 -0.00773 0.00335
Rb1 0.00131 -0.00488 0.00109
Ag1 -0.00280 -0.00547 0.00455
Ag2 0.00061 -0.00056 0.00178
Ag3 -0.00717 0.00068 -0.01634
Au1 -0.00294 0.00135 0.00082

V4 moved by 0.01103 0.01017 0.00000; energy -80862.484607
O1 -0.00003 -0.00347 0.00377
O2 -0.00222 0.00351 0.00974
O3 0.00170 -0.00178 -0.00476
O4 0.01586 0.05863 -0.03225
O5 -0.00840 -0.00265 -0.00101
O6 -0.00529 -0.00138 0.00075
O7 0.00139 -0.00019 -0.00315
O8 0.34681 0.04822 0.06867
O9 0.14401 0.42283 0.09104
O10 0.00606 0.00361 -0.00135
O11 -0.00013 -0.00560 0.00069
O12 -0.00761 -0.00853 0.00028
O13 -0.00019 0.00073 -0.00100
O14 0.05455 0.02752 -0.01794
O15 0.00062 0.00072 0.00069
O16 0.00590 0.00289 0.00306
O17 -0.00198 0.00002 0.00043
O18 0.00555 0.00025 -0.00095
O19 -0.00047 -0.00125 0.00159
O20 -0.00011 0.00003 -0.00068
O21 0.00212 0.00025 0.00140
O22 -0.00407 -0.00625 0.00360
O23 -0.00270 0.00524 -0.00137
O24 0.00037 -0.00209 -0.00152
K1 -0.00278 -0.00810 0.00020
K2 -0.00072 -0.00006 -0.00053
K3 0.00439 0.00131 -0.00424
V1 0.00741 0.00856 0.00231
V2 0.01256 0.01744 -0.03025
V3 -0.00616 -0.00110 0.00670
V4 -0.60819 -0.58761 -0.10306
V5 0.00286 0.00145 -0.00024
V6 -0.00636 -0.00702 -0.00202
V7 -0.00210 0.00729 -0.01250
V8 -0.00032 -0.00309 -0.00397
Rb1 0.00570 -0.00047 0.01300
Ag1 0.03426 0.03186 -0.00283
Ag2 0.00015 0.00004 0.00146
Ag3 0.00868 -0.00264 0.01704
Au1 -0.00112 0.00081 -0.00082

V4 moved by -0.01103 -0.01017 0.00000; energy -80862.484675
O1 -0.00074 0.00520 -0.00036
O2 -0.00106 -0.00518 -0.00609
O3 0.00166 0.00017 0.00099
O4 -0.01506 -0.05743 0.03368
O5 0.00400 0.00299 -0.00116
O6 0.00528 0.00428 0.00093
O7 -0.00189 0.00297 0.00122
O8 -0.36572 -0.04524 -0.07275
O9 -0.14104 -0.39669 -0.08120
O10 -0.00309 -0.00422 0.00160
O11 -0.00271 0.00467 -0.00096
O12 0.00798 0.00674 -0.00078
O13 -0.00056 0.00105 0.00170
O14 -0.05419 -0.02776 0.01767
O15 -0.00117 -0.00271 -0.00026
O16 -0.00492 -0.00151 -0.00351
O17 -0.00121 -0.00012 -0.00213
O18 -0.00454 -0.00069 0.00219
O19 0.00009 0.00133 -0.00269
O20 0.00103 0.00174 -0.00282
O21 0.00227 0.00024 0.00071
O22 0.00276 0.00571 -0.00467
O23 0.00193 -0.00433 0.00195
O24 0.00120 -0.00139 -0.00099
K1 0.00331 0.00864 -0.00038
K2 0.00000 0.00040 0.00066
K3 -0.00435 -0.00178 0.00408
V1 -0.00527 -0.00842 -0.00237
V2 -0.01100 -0.01732 0.03081
V3 0.00537 0.00071 -0.00741
V4 0.62234 0.55596 0.09991
V5 -0.00007 -0.00025 0.00075
V6 0.00567 0.00644 0.00077
V7 0.00300 -0.00862 0.01436
V8 -0.00174 0.00339 0.00420
Rb1 -0.00567 -0.00065 -0.01279
Ag1 -0.03379 -0.03246 0.00098
Ag2 -0.00055 -0.00082 0.00049
Ag3 -0.00867 0.00304 -0.01714
Au1 0.00111 0.00185 0.00083

V4 moved by -0.00296 0.00000 0.01470; energy -80862.486985
O1 0.00168 0.00671 0.01518
O2 0.00075 -0.01639 -0.03037
O3 -0.00129 -0.00420 0.00624
O4 0.04220 -0.07638 0.15075
O5 -0.00092 0.00041 0.00397
O6 0.01175 0.00328 0.00146
O7 -0.00020 0.00144 -0.00329
O8 0.00566 0.00760 0.04981
O9 0.00528 0.06703 0.06670
O10 0.00158 -0.01026 -0.00532
O11 -0.00551 0.01377 -0.00272
O12 0.00031 0.00127 0.00680
O13 0.00077 -0.00557 -0.01269
O14 -0.11553 0.04733 0.14609
O15 -0.00081 -0.00167 -0.00463
O16 0.00094 0.01455 -0.00316
O17 -0.00433 -0.00041 -0.00578
O18 -0.01575 -0.00015 -0.00770
O19 0.00209 0.00347 -0.01002
O20 0.00878 0.01545 -0.03330
O21 0.00099 0.00140 -0.00393
O22 0.00054 -0.00069 0.00225
O23 0.00609 -0.01726 -0.00067
O24 0.00057 -0.00130 -0.00676
K1 -0.00300 0.00416 -0.01311
K2 -0.00064 0.00008 0.00568
K3 -0.00408 -0.00298 0.00210
V1 -0.00136 -0.00303 -0.02080
V2 -0.02438 -0.04104 0.07620
V3 -0.00131 0.01175 0.00664
V4 0.08057 -0.05519 -0.52071
V5 0.00261 0.00304 0.01759
V6 -0.00026 0.04685 0.08227
V7 -0.00165 -0.01641 -0.00052
V8 -0.00431 -0.00006 0.03454
Rb1 0.00771 0.00439 0.01011
Ag1 -0.00235 -0.00075 -0.00884
Ag2 0.00058 -0.00059 0.00643
Ag3 0.00685 -0.00062 0.00345
Au1 -0.00062 0.00091 0.00009

V4 moved by 0.00296 0.00000 -0.01470; energy -80862.486953
O1 -0.00259 -0.00506 -0.01209
O2 -0.00402 0.01476 0.03399
O3 0.00453 0.00235 -0.00956
O4 -0.03773 0.06939 -0.14143
O5 -0.00360 0.00015 -0.00607
O6 -0.01130 -0.00041 0.00045
O7 -0.00033 0.00137 0.00146
O8 0.00014 -0.00898 -0.04782
O9 -0.00548 -0.07248 -0.06548
O10 0.00139 0.00935 0.00549
O11 0.00262 -0.01454 0.00250
O12 0.00041 -0.00345 -0.00724
O13 -0.00154 0.00738 0.01349
O14 0.12629 -0.05477 -0.15661
O15 0.00025 -0.00038 0.00509
O16 0.00006 -0.01362 0.00265
O17 0.00121 0.00032 0.00413
O18 0.01713 -0.00032 0.00894
O19 -0.00246 -0.00327 0.00874
O20 -0.00795 -0.01375 0.03017
O21 0.00342 -0.00093 0.00606
O22 -0.00218 0.00025 -0.00370
O23 -0.00703 0.01857 0.00119
O24 0.00099 -0.00206 0.00427
K1 0.00383 -0.00397 0.01298
K2 -0.00005 0.00024 -0.00554
K3 0.00417 0.00266 -0.00210
V1 0.00360 0.00362 0.02065
V2 0.02507 0.04022 -0.07497
V3 0.00062 -0.01189 -0.00768
V4 -0.10203 0.07736 0.52291
V5 0.00009 -0.00199 -0.01708
V6 -0.00075 -0.04896 -0.08524
V7 0.00304 0.01521 0.00293
V8 0.00222 0.00052 -0.03452
Rb1 -0.00753 -0.00533 -0.01002
Ag1 0.00272 -0.00007 0.00684
Ag2 -0.00099 -0.00019 -0.00450
Ag3 -0.00679 0.00091 -0.00317
Au1 0.00056 0.00173 -0.00010

V6 moved by 0.01103 -0.01017 0.00000; energy -80862.484545
O1 -0.00206 0.00020 -0.00089
O2 -0.00183 -0.00027 0.00309
O3 0.00163 -0.00073 -0.00308
O4 -0.00107 -0.00328 0.00724
O5 0.00039 0.00306 -0.00416
O6 0.00024 0.00125 0.00121
O7 -0.00040 0.00140 0.00011
O8 -0.00585 0.00303 -0.00033
O9 0.00022 0.00363 0.00309
O10 0.00138 0.00000 0.00038
O11 -0.00091 -0.00221 0.00020
O12 0.00386 -0.00506 0.00034
O13 -0.00071 0.00239 0.00288
O14 0.01812 -0.06033 -0.03488
O15 -0.00308 -0.00538 -0.00105
O16 -0.00632 0.00950 0.00031
O17 -0.00467 0.00579 0.00335
O18 0.33417 -0.03295 0.06705
O19 0.00056 0.00471 0.00099
O20 0.05184 -0.02791 -0.01389
O21 0.00750 -0.00006 -0.00136
O22 -0.00591 0.00310 -0.00081
O23 0.17082 -0.43296 0.08469
O24 0.00608 -0.00320 0.00254
K1 0.00688 -0.00023 0.01524
K2 0.00639 -0.00174 -0.00668
K3 -0.00228 0.00717 -0.00037
V1 -0.00592 0.00228 0.00504
V2 0.00116 0.00307 -0.00396
V3 0.00103 -0.00139 -0.00129
V4 0.01366 -0.01528 -0.03042
V5 -0.00171 -0.00787 -0.01318
V6 -0.62374 0.58553 -0.09653
V7 0.00649 -0.01022 0.00287
V8 -0.00722 0.00637 -0.00113
Rb1 -0.00046 -0.00030 -0.00064
Ag1 0.00139 -0.00139 -0.00171
Ag2 0.00632 0.00145 0.01667
Ag3 0.03375 -0.03245 -0.00121
Au1 0.00025 0.00122 0.00024

V6 moved by -0.01103 0.01017 0.00000; energy -80862.484625
O1 0.00131 0.00130 0.00387
O2 -0.00141 -0.00164 0.00013
O3 0.00168 -0.00100 -0.00051
O4 0.00183 0.00500 -0.00788
O5 -0.00480 -0.00256 0.00195
O6 0.00022 0.00156 0.00064
O7 -0.00012 0.00142 -0.00198
O8 0.00847 -0.00317 0.00181
O9 -0.00171 -0.00681 -0.00058
O10 0.00154 -0.00061 -0.00013
O11 -0.00198 0.00142 -0.00046
O12 -0.00321 0.00291 -0.00079
O13 -0.00008 -0.00050 -0.00198
O14 -0.01764 0.06096 0.03847
O15 0.00266 0.00363 0.00150
O16 0.00707 -0.00851 -0.00089
O17 0.00166 -0.00580 -0.00484
O18 -0.35255 0.02821 -0.07102
O19 -0.00086 -0.00460 -0.00204
O20 -0.05094 0.02973 0.00939
O21 -0.00355 0.00054 0.00351
O22 0.00446 -0.00343 -0.00053
O23 -0.16437 0.40265 -0.07693
O24 -0.00445 -0.00032 -0.00494
K1 -0.00614 0.00062 -0.01510
K2 -0.00700 0.00214 0.00660
K3 0.00214 -0.00779 0.00034
V1 0.00792 -0.00168 -0.00498
V2 -0.00034 -0.00318 0.00498
V3 -0.00171 0.00096 0.00034
V4 -0.01552 0.01596 0.02954
V5 0.00420 0.00892 0.01339
V6 0.63410 -0.55050 0.09087
V7 -0.00535 0.00915 -0.00065
V8 0.00560 -0.00661 0.00224
Rb1 0.00043 -0.00076 0.00063
Ag1 -0.00096 0.00058 -0.00016
Ag2 -0.00673 -0.00229 -0.01482
Ag3 -0.03361 0.03260 0.00125
Au1 -0.00024 0.00144 -0.00023

V6 moved by 0.01103 0.01017 0.00000; energy -80862.485403
O1 -0.00645 0.00106 0.00452
O2 -0.00408 0.00518 0.01336
O3 0.00079 -0.00191 -0.00008
O4 0.00094 0.00465 -0.00611
O5 -0.00153 -0.00089 0.00146
O6 0.00248 0.00167 0.00139
O7 0.00146 0.00108 0.00052
O8 0.01633 0.00235 0.00572
O9 -0.00434 -0.00835 -0.00007
O10 0.00093 -0.00422 0.00068
O11 -0.00178 0.00314 -0.00027
O12 -0.00167 -0.00415 0.00452
O13 0.00028 -0.00501 -0.00758
O14 0.05642 0.07623 0.06951
O15 -0.00966 -0.01606 -0.00034
O16 0.00495 0.00044 -0.00092
O17 -0.00408 -0.00085 -0.00780
O18 0.35681 0.07151 0.06435
O19 -0.00640 -0.00456 0.00022
O20 0.11574 0.07117 -0.09362
O21 0.01823 -0.00015 0.00442
O22 -0.00692 -0.00372 0.00138
O23 0.00498 0.22930 -0.03586
O24 0.00246 -0.00772 -0.00959
K1 -0.00153 -0.00460 -0.00154
K2 0.00051 -0.00460 0.00120
K3 0.02208 0.02287 0.00114
V1 0.00262 0.00528 -0.00554
V2 -0.00367 -0.00788 -0.00292
V3 -0.00318 0.00576 0.00175
V4 -0.02596 0.01401 0.02808
V5 0.00614 0.01628 0.01039
V6 -0.54877 -0.49022 0.00284
V7 0.01114 0.00396 -0.00083
V8 -0.00691 0.03532 -0.05420
Rb1 0.00139 -0.00011 0.00086
Ag1 0.00115 0.00045 -0.00352
Ag2 0.00554 -0.00062 0.01739
Ag3 0.00413 -0.00744 -0.00422
Au1 -0.00056 0.00133 -0.00070

V6 moved by -0.01103 -0.01017 0.00000; energy -80862.485380
O1 0.00553 0.00065 -0.00134
O2 0.00080 -0.00695 -0.00980
O3 0.00252 0.00018 -0.00344
O4 -0.00018 -0.00295 0.00547
O5 -0.00301 0.00134 -0.00357
O6 -0.00199 0.00114 0.00048
O7 -0.00194 0.00173 -0.00236
O8 -0.01333 -0.00248 -0.00414
O9 0.00282 0.00509 0.00259
O10 0.00199 0.00355 -0.00040
O11 -0.00113 -0.00386 0.00001
O12 0.00224 0.00216 -0.00507
O13 -0.00105 0.00682 0.00837
O14 -0.05619 -0.07373 -0.06445
O15 0.00919 0.01410 0.00088
O16 -0.00393 0.00086 0.00037
O17 0.00081 0.00074 0.00601
O18 -0.37868 -0.07006 -0.06931
O19 0.00590 0.00477 -0.00147
O20 -0.11031 -0.06603 0.08244
O21 -0.01392 0.00052 -0.00225
O22 0.00546 0.00318 -0.00267
O23 -0.00228 -0.23422 0.03741
O24 -0.00093 0.00449 0.00718
K1 0.00217 0.00490 0.00132
K2 -0.00121 0.00486 -0.00104
K3 -0.02211 -0.02312 -0.00108
V1 -0.00039 -0.00485 0.00549
V2 0.00443 0.00764 0.00376
V3 0.00245 -0.00607 -0.00271
V4 0.02336 -0.01295 -0.02861
V5 -0.00322 -0.01532 -0.00984
V6 0.56301 0.48685 0.00478
V7 -0.00992 -0.00542 0.00305
V8 0.00478 -0.03466 0.05374
Rb1 -0.00140 -0.00092 -0.00088
Ag1 -0.00074 -0.00121 0.00160
Ag2 -0.00594 -0.00007 -0.01547
Ag3 -0.00422 0.00799 0.00425
Au1 0.00056 0.00132 0.00069

V6 moved by -0.00296 0.00000 0.01470; energy -80862.486900
O1 -0.00520 0.00361 0.00920
O2 0.00312 -0.01720 -0.03106
O3 0.00166 0.00528 -0.01524
O4 0.00556 0.01696 -0.03218
O5 -0.00097 0.00014 -0.00363
O6 -0.00163 0.00158 -0.00320
O7 -0.00240 0.00156 -0.00513
O8 0.01633 -0.00080 0.00256
O9 -0.00515 -0.01720 -0.00568
O10 0.00166 0.00024 -0.00439
O11 -0.00216 0.00060 -0.00309
O12 -0.00140 0.00507 -0.00395
O13 0.00119 -0.00304 -0.00885
O14 0.04101 0.08065 0.16152
O15 0.00733 0.01609 -0.00232
O16 0.00068 -0.00113 0.00674
O17 -0.00024 0.00045 0.00151
O18 0.00721 -0.00659 0.05170
O19 0.00153 -0.00612 0.01285
O20 -0.11660 -0.05570 0.14276
O21 -0.01319 0.00148 -0.00660
O22 0.00122 -0.00054 0.00454
O23 0.00469 -0.05338 0.06310
O24 0.00095 -0.01625 -0.00456
K1 0.00897 -0.00574 0.01037
K2 -0.00613 0.00417 0.00252
K3 -0.00197 -0.00306 -0.01304
V1 0.00096 -0.00819 0.00731
V2 -0.00135 -0.00061 0.03494
V3 0.00112 -0.00248 0.01625
V4 -0.03482 0.03674 0.07690
V5 -0.00044 0.01703 -0.00126
V6 0.08676 0.04432 -0.53043
V7 -0.00169 0.00263 -0.01880
V8 -0.00031 -0.04333 0.08383
Rb1 0.00020 -0.00044 0.00571
Ag1 -0.00027 0.00051 0.00033
Ag2 0.00560 0.00018 0.00496
Ag3 -0.00274 0.00117 -0.00836
Au1 0.00091 0.00127 0.00217

V6 moved by 0.00296 0.00000 -0.01470; energy -80862.486910
O1 0.00428 -0.00188 -0.00583
O2 -0.00640 0.01542 0.03470
O3 0.00162 -0.00705 0.01176
O4 -0.00475 -0.01527 0.03145
O5 -0.00348 0.00033 0.00154
O6 0.00212 0.00124 0.00507
O7 0.00193 0.00125 0.00330
O8 -0.01317 0.00066 -0.00079
O9 0.00360 0.01390 0.00825
O10 0.00124 -0.00097 0.00466
O11 -0.00073 -0.00133 0.00283
O12 0.00200 -0.00705 0.00349
O13 -0.00197 0.00481 0.00957
O14 -0.03711 -0.07134 -0.14907
O15 -0.00792 -0.01816 0.00274
O16 0.00037 0.00248 -0.00727
O17 -0.00311 -0.00055 -0.00340
O18 -0.00331 0.00764 -0.05000
O19 -0.00195 0.00630 -0.01421
O20 0.12762 0.06542 -0.15702
O21 0.01753 -0.00099 0.00876
O22 -0.00278 0.00002 -0.00577
O23 -0.00464 0.05740 -0.06361
O24 0.00070 0.01324 0.00210
K1 -0.00806 0.00592 -0.01041
K2 0.00556 -0.00395 -0.00237
K3 0.00208 0.00278 0.01303
V1 0.00122 0.00859 -0.00755
V2 0.00208 0.00030 -0.03409
V3 -0.00188 0.00223 -0.01718
V4 0.03193 -0.03510 -0.07706
V5 0.00341 -0.01615 0.00203
V6 -0.10560 -0.06832 0.52849
V7 0.00296 -0.00408 0.02096
V8 -0.00167 0.04448 -0.08445
Rb1 -0.00020 -0.00060 -0.00572
Ag1 0.00066 -0.00129 -0.00230
Ag2 -0.00599 -0.00092 -0.00277
Ag3 0.00272 -0.00082 0.00832
Au1 -0.00091 0.00137 -0.00217

Rb1 moved by 0.01103 -0.01017 0.00000; energy -80862.490535
O1 -0.00067 0.00160 0.00270
O2 0.00015 -0.00248 0.00037
O3 0.00153 -0.00093 -0.00428
O4 0.00121 -0.00211 0.00054
O5 -0.00414 0.00066 -0.00121
O6 0.00073 -0.00266 0.00206
O7 0.00174 -0.01281 -0.00407
O8 0.00063 -0.00015 0.00055
O9 0.00027 -0.00482 0.00123
O10 -0.00363 0.00018 0.00047
O11 -0.00405 -0.00365 0.00025
O12 -0.00031 -0.00185 0.00161
O13 0.00034 0.00002 0.00416
O14 0.00079 -0.00044 -0.00008
O15 -0.00136 -0.00242 0.00186
O16 0.00053 0.00108 -0.00031
O17 -0.00317 0.00022 -0.00145
O18 0.00070 -0.00030 0.00057
O19 0.00012 0.00074 -0.00196
O20 0.00043 0.00014 -0.00088
O21 0.00183 0.00032 0.00132
O22 -0.00122 -0.00013 -0.00086
O23 -0.00034 0.00008 0.00026
O24 0.00133 -0.00335 -0.00268
K1 0.00057 -0.00046 -0.00039
K2 -0.00032 -0.00021 0.00040
K3 -0.00025 -0.00011 -0.00021
V1 0.00693 -0.00109 -0.00561
V2 -0.00311 0.00618 -0.00030
V3 0.02809 -0.02371 0.00070
V4 -0.00122 0.00649 0.00216
V5 0.00560 -0.00109 0.01027
V6 -0.00039 0.00023 -0.00095
V7 0.00135 -0.00179 0.00144
V8 0.00011 0.00438 -0.00148
Rb1 -0.03133 0.04619 -0.00492
Ag1 -0.00104 -0.00154 0.00142
Ag2 -0.00092 -0.00229 -0.00292
Ag3 0.00014 0.00008 0.00019
Au1 0.00237 0.00172 0.00002

Rb1 moved by -0.01103 0.01017 0.00000; energy -80862.490523
O1 -0.00017 0.00008 0.00054
O2 -0.00345 0.00074 0.00317
O3 0.00208 -0.00119 0.00068
O4 -0.00046 0.00390 -0.00131
O5 -0.00031 -0.00019 -0.00091
O6 -0.00017 0.00542 -0.00017
O7 -0.00292 0.01667 0.00242
O8 0.00252 0.00006 0.00115
O9 -0.00190 0.00143 0.00115
O10 0.00660 -0.00080 -0.00020
O11 0.00122 0.00287 -0.00052
O12 0.00093 -0.00029 -0.00203
O13 -0.00081 0.00138 -0.00322
O14 -0.00042 0.00061 0.00130
O15 0.00075 0.00035 -0.00142
O16 0.00040 0.00021 -0.00022
O17 0.00000 -0.00031 -0.00025
O18 0.00078 -0.00015 0.00070
O19 -0.00048 -0.00056 0.00071
O20 0.00040 0.00151 -0.00234
O21 0.00259 0.00015 0.00080
O22 -0.00027 -0.00032 -0.00042
O23 -0.00058 0.00120 0.00026
O24 0.00026 -0.00013 0.00017
K1 0.00012 0.00078 0.00023
K2 -0.00038 0.00054 -0.00026
K3 0.00025 -0.00031 0.00021
V1 -0.00476 0.00163 0.00533
V2 0.00379 -0.00634 0.00121
V3 -0.02894 0.02335 -0.00155
V4 -0.00145 -0.00539 -0.00261
V5 -0.00286 0.00225 -0.00959
V6 -0.00075 -0.00159 -0.00121
V7 -0.00019 0.00040 0.00072
V8 -0.00216 -0.00393 0.00160
Rb1 0.03126 -0.04755 0.00451
Ag1 0.00148 0.00074 -0.00335
Ag2 0.00054 0.00152 0.00490
Ag3 -0.00013 0.00026 -0.00018
Au1 -0.00239 0.00093 -0.00002

Rb1 moved by -0.00296 0.00000 0.01470; energy -80862.490645
O1 0.00037 -0.00098 -0.00224
O2 -0.00297 0.00165 0.01111
O3 0.00046 -0.00347 0.00745
O4 -0.00033 -0.00079 0.00772
O5 -0.00119 0.00060 -0.00088
O6 -0.00087 -0.00315 0.00340
O7 -0.00145 0.00600 0.00149
O8 -0.00041 -0.00010 -0.00011
O9 -0.00146 -0.00457 0.00249
O10 0.00296 0.00030 0.00200
O11 0.00007 -0.00100 0.00172
O12 0.00385 -0.00293 -0.00261
O13 -0.00104 0.00255 0.00860
O14 0.00105 -0.00271 -0.00469
O15 0.00329 0.00085 -0.00217
O16 0.00038 0.00045 -0.00134
O17 -0.00359 0.00001 -0.00181
O18 0.00000 -0.00043 -0.00074
O19 0.00067 0.00289 -0.00593
O20 0.00121 0.00264 -0.00546
O21 0.00327 -0.00013 0.00126
O22 -0.00148 -0.00002 -0.00201
O23 -0.00055 0.00084 -0.00082
O24 0.00028 0.00119 0.00030
K1 0.00038 0.00054 0.00035
K2 -0.00032 -0.00021 0.00049
K3 -0.00012 -0.00020 0.00176
V1 -0.00433 0.00698 0.00317
V2 -0.00310 -0.00307 -0.01305
V3 -0.00377 0.00278 -0.01398
V4 0.00583 0.00962 0.00969
V5 0.00872 -0.00860 0.01031
V6 -0.00054 0.00013 0.00460
V7 0.00060 -0.00151 0.00677
V8 -0.00656 -0.00659 0.00332
Rb1 0.00211 -0.00043 -0.03968
Ag1 -0.00012 -0.00504 0.00323
Ag2 -0.00055 0.00439 0.00524
Ag3 0.00019 0.00017 0.00134
Au1 -0.00096 0.00133 -0.00029

Ag1 moved by 0.01103 -0.01017 0.00000; energy -80862.490430
O1 -0.00376 0.00151 0.00295
O2 -0.00173 -0.00150 0.00052
O3 0.00093 -0.00001 -0.00221
O4 -0.00074 0.00038 -0.00049
O5 -0.00775 -0.02395 -0.00423
O6 -0.00215 0.00217 0.00364
O7 -0.00101 0.00104 -0.00009
O8 0.00176 -0.00079 0.00130
O9 0.00054 -0.00173 0.00077
O10 0.00146 -0.00059 0.00022
O11 -0.00297 0.00159 -0.00041
O12 0.00733 0.00144 -0.00544
O13 -0.00059 0.00135 0.00064
O14 0.00019 0.00075 0.00154
O15 -0.00029 -0.00129 0.00025
O16 -0.00007 -0.00007 -0.00057
O17 -0.00163 -0.00002 -0.00098
O18 0.00020 -0.00060 0.00115
O19 -0.00021 0.00074 -0.00160
O20 0.00044 0.00091 -0.00159
O21 0.00249 0.00012 0.00104
O22 -0.00095 -0.00147 0.00067
O23 -0.00107 0.00187 -0.00013
O24 0.00058 -0.00117 -0.00152
K1 0.00018 -0.00193 0.00009
K2 -0.00023 0.00011 0.00015
K3 -0.00013 -0.00118 -0.00244
V1 0.04313 -0.02529 0.00238
V2 0.00928 -0.00123 0.00708
V3 0.00132 -0.00037 -0.00080
V4 -0.00009 0.00389 -0.00163
V5 0.00141 -0.00022 0.00073
V6 0.00056 -0.00171 -0.00184
V7 0.00748 0.00077 0.00716
V8 -0.00151 0.00078 0.00060
Rb1 -0.00137 -0.00176 0.00275
Ag1 -0.04945 0.04719 -0.01026
Ag2 -0.00037 -0.00030 0.00092
Ag3 -0.00109 -0.00017 0.00081
Au1 -0.00011 0.00072 -0.00113

Ag1 moved by -0.01103 0.01017 0.00000; energy -80862.490414
O1 0.00295 0.00018 0.00022
O2 -0.00156 -0.00025 0.00300
O3 0.00236 -0.00173 -0.00128
O4 0.00158 0.00137 -0.00026
O5 0.00191 0.02679 0.00240
O6 0.00284 0.00066 -0.00152
O7 0.00049 0.00178 -0.00178
O8 0.00154 0.00078 0.00034
O9 -0.00213 -0.00190 0.00167
O10 0.00144 -0.00011 0.00005
O11 0.00007 -0.00232 0.00012
O12 -0.00530 -0.00494 0.00470
O13 -0.00018 0.00045 0.00012
O14 0.00020 -0.00059 -0.00032
O15 -0.00031 -0.00080 0.00019
O16 0.00099 0.00135 0.00004
O17 -0.00154 -0.00007 -0.00072
O18 0.00129 0.00014 0.00013
O19 -0.00016 -0.00055 0.00035
O20 0.00040 0.00075 -0.00162
O21 0.00196 0.00035 0.00109
O22 -0.00062 0.00102 -0.00208
O23 0.00014 -0.00060 0.00067
O24 0.00100 -0.00223 -0.00097
K1 0.00055 0.00228 -0.00024
K2 -0.00047 0.00022 0.00000
K3 0.00011 0.00076 0.00239
V1 -0.04126 0.02547 -0.00239
V2 -0.00869 0.00104 -0.00613
V3 -0.00206 0.00007 -0.00012
V4 -0.00285 -0.00261 0.00115
V5 0.00132 0.00130 -0.00020
V6 -0.00170 0.00036 -0.00035
V7 -0.00626 -0.00223 -0.00506
V8 -0.00060 -0.00029 -0.00047
Rb1 0.00134 0.00071 -0.00273
Ag1 0.05005 -0.04865 0.00822
Ag2 -0.00004 -0.00047 0.00101
Ag3 0.00110 0.00049 -0.00078
Au1 0.00013 0.00194 0.00116

Ag1 moved by 0.01103 0.01017 0.00000; energy -80862.490488
O1 -0.00089 0.00179 0.00214
O2 -0.00189 -0.00164 0.00048
O3 0.00138 -0.00098 -0.00119
O4 -0.00422 -0.00083 0.00192
O5 -0.00143 0.00252 -0.00083
O6 -0.00268 0.00391 0.00300
O7 -0.00116 0.00173 -0.00028
O8 -0.00166 0.01548 -0.00647
O9 0.00628 -0.00915 -0.00335
O10 0.00057 -0.00172 0.00009
O11 -0.00182 0.00046 -0.00049
O12 0.00090 -0.00052 -0.00046
O13 -0.00041 0.00075 0.00039
O14 -0.00008 -0.00144 -0.00046
O15 -0.00053 -0.00147 0.00006
O16 -0.00061 -0.00089 -0.00062
O17 -0.00142 0.00003 -0.00105
O18 0.00030 -0.00018 0.00105
O19 -0.00005 0.00087 -0.00188
O20 0.00023 0.00068 -0.00170
O21 0.00213 0.00023 0.00088
O22 -0.00210 0.00060 0.00061
O23 -0.00038 0.00054 0.00049
O24 0.00083 -0.00142 -0.00127
K1 0.00075 0.00270 -0.00039
K2 -0.00025 0.00023 0.00029
K3 -0.00103 -0.00004 0.00122
V1 -0.00034 -0.00303 -0.00106
V2 0.01238 -0.00273 0.00739
V3 0.00155 0.00105 -0.00169
V4 0.03442 0.03084 0.00471
V5 0.00086 0.00004 0.00089
V6 0.00042 0.00009 -0.00062
V7 0.00605 -0.00128 0.00615
V8 -0.00088 0.00097 0.00078
Rb1 -0.00063 0.00128 -0.00361
Ag1 -0.04343 -0.04159 -0.00264
Ag2 -0.00036 -0.00048 0.00092
Ag3 -0.00093 0.00094 -0.00377
Au1 0.00014 0.00166 0.00036

Ag1 moved by -0.01103 -0.01017 0.00000; energy -80862.490492
O1 -0.00001 -0.00020 0.00103
O2 -0.00140 -0.00010 0.00304
O3 0.00189 -0.00082 -0.00227
O4 0.00494 0.00265 -0.00266
O5 -0.00315 -0.00197 -0.00127
O6 0.00334 -0.00109 -0.00096
O7 0.00063 0.00107 -0.00159
O8 0.00602 -0.01407 0.00752
O9 -0.00935 0.00448 0.00598
O10 0.00236 0.00101 0.00015
O11 -0.00109 -0.00116 0.00022
O12 -0.00021 -0.00175 0.00006
O13 -0.00035 0.00105 0.00037
O14 0.00045 0.00162 0.00169
O15 -0.00006 -0.00061 0.00037
O16 0.00152 0.00213 0.00011
O17 -0.00175 -0.00012 -0.00065
O18 0.00118 -0.00027 0.00023
O19 -0.00032 -0.00069 0.00063
O20 0.00061 0.00098 -0.00151
O21 0.00232 0.00024 0.00125
O22 0.00050 -0.00104 -0.00207
O23 -0.00054 0.00074 0.00003
O24 0.00074 -0.00199 -0.00122
K1 -0.00009 -0.00233 0.00025
K2 -0.00044 0.00010 -0.00015
K3 0.00104 -0.00036 -0.00121
V1 0.00267 0.00375 0.00087
V2 -0.01167 0.00233 -0.00633
V3 -0.00230 -0.00131 0.00078
V4 -0.03684 -0.03000 -0.00537
V5 0.00188 0.00105 -0.00036
V6 -0.00155 -0.00147 -0.00156
V7 -0.00476 0.00001 -0.00396
V8 -0.00123 -0.00048 -0.00065
Rb1 0.00066 -0.00235 0.00367
Ag1 0.04371 0.04081 0.00121
Ag2 -0.00006 -0.00029 0.00100
Ag3 0.00089 -0.00060 0.00368
Au1 -0.00016 0.00099 -0.00037

Ag1 moved by -0.00296 0.00000 0.01470; energy -80862.490677
O1 -0.00328 0.00345 0.00681
O2 -0.00150 -0.00345 -0.00321
O3 0.00154 -0.00172 0.00110
O4 -0.00156 -0.00219 0.00567
O5 0.00082 0.00474 0.00257
O6 -0.01034 0.00387 0.00733
O7 0.00306 0.00162 -0.00246
O8 0.00427 -0.00548 0.00598
O9 -0.00195 -0.00037 0.00372
O10 0.00097 -0.00102 -0.00005
O11 -0.00200 0.00196 -0.00033
O12 -0.00053 -0.00257 0.00285
O13 -0.00003 -0.00099 -0.00331
O14 -0.00022 0.00041 0.00248
O15 -0.00059 -0.00166 -0.00100
O16 -0.00078 -0.00146 -0.00128
O17 -0.00214 0.00002 -0.00207
O18 0.00272 -0.00020 -0.00048
O19 0.00042 0.00254 -0.00551
O20 0.00087 0.00227 -0.00490
O21 0.00210 0.00026 0.00005
O22 -0.00960 0.00088 0.00385
O23 -0.00083 0.00156 0.00000
O24 0.00048 -0.00063 -0.00250
K1 0.00063 -0.00026 -0.00158
K2 -0.00021 0.00007 0.00142
K3 -0.00093 0.00251 0.00286
V1 -0.00674 0.00279 -0.00951
V2 0.02100 -0.00146 0.00473
V3 -0.00437 0.00124 0.00034
V4 -0.01135 -0.00132 -0.00957
V5 0.00120 -0.00023 0.00553
V6 -0.00306 -0.00194 -0.00016
V7 0.02025 -0.00131 0.00777
V8 -0.00131 0.00114 0.00513
Rb1 -0.00076 -0.00523 0.00419
Ag1 0.00507 0.00388 -0.03375
Ag2 -0.00022 -0.00039 0.00240
Ag3 -0.00140 -0.00320 0.00444
Au1 0.00027 0.00180 0.00044

Ag1 moved by 0.00296 0.00000 -0.01470; energy -80862.490705
O1 0.00243 -0.00181 -0.00365
O2 -0.00180 0.00170 0.00674
O3 0.00174 -0.00009 -0.00452
O4 0.00235 0.00397 -0.00637
O5 -0.00544 -0.00420 -0.00479
O6 0.01113 -0.00100 -0.00473
O7 -0.00352 0.00120 0.00059
O8 -0.00074 0.00571 -0.00425
O9 0.00042 -0.00306 -0.00131
O10 0.00194 0.00033 0.00032
O11 -0.00092 -0.00264 0.00007
O12 0.00124 0.00029 -0.00318
O13 -0.00074 0.00279 0.00407
O14 0.00060 -0.00026 -0.00131
O15 0.00000 -0.00042 0.00144
O16 0.00171 0.00275 0.00075
O17 -0.00102 -0.00011 0.00038
O18 -0.00128 -0.00026 0.00176
O19 -0.00077 -0.00235 0.00425
O20 -0.00004 -0.00061 0.00167
O21 0.00234 0.00021 0.00208
O22 0.00790 -0.00137 -0.00594
O23 -0.00009 -0.00029 0.00052
O24 0.00109 -0.00277 0.00001
K1 0.00006 0.00057 0.00144
K2 -0.00049 0.00026 -0.00127
K3 0.00095 -0.00298 -0.00289
V1 0.00896 -0.00213 0.00931
V2 -0.02004 0.00113 -0.00383
V3 0.00357 -0.00153 -0.00132
V4 0.00847 0.00250 0.00909
V5 0.00152 0.00131 -0.00501
V6 0.00195 0.00057 -0.00196
V7 -0.01936 -0.00008 -0.00560
V8 -0.00080 -0.00065 -0.00499
Rb1 0.00074 0.00404 -0.00411
Ag1 -0.00505 -0.00489 0.03198
Ag2 -0.00019 -0.00038 -0.00047
Ag3 0.00145 0.00363 -0.00451
Au1 -0.00028 0.00086 -0.00045

Ag3 moved by 0.01103 -0.01017 0.00000; energy -80862.490460
O1 -0.00044 0.00134 0.00238
O2 -0.00188 -0.00063 0.00174
O3 0.00170 -0.00085 -0.00165
O4 0.00030 0.00160 -0.00152
O5 -0.00315 -0.00035 -0.00030
O6 0.00015 0.00147 0.00078
O7 -0.00014 0.00131 -0.00113
O8 0.00073 -0.00150 0.00390
O9 -0.00133 -0.00272 0.00075
O10 0.00144 -0.00064 0.00009
O11 -0.00155 0.00016 -0.00025
O12 -0.00044 0.00036 -0.00059
O13 -0.00031 0.00001 -0.00098
O14 -0.00377 0.00154 0.00224
O15 -0.00028 -0.00103 0.00046
O16 0.00166 0.00055 -0.00074
O17 -0.00294 -0.00013 0.00191
O18 -0.00205 -0.02016 -0.00665
O19 -0.00084 -0.00071 -0.00036
O20 0.00002 0.00212 -0.00237
O21 0.00153 0.00012 0.00168
O22 -0.00021 -0.00109 -0.00023
O23 0.00658 0.00662 -0.00493
O24 -0.00037 -0.00005 -0.00165
K1 -0.00004 -0.00181 -0.00397
K2 -0.00194 -0.00077 0.00254
K3 0.00006 -0.00273 -0.00003
V1 0.00271 -0.00074 -0.00092
V2 0.00039 -0.00086 0.00112
V3 -0.00085 0.00056 0.00020
V4 0.00807 0.00254 0.00734
V5 0.00783 0.00082 0.00614
V6 0.03702 -0.02896 0.00366
V7 0.00106 0.00281 -0.00023
V8 0.00025 -0.00050 0.00042
Rb1 0.00013 -0.00062 0.00017
Ag1 -0.00100 -0.00083 0.00007
Ag2 -0.00103 -0.00103 -0.00266
Ag3 -0.04697 0.04342 -0.00639
Au1 -0.00011 0.00133 -0.00005

Ag3 moved by -0.01103 0.01017 0.00000; energy -80862.490465
O1 -0.00042 0.00035 0.00087
O2 -0.00142 -0.00112 0.00178
O3 0.00159 -0.00090 -0.00187
O4 0.00047 0.00019 0.00077
O5 -0.00130 0.00084 -0.00183
O6 0.00037 0.00134 0.00109
O7 -0.00038 0.00150 -0.00075
O8 0.00256 0.00142 -0.00200
O9 -0.00023 -0.00068 0.00175
O10 0.00147 -0.00005 0.00018
O11 -0.00136 -0.00085 -0.00002
O12 0.00104 -0.00243 0.00013
O13 -0.00047 0.00178 0.00173
O14 0.00414 -0.00137 -0.00096
O15 -0.00031 -0.00105 -0.00002
O16 -0.00068 0.00093 0.00026
O17 -0.00037 0.00001 -0.00386
O18 0.00480 0.01791 0.00731
O19 0.00039 0.00095 -0.00091
O20 0.00082 -0.00047 -0.00085
O21 0.00291 0.00034 0.00045
O22 -0.00139 0.00058 -0.00100
O23 -0.00900 -0.00403 0.00569
O24 0.00193 -0.00331 -0.00083
K1 0.00076 0.00217 0.00389
K2 0.00127 0.00108 -0.00240
K3 -0.00010 0.00229 0.00004
V1 -0.00060 0.00121 0.00079
V2 0.00034 0.00056 -0.00020
V3 0.00012 -0.00086 -0.00112
V4 -0.01091 -0.00137 -0.00777
V5 -0.00490 0.00016 -0.00560
V6 -0.03792 0.02786 -0.00595
V7 0.00030 -0.00439 0.00234
V8 -0.00235 0.00100 -0.00029
Rb1 -0.00013 -0.00044 -0.00017
Ag1 0.00141 0.00008 -0.00203
Ag2 0.00057 0.00027 0.00452
Ag3 0.04686 -0.04286 0.00678
Au1 0.00011 0.00132 0.00005

Ag3 moved by -0.00296 0.00000 0.01470; energy -80862.490587
O1 -0.00093 0.00141 0.00405
O2 -0.00143 -0.00269 -0.00205
O3 0.00186 0.00094 -0.00555
O4 0.00077 0.00332 -0.00497
O5 0.00068 0.00023 -0.00240
O6 -0.00031 0.00156 -0.00009
O7 -0.00082 0.00125 -0.00196
O8 -0.00479 -0.00035 0.01249
O9 -0.00186 -0.00401 0.00023
O10 0.00132 -0.00116 -0.00073
O11 -0.00159 0.00046 -0.00099
O12 -0.00009 -0.00028 -0.00047
O13 0.00001 -0.00155 -0.00423
O14 -0.00206 0.00284 0.00585
O15 -0.00068 -0.00180 -0.00005
O16 -0.00127 0.00168 0.00208
O17 -0.00841 0.00022 0.00964
O18 0.00296 0.00596 0.00516
O19 -0.00246 -0.00266 0.00457
O20 -0.00006 0.00028 0.00075
O21 0.00508 0.00024 -0.00028
O22 0.00116 -0.00670 0.00381
O23 -0.00221 -0.00029 0.00249
O24 -0.00028 0.00060 -0.00228
K1 -0.00082 0.00491 0.00410
K2 -0.00149 -0.00445 0.00416
K3 0.00030 -0.00020 -0.00162
V1 -0.00212 -0.00130 0.00074
V2 0.00044 -0.00100 0.00556
V3 -0.00031 0.00071 0.00464
V4 0.01889 0.00089 0.00572
V5 0.02141 0.00022 0.00628
V6 -0.00937 0.00139 -0.01060
V7 -0.00808 -0.00287 -0.00849
V8 -0.00419 0.00177 0.00093
Rb1 0.00021 -0.00053 0.00135
Ag1 -0.00150 -0.00372 0.00349
Ag2 -0.00187 0.00286 0.00535
Ag3 0.00379 0.00039 -0.04720
Au1 0.00013 0.00133 0.00052

Au1 moved by 0.01103 -0.01017 0.00000; energy -80862.489158
O1 -0.00027 0.00025 0.00083
O2 -0.00077 0.00344 0.00624
O3 0.00136 -0.00535 0.00130
O4 0.00396 -0.00142 0.00097
O5 -0.00078 -0.00016 -0.00074
O6 -0.00617 0.00623 0.00082
O7 0.00143 0.00157 -0.00102
O8 0.00152 0.00031 0.00129
O9 -0.00130 -0.00129 0.00175
O10 0.13719 -0.02544 -0.00131
O11 0.11310 0.01207 -0.00442
O12 -0.00006 -0.00216 -0.00176
O13 0.00016 -0.00095 -0.00197
O14 -0.00002 0.00026 0.00041
O15 -0.00098 -0.00095 -0.00068
O16 0.00039 0.00033 -0.00048
O17 -0.00134 -0.00048 -0.00046
O18 0.00068 -0.00016 0.00047
O19 -0.00028 0.00003 -0.00079
O20 0.00031 0.00164 -0.00249
O21 0.00008 -0.00024 0.00166
O22 -0.00071 -0.00022 -0.00075
O23 -0.00054 0.00098 0.00006
O24 0.00006 -0.00243 0.00001
K1 -0.00171 0.00096 0.00011
K2 -0.00135 -0.00064 -0.00665
K3 0.00011 -0.00022 0.00027
V1 0.00190 0.00521 0.00313
V2 0.02107 -0.05549 0.00457
V3 -0.00114 0.02327 0.00127
V4 -0.00020 -0.00142 -0.00015
V5 0.00200 0.00297 -0.00034
V6 -0.00068 -0.00118 -0.00037
V7 0.00037 -0.00031 0.00169
V8 0.00762 -0.00464 0.00304
Rb1 0.00238 -0.00012 -0.00024
Ag1 0.00036 -0.00072 -0.00105
Ag2 -0.00032 -0.00102 0.00148
Ag3 -0.00011 0.00017 0.00008
Au1 -0.27733 0.04726 -0.00576

Au1 moved by -0.01103 0.01017 0.00000; energy -80862.489161
O1 -0.00057 0.00142 0.00240
O2 -0.00265 -0.00503 -0.00257
O3 0.00188 0.00364 -0.00493
O4 -0.00317 0.00345 -0.00201
O5 -0.00362 0.00066 -0.00132
O6 0.00620 -0.00341 0.00089
O7 -0.00168 0.00133 -0.00079
O8 0.00164 -0.00039 0.00040
O9 -0.00028 -0.00211 0.00075
O10 -0.12749 0.02702 0.00159
O11 -0.12567 -0.01261 0.00426
O12 0.00067 0.00006 0.00133
O13 -0.00107 0.00272 0.00282
O14 0.00039 -0.00010 0.00080
O15 0.00037 -0.00114 0.00110
O16 0.00053 0.00096 -0.00005
O17 -0.00182 0.00040 -0.00124
O18 0.00081 -0.00029 0.00080
O19 -0.00008 0.00015 -0.00045
O20 0.00053 0.00003 -0.00074
O21 0.00431 0.00070 0.00055
O22 -0.00078 -0.00023 -0.00053
O23 -0.00038 0.00029 0.00046
O24 0.00152 -0.00098 -0.00250
K1 0.00240 -0.00065 -0.00025
K2 0.00067 0.00098 0.00690
K3 -0.00011 -0.00019 -0.00027
V1 0.00015 -0.00475 -0.00328
V2 -0.02094 0.05556 -0.00351
V3 0.00062 -0.02374 -0.00229
V4 -0.00251 0.00247 -0.00030
V5 0.00070 -0.00190 0.00085
V6 -0.00047 -0.00019 -0.00177
V7 0.00078 -0.00107 0.00048
V8 -0.00958 0.00506 -0.00280
Rb1 -0.00238 -0.00090 0.00024
Ag1 0.00007 -0.00006 -0.00087
Ag2 -0.00010 0.00022 0.00045
Ag3 0.00011 0.00016 -0.00008
Au1 0.28100 -0.04757 0.00550

Au1 moved by -0.00296 0.00000 0.01470; energy -80862.490232
O1 -0.00023 -0.00037 -0.00066
O2 -0.00309 0.00055 0.00342
O3 0.00023 -0.00220 -0.00025
O4 0.00190 -0.00248 0.00136
O5 -0.00737 0.00023 -0.00106
O6 0.00299 -0.00066 0.00059
O7 0.00259 0.00353 -0.00121
O8 0.00276 -0.00030 0.00037
O9 -0.00084 -0.00205 0.00129
O10 -0.02975 0.00552 0.02207
O11 -0.03321 -0.00556 0.02136
O12 -0.00066 0.00066 -0.00020
O13 0.00104 0.00430 0.00224
O14 0.00028 -0.00039 -0.00057
O15 -0.00128 -0.00278 0.00023
O16 0.00039 0.00008 -0.00066
O17 -0.00039 0.00022 -0.00132
O18 0.00065 -0.00017 0.00017
O19 -0.00008 0.00055 -0.00178
O20 0.00061 0.00205 -0.00391
O21 -0.00312 0.00027 0.00102
O22 -0.00083 -0.00028 -0.00111
O23 -0.00053 0.00121 -0.00014
O24 0.00073 -0.00135 -0.00120
K1 -0.00235 -0.00533 0.01548
K2 -0.00320 0.00590 0.01632
K3 0.00010 -0.00021 0.00053
V1 0.01059 0.00079 0.00189
V2 -0.00426 0.01085 0.00149
V3 -0.00494 -0.01166 0.00042
V4 -0.00269 0.00112 -0.00029
V5 0.00002 -0.00005 0.00017
V6 -0.00084 -0.00125 0.00086
V7 0.00031 -0.00014 0.00301
V8 0.00877 -0.00034 0.00199
Rb1 -0.00061 -0.00051 -0.00022
Ag1 -0.00030 0.00065 -0.00067
Ag2 -0.00074 -0.00146 0.00124
Ag3 -0.00003 0.00017 0.00049
Au1 0.06742 0.00082 -0.08276
```

The force constants are Φ(iα, jβ) = −ΔF(jβ)/Δu(iα), with the forces at rest taken off. In the first cell the force on O1 changes by -0.19796 eV/Å along its shift, so its spring that way is 0.19796/0.015 = 13.197 eV/Å² from this one sense. The two senses are averaged, and symmetry supplies the other atoms.

An exact Φ is symmetric, and each row sums to zero over the atoms, since moving the whole crystal costs nothing. The raw one is asymmetric by 0.00096 eV/Å² in root mean square and 0.014 at most, and its sums miss zero by up to 0.0021. Both faults were taken out. That repair, weighted by the masses and applied to a mode's eigenvector, measures the mode's noise, which is taken as no less than the root-mean-square asymmetry divided by the mode's mean mass, weighted by the squared displacements. For the lowest mode its size is 9.54e-05 eV/Å²/amu, which is worth 521.47 × √9.54e-05 = 5.1 cm⁻¹. A mode whose frequency is under its own noise can't be told from zero.

Each site's own block of Φ gives the springs that hold it when all other atoms stand still, and the frequencies at which it would rattle alone:

| Site | Atoms | Principal springs (eV/Å²) | Lone frequencies (cm⁻¹) |
| --- | --- | --- | --- |
| O1 | 2 | 4.56 9.72 31.64 | 279 406 733 |
| O2 | 2 | 4.58 8.88 31.02 | 279 388 726 |
| O4 | 2 | 4.26 9.01 31.17 | 269 391 728 |
| O5 | 2 | 3.13 5.30 38.65 | 231 300 811 |
| O6 | 2 | 3.60 4.64 41.80 | 247 281 843 |
| O8 | 2 | 3.75 5.21 36.42 | 252 298 787 |
| O9 | 2 | 3.35 3.78 37.95 | 239 253 803 |
| O10 | 2 | 2.94 14.33 28.72 | 224 494 699 |
| O12 | 2 | 3.16 3.61 38.05 | 232 248 804 |
| O14 | 2 | 4.29 9.19 31.31 | 270 395 729 |
| O16 | 2 | 3.36 3.90 38.08 | 239 258 804 |
| O18 | 2 | 3.46 5.16 36.49 | 242 296 788 |
| K1 | 2 | 2.26 3.06 4.11 | 125 146 169 |
| K3 | 1 | 1.91 2.38 3.82 | 115 129 163 |
| V1 | 2 | 32.53 49.12 59.47 | 417 512 563 |
| V2 | 2 | 35.33 43.39 56.84 | 434 481 551 |
| V4 | 2 | 34.23 49.07 58.12 | 427 512 557 |
| V6 | 2 | 35.03 49.18 58.33 | 432 512 558 |
| Rb1 | 1 | 2.38 3.24 4.61 | 87 102 121 |
| Ag1 | 2 | 2.17 4.01 4.77 | 74 101 110 |
| Ag3 | 1 | 3.04 4.24 4.55 | 87 103 107 |
| Au1 | 1 | 4.66 5.72 25.33 | 80 89 187 |

### The modes

Dividing Φ by the square roots of the two masses gives the dynamical matrix, whose eigenvalues are the squared frequencies. Three are the crystal's rigid translations, which leaves 117 optical modes. The matrix was first split by the point group's representations, so that each mode has a label however close two frequencies lie. By symmetry the optical modes are 57A + 60B, allowed in both Raman and infrared spectra.

For the highest mode the eigenvalue is 3.5477 eV/Å²/amu, and 521.47 × √3.5477 = 982.2 cm⁻¹. These are transverse frequencies, without the field of a long polar wave. The number of atoms that take part is the inverse of the sum of the squares of their shares of the kinetic energy.

| Mode | cm⁻¹ | THz | Symmetry | Allowed in | Atoms taking part | Kinetic energy and motion |
| --- | --- | --- | --- | --- | --- | --- |
| 1 | 30.8 | 0.92 | B | Raman and infrared | 4.7 | Ag 45%, O 21% |
| 2 | 33.1 | 0.99 | A | Raman and infrared | 5.1 | Ag 61%, O 21% |
| 3 | 39.4 | 1.18 | B | Raman and infrared | 11.1 | Ag 35%, O 21% |
| 4 | 41.0 | 1.23 | B | Raman and infrared | 4.6 | Rb 44%, O 21%, V 17% |
| 5 | 46.0 | 1.38 | A | Raman and infrared | 9.0 | Ag 29%, O 21%, K 19% |
| 6 | 52.4 | 1.57 | B | Raman and infrared | 13.7 | K 37%, O 26%, Ag 17% |
| 7 | 55.6 | 1.67 | B | Raman and infrared | 9.3 | Ag 33%, O 23%, Au 23% |
| 8 | 60.7 | 1.82 | B | Raman and infrared | 16.3 | O 32%, Ag 28%, V 23% |
| 9 | 62.5 | 1.87 | A | Raman and infrared | 9.2 | Ag 32%, Au 24%, O 17% |
| 10 | 63.5 | 1.90 | A | Raman and infrared | 5.1 | Ag 67%, O 19% |
| 11 | 68.3 | 2.05 | A | Raman and infrared | 22.6 | O 32%, V 29%, K 18% |
| 12 | 70.3 | 2.11 | B | Raman and infrared | 6.1 | Au 37%, Ag 25%, O 17% |
| 13 | 72.7 | 2.18 | B | Raman and infrared | 6.1 | Ag 56% |
| 14 | 76.1 | 2.28 | A | Raman and infrared | 19.5 | V 45%, O 40% |
| 15 | 77.9 | 2.34 | A | Raman and infrared | 10.9 | O 27%, Ag 26%, Rb 22% |
| 16 | 80.5 | 2.41 | B | Raman and infrared | 6.4 | Ag 63% |
| 17 | 80.7 | 2.42 | A | Raman and infrared | 11.0 | Ag 31%, O 29%, V 21% |
| 18 | 91.0 | 2.73 | A | Raman and infrared | 13.9 | O 25%, K 24%, V 20% |
| 19 | 91.5 | 2.74 | B | Raman and infrared | 6.0 | Rb 37%, O 18%, K 18% |
| 20 | 94.2 | 2.83 | B | Raman and infrared | 8.3 | Rb 28%, Ag 20%, O 18% |
| 21 | 101.9 | 3.05 | A | Raman and infrared | 23.0 | O 45%, V 21%, Ag 18% |
| 22 | 105.4 | 3.16 | B | Raman and infrared | 16.3 | O 34%, K 32% |
| 23 | 114.0 | 3.42 | B | Raman and infrared | 8.8 | K 36%, O 29%, V 18% |
| 24 | 115.4 | 3.46 | B | Raman and infrared | 4.7 | K 48%, O 18%, V 16% |
| 25 | 116.9 | 3.50 | A | Raman and infrared | 12.2 | O 53%, K 35% |
| 26 | 121.4 | 3.64 | A | Raman and infrared | 26.8 | O 48%, V 30% |
| 27 | 127.7 | 3.83 | B | Raman and infrared | 21.5 | O 49%, K 25%, V 19% |
| 28 | 132.9 | 3.98 | A | Raman and infrared | 24.3 | O 57%, K 15% |
| 29 | 132.9 | 3.98 | B | Raman and infrared | 16.9 | O 54%, K 28% |
| 30 | 141.1 | 4.23 | B | Raman and infrared | 19.8 | O 45%, K 24% |
| 31 | 142.8 | 4.28 | A | Raman and infrared | 22.8 | O 65%, K 18% |
| 32 | 147.8 | 4.43 | A | Raman and infrared | 12.1 | K 33%, O 29%, Rb 16% |
| 33 | 149.3 | 4.48 | B | Raman and infrared | 12.0 | K 40%, O 29% |
| 34 | 156.5 | 4.69 | B | Raman and infrared | 22.6 | O 45%, V 22% |
| 35 | 160.9 | 4.82 | A | Raman and infrared | 12.5 | O 46%, K 30%, V 15% |
| 36 | 165.2 | 4.95 | A | Raman and infrared | 19.9 | O 45%, V 19%, K 17% |
| 37 | 166.3 | 4.98 | B | Raman and infrared | 25.5 | O 52%, V 20% |
| 38 | 168.4 | 5.05 | A | Raman and infrared | 22.2 | O 51%, V 24%, K 17% |
| 39 | 171.4 | 5.14 | B | Raman and infrared | 18.9 | O 45%, K 25%, V 23% |
| 40 | 173.0 | 5.19 | B | Raman and infrared | 17.1 | O 56%, K 20% |
| 41 | 174.4 | 5.23 | A | Raman and infrared | 17.5 | O 54%, K 24% |
| 42 | 181.8 | 5.45 | A | Raman and infrared | 18.9 | O 63%, K 18% |
| 43 | 191.6 | 5.74 | B | Raman and infrared | 18.2 | O 72% |
| 44 | 193.7 | 5.81 | B | Raman and infrared | 22.5 | O 60%, V 19% |
| 45 | 193.9 | 5.81 | A | Raman and infrared | 29.2 | O 62%, V 22% |
| 46 | 197.4 | 5.92 | B | Raman and infrared | 26.6 | O 60%, V 27% |
| 47 | 197.7 | 5.93 | A | Raman and infrared | 23.1 | O 63%, K 16% |
| 48 | 207.6 | 6.22 | A | Raman and infrared | 18.0 | O 73%, V 18% |
| 49 | 210.8 | 6.32 | A | Raman and infrared | 23.4 | O 70%, K 16% |
| 50 | 214.1 | 6.42 | B | Raman and infrared | 24.6 | O 65%, V 27% |
| 51 | 215.6 | 6.46 | B | Raman and infrared | 25.5 | O 56%, V 34% |
| 52 | 218.4 | 6.55 | A | Raman and infrared | 25.4 | O 66%, V 28% |
| 53 | 225.6 | 6.76 | A | Raman and infrared | 24.3 | O 69%, V 19% |
| 54 | 226.9 | 6.80 | B | Raman and infrared | 11.9 | O 76%, V 17% |
| 55 | 230.1 | 6.90 | B | Raman and infrared | 17.8 | O 69%, V 24% |
| 56 | 230.7 | 6.92 | A | Raman and infrared | 14.8 | O 87% |
| 57 | 235.3 | 7.05 | B | Raman and infrared | 11.8 | O 78%, V 17% |
| 58 | 239.3 | 7.18 | B | Raman and infrared | 19.7 | O 75%, V 19% |
| 59 | 241.4 | 7.24 | A | Raman and infrared | 13.9 | O 69%, V 28% |
| 60 | 250.8 | 7.52 | A | Raman and infrared | 23.6 | O 57%, V 35% |
| 61 | 255.4 | 7.66 | B | Raman and infrared | 12.9 | O 91% |
| 62 | 272.7 | 8.17 | A | Raman and infrared | 18.1 | O 83%, V 17% |
| 63 | 274.3 | 8.22 | B | Raman and infrared | 20.0 | O 82%, V 16% |
| 64 | 282.6 | 8.47 | B | Raman and infrared | 12.5 | O 85% |
| 65 | 286.9 | 8.60 | A | Raman and infrared | 19.1 | O 89% |
| 66 | 288.4 | 8.65 | B | Raman and infrared | 17.4 | O 89% |
| 67 | 301.3 | 9.03 | A | Raman and infrared | 11.2 | O 84%, V 16% |
| 68 | 310.9 | 9.32 | B | Raman and infrared | 22.1 | O 79%, V 20% |
| 69 | 321.7 | 9.65 | A | Raman and infrared | 24.3 | O 80%, V 19% |
| 70 | 324.2 | 9.72 | B | Raman and infrared | 12.1 | O 93% |
| 71 | 330.6 | 9.91 | B | Raman and infrared | 21.6 | O 83%, V 17% |
| 72 | 331.9 | 9.95 | A | Raman and infrared | 13.6 | O 84%, V 16% |
| 73 | 339.4 | 10.18 | B | Raman and infrared | 19.9 | O 90% |
| 74 | 346.4 | 10.39 | A | Raman and infrared | 20.8 | O 83%, V 17% |
| 75 | 350.2 | 10.50 | A | Raman and infrared | 12.9 | O 94% |
| 76 | 350.9 | 10.52 | B | Raman and infrared | 15.6 | O 93% |
| 77 | 353.7 | 10.60 | A | Raman and infrared | 14.2 | O 90% |
| 78 | 355.6 | 10.66 | B | Raman and infrared | 22.4 | O 80%, V 20% |
| 79 | 361.0 | 10.82 | A | Raman and infrared | 18.4 | O 79%, V 20% |
| 80 | 364.8 | 10.94 | B | Raman and infrared | 19.1 | O 86% |
| 81 | 373.9 | 11.21 | A | Raman and infrared | 16.5 | O 91% |
| 82 | 376.4 | 11.28 | A | Raman and infrared | 13.2 | O 86% |
| 83 | 378.8 | 11.36 | B | Raman and infrared | 12.5 | O 90% |
| 84 | 481.9 | 14.45 | B | Raman and infrared | 14.0 | O 73%, V 24% |
| 85 | 498.1 | 14.93 | A | Raman and infrared | 8.7 | O 82%, V 18% |
| 86 | 510.9 | 15.32 | B | Raman and infrared | 14.6 | O 64%, V 34% |
| 87 | 519.7 | 15.58 | A | Raman and infrared | 16.7 | O 51%, V 49% |
| 88 | 530.3 | 15.90 | B | Raman and infrared | 16.4 | O 54%, V 45% |
| 89 | 533.2 | 15.98 | A | Raman and infrared | 14.8 | O 69%, V 31% |
| 90 | 540.7 | 16.21 | B | Raman and infrared | 7.2 | O 71%, V 23% |
| 91 | 540.9 | 16.21 | A | Raman and infrared | 14.1 | O 59%, V 41% |
| 92 | 544.6 | 16.33 | A | Raman and infrared | 15.0 | V 55%, O 45% |
| 93 | 560.5 | 16.80 | B | Raman and infrared | 13.6 | V 65%, O 35% |
| 94 | 671.8 | 20.14 | A | Raman and infrared | 11.9 | O 79%, V 21%; stretches V–O |
| 95 | 672.9 | 20.17 | B | Raman and infrared | 11.8 | O 80%, V 20%; stretches V–O |
| 96 | 751.1 | 22.52 | B | Raman and infrared | 14.3 | O 74%, V 26%; stretches V–O |
| 97 | 761.0 | 22.81 | A | Raman and infrared | 13.7 | O 77%, V 23%; stretches V–O |
| 98 | 793.8 | 23.80 | A | Raman and infrared | 6.6 | O 72%, V 28%; stretches V–O |
| 99 | 807.6 | 24.21 | B | Raman and infrared | 9.5 | O 73%, V 27%; stretches V–O |
| 100 | 819.1 | 24.56 | A | Raman and infrared | 10.5 | O 78%, V 22%; stretches V–O |
| 101 | 826.4 | 24.77 | B | Raman and infrared | 8.3 | O 78%, V 22%; stretches V–O |
| 102 | 836.5 | 25.08 | A | Raman and infrared | 8.9 | O 83%, V 17%; stretches V–O |
| 103 | 839.2 | 25.16 | B | Raman and infrared | 8.3 | O 82%, V 18%; stretches V–O |
| 104 | 907.4 | 27.20 | B | Raman and infrared | 5.3 | O 78%, V 22%; stretches V–O |
| 105 | 908.0 | 27.22 | A | Raman and infrared | 5.7 | O 77%, V 23%; stretches V–O |
| 106 | 911.3 | 27.32 | B | Raman and infrared | 6.5 | O 71%, V 29%; stretches V–O |
| 107 | 915.0 | 27.43 | A | Raman and infrared | 9.9 | O 73%, V 27%; stretches V–O |
| 108 | 924.3 | 27.71 | B | Raman and infrared | 8.3 | O 78%, V 22%; stretches V–O |
| 109 | 926.1 | 27.76 | B | Raman and infrared | 6.1 | O 70%, V 30%; stretches V–O |
| 110 | 926.4 | 27.77 | A | Raman and infrared | 7.1 | O 79%, V 21%; stretches V–O |
| 111 | 932.1 | 27.94 | A | Raman and infrared | 7.8 | O 70%, V 30%; stretches V–O |
| 112 | 936.8 | 28.09 | A | Raman and infrared | 6.8 | O 79%, V 21%; stretches V–O |
| 113 | 942.5 | 28.26 | B | Raman and infrared | 9.5 | O 76%, V 24%; stretches V–O |
| 114 | 944.8 | 28.32 | B | Raman and infrared | 6.4 | O 82%, V 18%; stretches V–O |
| 115 | 948.7 | 28.44 | A | Raman and infrared | 9.5 | O 79%, V 21%; stretches V–O |
| 116 | 965.1 | 28.93 | B | Raman and infrared | 3.6 | O 75%, V 25%; stretches V–O |
| 117 | 982.2 | 29.45 | A | Raman and infrared | 3.8 | O 76%, V 24%; stretches V–O |

The eigenvectors of the lowest and highest modes follow, weighted by mass and of unit length, with one partner of any degenerate set:

| Atom | 31 cm⁻¹ (B) | 33 cm⁻¹ (A) | 39 cm⁻¹ (B) | 965 cm⁻¹ (B) | 982 cm⁻¹ (A) |
| --- | --- | --- | --- | --- | --- |
| O1 | -0.029 0.008 -0.010 | -0.056 0.071 -0.020 | -0.036 0.118 -0.009 | 0.006 -0.013 -0.023 | -0.007 0.011 0.022 |
| O2 | 0.042 -0.020 -0.005 | 0.026 -0.028 0.006 | 0.069 0.002 0.000 | 0.019 -0.026 -0.031 | 0.022 -0.034 -0.048 |
| O3 | 0.042 0.020 -0.005 | -0.026 -0.028 -0.006 | 0.069 -0.002 0.000 | 0.019 0.026 -0.031 | -0.022 -0.034 0.048 |
| O4 | 0.037 0.019 -0.017 | -0.047 -0.038 0.001 | 0.048 0.022 -0.015 | -0.004 -0.042 0.062 | 0.001 -0.038 0.055 |
| O5 | 0.030 -0.017 -0.054 | -0.083 0.093 -0.013 | -0.018 0.148 -0.039 | 0.064 0.011 0.008 | -0.075 -0.005 -0.004 |
| O6 | 0.056 -0.034 -0.002 | -0.025 -0.035 0.067 | 0.060 0.025 0.010 | 0.582 -0.056 0.105 | 0.576 -0.051 0.096 |
| O7 | 0.056 0.034 -0.002 | 0.025 -0.035 -0.067 | 0.060 -0.025 0.010 | 0.582 0.056 0.105 | -0.576 -0.051 -0.096 |
| O8 | -0.026 0.059 0.060 | -0.067 -0.074 0.003 | -0.008 -0.012 0.018 | 0.045 -0.003 0.007 | 0.047 0.000 0.010 |
| O9 | -0.003 0.045 0.036 | -0.129 -0.014 0.033 | 0.000 0.007 -0.056 | -0.017 -0.067 -0.013 | -0.020 -0.065 -0.013 |
| O10 | 0.097 0.003 -0.023 | 0.001 -0.031 -0.015 | 0.069 -0.016 -0.026 | 0.003 -0.043 0.003 | -0.010 0.040 0.000 |
| O11 | 0.097 -0.003 -0.023 | -0.001 -0.031 0.015 | 0.069 0.016 -0.026 | 0.003 0.043 0.003 | 0.010 0.040 0.000 |
| O12 | 0.047 0.020 -0.017 | -0.151 0.012 0.064 | -0.111 0.052 0.083 | 0.004 0.006 -0.004 | 0.042 -0.093 0.011 |
| O13 | 0.037 -0.019 -0.017 | 0.047 -0.038 -0.001 | 0.048 -0.022 -0.015 | -0.004 0.042 0.062 | -0.001 -0.038 -0.055 |
| O14 | -0.049 0.082 -0.023 | -0.039 0.018 0.011 | -0.038 -0.029 -0.033 | 0.001 -0.007 -0.011 | -0.001 0.004 0.010 |
| O15 | 0.047 -0.020 -0.017 | 0.151 0.012 -0.064 | -0.111 -0.052 0.083 | 0.004 -0.006 -0.004 | -0.042 -0.093 -0.011 |
| O16 | -0.179 -0.037 0.035 | -0.032 0.043 0.035 | -0.062 0.073 0.049 | -0.010 -0.033 -0.009 | 0.001 0.009 0.001 |
| O17 | -0.026 -0.059 0.060 | 0.067 -0.074 -0.003 | -0.008 0.012 0.018 | 0.045 0.003 0.007 | -0.047 0.000 -0.010 |
| O18 | -0.078 0.136 -0.023 | 0.035 0.032 -0.065 | -0.054 -0.077 0.007 | 0.014 0.002 0.002 | 0.019 0.002 0.003 |
| O19 | -0.049 -0.082 -0.023 | 0.039 0.018 -0.011 | -0.038 0.029 -0.033 | 0.001 0.007 -0.011 | 0.001 0.004 -0.010 |
| O20 | -0.029 -0.008 -0.010 | 0.056 0.071 0.020 | -0.036 -0.118 -0.009 | 0.006 0.013 -0.023 | 0.007 0.011 -0.022 |
| O21 | 0.030 0.017 -0.054 | 0.083 0.093 0.013 | -0.018 -0.148 -0.039 | 0.064 -0.011 0.008 | 0.075 -0.005 0.004 |
| O22 | -0.078 -0.136 -0.023 | -0.035 0.032 0.065 | -0.054 0.077 0.007 | 0.014 -0.002 0.002 | -0.019 0.002 -0.003 |
| O23 | -0.179 0.037 0.035 | 0.032 0.043 -0.035 | -0.062 -0.073 0.049 | -0.010 0.033 -0.009 | -0.001 0.009 -0.001 |
| O24 | -0.003 -0.045 0.036 | 0.129 -0.014 -0.033 | 0.000 -0.007 -0.056 | -0.017 0.067 -0.013 | 0.020 -0.065 0.013 |
| K1 | -0.105 0.111 -0.020 | 0.030 -0.010 -0.037 | 0.136 0.070 -0.058 | 0.002 0.000 0.002 | 0.000 -0.002 -0.004 |
| K2 | -0.105 -0.111 -0.020 | -0.030 -0.010 0.037 | 0.136 -0.070 -0.058 | 0.002 0.000 0.002 | 0.000 -0.002 0.004 |
| K3 | 0.139 0.000 -0.089 | 0.000 0.129 0.000 | -0.288 0.000 0.084 | 0.001 0.000 0.003 | 0.000 0.002 0.000 |
| V1 | 0.046 0.014 -0.038 | -0.147 0.066 0.011 | -0.037 0.153 0.014 | -0.046 -0.014 0.011 | 0.029 0.063 -0.028 |
| V2 | 0.108 -0.016 -0.029 | -0.028 -0.062 0.038 | 0.110 0.032 -0.014 | -0.335 0.020 -0.072 | -0.329 0.023 -0.062 |
| V3 | 0.108 0.016 -0.029 | 0.028 -0.062 -0.038 | 0.110 -0.032 -0.014 | -0.335 -0.020 -0.072 | 0.329 0.023 0.062 |
| V4 | -0.027 0.097 0.026 | -0.126 -0.049 0.022 | 0.000 -0.003 -0.034 | -0.021 0.056 -0.013 | -0.019 0.050 -0.020 |
| V5 | -0.027 -0.097 0.026 | 0.126 -0.049 -0.022 | 0.000 0.003 -0.034 | -0.021 -0.056 -0.013 | 0.019 0.050 0.020 |
| V6 | -0.148 0.117 -0.009 | 0.042 0.078 -0.030 | -0.087 -0.146 0.003 | -0.005 -0.021 0.013 | -0.015 -0.012 0.001 |
| V7 | -0.148 -0.117 -0.009 | -0.042 0.078 0.030 | -0.087 0.146 0.003 | -0.005 0.021 0.013 | 0.015 -0.012 -0.001 |
| V8 | 0.046 -0.014 -0.038 | 0.147 0.066 -0.011 | -0.037 -0.153 0.014 | -0.046 0.014 0.011 | -0.029 0.063 0.028 |
| Rb1 | 0.062 0.000 0.040 | 0.000 -0.164 0.000 | 0.216 0.000 -0.135 | 0.003 0.000 -0.001 | 0.000 0.005 0.000 |
| Ag1 | 0.078 -0.039 -0.033 | -0.420 0.083 0.351 | -0.242 0.281 0.195 | 0.003 0.000 0.004 | 0.001 0.000 0.005 |
| Ag2 | 0.078 0.039 -0.033 | 0.420 0.083 -0.351 | -0.242 -0.281 0.195 | 0.003 0.000 0.004 | -0.001 0.000 -0.005 |
| Ag3 | -0.559 0.000 0.348 | 0.000 -0.037 0.000 | 0.044 0.000 0.016 | 0.000 0.000 0.001 | 0.000 0.000 0.000 |
| Au1 | 0.344 0.000 -0.102 | 0.000 -0.096 0.000 | 0.251 0.000 -0.161 | 0.003 0.000 -0.001 | 0.000 -0.005 0.000 |

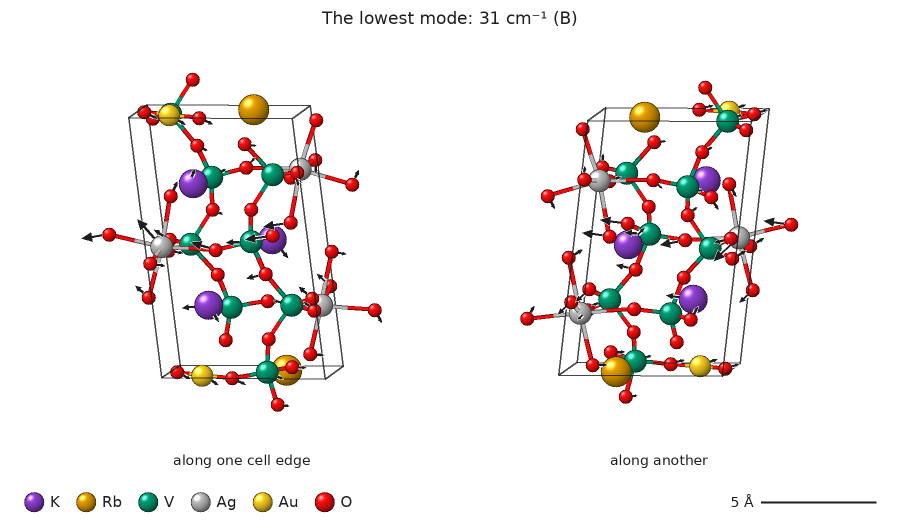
The lowest mode of ordering F1-1 (C2), at 31 cm⁻¹ (B). Its kinetic energy and motion: Ag 45%, O 21%. The arrows give the atoms' displacements, much enlarged and seen along two edges of the cell. Those under 15% of the largest are left out.

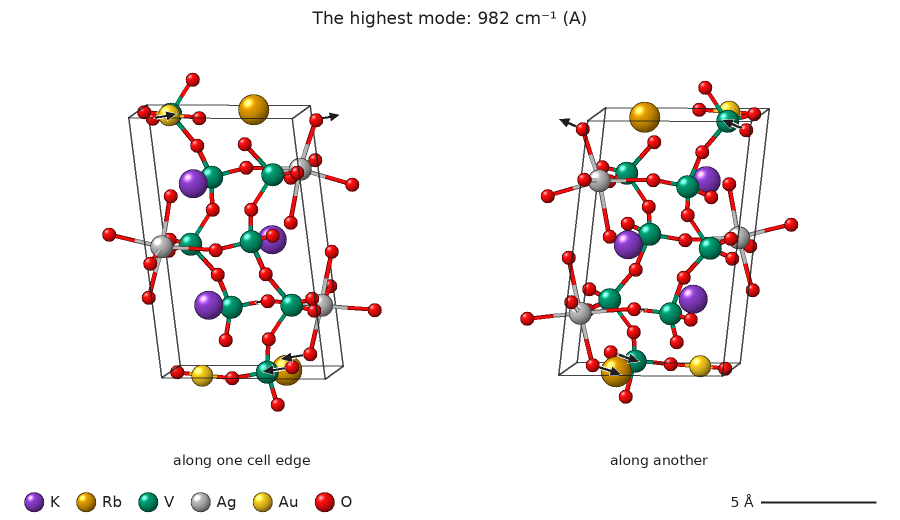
The highest mode of ordering F1-1 (C2), at 982 cm⁻¹ (A). Its kinetic energy and motion: O 76%, V 24%; stretches V–O. The arrows give the atoms' displacements, much enlarged and seen along two edges of the cell. Those under 15% of the largest are left out.

### Convergence and error bars

To test the settings, a mode was frozen in, by 0.03 Å for the atom that moves most, in both senses. The table has its normal coordinate Q in Å √amu, and the returned forces projected on it, in eV/(Å √amu). The frequency is 521.47 times the root of (F₋ − F₊)/2Q.

| Mode | k-mesh | Cutoff (eV) | Q | F₊ | F₋ | cm⁻¹ |
| --- | --- | --- | --- | --- | --- | --- |
| 673 cm⁻¹ (B) | 3×3×2 | 500 | 0.37666 | -0.632824 | 0.632824 | 675.93 |
| 673 cm⁻¹ (B) | 5×5×3 | 500 | 0.37666 | -0.632826 | 0.632826 | 675.93 |
| 673 cm⁻¹ (B) | 3×3×2 | 650 | 0.37666 | -0.631542 | 0.631542 | 675.24 |
| 982 cm⁻¹ (A) | 3×3×2 | 500 | 0.20485 | -0.660467 | 0.799897 | 984.52 |
| 982 cm⁻¹ (A) | 5×5×3 | 500 | 0.20485 | -0.660455 | 0.799904 | 984.51 |
| 982 cm⁻¹ (A) | 3×3×2 | 650 | 0.20485 | -0.663038 | 0.797827 | 984.69 |

So the mode at 673 cm⁻¹ (B) moves by 0.00 for the finer mesh, 0.69 for the higher cutoff, 3.05 for freezing the mode in place of single atoms and 0.06 for the noise in the force constants, which add in quadrature to ±3.2 cm⁻¹.

So the mode at 982 cm⁻¹ (A) moves by 0.00 for the finer mesh, 0.17 for the higher cutoff, 2.30 for freezing the mode in place of single atoms and 0.04 for the noise in the force constants, which add in quadrature to ±2.4 cm⁻¹.

The error bars are numerical, and rounded up. They leave out the functional's own error, which is usually the larger, and all effects of temperature.

### Against the learned potential

The search for structures calculated the same modes in its learned interatomic potential, which is neither PET-MAD nor PET-OMat, and returned the frequencies in the last column.

| Place | DFT (cm⁻¹) | Potential (cm⁻¹) |
| --- | --- | --- |
| 1 | 31 | 29 |
| 2 | 33 | 31 |
| 3 | 39 | 35 |
| 4 | 41 | 37 |
| 5 | 46 | 44 |
| 6 | 52 | 50 |
| 7 | 56 | 52 |
| 8 | 61 | 56 |
| 9 | 63 | 57 |
| 10 | 63 | 60 |
| 11 | 68 | 65 |
| 12 | 70 | 65 |
| 13 | 73 | 66 |
| 14 | 76 | 72 |
| 15 | 78 | 72 |
| 16 | 81 | 74 |
| 17 | 81 | 76 |
| 18 | 91 | 86 |
| 19 | 91 | 87 |
| 20 | 94 | 89 |
| 21 | 102 | 93 |
| 22 | 105 | 99 |
| 23 | 114 | 106 |
| 24 | 115 | 108 |
| 25 | 117 | 110 |
| 26 | 121 | 117 |
| 27 | 128 | 121 |
| 28 | 133 | 122 |
| 29 | 133 | 125 |
| 30 | 141 | 132 |
| 31 | 143 | 134 |
| 32 | 148 | 141 |
| 33 | 149 | 142 |
| 34 | 156 | 146 |
| 35 | 161 | 154 |
| 36 | 165 | 156 |
| 37 | 166 | 157 |
| 38 | 168 | 161 |
| 39 | 171 | 163 |
| 40 | 173 | 164 |
| 41 | 174 | 166 |
| 42 | 182 | 178 |
| 43 | 192 | 180 |
| 44 | 194 | 183 |
| 45 | 194 | 184 |
| 46 | 197 | 189 |
| 47 | 198 | 192 |
| 48 | 208 | 203 |
| 49 | 211 | 206 |
| 50 | 214 | 208 |
| 51 | 216 | 211 |
| 52 | 218 | 213 |
| 53 | 226 | 221 |
| 54 | 227 | 222 |
| 55 | 230 | 223 |
| 56 | 231 | 226 |
| 57 | 235 | 229 |
| 58 | 239 | 234 |
| 59 | 241 | 235 |
| 60 | 251 | 248 |
| 61 | 255 | 249 |
| 62 | 273 | 268 |
| 63 | 274 | 270 |
| 64 | 283 | 275 |
| 65 | 287 | 279 |
| 66 | 288 | 284 |
| 67 | 301 | 296 |
| 68 | 311 | 310 |
| 69 | 322 | 323 |
| 70 | 324 | 323 |
| 71 | 331 | 327 |
| 72 | 332 | 330 |
| 73 | 339 | 338 |
| 74 | 346 | 342 |
| 75 | 350 | 348 |
| 76 | 351 | 349 |
| 77 | 354 | 351 |
| 78 | 356 | 353 |
| 79 | 361 | 355 |
| 80 | 365 | 361 |
| 81 | 374 | 372 |
| 82 | 376 | 375 |
| 83 | 379 | 377 |
| 84 | 482 | 479 |
| 85 | 498 | 494 |
| 86 | 511 | 509 |
| 87 | 520 | 516 |
| 88 | 530 | 526 |
| 89 | 533 | 530 |
| 90 | 541 | 539 |
| 91 | 541 | 544 |
| 92 | 545 | 546 |
| 93 | 561 | 556 |
| 94 | 672 | 640 |
| 95 | 673 | 643 |
| 96 | 751 | 749 |
| 97 | 761 | 763 |
| 98 | 794 | 801 |
| 99 | 808 | 814 |
| 100 | 819 | 827 |
| 101 | 826 | 838 |
| 102 | 837 | 847 |
| 103 | 839 | 848 |
| 104 | 907 | 914 |
| 105 | 908 | 918 |
| 106 | 911 | 920 |
| 107 | 915 | 923 |
| 108 | 924 | 931 |
| 109 | 926 | 933 |
| 110 | 926 | 934 |
| 111 | 932 | 939 |
| 112 | 937 | 944 |
| 113 | 943 | 948 |
| 114 | 945 | 952 |
| 115 | 949 | 955 |
| 116 | 965 | 970 |
| 117 | 982 | 987 |

Paired in order of frequency, the learned potential's 117 optical modes differ from DFT's by 7 cm⁻¹ in root mean square, and by 31 at most. Above 100 cm⁻¹ the potential is 1.5% lower at the median. Its lowest is 29 cm⁻¹ and its highest 987. Each method is on its own relaxed cell.

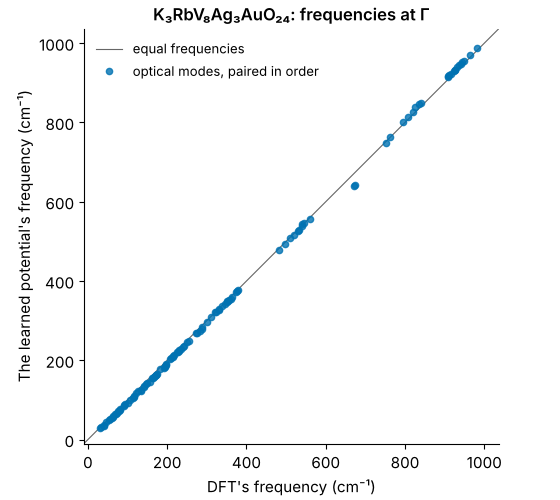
The optical frequencies at Γ of ordering F1-1 (C2), in the learned potential against DFT, paired in order of frequency and not by symmetry. An imaginary frequency is drawn as negative.


```
Our DFT code, r²SCAN+rVV10, a relaxation of the cell and the atoms: 40 atoms (C2 at rest), 3×3×2 k-points, 500 eV, 13 s on one NVIDIA GB200 GPU
Our DFT code, r²SCAN+rVV10, the forces and stress at rest: 40 atoms (C2 at rest), 3×3×2 k-points, 500 eV, 4 s on one NVIDIA GB200 GPU
Our DFT code, r²SCAN+rVV10, the forces of a displaced cell: 40 atoms (C2 at rest), 3×3×2 k-points, 500 eV, 4 s (median of 120 runs) on one NVIDIA GB200 GPU
Our DFT code, r²SCAN+rVV10, the forces of a frozen mode: 40 atoms (C2 at rest), 3×3×2 k-points, 500 eV, 4 s (median of 4 runs) on one NVIDIA GB200 GPU
Our DFT code, r²SCAN+rVV10, the forces of a frozen mode: 40 atoms (C2 at rest), 5×5×3 k-points, 500 eV, 6 s (median of 4 runs) on one NVIDIA GB200 GPU
Our DFT code, r²SCAN+rVV10, the forces of a frozen mode: 40 atoms (C2 at rest), 3×3×2 k-points, 650 eV, 5 s (median of 4 runs) on one NVIDIA GB200 GPU
```

### Limits

Only Γ was calculated, so these modes say nothing of distortions that enlarge the cell. They are harmonic, at 0 K.

## Permittivity and Born charges: polymorph F1 of K3RbV8Ag3AuO24

Polymorph F1 of K3RbV8Ag3AuO24 has several orderings, and each that is calculated stands for those nearest to it. At 300 K, ordering F1-1 (C2) stands for 91% of the polymorph. Orderings that stand for the other 9% weren't taken further.

### The electrons' response

A steady field polarises the electrons while the nuclei stay where they are. Density-functional perturbation theory gives that response, local fields included, here in r²SCAN in our DFT code, starting from a mesh of 3×3×2 k-points. The cell is the one that was relaxed for the vibrations, in r²SCAN+rVV10, and the axes are its Cartesian ones. The gap in this run is 2.01 eV.

It printed the following, with the sites numbered from 0 in the order O1, O2, O3, O4, O5, O6, O7, O8, O9, O10, O11, O12, O13, O14, O15, O16, O17, O18, O19, O20, O21, O22, O23, O24, K1, K2, K3, V1, V2, V3, V4, V5, V6, V7, V8, Rb1, Ag1, Ag2, Ag3, Au1.

```
  ε∞ (high-frequency dielectric tensor):
        4.380447     0.000000     0.264478
        0.000000     4.151217     0.000000
        0.264478     0.000000     4.100596
  Born effective charges Z* (e; rows j = field, columns β = displacement):
    site 0:
        -1.06538    0.41441    0.66352
         0.33234   -1.62370   -1.42424
         0.70523   -1.76468   -3.81317
    site 1:
        -0.97070    0.51004    0.71250
         0.27046   -1.81642   -1.54175
         0.34600   -2.01210   -4.03760
    site 2:
        -0.97070   -0.51004    0.71250
        -0.27046   -1.81642    1.54175
         0.34600    2.01210   -4.03760
    site 3:
        -0.88050   -0.04166    0.16830
        -0.25151   -1.79798    1.59872
         0.59320    2.02415   -3.85026
    site 4:
        -2.51782   -0.20914   -0.23963
        -0.15598   -0.78629   -0.29967
        -0.23092   -0.18286   -0.93147
    site 5:
        -2.41401    0.17039   -0.32635
         0.00901   -0.80634   -0.07287
        -0.35616    0.02679   -0.80127
    site 6:
        -2.41401   -0.17039   -0.32635
        -0.00901   -0.80634    0.07287
        -0.35616   -0.02679   -0.80127
    site 7:
        -2.42708    0.00618   -0.40284
        -0.08443   -0.75375    0.12368
        -0.40838    0.06817   -0.99370
    site 8:
        -1.01106   -1.11156   -0.30024
        -0.52026   -2.49145   -0.39010
        -0.14835   -0.45937   -1.00854
    site 9:
        -1.37331   -1.16807   -0.11667
        -0.26801   -2.20962   -0.05789
        -0.08369   -0.27179   -0.71662
    site 10:
        -1.37331    1.16807   -0.11667
         0.26801   -2.20962    0.05789
        -0.08369    0.27179   -0.71662
    site 11:
        -1.30421    1.16538   -0.27571
         0.82997   -2.24194    0.15470
        -0.14478    0.19479   -0.98439
    site 12:
        -0.88050    0.04166    0.16830
         0.25151   -1.79798   -1.59872
         0.59320   -2.02415   -3.85026
    site 13:
        -1.01510    0.38141    0.61555
         0.35720   -1.55588   -1.42651
         0.73489   -1.84406   -3.88961
    site 14:
        -1.30421   -1.16538   -0.27571
        -0.82997   -2.24194   -0.15470
        -0.14478   -0.19479   -0.98439
    site 15:
        -1.12235   -1.20014   -0.29611
        -0.67813   -2.42285   -0.32491
        -0.16003   -0.36448   -1.01262
    site 16:
        -2.42708   -0.00618   -0.40284
         0.08443   -0.75375   -0.12368
        -0.40838   -0.06817   -0.99370
    site 17:
        -2.45722   -0.06758   -0.41038
         0.09130   -0.74322   -0.12500
        -0.40544   -0.09233   -0.99178
    site 18:
        -1.01510   -0.38141    0.61555
        -0.35720   -1.55588    1.42651
         0.73489    1.84406   -3.88961
    site 19:
        -1.06538   -0.41441    0.66352
        -0.33234   -1.62370    1.42424
         0.70523    1.76468   -3.81317
    site 20:
        -2.51782    0.20914   -0.23963
         0.15598   -0.78629    0.29967
        -0.23092    0.18286   -0.93147
    site 21:
        -2.45722    0.06758   -0.41038
        -0.09130   -0.74322    0.12500
        -0.40544    0.09233   -0.99178
    site 22:
        -1.12235    1.20014   -0.29611
         0.67813   -2.42285    0.32491
        -0.16003    0.36448   -1.01262
    site 23:
        -1.01106    1.11156   -0.30024
         0.52026   -2.49145    0.39010
        -0.14835    0.45937   -1.00854
    site 24:
         1.35338    0.02284    0.02320
        -0.02715    1.13794   -0.06076
         0.01994    0.01638    1.20026
    site 25:
         1.35338   -0.02284    0.02320
         0.02715    1.13794    0.06076
         0.01994   -0.01638    1.20026
    site 26:
         1.36817   -0.00000    0.09698
        -0.00000    1.21141   -0.00000
         0.02965   -0.00000    1.16370
    site 27:
         3.38638   -0.41395   -0.22401
         0.20282    3.62337    0.20887
        -0.23816   -0.02097    4.75993
    site 28:
         3.19909   -1.50230   -0.07035
         0.26144    3.87554    0.04747
        -0.01985   -0.10101    4.70512
    site 29:
         3.19909    1.50230   -0.07035
        -0.26144    3.87554   -0.04747
        -0.01985    0.10101    4.70512
    site 30:
         3.08821    0.46782    0.12062
        -0.31186    3.65294    0.11492
        -0.23865   -0.06488    4.73420
    site 31:
         3.08821   -0.46782    0.12062
         0.31186    3.65294   -0.11492
        -0.23865    0.06488    4.73420
    site 32:
         3.18627   -0.57745   -0.04823
         0.17510    3.54842   -0.07593
        -0.26148    0.09445    4.66529
    site 33:
         3.18627    0.57745   -0.04823
        -0.17510    3.54842    0.07593
        -0.26148   -0.09445    4.66529
    site 34:
         3.38638    0.41395   -0.22401
        -0.20282    3.62337   -0.20887
        -0.23816    0.02097    4.75993
    site 35:
         1.55003   -0.00000    0.02322
        -0.00000    1.23193   -0.00000
         0.06423   -0.00000    1.15092
    site 36:
         1.44032   -0.00857    0.18423
        -0.01702    1.29937    0.00426
         0.10177    0.02054    1.05712
    site 37:
         1.44032    0.00857    0.18423
         0.01702    1.29937   -0.00426
         0.10177   -0.02054    1.05712
    site 38:
         1.45189   -0.00000    0.15196
        -0.00000    1.23794   -0.00000
         0.11939   -0.00000    1.10067
    site 39:
         1.44007   -0.00000    0.17304
        -0.00000    0.54245   -0.00000
         0.17648   -0.00000    0.40295
  Z* charge neutrality: 2.233e-2 e pre-enforcement
  solved inside a basis spanned on kpoints, on 4×4×4 k-points, taken by the longest dipole's decay: ε∞ is read to err by 1.6e-2, Z* by 1.2e-1 e
```

From the change between its meshes, our DFT code puts the error of ε∞ at 0.016 and that of the charges at 0.12 e.

The principal values of the electronic permittivity ε∞ are 3.941, 4.151 and 4.540, with a mean of 4.211. Their square roots, 1.985, 2.037 and 2.131, are the refractive indices well below the gap and above the vibrations.

### Born charges

A Born charge Z*(αβ) is the dipole along α that appears for each Å that the atom moves along β, which is also the force along β in a field along α. The charges have to sum to zero over the cell. Our DFT code's raw ones missed that by 0.022 e, which it took off itself. The printed tensors come to the following in e, for one atom of each site:

| Site | Atoms | Mean | Principal values of the symmetric part |
| --- | --- | --- | --- |
| O1 | 2 | -2.167 | -4.81 -0.90 -0.78 |
| O2 | 2 | -2.275 | -5.12 -0.94 -0.76 |
| O4 | 2 | -2.176 | -4.95 -0.87 -0.71 |
| O5 | 2 | -1.412 | -2.58 -1.05 -0.61 |
| O6 | 2 | -1.341 | -2.49 -0.82 -0.71 |
| O8 | 2 | -1.392 | -2.53 -0.94 -0.70 |
| O9 | 2 | -1.504 | -2.97 -0.90 -0.65 |
| O10 | 2 | -1.433 | -2.64 -0.96 -0.70 |
| O12 | 2 | -1.510 | -2.91 -0.97 -0.65 |
| O14 | 2 | -2.154 | -4.88 -0.86 -0.71 |
| O16 | 2 | -1.519 | -3.00 -0.93 -0.62 |
| O18 | 2 | -1.397 | -2.56 -0.94 -0.68 |
| K1 | 2 | 1.231 | 1.13 1.20 1.36 |
| K3 | 1 | 1.248 | 1.15 1.21 1.39 |
| V1 | 2 | 3.923 | 3.32 3.64 4.81 |
| V2 | 2 | 3.927 | 2.83 4.24 4.71 |
| V4 | 2 | 3.825 | 3.08 3.66 4.74 |
| V6 | 2 | 3.800 | 3.08 3.63 4.68 |
| Rb1 | 1 | 1.311 | 1.15 1.23 1.55 |
| Ag1 | 2 | 1.266 | 1.01 1.30 1.49 |
| Ag3 | 1 | 1.263 | 1.05 1.24 1.50 |
| Au1 | 1 | 0.795 | 0.37 0.54 1.47 |

The mean Born charges are -1.69 on O (nominally -2), +1.24 on K (nominally +1), +3.87 on V (nominally +5), +1.31 on Rb (nominally +1), +1.26 on Ag (nominally +1) and +0.80 on Au (nominally +1). A Born charge differs from the ion's own charge because electrons shift along the bonds as their lengths change. The nominal charges are only those assumed for the formula, and needn't be the ions' own.

### The lattice's part

In a slow field the ions move too, along the modes that were calculated for the vibrations at Γ. A mode with the mass-weighted eigenvector e has the dipole p(α) = Σ Z*(αβ) e(β)/√m, summed over the atoms, and adds 4π(e²/4πε₀) p(α) p(β)/(V ω²) to the permittivity, where e²/4πε₀ = 14.400 eV Å.

For the mode that adds most, at 673 cm⁻¹ (B), |p|² is 13.22470 e²/amu, ω² is 1.66499 eV/Å²/amu and V is 593.33 Å³. So it adds 4π × 14.400 × 13.22470/(593.33 × 1.66499) = 2.422 to the trace, or 0.807 to the mean. All the real modes that carry a dipole follow.

| cm⁻¹ | Symmetry | Dipole p (e/√amu) | Δε xx | yy | zz | yz | xz | xy | Mean |
| --- | --- | --- | --- | --- | --- | --- | --- | --- | --- |
| 30.8 | B | -0.0135 0.0000 0.0037 | 0.016 | 0.000 | 0.001 | 0.000 | -0.004 | 0.000 | 0.006 |
| 33.1 | A | 0.0000 -0.0009 0.0000 | 0.000 | 0.000 | 0.000 | 0.000 | 0.000 | 0.000 | 0.000 |
| 39.4 | B | 0.0215 0.0000 -0.0008 | 0.025 | 0.000 | 0.000 | 0.000 | -0.001 | 0.000 | 0.008 |
| 41.0 | B | 0.0798 0.0000 -0.0572 | 0.314 | 0.000 | 0.162 | 0.000 | -0.225 | 0.000 | 0.159 |
| 46.0 | A | 0.0000 -0.0695 0.0000 | 0.000 | 0.189 | 0.000 | 0.000 | 0.000 | 0.000 | 0.063 |
| 52.4 | B | -0.1103 0.0000 0.0661 | 0.367 | 0.000 | 0.132 | 0.000 | -0.220 | 0.000 | 0.166 |
| 55.6 | B | 0.0026 0.0000 -0.0172 | 0.000 | 0.000 | 0.008 | 0.000 | -0.001 | 0.000 | 0.003 |
| 60.7 | B | -0.0127 0.0000 0.1081 | 0.004 | 0.000 | 0.263 | 0.000 | -0.031 | 0.000 | 0.089 |
| 62.5 | A | 0.0000 -0.0249 0.0000 | 0.000 | 0.013 | 0.000 | 0.000 | 0.000 | 0.000 | 0.004 |
| 63.5 | A | 0.0000 -0.0343 0.0000 | 0.000 | 0.024 | 0.000 | 0.000 | 0.000 | 0.000 | 0.008 |
| 68.3 | A | 0.0000 -0.0239 0.0000 | 0.000 | 0.010 | 0.000 | 0.000 | 0.000 | 0.000 | 0.003 |
| 70.3 | B | -0.0193 0.0000 -0.0002 | 0.006 | 0.000 | 0.000 | 0.000 | 0.000 | 0.000 | 0.002 |
| 72.7 | B | 0.0153 0.0000 -0.1289 | 0.004 | 0.000 | 0.261 | 0.000 | -0.031 | 0.000 | 0.088 |
| 76.1 | A | 0.0000 -0.0594 0.0000 | 0.000 | 0.051 | 0.000 | 0.000 | 0.000 | 0.000 | 0.017 |
| 77.9 | A | 0.0000 -0.0952 0.0000 | 0.000 | 0.124 | 0.000 | 0.000 | 0.000 | 0.000 | 0.041 |
| 80.5 | B | 0.0132 0.0000 -0.1139 | 0.002 | 0.000 | 0.166 | 0.000 | -0.019 | 0.000 | 0.056 |
| 80.7 | A | 0.0000 -0.0689 0.0000 | 0.000 | 0.060 | 0.000 | 0.000 | 0.000 | 0.000 | 0.020 |
| 91.0 | A | 0.0000 0.0162 0.0000 | 0.000 | 0.003 | 0.000 | 0.000 | 0.000 | 0.000 | 0.001 |
| 91.5 | B | -0.0383 0.0000 -0.0165 | 0.015 | 0.000 | 0.003 | 0.000 | 0.006 | 0.000 | 0.006 |
| 94.2 | B | 0.0084 0.0000 -0.0650 | 0.001 | 0.000 | 0.039 | 0.000 | -0.005 | 0.000 | 0.013 |
| 101.9 | A | 0.0000 -0.0135 0.0000 | 0.000 | 0.001 | 0.000 | 0.000 | 0.000 | 0.000 | 0.000 |
| 105.4 | B | 0.0217 0.0000 -0.0428 | 0.004 | 0.000 | 0.014 | 0.000 | -0.007 | 0.000 | 0.006 |
| 114.0 | B | 0.0651 0.0000 -0.1080 | 0.027 | 0.000 | 0.075 | 0.000 | -0.045 | 0.000 | 0.034 |
| 115.4 | B | -0.0775 0.0000 0.1920 | 0.037 | 0.000 | 0.229 | 0.000 | -0.093 | 0.000 | 0.089 |
| 116.9 | A | 0.0000 0.0392 0.0000 | 0.000 | 0.009 | 0.000 | 0.000 | 0.000 | 0.000 | 0.003 |
| 121.4 | A | 0.0000 -0.0110 0.0000 | 0.000 | 0.001 | 0.000 | 0.000 | 0.000 | 0.000 | 0.000 |
| 127.7 | B | -0.1020 0.0000 0.0143 | 0.053 | 0.000 | 0.001 | 0.000 | -0.007 | 0.000 | 0.018 |
| 132.9 | A | 0.0000 0.1451 0.0000 | 0.000 | 0.099 | 0.000 | 0.000 | 0.000 | 0.000 | 0.033 |
| 132.9 | B | -0.0351 0.0000 0.3294 | 0.006 | 0.000 | 0.510 | 0.000 | -0.054 | 0.000 | 0.172 |
| 141.1 | B | -0.4378 0.0000 -0.2373 | 0.799 | 0.000 | 0.235 | 0.000 | 0.433 | 0.000 | 0.345 |
| 142.8 | A | 0.0000 0.0022 0.0000 | 0.000 | 0.000 | 0.000 | 0.000 | 0.000 | 0.000 | 0.000 |
| 147.8 | A | 0.0000 -0.2605 0.0000 | 0.000 | 0.258 | 0.000 | 0.000 | 0.000 | 0.000 | 0.086 |
| 149.3 | B | -0.0428 0.0000 0.1177 | 0.007 | 0.000 | 0.052 | 0.000 | -0.019 | 0.000 | 0.019 |
| 156.5 | B | 0.3811 0.0000 0.0490 | 0.492 | 0.000 | 0.008 | 0.000 | 0.063 | 0.000 | 0.167 |
| 160.9 | A | 0.0000 -0.0946 0.0000 | 0.000 | 0.029 | 0.000 | 0.000 | 0.000 | 0.000 | 0.010 |
| 165.2 | A | 0.0000 0.1378 0.0000 | 0.000 | 0.058 | 0.000 | 0.000 | 0.000 | 0.000 | 0.019 |
| 166.3 | B | -0.0062 0.0000 0.0631 | 0.000 | 0.000 | 0.012 | 0.000 | -0.001 | 0.000 | 0.004 |
| 168.4 | A | 0.0000 0.0966 0.0000 | 0.000 | 0.027 | 0.000 | 0.000 | 0.000 | 0.000 | 0.009 |
| 171.4 | B | -0.1591 0.0000 -0.0411 | 0.071 | 0.000 | 0.005 | 0.000 | 0.018 | 0.000 | 0.025 |
| 173.0 | B | 0.1729 0.0000 0.0069 | 0.083 | 0.000 | 0.000 | 0.000 | 0.003 | 0.000 | 0.028 |
| 174.4 | A | 0.0000 -0.0227 0.0000 | 0.000 | 0.001 | 0.000 | 0.000 | 0.000 | 0.000 | 0.000 |
| 181.8 | A | 0.0000 -0.3219 0.0000 | 0.000 | 0.260 | 0.000 | 0.000 | 0.000 | 0.000 | 0.087 |
| 191.6 | B | 0.0275 0.0000 0.1259 | 0.002 | 0.000 | 0.036 | 0.000 | 0.008 | 0.000 | 0.013 |
| 193.7 | B | -0.0559 0.0000 0.0348 | 0.007 | 0.000 | 0.003 | 0.000 | -0.004 | 0.000 | 0.003 |
| 193.9 | A | 0.0000 0.0492 0.0000 | 0.000 | 0.005 | 0.000 | 0.000 | 0.000 | 0.000 | 0.002 |
| 197.4 | B | -0.0162 0.0000 -0.0072 | 0.001 | 0.000 | 0.000 | 0.000 | 0.000 | 0.000 | 0.000 |
| 197.7 | A | 0.0000 0.0041 0.0000 | 0.000 | 0.000 | 0.000 | 0.000 | 0.000 | 0.000 | 0.000 |
| 207.6 | A | 0.0000 -0.0184 0.0000 | 0.000 | 0.001 | 0.000 | 0.000 | 0.000 | 0.000 | 0.000 |
| 210.8 | A | 0.0000 0.0555 0.0000 | 0.000 | 0.006 | 0.000 | 0.000 | 0.000 | 0.000 | 0.002 |
| 214.1 | B | -0.0611 0.0000 0.0151 | 0.007 | 0.000 | 0.000 | 0.000 | -0.002 | 0.000 | 0.002 |
| 215.6 | B | -0.0545 0.0000 -0.0188 | 0.005 | 0.000 | 0.001 | 0.000 | 0.002 | 0.000 | 0.002 |
| 218.4 | A | 0.0000 0.1084 0.0000 | 0.000 | 0.020 | 0.000 | 0.000 | 0.000 | 0.000 | 0.007 |
| 225.6 | A | 0.0000 0.0279 0.0000 | 0.000 | 0.001 | 0.000 | 0.000 | 0.000 | 0.000 | 0.000 |
| 226.9 | B | -0.0557 0.0000 0.0227 | 0.005 | 0.000 | 0.001 | 0.000 | -0.002 | 0.000 | 0.002 |
| 230.1 | B | 0.0341 0.0000 0.1067 | 0.002 | 0.000 | 0.018 | 0.000 | 0.006 | 0.000 | 0.007 |
| 230.7 | A | 0.0000 0.0444 0.0000 | 0.000 | 0.003 | 0.000 | 0.000 | 0.000 | 0.000 | 0.001 |
| 235.3 | B | 0.0511 0.0000 -0.0777 | 0.004 | 0.000 | 0.009 | 0.000 | -0.006 | 0.000 | 0.004 |
| 239.3 | B | -0.0158 0.0000 0.1429 | 0.000 | 0.000 | 0.030 | 0.000 | -0.003 | 0.000 | 0.010 |
| 241.4 | A | 0.0000 -0.0348 0.0000 | 0.000 | 0.002 | 0.000 | 0.000 | 0.000 | 0.000 | 0.001 |
| 250.8 | A | 0.0000 -0.1362 0.0000 | 0.000 | 0.024 | 0.000 | 0.000 | 0.000 | 0.000 | 0.008 |
| 255.4 | B | 0.0233 0.0000 -0.1495 | 0.001 | 0.000 | 0.028 | 0.000 | -0.004 | 0.000 | 0.010 |
| 272.7 | A | 0.0000 -0.0226 0.0000 | 0.000 | 0.001 | 0.000 | 0.000 | 0.000 | 0.000 | 0.000 |
| 274.3 | B | -0.0004 0.0000 -0.0479 | 0.000 | 0.000 | 0.003 | 0.000 | 0.000 | 0.000 | 0.001 |
| 282.6 | B | 0.0217 0.0000 0.0467 | 0.000 | 0.000 | 0.002 | 0.000 | 0.001 | 0.000 | 0.001 |
| 286.9 | A | 0.0000 0.0287 0.0000 | 0.000 | 0.001 | 0.000 | 0.000 | 0.000 | 0.000 | 0.000 |
| 288.4 | B | 0.0515 0.0000 -0.1143 | 0.003 | 0.000 | 0.013 | 0.000 | -0.006 | 0.000 | 0.005 |
| 301.3 | A | 0.0000 0.1126 0.0000 | 0.000 | 0.012 | 0.000 | 0.000 | 0.000 | 0.000 | 0.004 |
| 310.9 | B | 0.0154 0.0000 -0.7170 | 0.000 | 0.000 | 0.441 | 0.000 | -0.009 | 0.000 | 0.147 |
| 321.7 | A | 0.0000 0.1270 0.0000 | 0.000 | 0.013 | 0.000 | 0.000 | 0.000 | 0.000 | 0.004 |
| 324.2 | B | -0.0279 0.0000 0.0163 | 0.001 | 0.000 | 0.000 | 0.000 | 0.000 | 0.000 | 0.000 |
| 330.6 | B | 0.0319 0.0000 0.0546 | 0.001 | 0.000 | 0.002 | 0.000 | 0.001 | 0.000 | 0.001 |
| 331.9 | A | 0.0000 0.1810 0.0000 | 0.000 | 0.025 | 0.000 | 0.000 | 0.000 | 0.000 | 0.008 |
| 339.4 | B | 0.0138 0.0000 0.0232 | 0.000 | 0.000 | 0.000 | 0.000 | 0.000 | 0.000 | 0.000 |
| 346.4 | A | 0.0000 0.0159 0.0000 | 0.000 | 0.000 | 0.000 | 0.000 | 0.000 | 0.000 | 0.000 |
| 350.2 | A | 0.0000 0.1284 0.0000 | 0.000 | 0.011 | 0.000 | 0.000 | 0.000 | 0.000 | 0.004 |
| 350.9 | B | -0.0627 0.0000 -0.0550 | 0.003 | 0.000 | 0.002 | 0.000 | 0.002 | 0.000 | 0.002 |
| 353.7 | A | 0.0000 -0.2035 0.0000 | 0.000 | 0.027 | 0.000 | 0.000 | 0.000 | 0.000 | 0.009 |
| 355.6 | B | -0.0122 0.0000 -0.1857 | 0.000 | 0.000 | 0.023 | 0.000 | 0.001 | 0.000 | 0.008 |
| 361.0 | A | 0.0000 0.2435 0.0000 | 0.000 | 0.038 | 0.000 | 0.000 | 0.000 | 0.000 | 0.013 |
| 364.8 | B | -0.0167 0.0000 -0.0230 | 0.000 | 0.000 | 0.000 | 0.000 | 0.000 | 0.000 | 0.000 |
| 373.9 | A | 0.0000 -0.1193 0.0000 | 0.000 | 0.008 | 0.000 | 0.000 | 0.000 | 0.000 | 0.003 |
| 376.4 | A | 0.0000 0.3993 0.0000 | 0.000 | 0.093 | 0.000 | 0.000 | 0.000 | 0.000 | 0.031 |
| 378.8 | B | -0.0125 0.0000 0.0790 | 0.000 | 0.000 | 0.004 | 0.000 | -0.001 | 0.000 | 0.001 |
| 481.9 | B | 0.1699 0.0000 0.0592 | 0.010 | 0.000 | 0.001 | 0.000 | 0.004 | 0.000 | 0.004 |
| 498.1 | A | 0.0000 -0.1821 0.0000 | 0.000 | 0.011 | 0.000 | 0.000 | 0.000 | 0.000 | 0.004 |
| 510.9 | B | -0.4548 0.0000 -0.1605 | 0.066 | 0.000 | 0.008 | 0.000 | 0.023 | 0.000 | 0.025 |
| 519.7 | A | 0.0000 0.0190 0.0000 | 0.000 | 0.000 | 0.000 | 0.000 | 0.000 | 0.000 | 0.000 |
| 530.3 | B | -0.1289 0.0000 0.2522 | 0.005 | 0.000 | 0.019 | 0.000 | -0.010 | 0.000 | 0.008 |
| 533.2 | A | 0.0000 0.0704 0.0000 | 0.000 | 0.001 | 0.000 | 0.000 | 0.000 | 0.000 | 0.000 |
| 540.7 | B | 0.3702 0.0000 0.0324 | 0.039 | 0.000 | 0.000 | 0.000 | 0.003 | 0.000 | 0.013 |
| 540.9 | A | 0.0000 -0.1313 0.0000 | 0.000 | 0.005 | 0.000 | 0.000 | 0.000 | 0.000 | 0.002 |
| 544.6 | A | 0.0000 -0.1464 0.0000 | 0.000 | 0.006 | 0.000 | 0.000 | 0.000 | 0.000 | 0.002 |
| 560.5 | B | 0.0346 0.0000 0.2090 | 0.000 | 0.000 | 0.012 | 0.000 | 0.002 | 0.000 | 0.004 |
| 671.8 | A | 0.0000 0.0135 0.0000 | 0.000 | 0.000 | 0.000 | 0.000 | 0.000 | 0.000 | 0.000 |
| 672.9 | B | 0.6502 0.0000 -3.5780 | 0.077 | 0.000 | 2.345 | 0.000 | -0.426 | 0.000 | 0.807 |
| 751.1 | B | -0.4614 0.0000 -0.0753 | 0.031 | 0.000 | 0.001 | 0.000 | 0.005 | 0.000 | 0.011 |
| 761.0 | A | 0.0000 -0.2398 0.0000 | 0.000 | 0.008 | 0.000 | 0.000 | 0.000 | 0.000 | 0.003 |
| 793.8 | A | 0.0000 1.8221 0.0000 | 0.000 | 0.437 | 0.000 | 0.000 | 0.000 | 0.000 | 0.146 |
| 807.6 | B | 0.3310 0.0000 0.0970 | 0.014 | 0.000 | 0.001 | 0.000 | 0.004 | 0.000 | 0.005 |
| 819.1 | A | 0.0000 1.1577 0.0000 | 0.000 | 0.166 | 0.000 | 0.000 | 0.000 | 0.000 | 0.055 |
| 826.4 | B | -0.1683 0.0000 -0.0001 | 0.003 | 0.000 | 0.000 | 0.000 | 0.000 | 0.000 | 0.001 |
| 836.5 | A | 0.0000 -0.4879 0.0000 | 0.000 | 0.028 | 0.000 | 0.000 | 0.000 | 0.000 | 0.009 |
| 839.2 | B | -0.3370 0.0000 -0.1517 | 0.013 | 0.000 | 0.003 | 0.000 | 0.006 | 0.000 | 0.005 |
| 907.4 | B | 0.6399 0.0000 0.1631 | 0.041 | 0.000 | 0.003 | 0.000 | 0.011 | 0.000 | 0.015 |
| 908.0 | A | 0.0000 -0.1874 0.0000 | 0.000 | 0.004 | 0.000 | 0.000 | 0.000 | 0.000 | 0.001 |
| 911.3 | B | -1.5927 0.0000 -0.3914 | 0.253 | 0.000 | 0.015 | 0.000 | 0.062 | 0.000 | 0.090 |
| 915.0 | A | 0.0000 -0.1252 0.0000 | 0.000 | 0.002 | 0.000 | 0.000 | 0.000 | 0.000 | 0.001 |
| 924.3 | B | 0.0123 0.0000 0.0703 | 0.000 | 0.000 | 0.000 | 0.000 | 0.000 | 0.000 | 0.000 |
| 926.1 | B | -0.5055 0.0000 -0.0262 | 0.025 | 0.000 | 0.000 | 0.000 | 0.001 | 0.000 | 0.008 |
| 926.4 | A | 0.0000 1.1261 0.0000 | 0.000 | 0.123 | 0.000 | 0.000 | 0.000 | 0.000 | 0.041 |
| 932.1 | A | 0.0000 -0.8719 0.0000 | 0.000 | 0.073 | 0.000 | 0.000 | 0.000 | 0.000 | 0.024 |
| 936.8 | A | 0.0000 -0.4283 0.0000 | 0.000 | 0.017 | 0.000 | 0.000 | 0.000 | 0.000 | 0.006 |
| 942.5 | B | -0.8777 0.0000 -0.3756 | 0.072 | 0.000 | 0.013 | 0.000 | 0.031 | 0.000 | 0.028 |
| 944.8 | B | 0.3688 0.0000 -0.0451 | 0.013 | 0.000 | 0.000 | 0.000 | -0.002 | 0.000 | 0.004 |
| 948.7 | A | 0.0000 0.3261 0.0000 | 0.000 | 0.010 | 0.000 | 0.000 | 0.000 | 0.000 | 0.003 |
| 965.1 | B | -1.1768 0.0000 -0.1908 | 0.123 | 0.000 | 0.003 | 0.000 | 0.020 | 0.000 | 0.042 |
| 982.2 | A | 0.0000 0.4008 0.0000 | 0.000 | 0.014 | 0.000 | 0.000 | 0.000 | 0.000 | 0.005 |

With ε∞, the static permittivity is:

```
 7.539   0.000  -0.256
 0.000   6.564   0.000
-0.256   0.000   9.315
```

Its principal values are 6.56, 7.50 and 9.35, with a mean of 7.81, of which the lattice gives 46%. It is the value at fixed cell shape, harmonic and at 0 K.

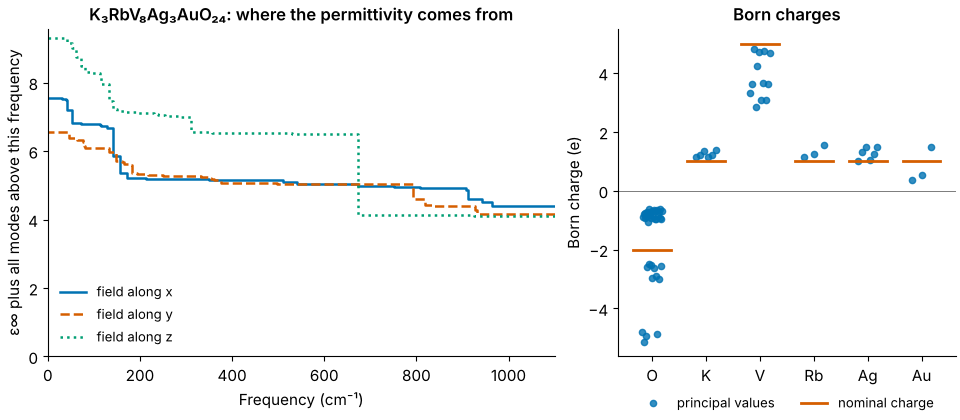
Left: the diagonal entries of the permittivity of ordering F1-1 (C2), as ε∞ plus what each real polar mode adds, summed from the highest mode down, so that they reach the static values at zero frequency. Right: the three principal values of the Born charge of each site, by element.

### Longitudinal modes

A long longitudinal wave of polarisation carries its own field, which stiffens it. For a wave along the unit vector q, the dynamical matrix gains 4π(e²/4πε₀) (q·p)(q·p)′/(V q·ε∞·q) between any two polar modes. The table has the polar modes' frequencies in cm⁻¹, in order, without that field and for waves along each axis. A row needn't be one mode throughout, since the field mixes them.

| No field | q along x | q along y | q along z |
| --- | --- | --- | --- |
| 30.8 | 30.8 | 30.8 | 30.8 |
| 33.1 | 33.1 | 33.1 | 33.1 |
| 39.4 | 39.5 | 39.4 | 39.4 |
| 41.0 | 41.8 | 41.0 | 41.3 |
| 46.0 | 46.0 | 46.7 | 46.0 |
| 52.4 | 53.9 | 52.4 | 52.8 |
| 55.6 | 55.6 | 55.6 | 55.6 |
| 60.7 | 60.7 | 60.7 | 61.5 |
| 62.5 | 62.5 | 62.6 | 62.5 |
| 63.5 | 63.5 | 63.6 | 63.5 |
| 68.3 | 68.3 | 68.4 | 68.3 |
| 70.3 | 70.4 | 70.3 | 70.3 |
| 72.7 | 72.7 | 72.7 | 73.7 |
| 76.1 | 76.1 | 76.3 | 76.1 |
| 77.9 | 77.9 | 78.7 | 77.9 |
| 80.5 | 80.6 | 80.5 | 80.7 |
| 80.7 | 80.7 | 81.3 | 81.4 |
| 91.0 | 91.0 | 91.0 | 91.0 |
| 91.5 | 91.6 | 91.5 | 91.5 |
| 94.2 | 94.2 | 94.2 | 94.5 |
| 101.9 | 101.9 | 101.9 | 101.9 |
| 105.4 | 105.4 | 105.4 | 105.5 |
| 114.0 | 114.1 | 114.0 | 114.2 |
| 115.4 | 115.7 | 115.4 | 116.9 |
| 116.9 | 116.9 | 117.0 | 117.0 |
| 121.4 | 121.4 | 121.4 | 121.4 |
| 127.7 | 128.0 | 127.7 | 127.7 |
| 132.9 | 132.9 | 132.9 | 132.9 |
| 132.9 | 132.9 | 133.7 | 136.2 |
| 141.1 | 142.8 | 141.1 | 142.8 |
| 142.8 | 146.7 | 142.8 | 144.5 |
| 147.8 | 147.8 | 149.3 | 147.8 |
| 149.3 | 149.4 | 150.7 | 150.4 |
| 156.5 | 160.9 | 156.5 | 156.6 |
| 160.9 | 164.6 | 161.2 | 160.9 |
| 165.2 | 165.2 | 166.0 | 165.2 |
| 166.3 | 166.3 | 166.3 | 166.4 |
| 168.4 | 168.4 | 168.9 | 168.4 |
| 171.4 | 172.1 | 171.4 | 171.5 |
| 173.0 | 174.4 | 173.0 | 173.0 |
| 174.4 | 178.3 | 174.5 | 174.4 |
| 181.8 | 181.8 | 186.8 | 181.8 |
| 191.6 | 191.7 | 191.6 | 192.1 |
| 193.7 | 193.9 | 193.7 | 193.8 |
| 193.9 | 194.0 | 194.1 | 193.9 |
| 197.4 | 197.4 | 197.4 | 197.4 |
| 197.7 | 197.7 | 197.7 | 197.7 |
| 207.6 | 207.6 | 207.6 | 207.6 |
| 210.8 | 210.8 | 210.9 | 210.8 |
| 214.1 | 214.3 | 214.1 | 214.1 |
| 215.6 | 215.8 | 215.6 | 215.7 |
| 218.4 | 218.4 | 218.9 | 218.4 |
| 225.6 | 225.6 | 225.6 | 225.6 |
| 226.9 | 227.0 | 226.9 | 226.9 |
| 230.1 | 230.1 | 230.1 | 230.3 |
| 230.7 | 230.7 | 230.8 | 230.7 |
| 235.3 | 235.4 | 235.3 | 235.4 |
| 239.3 | 239.4 | 239.3 | 239.8 |
| 241.4 | 241.4 | 241.4 | 241.4 |
| 250.8 | 250.8 | 251.4 | 250.8 |
| 255.4 | 255.4 | 255.4 | 255.8 |
| 272.7 | 272.7 | 272.7 | 272.7 |
| 274.3 | 274.3 | 274.3 | 274.4 |
| 282.6 | 282.6 | 282.6 | 282.6 |
| 286.9 | 286.9 | 287.0 | 286.9 |
| 288.4 | 288.5 | 288.4 | 288.6 |
| 301.3 | 301.3 | 301.6 | 301.3 |
| 310.9 | 310.9 | 310.9 | 320.6 |
| 321.7 | 321.7 | 322.1 | 321.7 |
| 324.2 | 324.2 | 324.2 | 324.2 |
| 330.6 | 330.7 | 330.6 | 330.7 |
| 331.9 | 331.9 | 332.6 | 331.9 |
| 339.4 | 339.5 | 339.4 | 339.5 |
| 346.4 | 346.4 | 346.4 | 346.4 |
| 350.2 | 350.2 | 350.5 | 350.2 |
| 350.9 | 351.0 | 350.9 | 351.0 |
| 353.7 | 353.7 | 354.4 | 353.7 |
| 355.6 | 355.6 | 355.6 | 356.3 |
| 361.0 | 361.0 | 362.2 | 361.0 |
| 364.8 | 364.9 | 364.8 | 364.9 |
| 373.9 | 373.9 | 374.0 | 373.9 |
| 376.4 | 376.4 | 378.8 | 376.4 |
| 378.8 | 378.8 | 380.6 | 378.9 |
| 481.9 | 482.3 | 481.9 | 482.0 |
| 498.1 | 498.1 | 498.6 | 498.1 |
| 510.9 | 513.9 | 510.9 | 511.2 |
| 519.7 | 519.7 | 519.7 | 519.7 |
| 530.3 | 530.5 | 530.3 | 530.8 |
| 533.2 | 533.2 | 533.2 | 533.2 |
| 540.7 | 540.9 | 540.7 | 540.8 |
| 540.9 | 543.0 | 541.1 | 540.9 |
| 544.6 | 544.6 | 544.9 | 544.6 |
| 560.5 | 560.5 | 560.5 | 560.8 |
| 671.8 | 671.8 | 671.8 | 671.8 |
| 672.9 | 677.6 | 672.9 | 751.0 |
| 751.1 | 753.2 | 751.1 | 761.0 |
| 761.0 | 761.0 | 761.2 | 793.8 |
| 793.8 | 793.8 | 807.6 | 807.2 |
| 807.6 | 808.5 | 808.4 | 819.1 |
| 819.1 | 819.1 | 826.4 | 826.4 |
| 826.4 | 826.6 | 833.4 | 834.5 |
| 836.5 | 836.5 | 839.2 | 836.5 |
| 839.2 | 840.1 | 852.8 | 847.0 |
| 907.4 | 907.9 | 907.4 | 907.8 |
| 908.0 | 908.0 | 908.2 | 908.0 |
| 911.3 | 915.0 | 911.3 | 915.0 |
| 915.0 | 922.9 | 915.1 | 916.4 |
| 924.3 | 924.3 | 924.3 | 924.5 |
| 926.1 | 926.4 | 926.1 | 926.1 |
| 926.4 | 930.7 | 929.6 | 926.4 |
| 932.1 | 932.1 | 936.1 | 932.1 |
| 936.8 | 936.8 | 942.5 | 936.8 |
| 942.5 | 944.4 | 944.8 | 944.7 |
| 944.8 | 948.7 | 947.2 | 947.0 |
| 948.7 | 951.3 | 965.1 | 948.7 |
| 965.1 | 982.2 | 965.2 | 966.2 |
| 982.2 | 997.7 | 988.5 | 982.2 |

The Lyddane–Sachs–Teller relation checks the bookkeeping: the product of the squared frequencies with the field, over that without it, has to equal ε(0)/ε∞ along q. Along x the product is 1.721, and 7.539/4.380 = 1.721. Along y the product is 1.581, and 6.564/4.151 = 1.581. Along z the product is 2.272, and 9.315/4.101 = 2.272.

Over all directions the highest polar vibration reaches 998 cm⁻¹, against 982 without the field.

### Error bars

The response was calculated again on the same structure in HSE06, from a mesh of 2×2×2, to see how much rests on the functional. That run printed:

```
  ε∞ (high-frequency dielectric tensor):
        3.854202     0.000000     0.186790
        0.000000     3.715626     0.000000
        0.186790     0.000000     3.708459
  Born effective charges Z* (e; rows j = field, columns β = displacement):
    site 0:
        -1.10418    0.39944    0.68554
         0.35491   -1.69447   -1.50199
         0.71434   -1.78657   -3.88223
    site 1:
        -0.99017    0.49307    0.68206
         0.28402   -1.89973   -1.62860
         0.35308   -1.98854   -4.04561
    site 2:
        -0.99017   -0.49307    0.68206
        -0.28402   -1.89973    1.62860
         0.35308    1.98854   -4.04561
    site 3:
        -0.93615   -0.07683    0.23723
        -0.27306   -1.87289    1.68475
         0.58764    2.02734   -3.90199
    site 4:
        -2.69144   -0.13258   -0.23067
        -0.11296   -0.86725   -0.28903
        -0.26184   -0.17953   -0.94794
    site 5:
        -2.54841    0.15525   -0.38581
         0.01041   -0.81924   -0.07280
        -0.43544    0.02690   -0.85925
    site 6:
        -2.54841   -0.15525   -0.38581
        -0.01041   -0.81924    0.07280
        -0.43544   -0.02690   -0.85925
    site 7:
        -2.65305   -0.05923   -0.43774
        -0.12403   -0.81829    0.14372
        -0.49260    0.06434   -1.06743
    site 8:
        -1.05913   -1.12377   -0.28189
        -0.58385   -2.63795   -0.38927
        -0.15914   -0.45233   -1.02791
    site 9:
        -1.41731   -1.11003   -0.12297
        -0.32647   -2.30054   -0.07317
        -0.08457   -0.24005   -0.73689
    site 10:
        -1.41731    1.11003   -0.12297
         0.32647   -2.30054    0.07317
        -0.08457    0.24005   -0.73689
    site 11:
        -1.34187    1.22366   -0.26052
         0.87221   -2.37517    0.15413
        -0.14627    0.19787   -1.00291
    site 12:
        -0.93615    0.07683    0.23723
         0.27306   -1.87289   -1.68475
         0.58764   -2.02734   -3.90199
    site 13:
        -1.06684    0.38112    0.65062
         0.38180   -1.62248   -1.48824
         0.74216   -1.85906   -3.96201
    site 14:
        -1.34187   -1.22366   -0.26052
        -0.87221   -2.37517   -0.15413
        -0.14627   -0.19787   -1.00291
    site 15:
        -1.16667   -1.21898   -0.27728
        -0.73072   -2.55187   -0.32052
        -0.16897   -0.36481   -1.03221
    site 16:
        -2.65305    0.05923   -0.43774
         0.12403   -0.81829   -0.14372
        -0.49260   -0.06434   -1.06743
    site 17:
        -2.65652    0.00247   -0.43371
         0.13578   -0.81442   -0.13879
        -0.46720   -0.08468   -1.05400
    site 18:
        -1.06684   -0.38112    0.65062
        -0.38180   -1.62248    1.48824
         0.74216    1.85906   -3.96201
    site 19:
        -1.10418   -0.39944    0.68554
        -0.35491   -1.69447    1.50199
         0.71434    1.78657   -3.88223
    site 20:
        -2.69144    0.13258   -0.23067
         0.11296   -0.86725    0.28903
        -0.26184    0.17953   -0.94794
    site 21:
        -2.65652   -0.00247   -0.43371
        -0.13578   -0.81442    0.13879
        -0.46720    0.08468   -1.05400
    site 22:
        -1.16667    1.21898   -0.27728
         0.73072   -2.55187    0.32052
        -0.16897    0.36481   -1.03221
    site 23:
        -1.05913    1.12377   -0.28189
         0.58385   -2.63795    0.38927
        -0.15914    0.45233   -1.02791
    site 24:
         1.36058    0.02041    0.02163
        -0.02698    1.13970   -0.06328
         0.01948    0.01140    1.21121
    site 25:
         1.36058   -0.02041    0.02163
         0.02698    1.13970    0.06328
         0.01948   -0.01140    1.21121
    site 26:
         1.37346   -0.00000    0.09225
        -0.00000    1.20859   -0.00000
         0.03217   -0.00000    1.17297
    site 27:
         3.55169   -0.45544   -0.24089
         0.20730    3.82929    0.19129
        -0.20606   -0.01039    4.82995
    site 28:
         3.39880   -1.42503   -0.06817
         0.26904    4.05743    0.03494
         0.01858   -0.09186    4.75827
    site 29:
         3.39880    1.42503   -0.06817
        -0.26904    4.05743   -0.03494
         0.01858    0.09186    4.75827
    site 30:
         3.33037    0.49813    0.08371
        -0.29787    3.86686    0.08366
        -0.17601   -0.05436    4.86190
    site 31:
         3.33037   -0.49813    0.08371
         0.29787    3.86686   -0.08366
        -0.17601    0.05436    4.86190
    site 32:
         3.40369   -0.60386   -0.07894
         0.15984    3.74857   -0.06972
        -0.21341    0.07968    4.79286
    site 33:
         3.40369    0.60386   -0.07894
        -0.15984    3.74857    0.06972
        -0.21341   -0.07968    4.79286
    site 34:
         3.55169    0.45544   -0.24089
        -0.20730    3.82929   -0.19129
        -0.20606    0.01039    4.82995
    site 35:
         1.55150   -0.00000    0.02034
        -0.00000    1.23608   -0.00000
         0.06351   -0.00000    1.15927
    site 36:
         1.59576   -0.03062    0.21781
        -0.00355    1.44660   -0.00113
         0.15092    0.02468    1.10580
    site 37:
         1.59576    0.03062    0.21781
         0.00355    1.44660    0.00113
         0.15092   -0.02468    1.10580
    site 38:
         1.59538   -0.00000    0.18327
        -0.00000    1.38334   -0.00000
         0.16804   -0.00000    1.16300
    site 39:
         1.46139   -0.00000    0.18416
        -0.00000    0.54370   -0.00000
         0.18694   -0.00000    0.42552
  Z* charge neutrality: 9.776e-6 e pre-enforcement
```

Its mean ε∞ is 3.7594, and its Born charges differ from the first run's by at most 0.243 e. Our DFT code warns that this run's mesh is coarse for a field.

The mean of ε∞ is 4.21 ± 0.02. Worked out again, it changes by 0.016 with ε∞ raised by the program's estimate of its error. With the field's response in HSE06 instead it is 3.76, which the error bar leaves out.

The mean static permittivity is 7.81 ± 0.19. Worked out again, it changes by 0.043 with every frequency raised by 0.46%, as the tests moved the first frozen mode, with its noise added in quadrature; by 0.184 with the Born charges raised by the program's estimate of their error; by 0.016 with ε∞ raised by the program's estimate of its error. In quadrature those give 0.189. With the field's response in HSE06 instead it is 7.58, which the error bar leaves out.

The error bars are numerical, and rounded up. They leave out the functional's own error, which is usually the larger, and all effects of temperature.


```
Our DFT code, r²SCAN, ε∞ and the Born charges: 40 atoms (C2 at rest), 3×3×2 k-points, 500 eV, 66 s on one NVIDIA GB200 GPU
Our DFT code, HSE06, ε∞ and the Born charges: 40 atoms (C2 at rest), 2×2×2 k-points, 500 eV, 87.4 min on 16 CPU threads
```

### Limits

The static value is harmonic, at 0 K and fixed cell shape, and leaves out any conduction by ions or electrons.

## The vibrations under pressure: polymorph F1 of K3RbV8Ag3AuO24

### Ordering F1-1 (C2)

It stands for 91% of the polymorph at 300 K. Its modes are its own, so what follows isn't averaged with other orderings.

The modes are from r²SCAN+rVV10, in our DFT code.

Pressure shortens bonds and usually raises their frequencies, and a mode that falls instead may point to a coming distortion. The elastic constants and the atoms' shifts under strain, from strained cells, gave the cell and the atoms for a small pressure of each sign. Each of those cells then had its force constants calculated as the relaxed one had, by displacements of 0.015 Å in r²SCAN+rVV10, in our DFT code.

### The squeezed cell

Its vectors, as rows in Å, are:

```
 5.3265  -4.8959   0.0056
 5.3265   4.8959   0.0056
-2.2537   0.0000  11.2378
```

It returned this stress in GPa, positive in tension:

```
-0.5388   0.0000   0.0001
 0.0000  -0.5307   0.0000
 0.0001   0.0000  -0.5189
```

So its pressure is +0.5274 GPa from the relaxed cell's 0.0021, at a volume -1.20% from it. The largest force left on an atom is 5.4 meV/Å. Its displaced cells returned these forces in eV/Å, with the shifts in Å:

```
at rest
O1 0.00045 -0.00001 0.00032
O2 -0.00303 -0.00173 -0.00019
O3 0.00303 -0.00173 0.00019
O4 -0.00116 0.00198 -0.00085
O5 -0.00382 0.00055 -0.00178
O6 0.00452 0.00009 0.00135
O7 -0.00452 0.00009 -0.00135
O8 0.00312 0.00033 0.00036
O9 -0.00227 -0.00491 0.00041
O10 0.00205 0.00285 0.00062
O11 -0.00205 0.00285 -0.00062
O12 0.00130 -0.00205 -0.00044
O13 0.00116 0.00198 0.00085
O14 -0.00078 -0.00006 0.00113
O15 -0.00130 -0.00205 0.00044
O16 0.00242 0.00408 0.00013
O17 -0.00312 0.00033 -0.00036
O18 0.00231 -0.00059 0.00022
O19 0.00078 -0.00006 -0.00113
O20 -0.00045 -0.00001 -0.00032
O21 0.00382 0.00055 0.00178
O22 -0.00231 -0.00059 -0.00022
O23 -0.00242 0.00408 -0.00013
O24 0.00227 -0.00491 -0.00041
K1 0.00063 -0.00081 -0.00099
K2 -0.00063 -0.00081 0.00099
K3 0.00000 0.00011 0.00000
V1 0.00165 -0.00020 0.00060
V2 -0.00243 0.00004 0.00144
V3 0.00243 0.00004 -0.00144
V4 -0.00100 0.00128 0.00113
V5 0.00100 0.00128 -0.00113
V6 0.00023 -0.00209 -0.00105
V7 -0.00023 -0.00209 0.00105
V8 -0.00165 -0.00020 -0.00060
Rb1 0.00000 -0.00004 0.00000
Ag1 0.00044 0.00007 -0.00068
Ag2 -0.00044 0.00007 0.00068
Ag3 0.00000 0.00054 0.00000
Au1 0.00000 0.00177 0.00000

O1 moved by 0.01104 -0.01015 0.00001
O1 -0.14056 0.14090 0.16776
O2 -0.00285 -0.00390 -0.00499
O3 0.00555 0.01161 -0.01930
O4 -0.00125 -0.00070 0.00116
O5 -0.02594 0.00676 0.00635
O6 0.00333 -0.00023 -0.00077
O7 -0.00633 0.00016 -0.00294
O8 0.00355 -0.00068 0.00441
O9 0.00033 -0.01059 0.00460
O10 0.00171 0.00419 0.00000
O11 -0.00181 0.00055 -0.00295
O12 0.00339 -0.02300 -0.01822
O13 0.00300 -0.00344 -0.00929
O14 0.00787 0.00063 0.00527
O15 -0.00131 -0.00292 -0.00077
O16 -0.00773 -0.02119 -0.00858
O17 -0.00281 0.00028 -0.00241
O18 0.00488 -0.00272 0.00118
O19 -0.00338 0.02134 -0.02151
O20 -0.00007 0.00065 -0.00058
O21 0.00462 0.00041 -0.00002
O22 0.03137 -0.00157 0.00429
O23 -0.00458 0.00617 0.00187
O24 0.00168 -0.00190 -0.00239
K1 0.00245 -0.00306 -0.00345
K2 0.00050 -0.00099 0.00399
K3 -0.00084 0.00025 -0.00317
V1 0.03486 -0.04077 -0.00837
V2 -0.00030 0.00446 0.00584
V3 0.00393 -0.00364 0.01289
V4 -0.00387 0.00932 -0.00195
V5 -0.00388 -0.00251 0.01420
V6 -0.00361 -0.00483 -0.00740
V7 0.10390 -0.08523 -0.11742
V8 -0.00303 0.00122 0.00380
Rb1 -0.00080 0.00013 0.00172
Ag1 -0.00228 0.00156 -0.00524
Ag2 -0.00057 0.00031 0.00201
Ag3 0.00018 0.00122 -0.00075
Au1 0.00067 0.00172 0.00114

O1 moved by -0.01104 0.01015 -0.00001
O1 0.13719 -0.13817 -0.15848
O2 -0.00320 0.00041 0.00453
O3 0.00057 -0.01498 0.01943
O4 -0.00107 0.00463 -0.00284
O5 0.01843 -0.00578 -0.01008
O6 0.00570 0.00040 0.00343
O7 -0.00273 0.00001 0.00023
O8 0.00267 0.00134 -0.00364
O9 -0.00484 0.00078 -0.00371
O10 0.00237 0.00151 0.00123
O11 -0.00227 0.00511 0.00168
O12 -0.00052 0.01910 0.01786
O13 -0.00065 0.00733 0.01085
O14 -0.00951 -0.00077 -0.00295
O15 -0.00131 -0.00121 0.00161
O16 0.01233 0.02871 0.00861
O17 -0.00342 0.00038 0.00167
O18 -0.00022 0.00153 -0.00074
O19 0.00477 -0.02100 0.01901
O20 -0.00083 -0.00068 -0.00008
O21 0.00302 0.00068 0.00355
O22 -0.03506 0.00037 -0.00479
O23 -0.00028 0.00195 -0.00208
O24 0.00285 -0.00787 0.00154
K1 -0.00119 0.00144 0.00144
K2 -0.00174 -0.00062 -0.00197
K3 0.00057 0.00040 0.00288
V1 -0.03206 0.04033 0.00930
V2 -0.00452 -0.00433 -0.00290
V3 0.00094 0.00368 -0.01557
V4 0.00187 -0.00675 0.00411
V5 0.00579 0.00504 -0.01625
V6 0.00399 0.00070 0.00522
V7 -0.10015 0.07805 0.11177
V8 -0.00028 -0.00159 -0.00491
Rb1 0.00079 -0.00021 -0.00169
Ag1 0.00314 -0.00140 0.00376
Ag2 -0.00031 -0.00016 -0.00062
Ag3 -0.00016 -0.00015 0.00075
Au1 -0.00067 0.00182 -0.00113

O1 moved by 0.01104 0.01015 0.00001
O1 -0.09849 -0.09794 -0.07395
O2 -0.00320 -0.00054 0.00212
O3 -0.00408 -0.01633 0.00485
O4 -0.00003 0.00376 -0.00356
O5 0.01525 0.00491 0.01364
O6 0.00531 0.00034 0.00233
O7 -0.00382 -0.00001 -0.00072
O8 0.00519 0.00252 -0.00074
O9 -0.00485 -0.00416 -0.00124
O10 0.00247 0.00198 0.00072
O11 -0.00243 0.00481 0.00075
O12 -0.00951 0.01388 0.00281
O13 0.00063 0.00375 0.00402
O14 0.00674 -0.00178 -0.00072
O15 -0.00138 -0.00215 0.00111
O16 -0.01228 0.00096 0.01351
O17 -0.00296 0.00032 0.00047
O18 0.00278 -0.00031 0.00026
O19 0.00032 -0.00554 0.00032
O20 0.00029 -0.00108 0.00233
O21 0.00406 0.00048 0.00251
O22 -0.00561 -0.00645 -0.00932
O23 0.00000 0.00650 -0.00047
O24 0.00234 -0.00528 0.00017
K1 0.00275 0.00074 -0.00199
K2 -0.00074 -0.00102 -0.00037
K3 0.00185 0.00272 0.00086
V1 0.04825 0.08326 0.09253
V2 -0.00442 -0.00346 0.00039
V3 0.00111 0.00203 -0.00695
V4 -0.00395 0.00045 0.00626
V5 0.00136 0.00144 -0.00481
V6 -0.00378 -0.00412 -0.00350
V7 0.06420 0.01224 -0.03681
V8 -0.00153 0.00021 -0.00401
Rb1 0.00055 0.00007 -0.00055
Ag1 -0.00073 0.00184 -0.00133
Ag2 -0.00049 0.00008 0.00002
Ag3 -0.00056 -0.00062 -0.00012
Au1 -0.00063 0.00152 -0.00084

O1 moved by -0.01104 -0.01015 -0.00001
O1 0.10139 0.09701 0.06919
O2 -0.00286 -0.00289 -0.00247
O3 0.01007 0.01270 -0.00445
O4 -0.00231 0.00021 0.00187
O5 -0.02253 -0.00370 -0.01669
O6 0.00374 -0.00017 0.00037
O7 -0.00522 0.00019 -0.00196
O8 0.00106 -0.00186 0.00143
O9 0.00032 -0.00562 0.00204
O10 0.00163 0.00372 0.00054
O11 -0.00166 0.00091 -0.00198
O12 0.01196 -0.01777 -0.00361
O13 0.00169 0.00025 -0.00226
O14 -0.00841 0.00170 0.00295
O15 -0.00122 -0.00194 -0.00022
O16 0.01731 0.00726 -0.01331
O17 -0.00330 0.00034 -0.00118
O18 0.00180 -0.00086 0.00016
O19 0.00122 0.00528 -0.00239
O20 -0.00119 0.00106 -0.00299
O21 0.00357 0.00062 0.00107
O22 0.00096 0.00516 0.00880
O23 -0.00486 0.00165 0.00017
O24 0.00220 -0.00458 -0.00098
K1 -0.00199 -0.00283 0.00038
K2 -0.00052 -0.00059 0.00233
K3 -0.00186 -0.00250 -0.00085
V1 -0.04529 -0.08233 -0.08765
V2 -0.00043 0.00350 0.00246
V3 0.00372 -0.00198 0.00398
V4 0.00194 0.00206 -0.00399
V5 0.00070 0.00117 0.00243
V6 0.00433 -0.00009 0.00147
V7 -0.06603 -0.01648 0.03978
V8 -0.00177 -0.00064 0.00279
Rb1 -0.00055 -0.00017 0.00054
Ag1 0.00158 -0.00164 -0.00006
Ag2 -0.00039 0.00008 0.00134
Ag3 0.00058 0.00172 0.00014
Au1 0.00062 0.00201 0.00082

O1 moved by -0.00295 0.00000 0.01471
O1 0.08795 -0.17603 -0.36149
O2 -0.00376 0.00384 0.01175
O3 -0.00389 -0.02111 0.04954
O4 -0.00116 0.00550 -0.00296
O5 0.03990 0.00003 -0.00218
O6 0.00723 0.00056 0.00553
O7 -0.00082 0.00000 0.00238
O8 0.00246 0.00261 -0.00726
O9 -0.00371 -0.01090 -0.00415
O10 0.00222 -0.00031 0.00253
O11 -0.00291 0.00728 0.00350
O12 -0.01964 0.03746 -0.00966
O13 -0.00284 0.01345 0.02285
O14 -0.00101 -0.00431 -0.01366
O15 -0.00059 -0.00042 0.00439
O16 0.01980 0.04125 0.00578
O17 -0.00401 0.00059 0.00355
O18 -0.00178 0.00101 -0.00085
O19 -0.00898 -0.02099 0.04699
O20 0.00101 -0.00209 0.00497
O21 0.00372 0.00034 0.00563
O22 -0.04687 -0.00488 -0.02091
O23 0.00046 -0.00005 -0.00322
O24 0.00392 -0.01041 0.00376
K1 -0.00334 -0.00199 0.00855
K2 -0.00216 -0.00117 -0.00512
K3 0.00191 -0.00130 0.00858
V1 0.01631 0.07271 0.15613
V2 -0.00661 -0.00828 -0.00904
V3 -0.00034 0.00861 -0.03406
V4 0.00123 0.00166 0.01503
V5 0.00933 0.00854 -0.03252
V6 0.00168 0.00245 0.00773
V7 -0.08616 0.05851 0.15324
V8 -0.00055 -0.00222 -0.01408
Rb1 0.00125 -0.00034 -0.00379
Ag1 0.00225 -0.00101 0.00533
Ag2 -0.00044 0.00012 -0.00273
Ag3 0.00010 -0.00046 0.00258
Au1 -0.00116 0.00176 -0.00263

O1 moved by 0.00295 0.00000 -0.01471
O1 -0.09858 0.17552 0.36257
O2 -0.00230 -0.00730 -0.01215
O3 0.00983 0.01751 -0.04838
O4 -0.00113 -0.00149 0.00118
O5 -0.04636 0.00084 -0.00172
O6 0.00179 -0.00038 -0.00286
O7 -0.00816 0.00017 -0.00506
O8 0.00383 -0.00192 0.00798
O9 -0.00087 0.00125 0.00492
O10 0.00184 0.00590 -0.00130
O11 -0.00118 -0.00158 -0.00476
O12 0.02169 -0.04074 0.00824
O13 0.00515 -0.00950 -0.02116
O14 -0.00035 0.00417 0.01592
O15 -0.00201 -0.00369 -0.00350
O16 -0.01555 -0.03414 -0.00553
O17 -0.00216 0.00007 -0.00425
O18 0.00645 -0.00222 0.00130
O19 0.01072 0.02116 -0.05005
O20 -0.00189 0.00203 -0.00552
O21 0.00393 0.00075 -0.00207
O22 0.04340 0.00388 0.02131
O23 -0.00531 0.00817 0.00303
O24 0.00057 0.00070 -0.00461
K1 0.00436 0.00011 -0.01037
K2 0.00093 -0.00045 0.00711
K3 -0.00207 0.00177 -0.00873
V1 -0.01075 -0.06577 -0.14412
V2 0.00175 0.00830 0.01197
V3 0.00511 -0.00835 0.03107
V4 -0.00335 0.00082 -0.01268
V5 -0.00744 -0.00616 0.03039
V6 -0.00136 -0.00661 -0.01002
V7 0.09419 -0.06952 -0.16207
V8 -0.00279 0.00186 0.01283
Rb1 -0.00124 0.00025 0.00381
Ag1 -0.00134 0.00119 -0.00684
Ag2 -0.00044 0.00004 0.00408
Ag3 -0.00005 0.00154 -0.00257
Au1 0.00115 0.00177 0.00261

O2 moved by 0.01104 -0.01015 0.00001
O1 0.00090 -0.00185 -0.00393
O2 -0.11610 0.13034 0.12576
O3 0.00339 -0.00475 0.00274
O4 0.00277 0.01218 -0.01763
O5 -0.00516 0.00030 -0.00353
O6 -0.01218 0.01168 0.01192
O7 -0.00378 -0.00066 0.00218
O8 0.00198 0.00102 -0.00164
O9 -0.00229 -0.00391 -0.00023
O10 0.00767 -0.00578 0.00716
O11 -0.00202 -0.01057 -0.01260
O12 0.00160 -0.00353 -0.00246
O13 0.00693 0.00295 0.00432
O14 0.00124 -0.00444 -0.00812
O15 -0.01517 -0.02401 -0.00346
O16 0.00275 0.00279 -0.00090
O17 -0.00068 -0.00172 0.00031
O18 0.00254 -0.00063 -0.00163
O19 0.00109 0.00108 -0.00209
O20 -0.00323 0.01886 -0.01920
O21 0.03178 -0.00252 0.00162
O22 -0.00210 -0.00067 -0.00183
O23 -0.00318 0.00678 -0.00192
O24 -0.00014 -0.00311 0.00135
K1 0.00024 -0.00091 0.00044
K2 0.00034 -0.00261 0.00079
K3 0.00071 0.00016 0.00281
V1 0.00377 0.00390 0.00493
V2 0.02946 -0.03267 -0.00031
V3 -0.00041 0.00598 -0.00538
V4 -0.00160 -0.00304 0.01317
V5 -0.00199 -0.00111 -0.00619
V6 -0.00411 -0.00590 0.01253
V7 -0.00115 -0.00111 0.00507
V8 0.07802 -0.08264 -0.10140
Rb1 0.00153 -0.00192 -0.00237
Ag1 0.00089 0.00006 0.00126
Ag2 -0.00058 0.00032 -0.00001
Ag3 -0.00020 0.00084 0.00132
Au1 -0.00354 0.00086 -0.00284

O2 moved by -0.01104 0.01015 -0.00001
O1 -0.00001 0.00186 0.00466
O2 0.11244 -0.13747 -0.13452
O3 0.00266 0.00134 -0.00240
O4 -0.00524 -0.00837 0.01623
O5 -0.00246 0.00079 0.00000
O6 0.02115 -0.01145 -0.00910
O7 -0.00526 0.00083 -0.00493
O8 0.00429 -0.00036 0.00239
O9 -0.00224 -0.00592 0.00107
O10 -0.00364 0.01153 -0.00603
O11 -0.00231 0.01641 0.01105
O12 0.00099 -0.00053 0.00161
O13 -0.00456 0.00101 -0.00270
O14 -0.00284 0.00439 0.01053
O15 0.01291 0.02048 0.00444
O16 0.00211 0.00541 0.00122
O17 -0.00562 0.00240 -0.00104
O18 0.00206 -0.00055 0.00209
O19 0.00049 -0.00121 -0.00014
O20 0.00244 -0.01934 0.01882
O21 -0.02493 0.00372 0.00208
O22 -0.00251 -0.00050 0.00143
O23 -0.00167 0.00133 0.00170
O24 0.00470 -0.00667 -0.00223
K1 0.00103 -0.00070 -0.00243
K2 -0.00134 0.00064 0.00153
K3 -0.00072 0.00006 -0.00286
V1 -0.00050 -0.00437 -0.00379
V2 -0.03354 0.03293 0.00400
V3 0.00527 -0.00589 0.00262
V4 -0.00041 0.00567 -0.01114
V5 0.00405 0.00364 0.00399
V6 0.00468 0.00176 -0.01488
V7 0.00068 -0.00311 -0.00306
V8 -0.08409 0.08564 0.10714
Rb1 -0.00153 0.00186 0.00242
Ag1 -0.00002 0.00009 -0.00265
Ag2 -0.00032 -0.00016 0.00138
Ag3 0.00020 0.00024 -0.00136
Au1 0.00360 0.00261 0.00288

O2 moved by 0.01104 0.01015 0.00001
O1 0.00000 0.00146 0.00351
O2 -0.09230 -0.10718 -0.10311
O3 0.00377 0.00090 -0.00330
O4 -0.01285 -0.01567 0.00988
O5 -0.00277 0.00080 -0.00046
O6 0.02331 0.00191 0.01333
O7 -0.00389 0.00141 -0.00292
O8 0.00400 -0.00024 0.00180
O9 -0.00241 -0.00632 0.00023
O10 -0.00266 0.00458 -0.00237
O11 -0.00755 0.02283 0.00367
O12 0.00086 -0.00009 0.00108
O13 0.00681 0.00060 -0.00182
O14 -0.00206 0.00265 0.00689
O15 -0.01134 0.00246 0.01391
O16 0.00248 0.00472 0.00136
O17 -0.00428 0.00080 -0.00066
O18 0.00222 -0.00059 0.00138
O19 0.00165 -0.00105 0.00139
O20 -0.00218 -0.00867 0.00743
O21 -0.00899 -0.00499 -0.00857
O22 -0.00178 -0.00061 0.00100
O23 -0.00207 0.00293 0.00089
O24 0.00502 -0.00121 -0.00255
K1 0.00105 -0.00073 -0.00173
K2 0.00055 0.00173 0.00103
K3 -0.00029 -0.00012 -0.00185
V1 -0.00081 -0.00456 -0.00193
V2 0.05422 0.08214 0.09775
V3 0.00150 -0.00072 0.00513
V4 -0.00141 0.00564 -0.00785
V5 -0.00106 -0.00215 -0.00144
V6 0.00199 -0.00064 -0.00836
V7 -0.00023 -0.00223 -0.00323
V8 0.04818 0.01880 -0.01802
Rb1 0.00070 0.00028 0.00025
Ag1 -0.00034 -0.00008 -0.00248
Ag2 -0.00132 -0.00069 0.00101
Ag3 0.00002 0.00055 -0.00109
Au1 0.00428 0.00132 0.00079

O2 moved by -0.01104 -0.01015 -0.00001
O1 0.00090 -0.00151 -0.00292
O2 0.08505 0.10550 0.10911
O3 0.00229 -0.00439 0.00370
O4 0.01070 0.01990 -0.01169
O5 -0.00486 0.00029 -0.00312
O6 -0.01462 -0.00175 -0.01102
O7 -0.00519 -0.00124 0.00025
O8 0.00222 0.00091 -0.00110
O9 -0.00214 -0.00351 0.00056
O10 0.00676 0.00101 0.00366
O11 0.00356 -0.01748 -0.00510
O12 0.00176 -0.00405 -0.00199
O13 -0.00441 0.00334 0.00356
O14 0.00051 -0.00281 -0.00473
O15 0.00844 -0.00662 -0.01284
O16 0.00236 0.00340 -0.00113
O17 -0.00192 -0.00014 -0.00006
O18 0.00240 -0.00059 -0.00097
O19 -0.00009 0.00093 -0.00365
O20 0.00131 0.00875 -0.00829
O21 0.01670 0.00610 0.01213
O22 -0.00283 -0.00057 -0.00144
O23 -0.00278 0.00524 -0.00117
O24 -0.00049 -0.00863 0.00178
K1 0.00020 -0.00088 -0.00023
K2 -0.00179 -0.00332 0.00094
K3 0.00030 0.00035 0.00187
V1 0.00412 0.00420 0.00319
V2 -0.05916 -0.08368 -0.09932
V3 0.00335 0.00087 -0.00806
V4 -0.00057 -0.00307 0.01024
V5 0.00300 0.00471 -0.00090
V6 -0.00159 -0.00359 0.00638
V7 -0.00022 -0.00194 0.00538
V8 -0.05021 -0.01956 0.01570
Rb1 -0.00035 -0.00006 -0.00052
Ag1 0.00124 0.00024 0.00116
Ag2 0.00043 0.00083 0.00034
Ag3 -0.00003 0.00052 0.00111
Au1 -0.00437 0.00224 -0.00079

O2 moved by -0.00295 0.00000 0.01471
O1 -0.00121 0.00516 0.01210
O2 0.04550 -0.17681 -0.35373
O3 0.00226 0.00270 -0.00287
O4 -0.01239 -0.01718 0.04635
O5 -0.00143 0.00091 0.00179
O6 0.04298 -0.00667 0.00223
O7 -0.00643 0.00193 -0.00818
O8 0.00650 -0.00088 0.00530
O9 -0.00245 -0.00762 0.00274
O10 -0.00081 -0.00480 -0.00429
O11 -0.01364 0.04164 -0.00945
O12 0.00013 0.00185 0.00407
O13 0.00213 -0.00342 -0.01469
O14 -0.00573 0.01035 0.02375
O15 0.02161 0.03390 0.00107
O16 0.00307 0.00717 0.00469
O17 -0.00753 0.00195 -0.00144
O18 0.00131 -0.00029 0.00404
O19 0.00200 -0.00280 0.00469
O20 -0.00976 -0.01891 0.04859
O21 -0.04078 -0.00067 -0.01280
O22 -0.00129 -0.00063 0.00377
O23 -0.00051 -0.00121 0.00423
O24 0.00492 -0.01084 -0.00329
K1 0.00138 -0.00083 -0.00460
K2 0.00033 -0.00147 0.00802
K3 -0.00115 -0.00045 -0.00609
V1 -0.00201 -0.00913 -0.01098
V2 0.02266 0.06483 0.15851
V3 0.00583 0.00283 0.01422
V4 -0.00040 0.01223 -0.03084
V5 0.00236 0.00689 0.00771
V6 0.00931 0.00545 -0.03271
V7 0.00024 -0.00436 -0.01240
V8 -0.06730 0.06876 0.14430
Rb1 -0.00303 -0.00072 0.00916
Ag1 -0.00112 0.00008 -0.00591
Ag2 -0.00032 -0.00060 0.00367
Ag3 0.00012 0.00058 -0.00379
Au1 0.00469 0.00103 0.00306

O2 moved by 0.00295 0.00000 -0.01471
O1 0.00211 -0.00517 -0.01143
O2 -0.04143 0.17315 0.35471
O3 0.00378 -0.00620 0.00334
O4 0.01015 0.02121 -0.04881
O5 -0.00620 0.00018 -0.00533
O6 -0.03507 0.00719 0.00071
O7 -0.00267 -0.00177 0.00548
O8 -0.00033 0.00154 -0.00460
O9 -0.00205 -0.00210 -0.00188
O10 0.00500 0.01026 0.00561
O11 0.00992 -0.03659 0.00866
O12 0.00247 -0.00597 -0.00494
O13 0.00004 0.00739 0.01638
O14 0.00416 -0.01045 -0.02146
O15 -0.02348 -0.03705 -0.00026
O16 0.00176 0.00099 -0.00444
O17 0.00125 -0.00126 0.00071
O18 0.00324 -0.00088 -0.00362
O19 -0.00043 0.00270 -0.00702
O20 0.00872 0.01866 -0.04837
O21 0.04724 0.00163 0.01591
O22 -0.00332 -0.00055 -0.00418
O23 -0.00428 0.00924 -0.00446
O24 -0.00036 0.00110 0.00240
K1 -0.00013 -0.00077 0.00260
K2 -0.00143 -0.00036 -0.00584
K3 0.00113 0.00067 0.00606
V1 0.00532 0.00877 0.01213
V2 -0.03086 -0.07204 -0.16696
V3 -0.00087 -0.00264 -0.01717
V4 -0.00154 -0.00988 0.03317
V5 -0.00025 -0.00436 -0.00982
V6 -0.00872 -0.00945 0.03043
V7 -0.00068 0.00014 0.01453
V8 0.05808 -0.06190 -0.13604
Rb1 0.00321 0.00084 -0.00930
Ag1 0.00204 0.00007 0.00460
Ag2 -0.00059 0.00075 -0.00233
Ag3 -0.00010 0.00050 0.00381
Au1 -0.00482 0.00241 -0.00296

O4 moved by 0.01104 -0.01015 0.00001
O1 0.00139 -0.00156 -0.00191
O2 -0.00348 0.00366 0.00441
O3 0.00857 -0.00047 -0.00164
O4 -0.09390 0.10237 -0.07543
O5 -0.00206 -0.00179 -0.00281
O6 0.00325 0.00999 -0.01021
O7 -0.00460 -0.00036 -0.00160
O8 0.02221 -0.00091 0.01112
O9 -0.00979 -0.02345 0.00188
O10 0.00545 0.00048 -0.00152
O11 -0.01077 0.00620 0.00620
O12 -0.00097 -0.00220 -0.00170
O13 0.00129 0.00315 0.00303
O14 -0.01087 0.01546 0.00898
O15 -0.00092 -0.00119 0.00118
O16 0.00199 0.00247 0.00137
O17 -0.00277 0.00036 0.00061
O18 0.00302 -0.00010 0.00137
O19 0.00033 -0.00127 0.00153
O20 -0.00147 -0.00228 0.00436
O21 0.00477 0.00020 0.00354
O22 -0.00130 -0.00075 0.00076
O23 -0.00248 0.00512 -0.00010
O24 0.00228 -0.00549 0.00057
K1 -0.00209 0.00180 0.00201
K2 -0.00061 -0.00083 -0.00053
K3 0.00046 0.00003 -0.00061
V1 -0.00061 0.00043 0.00557
V2 0.05086 -0.01364 -0.03102
V3 0.00066 0.00107 -0.00221
V4 0.04358 -0.08830 0.09001
V5 0.00109 0.00136 -0.00471
V6 -0.00001 -0.00511 -0.00833
V7 -0.00213 0.00105 -0.00090
V8 -0.00193 -0.00111 -0.00593
Rb1 0.00178 -0.00208 0.00100
Ag1 -0.00139 -0.00110 -0.00037
Ag2 -0.00041 0.00029 -0.00036
Ag3 -0.00073 0.00054 -0.00150
Au1 0.00234 -0.00201 0.00390

O4 moved by -0.01104 0.01015 -0.00001
O1 -0.00048 0.00155 0.00257
O2 -0.00259 -0.00727 -0.00505
O3 -0.00243 -0.00297 0.00208
O4 0.09006 -0.10044 0.07952
O5 -0.00560 0.00288 -0.00071
O6 0.00575 -0.00996 0.01301
O7 -0.00441 0.00053 -0.00108
O8 -0.01637 0.00163 -0.01083
O9 0.00541 0.01396 -0.00116
O10 -0.00137 0.00521 0.00279
O11 0.00647 -0.00031 -0.00740
O12 0.00358 -0.00185 0.00086
O13 0.00103 0.00081 -0.00135
O14 0.00945 -0.01584 -0.00684
O15 -0.00170 -0.00293 -0.00031
O16 0.00286 0.00571 -0.00113
O17 -0.00347 0.00031 -0.00134
O18 0.00157 -0.00108 -0.00095
O19 0.00125 0.00117 -0.00383
O20 0.00059 0.00230 -0.00510
O21 0.00290 0.00090 0.00001
O22 -0.00333 -0.00043 -0.00121
O23 -0.00238 0.00304 -0.00019
O24 0.00225 -0.00431 -0.00141
K1 0.00352 -0.00354 -0.00411
K2 -0.00064 -0.00079 0.00253
K3 -0.00047 0.00020 0.00063
V1 0.00393 -0.00091 -0.00442
V2 -0.05433 0.01367 0.03292
V3 0.00417 -0.00097 -0.00075
V4 -0.04539 0.09296 -0.09193
V5 0.00091 0.00119 0.00250
V6 0.00051 0.00092 0.00636
V7 0.00167 -0.00528 0.00305
V8 -0.00143 0.00076 0.00488
Rb1 -0.00178 0.00199 -0.00102
Ag1 0.00231 0.00130 -0.00099
Ag2 -0.00047 -0.00014 0.00173
Ag3 0.00075 0.00053 0.00154
Au1 -0.00228 0.00551 -0.00385

O4 moved by 0.01104 0.01015 0.00001
O1 0.00056 0.00286 0.00274
O2 -0.01023 -0.02409 -0.02319
O3 0.00891 -0.00282 0.00584
O4 -0.12434 -0.13387 0.15599
O5 -0.00392 0.00167 0.00168
O6 0.03694 0.00166 0.00020
O7 -0.00348 0.00180 -0.00047
O8 -0.01808 -0.00901 0.00585
O9 -0.00138 0.01560 -0.01120
O10 -0.00191 0.00005 0.00193
O11 -0.00906 0.02673 -0.00433
O12 0.00417 0.00336 0.00354
O13 0.00135 0.00076 -0.00053
O14 0.00399 -0.01090 -0.02027
O15 -0.00235 -0.00475 -0.00122
O16 0.00282 0.00602 -0.00199
O17 -0.00320 0.00033 -0.00220
O18 0.00058 -0.00135 -0.00200
O19 0.00146 0.00202 -0.00580
O20 0.00187 0.00480 -0.01070
O21 0.00487 0.00062 0.00018
O22 -0.00387 -0.00037 -0.00228
O23 -0.00222 0.00265 -0.00108
O24 0.00273 -0.00315 -0.00190
K1 0.00169 0.00146 -0.00266
K2 -0.00003 -0.00110 0.00371
K3 -0.00067 0.00002 0.00140
V1 -0.00048 -0.00814 -0.00512
V2 0.09096 0.07349 -0.10067
V3 0.00153 0.00413 -0.00675
V4 0.02729 0.04507 -0.01368
V5 0.00001 -0.00013 0.00400
V6 -0.00034 0.00301 0.01354
V7 0.00200 -0.00627 0.00544
V8 -0.00628 0.00542 0.01499
Rb1 -0.00010 0.00212 -0.00137
Ag1 -0.00348 -0.00242 -0.00494
Ag2 -0.00071 -0.00034 0.00218
Ag3 0.00072 0.00072 0.00210
Au1 0.00170 0.00228 -0.00094

O4 moved by -0.01104 -0.01015 -0.00001
O1 0.00034 -0.00290 -0.00211
O2 0.00440 0.02110 0.02310
O3 -0.00280 -0.00064 -0.00552
O4 0.12569 0.14022 -0.16557
O5 -0.00368 -0.00058 -0.00528
O6 -0.02883 -0.00150 0.00271
O7 -0.00561 -0.00164 -0.00223
O8 0.02412 0.00953 -0.00502
O9 -0.00339 -0.02527 0.01158
O10 0.00604 0.00559 -0.00073
O11 0.00510 -0.02154 0.00324
O12 -0.00158 -0.00748 -0.00449
O13 0.00098 0.00320 0.00225
O14 -0.00565 0.01082 0.02267
O15 -0.00025 0.00068 0.00213
O16 0.00201 0.00210 0.00227
O17 -0.00303 0.00033 0.00151
O18 0.00405 0.00018 0.00245
O19 0.00009 -0.00218 0.00361
O20 -0.00279 -0.00488 0.01017
O21 0.00273 0.00048 0.00338
O22 -0.00071 -0.00081 0.00188
O23 -0.00262 0.00550 0.00084
O24 0.00180 -0.00671 0.00113
K1 -0.00040 -0.00309 0.00068
K2 -0.00124 -0.00050 -0.00177
K3 0.00067 0.00021 -0.00141
V1 0.00374 0.00773 0.00643
V2 -0.09907 -0.07615 0.11065
V3 0.00335 -0.00401 0.00390
V4 -0.02894 -0.04247 0.01616
V5 0.00199 0.00274 -0.00635
V6 0.00081 -0.00721 -0.01581
V7 -0.00249 0.00211 -0.00337
V8 0.00308 -0.00589 -0.01637
Rb1 0.00038 -0.00180 0.00166
Ag1 0.00441 0.00260 0.00368
Ag2 -0.00016 0.00048 -0.00085
Ag3 -0.00071 0.00035 -0.00211
Au1 -0.00184 0.00129 0.00091

O4 moved by -0.00295 0.00000 0.01471
O1 -0.00018 -0.00359 -0.00183
O2 -0.00618 0.02081 0.04948
O3 0.00199 0.00275 -0.01578
O4 0.08927 0.17957 -0.35358
O5 -0.00326 -0.00215 -0.00835
O6 -0.03770 0.00521 -0.01294
O7 -0.00704 -0.00160 -0.00263
O8 0.04282 0.00421 0.00527
O9 -0.01706 -0.04390 -0.01666
O10 0.00656 0.01031 -0.00064
O11 0.01347 -0.03528 -0.00097
O12 -0.00065 0.00169 -0.00577
O13 0.00164 0.00457 0.00607
O14 -0.01181 0.01380 0.04846
O15 0.00081 0.00261 0.00426
O16 0.00158 0.00048 0.00425
O17 -0.00210 0.00044 0.00348
O18 0.00596 0.00049 0.00509
O19 -0.00103 -0.00504 0.00999
O20 -0.00526 -0.00994 0.02154
O21 0.00205 0.00031 0.00516
O22 0.00074 -0.00100 0.00371
O23 -0.00301 0.00672 0.00257
O24 0.00257 -0.00861 0.00402
K1 0.00094 -0.00281 0.00424
K2 -0.00154 -0.00011 -0.00433
K3 0.00105 0.00026 -0.00337
V1 0.00378 0.00066 0.01625
V2 -0.09911 -0.06511 0.16962
V3 0.00292 -0.00792 0.00743
V4 0.00999 -0.06009 0.13613
V5 0.00175 0.00412 -0.01431
V6 0.00151 -0.01200 -0.03324
V7 -0.00392 0.00549 -0.00936
V8 0.00573 -0.01000 -0.03190
Rb1 0.00302 0.00213 0.00907
Ag1 0.00265 0.00239 0.00618
Ag2 -0.00018 0.00030 -0.00301
Ag3 -0.00161 0.00036 -0.00495
Au1 -0.00116 -0.00057 0.00137

O4 moved by 0.00295 0.00000 -0.01471
O1 0.00105 0.00360 0.00256
O2 0.00004 -0.02394 -0.04896
O3 0.00390 -0.00619 0.01610
O4 -0.08046 -0.17544 0.34862
O5 -0.00441 0.00326 0.00477
O6 0.04545 -0.00482 0.01479
O7 -0.00206 0.00175 -0.00008
O8 -0.03764 -0.00385 -0.00446
O9 0.01294 0.03485 0.01814
O10 -0.00244 -0.00467 0.00183
O11 -0.01699 0.04001 -0.00044
O12 0.00330 -0.00565 0.00492
O13 0.00068 -0.00064 -0.00443
O14 0.01038 -0.01392 -0.04697
O15 -0.00335 -0.00660 -0.00335
O16 0.00326 0.00768 -0.00398
O17 -0.00413 0.00022 -0.00417
O18 -0.00142 -0.00166 -0.00467
O19 0.00260 0.00490 -0.01221
O20 0.00437 0.00989 -0.02214
O21 0.00548 0.00080 -0.00162
O22 -0.00532 -0.00018 -0.00411
O23 -0.00179 0.00132 -0.00279
O24 0.00195 -0.00124 -0.00484
K1 0.00049 0.00107 -0.00638
K2 0.00026 -0.00149 0.00629
K3 -0.00106 -0.00004 0.00335
V1 -0.00037 -0.00116 -0.01507
V2 0.08614 0.05787 -0.15434
V3 0.00202 0.00801 -0.01019
V4 -0.01408 0.06971 -0.14298
V5 0.00027 -0.00150 0.01206
V6 -0.00100 0.00801 0.03119
V7 0.00346 -0.00971 0.01143
V8 -0.00890 0.00935 0.03051
Rb1 -0.00287 -0.00204 -0.00894
Ag1 -0.00173 -0.00219 -0.00743
Ag2 -0.00068 -0.00014 0.00439
Ag3 0.00164 0.00072 0.00498
Au1 0.00105 0.00403 -0.00138

O5 moved by 0.01104 -0.01015 0.00001
O1 -0.00587 0.02312 0.03135
O2 -0.00319 -0.00069 0.00129
O3 0.00685 0.02170 -0.03258
O4 0.00023 -0.00081 0.00173
O5 -0.38832 0.03054 -0.03586
O6 0.00922 -0.00179 0.00531
O7 -0.00899 -0.00082 -0.00052
O8 0.01545 0.00295 -0.00350
O9 -0.00464 -0.01077 -0.00015
O10 0.00372 0.00686 0.00127
O11 -0.00345 -0.00165 -0.00534
O12 0.02670 -0.01943 0.00446
O13 0.00203 0.00170 -0.00042
O14 0.00176 -0.00223 -0.00272
O15 -0.00094 -0.00141 0.00063
O16 0.00303 0.00514 0.00035
O17 -0.00352 0.00026 -0.00048
O18 0.00132 -0.00107 0.00022
O19 0.00038 -0.00045 0.00024
O20 -0.00003 0.00025 -0.00046
O21 0.00391 0.00045 0.00190
O22 -0.00924 -0.00278 -0.00610
O23 -0.00299 0.00431 -0.00045
O24 0.00227 -0.00528 -0.00035
K1 -0.00258 -0.00672 -0.00002
K2 -0.00066 -0.00089 0.00060
K3 -0.00111 0.00062 -0.00214
V1 0.34223 -0.02004 0.04169
V2 -0.00435 0.00410 0.00148
V3 0.00756 -0.00883 0.00890
V4 -0.00764 0.00477 0.00071
V5 0.00184 0.00226 -0.00112
V6 0.00113 -0.00106 0.00011
V7 0.01006 -0.00767 -0.00745
V8 -0.00168 -0.00133 -0.00119
Rb1 -0.00132 0.00102 0.00031
Ag1 0.01215 -0.01431 -0.00021
Ag2 -0.00042 0.00022 0.00059
Ag3 -0.00056 0.00032 0.00202
Au1 -0.00034 -0.00056 -0.00412

O5 moved by -0.01104 0.01015 -0.00001
O1 0.00720 -0.02354 -0.03135
O2 -0.00287 -0.00280 -0.00172
O3 -0.00075 -0.02555 0.03359
O4 -0.00253 0.00471 -0.00341
O5 0.39729 -0.02238 0.03519
O6 -0.00013 0.00195 -0.00254
O7 0.00002 0.00101 -0.00217
O8 -0.00910 -0.00224 0.00416
O9 0.00005 0.00092 0.00097
O10 0.00034 -0.00126 -0.00004
O11 -0.00061 0.00727 0.00407
O12 -0.02550 0.01606 -0.00559
O13 0.00028 0.00227 0.00214
O14 -0.00334 0.00208 0.00498
O15 -0.00168 -0.00271 0.00025
O16 0.00179 0.00293 -0.00010
O17 -0.00272 0.00041 -0.00024
O18 0.00333 -0.00011 0.00022
O19 0.00120 0.00036 -0.00253
O20 -0.00088 -0.00029 -0.00018
O21 0.00373 0.00064 0.00165
O22 0.00473 0.00161 0.00572
O23 -0.00187 0.00379 0.00025
O24 0.00226 -0.00454 -0.00047
K1 0.00394 0.00513 -0.00195
K2 -0.00059 -0.00071 0.00139
K3 0.00111 -0.00041 0.00215
V1 -0.35646 0.01493 -0.04275
V2 -0.00051 -0.00391 0.00143
V3 -0.00281 0.00906 -0.01193
V4 0.00567 -0.00219 0.00153
V5 0.00014 0.00028 -0.00114
V6 -0.00069 -0.00305 -0.00226
V7 -0.01078 0.00357 0.00957
V8 -0.00163 0.00095 0.00000
Rb1 0.00132 -0.00112 -0.00031
Ag1 -0.00949 0.01213 -0.00146
Ag2 -0.00046 -0.00007 0.00077
Ag3 0.00058 0.00076 -0.00203
Au1 0.00041 0.00407 0.00415

O5 moved by 0.01104 0.01015 0.00001
O1 0.00363 0.02130 0.03291
O2 -0.00318 -0.00017 0.00182
O3 0.01472 0.01942 -0.02961
O4 -0.00090 0.00269 -0.00221
O5 -0.44195 -0.09031 -0.04511
O6 0.00390 -0.00130 0.00093
O7 -0.00667 -0.00066 -0.00138
O8 0.01292 -0.00119 -0.00171
O9 -0.00017 -0.00030 0.00083
O10 0.00592 0.00932 0.00177
O11 -0.00794 0.00661 0.00023
O12 -0.00032 -0.06137 0.00526
O13 0.00229 0.00212 -0.00004
O14 0.00008 0.00058 0.00005
O15 -0.00067 -0.00086 0.00092
O16 0.00358 0.00715 0.00087
O17 -0.00375 0.00005 -0.00025
O18 0.00013 -0.00100 0.00029
O19 0.00003 -0.00206 0.00245
O20 0.00017 0.00032 -0.00014
O21 0.00447 0.00004 0.00249
O22 -0.00666 -0.00248 -0.00317
O23 -0.00331 0.00721 -0.00377
O24 0.00221 -0.00574 -0.00015
K1 0.00891 0.00913 -0.00404
K2 -0.00076 -0.00104 -0.00014
K3 -0.00077 0.00051 -0.00233
V1 0.41688 0.09220 0.03878
V2 -0.00043 -0.00338 0.00398
V3 0.00486 -0.01191 0.01127
V4 -0.00635 -0.00252 0.00112
V5 0.00259 0.00311 -0.00255
V6 0.00269 -0.00510 0.00032
V7 0.01082 -0.00775 -0.00899
V8 -0.00211 -0.00175 -0.00209
Rb1 -0.00099 0.00053 0.00085
Ag1 -0.01236 0.01695 0.00210
Ag2 -0.00030 0.00033 0.00059
Ag3 -0.00103 0.00102 0.00195
Au1 -0.00021 0.00033 -0.00410

O5 moved by -0.01104 -0.01015 -0.00001
O1 -0.00275 -0.02143 -0.03258
O2 -0.00288 -0.00329 -0.00221
O3 -0.00881 -0.02299 0.03019
O4 -0.00144 0.00128 0.00057
O5 0.45956 0.08849 0.04556
O6 0.00516 0.00148 0.00179
O7 -0.00229 0.00087 -0.00135
O8 -0.00653 0.00186 0.00239
O9 -0.00433 -0.00942 0.00001
O10 -0.00181 -0.00359 -0.00050
O11 0.00383 -0.00104 -0.00154
O12 0.00328 0.05888 -0.00626
O13 0.00003 0.00184 0.00174
O14 -0.00167 -0.00069 0.00218
O15 -0.00194 -0.00324 -0.00004
O16 0.00127 0.00103 -0.00061
O17 -0.00250 0.00061 -0.00047
O18 0.00449 -0.00017 0.00013
O19 0.00155 0.00194 -0.00470
O20 -0.00107 -0.00034 -0.00052
O21 0.00317 0.00106 0.00106
O22 0.00209 0.00135 0.00282
O23 -0.00155 0.00093 0.00350
O24 0.00232 -0.00408 -0.00067
K1 -0.00673 -0.00955 0.00171
K2 -0.00050 -0.00057 0.00213
K3 0.00077 -0.00029 0.00235
V1 -0.44014 -0.09232 -0.04078
V2 -0.00446 0.00356 -0.00116
V3 -0.00015 0.01195 -0.01422
V4 0.00429 0.00501 0.00112
V5 -0.00059 -0.00054 0.00029
V6 -0.00223 0.00092 -0.00239
V7 -0.01144 0.00352 0.01108
V8 -0.00118 0.00134 0.00091
Rb1 0.00099 -0.00063 -0.00086
Ag1 0.01346 -0.01676 -0.00348
Ag2 -0.00058 -0.00018 0.00078
Ag3 0.00104 0.00007 -0.00194
Au1 0.00026 0.00317 0.00399

O5 moved by -0.00295 0.00000 0.01471
O1 0.01630 -0.00098 -0.00527
O2 -0.00328 0.00018 0.00285
O3 -0.00616 -0.00033 -0.00731
O4 0.00025 0.00554 -0.00727
O5 0.05297 0.00162 -0.04319
O6 0.00365 0.00026 0.00097
O7 -0.00538 -0.00076 -0.00047
O8 -0.00347 -0.00020 -0.00001
O9 -0.00187 -0.00458 -0.00082
O10 0.00413 0.00387 0.00073
O11 -0.00701 0.01421 0.00643
O12 0.00377 0.00384 -0.00311
O13 0.00101 0.00445 0.00455
O14 -0.00048 -0.00082 0.00027
O15 -0.00118 -0.00188 0.00128
O16 0.00258 0.00536 0.00081
O17 -0.00276 0.00036 0.00071
O18 0.00330 -0.00044 0.00105
O19 0.00016 -0.00168 0.00256
O20 -0.00130 -0.00191 0.00338
O21 0.00428 0.00020 0.00271
O22 -0.00064 0.00204 0.00318
O23 -0.00202 -0.00033 0.00369
O24 0.00226 -0.00526 0.00050
K1 -0.00236 -0.00452 0.00167
K2 -0.00054 -0.00081 -0.00048
K3 -0.00035 0.00014 -0.00037
V1 -0.05404 -0.01212 0.04094
V2 -0.00280 -0.00911 0.00438
V3 0.00250 -0.00057 -0.00338
V4 0.00170 0.00019 0.00647
V5 0.00129 0.00107 -0.00583
V6 -0.00055 0.00227 -0.00413
V7 -0.00249 -0.00477 -0.00409
V8 -0.00174 -0.00004 -0.00485
Rb1 0.00038 0.00005 0.00007
Ag1 -0.00154 0.00230 0.00199
Ag2 -0.00060 0.00015 -0.00035
Ag3 0.00114 0.00040 -0.00169
Au1 0.00089 0.00261 0.00144

O5 moved by 0.00295 0.00000 -0.01471
O1 -0.01574 0.00089 0.00607
O2 -0.00278 -0.00361 -0.00322
O3 0.01205 -0.00303 0.00740
O4 -0.00256 -0.00157 0.00552
O5 -0.06469 -0.00098 0.03967
O6 0.00537 -0.00011 0.00168
O7 -0.00368 0.00093 -0.00223
O8 0.00977 0.00085 0.00074
O9 -0.00264 -0.00522 0.00165
O10 0.00001 0.00188 0.00053
O11 0.00274 -0.00828 -0.00749
O12 -0.00104 -0.00851 0.00235
O13 0.00133 -0.00047 -0.00286
O14 -0.00108 0.00071 0.00201
O15 -0.00142 -0.00221 -0.00039
O16 0.00227 0.00282 -0.00053
O17 -0.00349 0.00031 -0.00143
O18 0.00130 -0.00074 -0.00061
O19 0.00140 0.00155 -0.00479
O20 0.00041 0.00188 -0.00402
O21 0.00336 0.00090 0.00085
O22 -0.00402 -0.00330 -0.00375
O23 -0.00284 0.00856 -0.00402
O24 0.00227 -0.00457 -0.00132
K1 0.00362 0.00293 -0.00359
K2 -0.00071 -0.00080 0.00245
K3 0.00035 0.00008 0.00034
V1 0.06195 0.01239 -0.04005
V2 -0.00205 0.00912 -0.00139
V3 0.00231 0.00054 0.00060
V4 -0.00372 0.00235 -0.00420
V5 0.00073 0.00151 0.00355
V6 0.00104 -0.00650 0.00201
V7 0.00215 0.00055 0.00615
V8 -0.00156 -0.00037 0.00364
Rb1 -0.00038 -0.00012 -0.00005
Ag1 0.00222 -0.00194 -0.00328
Ag2 -0.00028 0.00000 0.00171
Ag3 -0.00116 0.00067 0.00171
Au1 -0.00081 0.00094 -0.00140

O6 moved by 0.01104 -0.01015 0.00001
O1 0.00027 0.00079 0.00203
O2 -0.00826 0.02280 0.03324
O3 0.00399 -0.00267 0.00020
O4 0.00936 0.02497 -0.03376
O5 -0.00034 -0.00258 -0.00187
O6 -0.49349 0.09047 -0.07695
O7 0.00494 0.00024 -0.00386
O8 -0.00350 -0.00150 0.00221
O9 -0.00027 -0.00054 0.00211
O10 0.00213 -0.00250 -0.00128
O11 0.02039 -0.03291 0.00378
O12 -0.00039 -0.00203 -0.00146
O13 0.00223 0.00029 -0.00194
O14 -0.00087 0.00036 0.00116
O15 -0.00022 0.00028 0.00044
O16 0.00265 0.00487 0.00060
O17 -0.00402 0.00015 -0.00022
O18 0.00186 -0.00059 0.00036
O19 0.00102 -0.00029 -0.00056
O20 -0.00102 -0.00130 0.00228
O21 -0.00032 -0.00079 -0.00026
O22 -0.00311 -0.00043 -0.00148
O23 -0.00231 0.00359 0.00011
O24 0.00162 -0.00482 -0.00067
K1 -0.00024 0.00015 -0.00096
K2 -0.00134 -0.00044 0.00000
K3 -0.00016 -0.00006 -0.00058
V1 -0.00054 0.00074 0.00218
V2 0.46954 -0.07941 0.08039
V3 -0.00271 0.00136 -0.00071
V4 0.00609 -0.00939 0.00983
V5 0.00203 0.00217 -0.00085
V6 0.00130 -0.00110 -0.00231
V7 0.00043 -0.00293 -0.00027
V8 0.00667 -0.00662 -0.00665
Rb1 -0.00368 -0.00856 0.00155
Ag1 -0.00390 -0.00090 -0.01113
Ag2 -0.00133 -0.00020 0.00323
Ag3 -0.00007 0.00064 -0.00053
Au1 -0.00445 0.00865 0.00258

O6 moved by -0.01104 0.01015 -0.00001
O1 0.00062 -0.00079 -0.00135
O2 0.00181 -0.02572 -0.03292
O3 0.00207 -0.00070 0.00009
O4 -0.01170 -0.02057 0.03138
O5 -0.00737 0.00367 -0.00174
O6 0.47305 -0.09099 0.07324
O7 -0.01410 -0.00012 0.00122
O8 0.00966 0.00214 -0.00151
O9 -0.00423 -0.00922 -0.00128
O10 0.00209 0.00829 0.00252
O11 -0.02381 0.03787 -0.00489
O12 0.00292 -0.00190 0.00064
O13 0.00008 0.00372 0.00369
O14 -0.00069 -0.00048 0.00109
O15 -0.00236 -0.00434 0.00046
O16 0.00220 0.00330 -0.00033
O17 -0.00225 0.00052 -0.00050
O18 0.00274 -0.00059 0.00008
O19 0.00055 0.00016 -0.00167
O20 0.00012 0.00124 -0.00287
O21 0.00791 0.00188 0.00383
O22 -0.00147 -0.00075 0.00108
O23 -0.00253 0.00454 -0.00037
O24 0.00290 -0.00494 -0.00021
K1 0.00149 -0.00176 -0.00100
K2 0.00008 -0.00116 0.00195
K3 0.00016 0.00029 0.00056
V1 0.00393 -0.00134 -0.00094
V2 -0.44486 0.08015 -0.07140
V3 0.00758 -0.00137 -0.00216
V4 -0.00800 0.01182 -0.00748
V5 0.00002 0.00033 -0.00142
V6 -0.00082 -0.00306 0.00017
V7 -0.00090 -0.00127 0.00235
V8 -0.00988 0.00614 0.00539
Rb1 0.00351 0.00838 -0.00153
Ag1 0.00465 0.00115 0.00974
Ag2 0.00044 0.00037 -0.00187
Ag3 0.00007 0.00044 0.00053
Au1 0.00432 -0.00532 -0.00258

O6 moved by 0.01104 0.01015 0.00001
O1 0.00022 0.00134 0.00264
O2 0.00429 0.01279 0.02590
O3 0.00347 -0.00064 -0.00244
O4 0.02014 0.01636 -0.02450
O5 -0.00328 -0.00211 -0.00220
O6 -0.41411 -0.00792 -0.05938
O7 0.00590 -0.00115 -0.00331
O8 -0.00063 -0.00080 -0.00033
O9 0.00127 0.00045 0.00243
O10 0.00339 0.00953 0.00121
O11 -0.01920 -0.03429 -0.00033
O12 -0.00349 0.00434 0.00302
O13 0.00107 0.00242 0.00013
O14 -0.00066 -0.00009 0.00057
O15 0.00003 0.00031 0.00067
O16 0.00276 0.00509 0.00060
O17 -0.00451 0.00016 -0.00022
O18 0.00178 -0.00074 0.00029
O19 0.00111 -0.00013 -0.00075
O20 -0.00099 -0.00146 0.00238
O21 0.00123 -0.00065 0.00119
O22 -0.00331 -0.00064 -0.00160
O23 -0.00236 0.00344 0.00008
O24 0.00115 -0.00308 -0.00238
K1 0.00008 -0.00030 -0.00047
K2 -0.00108 -0.00053 -0.00011
K3 -0.00025 -0.00003 -0.00065
V1 0.00297 -0.00410 0.00336
V2 0.39197 0.00923 0.06216
V3 -0.00368 -0.00402 -0.00109
V4 0.00113 -0.00949 0.01124
V5 0.00280 -0.00022 -0.00079
V6 0.00138 -0.00072 -0.00205
V7 0.00072 -0.00322 -0.00041
V8 0.00447 -0.00545 -0.00833
Rb1 0.00648 0.01067 -0.00274
Ag1 -0.00077 0.00059 -0.00700
Ag2 -0.00128 0.00051 0.00290
Ag3 0.00007 0.00068 -0.00029
Au1 -0.00025 0.00381 0.00062

O6 moved by -0.01104 -0.01015 -0.00001
O1 0.00068 -0.00137 -0.00200
O2 -0.01029 -0.01624 -0.02607
O3 0.00260 -0.00282 0.00276
O4 -0.02214 -0.01239 0.02255
O5 -0.00432 0.00320 -0.00137
O6 0.40683 0.01544 0.05804
O7 -0.01508 0.00133 0.00065
O8 0.00679 0.00145 0.00109
O9 -0.00583 -0.01031 -0.00164
O10 0.00070 -0.00386 0.00004
O11 0.01467 0.03916 -0.00093
O12 0.00611 -0.00838 -0.00391
O13 0.00126 0.00152 0.00160
O14 -0.00091 -0.00004 0.00168
O15 -0.00265 -0.00444 0.00022
O16 0.00209 0.00305 -0.00034
O17 -0.00173 0.00050 -0.00049
O18 0.00283 -0.00044 0.00014
O19 0.00045 -0.00001 -0.00147
O20 0.00010 0.00143 -0.00302
O21 0.00637 0.00173 0.00233
O22 -0.00126 -0.00053 0.00121
O23 -0.00248 0.00469 -0.00033
O24 0.00339 -0.00674 0.00157
K1 0.00118 -0.00129 -0.00150
K2 -0.00018 -0.00108 0.00208
K3 0.00025 0.00025 0.00065
V1 0.00032 0.00365 -0.00208
V2 -0.37968 -0.01463 -0.05550
V3 0.00858 0.00419 -0.00180
V4 -0.00298 0.01207 -0.00892
V5 -0.00079 0.00280 -0.00152
V6 -0.00092 -0.00347 -0.00006
V7 -0.00120 -0.00096 0.00250
V8 -0.00765 0.00507 0.00712
Rb1 -0.00709 -0.01187 0.00298
Ag1 0.00157 -0.00049 0.00561
Ag2 0.00040 -0.00037 -0.00154
Ag3 -0.00008 0.00041 0.00028
Au1 0.00008 -0.00022 -0.00063

O6 moved by -0.00295 0.00000 0.01471
O1 -0.00024 0.00192 0.00382
O2 0.01191 -0.00568 -0.00432
O3 0.00416 0.00198 -0.00601
O4 -0.01376 0.00454 -0.00888
O5 -0.00204 -0.00181 -0.00160
O6 0.03730 0.00106 -0.04855
O7 -0.01026 -0.00017 -0.00184
O8 0.00084 -0.00047 0.00167
O9 -0.00128 -0.00506 0.00023
O10 0.00271 0.00348 0.00022
O11 0.00128 0.00389 -0.00155
O12 -0.00325 0.00828 0.00457
O13 0.00145 0.00132 0.00012
O14 -0.00143 0.00168 0.00425
O15 -0.00117 -0.00127 0.00078
O16 0.00245 0.00436 0.00088
O17 -0.00240 0.00042 0.00026
O18 0.00263 -0.00048 0.00110
O19 0.00007 -0.00165 0.00196
O20 -0.00095 -0.00124 0.00255
O21 0.00526 0.00151 0.00312
O22 -0.00316 -0.00055 -0.00149
O23 -0.00237 0.00381 0.00059
O24 0.00285 -0.00855 0.00239
K1 0.00074 -0.00059 -0.00094
K2 -0.00084 -0.00072 0.00038
K3 -0.00008 0.00016 -0.00105
V1 0.00154 -0.00759 0.00216
V2 -0.03905 0.00105 0.05021
V3 0.00470 -0.00121 0.00322
V4 -0.00043 0.00207 -0.00060
V5 0.00063 0.00470 -0.00362
V6 0.00042 -0.00231 -0.00476
V7 0.00121 -0.00209 -0.00244
V8 -0.00308 -0.00211 -0.00435
Rb1 -0.00184 -0.00354 0.00221
Ag1 0.00433 -0.00025 0.00826
Ag2 0.00085 0.00020 -0.00132
Ag3 -0.00023 0.00047 -0.00095
Au1 0.00053 0.00049 -0.00070

O6 moved by 0.00295 0.00000 -0.01471
O1 0.00115 -0.00197 -0.00320
O2 -0.01770 0.00226 0.00387
O3 0.00189 -0.00545 0.00644
O4 0.01181 -0.00055 0.00729
O5 -0.00562 0.00296 -0.00195
O6 -0.02333 -0.00152 0.05279
O7 0.00110 0.00035 -0.00088
O8 0.00547 0.00120 -0.00106
O9 -0.00327 -0.00476 0.00058
O10 0.00136 0.00219 0.00102
O11 -0.00535 0.00224 0.00025
O12 0.00596 -0.01261 -0.00558
O13 0.00088 0.00263 0.00156
O14 -0.00014 -0.00181 -0.00201
O15 -0.00144 -0.00283 0.00010
O16 0.00240 0.00380 -0.00062
O17 -0.00383 0.00025 -0.00098
O18 0.00199 -0.00069 -0.00067
O19 0.00149 0.00152 -0.00420
O20 0.00005 0.00122 -0.00321
O21 0.00239 -0.00038 0.00045
O22 -0.00142 -0.00063 0.00113
O23 -0.00248 0.00435 -0.00086
O24 0.00170 -0.00134 -0.00317
K1 0.00052 -0.00102 -0.00105
K2 -0.00041 -0.00089 0.00161
K3 0.00008 0.00006 0.00105
V1 0.00173 0.00724 -0.00101
V2 0.02896 -0.00077 -0.04790
V3 0.00019 0.00134 -0.00611
V4 -0.00159 0.00050 0.00286
V5 0.00136 -0.00209 0.00136
V6 0.00004 -0.00187 0.00267
V7 -0.00173 -0.00209 0.00455
V8 -0.00021 0.00172 0.00320
Rb1 0.00185 0.00349 -0.00227
Ag1 -0.00382 0.00039 -0.01030
Ag2 -0.00170 -0.00005 0.00265
Ag3 0.00023 0.00061 0.00095
Au1 -0.00055 0.00302 0.00067

O8 moved by 0.01104 -0.01015 0.00001
O1 0.00117 -0.00072 -0.00165
O2 -0.00322 0.00002 0.00318
O3 0.00295 -0.00099 -0.00200
O4 0.00281 -0.01602 0.02747
O5 0.00661 0.00122 -0.00426
O6 0.00071 0.00131 -0.00059
O7 -0.00583 0.00036 -0.00101
O8 -0.38366 0.04062 -0.07592
O9 -0.01803 0.04815 0.00585
O10 0.00128 0.00210 -0.00007
O11 -0.00104 0.00025 -0.00043
O12 0.00331 -0.00656 -0.00018
O13 0.00130 0.00224 0.00173
O14 0.01876 -0.01616 -0.02470
O15 -0.00118 -0.00141 0.00073
O16 -0.00169 -0.00018 0.00248
O17 -0.00442 0.00034 -0.00199
O18 -0.00163 0.00079 -0.00079
O19 0.00029 -0.00175 0.00169
O20 -0.00024 0.00004 -0.00079
O21 0.00314 0.00077 0.00194
O22 0.00017 0.00234 0.00020
O23 0.00235 -0.00296 0.00230
O24 0.00267 -0.00625 0.00024
K1 0.00830 -0.01254 -0.00338
K2 -0.00092 -0.00055 0.00028
K3 -0.00070 -0.00066 0.00038
V1 -0.00423 0.00206 0.00203
V2 0.00548 0.00601 -0.00985
V3 0.00454 -0.00001 -0.00154
V4 0.36877 -0.04532 0.07226
V5 0.00195 0.00259 -0.00324
V6 0.00157 0.01021 0.01061
V7 -0.00078 0.00083 0.00245
V8 -0.00045 -0.00182 -0.00197
Rb1 -0.00110 -0.00032 -0.00168
Ag1 -0.00790 -0.00958 0.00344
Ag2 -0.00034 -0.00005 0.00033
Ag3 -0.00048 -0.00031 -0.00462
Au1 -0.00026 0.00188 0.00105

O8 moved by -0.01104 0.01015 -0.00001
O1 -0.00025 0.00071 0.00224
O2 -0.00284 -0.00347 -0.00355
O3 0.00312 -0.00244 0.00242
O4 -0.00503 0.01992 -0.02896
O5 -0.01441 -0.00013 0.00074
O6 0.00828 -0.00111 0.00325
O7 -0.00322 -0.00018 -0.00167
O8 0.37287 -0.04558 0.07150
O9 0.01290 -0.05675 -0.00499
O10 0.00280 0.00357 0.00132
O11 -0.00304 0.00546 -0.00082
O12 -0.00074 0.00254 -0.00071
O13 0.00102 0.00174 0.00000
O14 -0.02005 0.01602 0.02678
O15 -0.00142 -0.00270 0.00016
O16 0.00651 0.00823 -0.00221
O17 -0.00179 0.00032 0.00129
O18 0.00614 -0.00195 0.00124
O19 0.00128 0.00164 -0.00395
O20 -0.00066 -0.00006 0.00014
O21 0.00450 0.00032 0.00163
O22 -0.00476 -0.00352 -0.00065
O23 -0.00722 0.01113 -0.00260
O24 0.00186 -0.00358 -0.00105
K1 -0.00780 0.01227 0.00165
K2 -0.00033 -0.00105 0.00168
K3 0.00070 0.00087 -0.00038
V1 0.00760 -0.00257 -0.00082
V2 -0.01022 -0.00596 0.01271
V3 0.00031 0.00009 -0.00142
V4 -0.35255 0.05083 -0.06522
V5 0.00004 -0.00003 0.00096
V6 -0.00096 -0.01441 -0.01265
V7 0.00032 -0.00496 -0.00026
V8 -0.00285 0.00141 0.00077
Rb1 0.00109 0.00020 0.00167
Ag1 0.00869 0.00986 -0.00484
Ag2 -0.00054 0.00021 0.00103
Ag3 0.00040 0.00144 0.00465
Au1 0.00026 0.00165 -0.00107

O8 moved by 0.01104 0.01015 0.00001
O1 0.00224 0.00244 0.00171
O2 -0.00311 -0.00122 0.00156
O3 0.00441 0.00152 -0.00395
O4 -0.00717 -0.02430 0.03136
O5 0.00765 -0.00287 -0.00479
O6 -0.00203 0.00201 -0.00230
O7 -0.00551 0.00037 -0.00106
O8 -0.40531 -0.06268 -0.08034
O9 0.02092 0.02295 0.01034
O10 0.00134 0.00352 0.00115
O11 -0.00124 0.00125 -0.00070
O12 -0.00015 0.00427 -0.00157
O13 0.00128 0.00221 0.00157
O14 0.01152 -0.02246 -0.03351
O15 -0.00117 -0.00158 0.00070
O16 0.00203 0.00761 -0.00188
O17 -0.00413 0.00000 -0.00162
O18 -0.00480 0.00101 0.00143
O19 0.00042 -0.00124 0.00105
O20 -0.00018 0.00008 -0.00114
O21 0.00345 0.00057 0.00197
O22 0.00556 0.00282 0.00392
O23 0.00012 -0.00124 0.00135
O24 0.00257 -0.00592 0.00012
K1 -0.00231 0.00726 0.00010
K2 -0.00078 -0.00060 0.00053
K3 -0.00123 -0.00144 -0.00027
V1 -0.00382 -0.00491 0.00135
V2 0.00562 0.00626 -0.00902
V3 0.00418 -0.00198 -0.00120
V4 0.36512 0.05247 0.08371
V5 0.00163 0.00240 -0.00280
V6 0.00667 0.00966 0.01070
V7 -0.00521 -0.00577 0.00076
V8 -0.00101 -0.00126 -0.00110
Rb1 -0.00145 -0.00047 -0.00183
Ag1 0.00567 0.00624 -0.00191
Ag2 -0.00043 -0.00001 0.00023
Ag3 -0.00182 0.00102 -0.00546
Au1 0.00046 0.00197 0.00084

O8 moved by -0.01104 -0.01015 -0.00001
O1 -0.00135 -0.00252 -0.00108
O2 -0.00294 -0.00218 -0.00186
O3 0.00165 -0.00498 0.00431
O4 0.00438 0.02764 -0.03231
O5 -0.01534 0.00402 0.00126
O6 0.01095 -0.00181 0.00494
O7 -0.00356 -0.00020 -0.00163
O8 0.39128 0.06701 0.07440
O9 -0.02436 -0.03170 -0.00901
O10 0.00274 0.00213 0.00007
O11 -0.00282 0.00434 -0.00055
O12 0.00282 -0.00844 0.00068
O13 0.00104 0.00175 0.00014
O14 -0.01299 0.02191 0.03510
O15 -0.00143 -0.00251 0.00019
O16 0.00274 0.00042 0.00217
O17 -0.00211 0.00068 0.00089
O18 0.00930 -0.00216 -0.00101
O19 0.00115 0.00110 -0.00327
O20 -0.00071 -0.00010 0.00049
O21 0.00416 0.00053 0.00159
O22 -0.01025 -0.00401 -0.00445
O23 -0.00491 0.00929 -0.00159
O24 0.00197 -0.00393 -0.00092
K1 0.00341 -0.00880 -0.00206
K2 -0.00048 -0.00100 0.00142
K3 0.00122 0.00166 0.00028
V1 0.00706 0.00451 -0.00010
V2 -0.01019 -0.00610 0.01183
V3 0.00068 0.00208 -0.00169
V4 -0.34593 -0.05213 -0.07589
V5 0.00038 0.00019 0.00051
V6 -0.00612 -0.01367 -0.01266
V7 0.00481 0.00170 0.00136
V8 -0.00226 0.00081 -0.00013
Rb1 0.00143 0.00032 0.00182
Ag1 -0.00623 -0.00759 0.00105
Ag2 -0.00045 0.00016 0.00114
Ag3 0.00173 -0.00003 0.00544
Au1 -0.00048 0.00156 -0.00083

O8 moved by -0.00295 0.00000 0.01471
O1 0.00208 -0.00395 -0.00680
O2 -0.00338 0.00048 0.00400
O3 0.00311 -0.00156 0.00001
O4 0.01016 0.00383 -0.00186
O5 -0.01070 0.00221 -0.00220
O6 0.00667 -0.00223 0.00366
O7 -0.00403 0.00001 -0.00077
O8 0.00849 0.00081 -0.05566
O9 0.00514 -0.00371 -0.00058
O10 0.00237 0.00586 0.00282
O11 -0.00228 0.00161 -0.00058
O12 0.00243 -0.00362 -0.00188
O13 0.00054 0.00398 0.00435
O14 -0.00877 -0.00437 -0.01038
O15 -0.00118 -0.00189 0.00134
O16 -0.00269 -0.00640 0.00475
O17 -0.00470 0.00011 -0.00264
O18 -0.00111 0.00026 0.00171
O19 -0.00017 -0.00209 0.00265
O20 -0.00132 -0.00210 0.00358
O21 0.00395 0.00035 0.00280
O22 0.00024 0.00199 -0.00143
O23 -0.00054 0.00308 -0.00016
O24 0.00227 -0.00539 0.00054
K1 -0.00144 0.00272 0.00180
K2 -0.00073 -0.00080 -0.00033
K3 0.00012 -0.00031 0.00019
V1 0.00460 0.00197 0.00600
V2 -0.00334 0.00250 -0.00289
V3 0.00232 -0.00334 -0.00409
V4 -0.00960 0.00717 0.04704
V5 0.00274 0.00117 -0.00517
V6 0.00172 -0.00091 -0.00202
V7 -0.00148 0.00601 0.00300
V8 -0.00125 -0.00017 -0.00552
Rb1 -0.00025 -0.00017 -0.00058
Ag1 -0.00406 -0.00546 0.00323
Ag2 -0.00066 0.00016 -0.00047
Ag3 0.00419 0.00050 0.01321
Au1 0.00056 0.00170 -0.00064

O8 moved by 0.00295 0.00000 -0.01471
O1 -0.00119 0.00393 0.00750
O2 -0.00268 -0.00394 -0.00440
O3 0.00295 -0.00191 0.00037
O4 -0.01217 0.00010 0.00006
O5 0.00300 -0.00111 -0.00136
O6 0.00239 0.00233 -0.00085
O7 -0.00500 0.00015 -0.00192
O8 0.00212 0.00029 0.05868
O9 -0.00962 -0.00658 0.00123
O10 0.00174 -0.00012 -0.00155
O11 -0.00182 0.00409 -0.00067
O12 0.00016 -0.00046 0.00099
O13 0.00179 0.00000 -0.00264
O14 0.00746 0.00423 0.01273
O15 -0.00142 -0.00221 -0.00046
O16 0.00765 0.01475 -0.00460
O17 -0.00147 0.00058 0.00205
O18 0.00577 -0.00147 -0.00137
O19 0.00176 0.00200 -0.00494
O20 0.00043 0.00208 -0.00424
O21 0.00369 0.00075 0.00076
O22 -0.00491 -0.00322 0.00101
O23 -0.00434 0.00508 -0.00011
O24 0.00226 -0.00445 -0.00136
K1 0.00270 -0.00437 -0.00383
K2 -0.00052 -0.00081 0.00230
K3 -0.00011 0.00053 -0.00019
V1 -0.00129 -0.00238 -0.00481
V2 -0.00156 -0.00241 0.00580
V3 0.00252 0.00339 0.00121
V4 0.00301 -0.00447 -0.04576
V5 -0.00082 0.00139 0.00290
V6 -0.00125 -0.00327 -0.00010
V7 0.00100 -0.01025 -0.00093
V8 -0.00205 -0.00023 0.00434
Rb1 0.00026 0.00010 0.00060
Ag1 0.00493 0.00554 -0.00463
Ag2 -0.00021 -0.00002 0.00183
Ag3 -0.00459 0.00056 -0.01425
Au1 -0.00055 0.00184 0.00063

O9 moved by 0.01104 -0.01015 0.00001
O1 0.00269 -0.00596 0.00384
O2 -0.00293 -0.00058 0.00158
O3 0.00568 -0.00547 -0.00136
O4 -0.00534 -0.01291 0.01413
O5 -0.00334 -0.00223 -0.00162
O6 0.00283 0.00042 0.00187
O7 -0.00453 -0.00053 -0.00340
O8 -0.03016 0.03378 -0.00176
O9 0.01903 0.24384 0.04650
O10 0.00496 0.00284 -0.00314
O11 -0.00103 0.00064 -0.00036
O12 0.00553 -0.00606 -0.00026
O13 0.00194 0.00056 -0.00128
O14 0.00180 -0.01259 -0.01266
O15 -0.00113 -0.00113 0.00025
O16 0.00383 0.00510 0.00344
O17 -0.00384 0.00022 -0.00082
O18 0.00128 -0.00110 -0.00112
O19 0.00066 -0.00142 0.00064
O20 0.00051 0.00129 -0.00269
O21 0.00324 0.00081 0.00143
O22 -0.00465 -0.00255 0.00292
O23 -0.00198 0.00255 -0.00007
O24 0.00251 -0.00572 -0.00035
K1 -0.00571 -0.00003 -0.00213
K2 -0.00103 -0.00083 0.00101
K3 -0.00040 -0.00022 0.00038
V1 -0.00301 0.01155 0.00071
V2 0.00146 0.00381 -0.00663
V3 -0.00093 0.00323 0.00553
V4 0.00237 -0.26245 -0.04444
V5 0.00207 0.00327 -0.00077
V6 -0.00037 0.00140 0.00623
V7 -0.00016 0.00206 -0.00912
V8 -0.00075 -0.00234 0.00037
Rb1 0.00158 -0.00280 0.00203
Ag1 0.00825 0.00745 -0.00094
Ag2 -0.00014 0.00006 0.00126
Ag3 0.00037 0.00051 0.00087
Au1 -0.00116 0.00148 -0.00003

O9 moved by -0.01104 0.01015 -0.00001
O1 -0.00186 0.00608 -0.00333
O2 -0.00312 -0.00287 -0.00197
O3 0.00030 0.00209 0.00184
O4 0.00289 0.01688 -0.01602
O5 -0.00426 0.00336 -0.00194
O6 0.00623 -0.00025 0.00084
O7 -0.00450 0.00071 0.00073
O8 0.03597 -0.03279 0.00241
O9 -0.01883 -0.24909 -0.04422
O10 -0.00090 0.00280 0.00442
O11 -0.00305 0.00508 -0.00089
O12 -0.00289 0.00200 -0.00063
O13 0.00037 0.00342 0.00301
O14 -0.00359 0.01241 0.01506
O15 -0.00149 -0.00299 0.00064
O16 0.00100 0.00300 -0.00322
O17 -0.00239 0.00045 0.00011
O18 0.00335 -0.00008 0.00155
O19 0.00091 0.00131 -0.00292
O20 -0.00141 -0.00133 0.00207
O21 0.00440 0.00029 0.00214
O22 0.00009 0.00137 -0.00336
O23 -0.00288 0.00563 -0.00019
O24 0.00202 -0.00409 -0.00047
K1 0.00702 -0.00156 0.00018
K2 -0.00022 -0.00077 0.00096
K3 0.00042 0.00044 -0.00038
V1 0.00636 -0.01217 0.00048
V2 -0.00637 -0.00383 0.00960
V3 0.00579 -0.00315 -0.00858
V4 -0.00806 0.26027 0.04523
V5 -0.00008 -0.00073 -0.00149
V6 0.00080 -0.00568 -0.00844
V7 -0.00034 -0.00626 0.01142
V8 -0.00256 0.00195 -0.00158
Rb1 -0.00153 0.00270 -0.00192
Ag1 -0.00764 -0.00733 -0.00042
Ag2 -0.00073 0.00010 0.00011
Ag3 -0.00036 0.00057 -0.00085
Au1 0.00116 0.00206 0.00003

O9 moved by 0.01104 0.01015 0.00001
O1 -0.00183 0.00035 -0.00536
O2 -0.00328 -0.00298 -0.00228
O3 0.00066 -0.00359 0.00580
O4 -0.00357 0.02607 -0.03939
O5 -0.00455 0.00819 -0.00141
O6 0.01171 0.00147 0.00344
O7 -0.00629 0.00123 0.00121
O8 0.04258 0.00818 0.01480
O9 -0.16231 -0.43467 -0.08497
O10 0.00052 -0.00086 0.00007
O11 -0.00278 0.00598 -0.00063
O12 0.01132 -0.00516 -0.00124
O13 0.00086 0.00291 0.00354
O14 -0.02501 0.00685 0.03496
O15 -0.00202 -0.00364 0.00060
O16 -0.00038 -0.00133 -0.00153
O17 -0.00170 0.00056 0.00025
O18 0.00475 0.00013 0.00203
O19 0.00080 0.00202 -0.00390
O20 -0.00190 -0.00201 0.00441
O21 0.00434 0.00036 0.00211
O22 -0.00399 0.00514 -0.01124
O23 -0.00298 0.00693 0.00011
O24 0.00243 -0.00402 0.00042
K1 0.00036 0.00173 0.00004
K2 -0.00011 -0.00069 0.00086
K3 -0.00089 0.00093 0.00263
V1 0.00491 0.00115 -0.00021
V2 -0.01404 -0.00923 0.01532
V3 0.00733 0.00283 -0.00838
V4 0.14152 0.38955 0.08128
V5 -0.00114 -0.00096 -0.00202
V6 -0.00172 -0.01044 -0.01515
V7 0.00658 -0.00231 0.01269
V8 -0.00210 0.00311 -0.00255
Rb1 0.00018 0.00200 -0.00215
Ag1 0.00481 0.00274 -0.00071
Ag2 -0.00088 -0.00018 -0.00036
Ag3 -0.00204 -0.00010 -0.00278
Au1 -0.00016 0.00178 -0.00031

O9 moved by -0.01104 -0.01015 -0.00001
O1 0.00272 -0.00044 0.00608
O2 -0.00276 -0.00045 0.00192
O3 0.00539 0.00011 -0.00545
O4 0.00136 -0.02242 0.03849
O5 -0.00311 -0.00704 -0.00214
O6 -0.00275 -0.00128 -0.00075
O7 -0.00278 -0.00107 -0.00393
O8 -0.03788 -0.00816 -0.01441
O9 0.16100 0.45202 0.09364
O10 0.00363 0.00652 0.00109
O11 -0.00127 -0.00037 -0.00061
O12 -0.00866 0.00101 0.00037
O13 0.00148 0.00102 -0.00190
O14 0.02414 -0.00702 -0.03364
O15 -0.00058 -0.00043 0.00027
O16 0.00525 0.00945 0.00189
O17 -0.00455 0.00011 -0.00097
O18 -0.00022 -0.00130 -0.00164
O19 0.00077 -0.00217 0.00166
O20 0.00104 0.00204 -0.00519
O21 0.00328 0.00075 0.00144
O22 -0.00066 -0.00632 0.01073
O23 -0.00182 0.00112 -0.00036
O24 0.00211 -0.00583 -0.00125
K1 0.00076 -0.00333 -0.00205
K2 -0.00115 -0.00092 0.00111
K3 0.00090 -0.00071 -0.00266
V1 -0.00157 -0.00151 0.00138
V2 0.00941 0.00943 -0.01259
V3 -0.00251 -0.00266 0.00562
V4 -0.14812 -0.41508 -0.08632
V5 0.00318 0.00357 -0.00021
V6 0.00224 0.00645 0.01337
V7 -0.00701 -0.00174 -0.01073
V8 -0.00119 -0.00360 0.00143
Rb1 -0.00012 -0.00209 0.00226
Ag1 -0.00215 -0.00094 -0.00085
Ag2 0.00001 0.00034 0.00175
Ag3 0.00206 0.00116 0.00283
Au1 0.00013 0.00174 0.00031

O9 moved by -0.00295 0.00000 0.01471
O1 0.00211 -0.00344 -0.00358
O2 -0.00356 -0.00137 0.00206
O3 0.00273 0.00193 -0.00328
O4 -0.00681 -0.00867 -0.01645
O5 -0.00386 0.00060 -0.00311
O6 0.00627 0.00011 0.00131
O7 -0.00578 0.00129 0.00111
O8 0.01247 -0.00216 -0.00016
O9 -0.01259 -0.07739 -0.06541
O10 -0.00232 0.00470 0.00559
O11 -0.00238 0.00304 -0.00073
O12 -0.00033 -0.00058 -0.00234
O13 0.00075 0.00386 0.00515
O14 0.00448 0.01546 0.00516
O15 -0.00148 -0.00237 0.00168
O16 0.00343 0.00099 0.00431
O17 -0.00244 0.00041 0.00073
O18 0.00284 -0.00041 0.00096
O19 -0.00002 -0.00248 0.00318
O20 -0.00132 -0.00177 0.00337
O21 0.00404 0.00040 0.00274
O22 -0.00202 -0.00418 0.00509
O23 -0.00255 0.00468 0.00025
O24 0.00281 -0.00549 0.00107
K1 0.00171 -0.00095 0.00150
K2 -0.00065 -0.00078 -0.00013
K3 0.00162 0.00001 -0.00155
V1 0.00168 -0.00288 0.00796
V2 -0.00401 0.00016 0.00110
V3 0.00736 -0.00593 -0.00626
V4 0.00706 0.08097 0.06924
V5 0.00097 0.00147 -0.00669
V6 0.00088 -0.00380 -0.00704
V7 -0.00428 0.00620 -0.00326
V8 -0.00149 0.00080 -0.00511
Rb1 -0.00095 -0.00110 0.00165
Ag1 -0.00475 -0.00435 0.00102
Ag2 -0.00062 -0.00008 -0.00057
Ag3 -0.00041 0.00071 -0.00093
Au1 0.00141 0.00239 0.00036

O9 moved by 0.00295 0.00000 -0.01471
O1 -0.00125 0.00345 0.00425
O2 -0.00251 -0.00210 -0.00244
O3 0.00331 -0.00532 0.00359
O4 0.00454 0.01253 0.01461
O5 -0.00373 0.00048 -0.00046
O6 0.00278 0.00007 0.00136
O7 -0.00330 -0.00109 -0.00374
O8 -0.00571 0.00274 0.00096
O9 0.00753 0.06509 0.06399
O10 0.00631 0.00099 -0.00424
O11 -0.00172 0.00268 -0.00053
O12 0.00293 -0.00349 0.00145
O13 0.00158 0.00011 -0.00342
O14 -0.00618 -0.01589 -0.00277
O15 -0.00113 -0.00175 -0.00079
O16 0.00138 0.00717 -0.00412
O17 -0.00379 0.00026 -0.00144
O18 0.00178 -0.00076 -0.00050
O19 0.00159 0.00236 -0.00542
O20 0.00041 0.00172 -0.00398
O21 0.00361 0.00070 0.00083
O22 -0.00253 0.00313 -0.00566
O23 -0.00229 0.00348 -0.00051
O24 0.00173 -0.00433 -0.00187
K1 -0.00047 -0.00064 -0.00346
K2 -0.00060 -0.00082 0.00210
K3 -0.00163 0.00022 0.00155
V1 0.00159 0.00242 -0.00672
V2 -0.00087 -0.00012 0.00186
V3 -0.00240 0.00593 0.00331
V4 -0.00883 -0.07525 -0.06515
V5 0.00101 0.00109 0.00439
V6 -0.00041 -0.00044 0.00486
V7 0.00388 -0.01046 0.00543
V8 -0.00181 -0.00118 0.00388
Rb1 0.00108 0.00097 -0.00140
Ag1 0.00541 0.00434 -0.00228
Ag2 -0.00026 0.00022 0.00192
Ag3 0.00039 0.00036 0.00090
Au1 -0.00140 0.00117 -0.00034

O10 moved by 0.01104 -0.01015 0.00001
O1 0.00027 0.00150 0.00258
O2 0.00066 -0.01273 0.00361
O3 0.00340 -0.01542 0.01838
O4 0.00095 -0.00189 -0.00225
O5 -0.00586 0.00054 -0.00133
O6 0.00461 -0.00526 0.00142
O7 -0.03470 0.02182 -0.00434
O8 0.00240 -0.00035 -0.00161
O9 0.00011 -0.00549 -0.00366
O10 -0.12771 0.23582 0.02253
O11 0.00666 0.00521 -0.00055
O12 0.00244 -0.00414 0.00013
O13 0.00595 -0.00927 -0.01275
O14 -0.00007 -0.00107 -0.00058
O15 0.00092 -0.00074 0.00550
O16 0.00267 0.00521 0.00019
O17 -0.00413 -0.00008 -0.00159
O18 0.00149 -0.00071 -0.00024
O19 0.00173 0.00106 -0.00328
O20 -0.00068 -0.00181 0.00206
O21 -0.00017 -0.00115 0.00509
O22 -0.00285 -0.00041 -0.00044
O23 -0.00223 0.00321 -0.00016
O24 0.00284 -0.00667 -0.00041
K1 0.00090 -0.00217 -0.00053
K2 -0.00070 -0.00102 0.00086
K3 -0.00042 0.00007 -0.00022
V1 0.00564 0.00380 -0.00741
V2 -0.00663 0.02185 0.00260
V3 0.01082 -0.22975 -0.02392
V4 -0.00331 0.00481 0.00784
V5 0.00086 0.00497 0.00564
V6 0.00160 -0.00021 -0.00106
V7 0.00067 -0.00432 0.00137
V8 -0.00247 0.00694 -0.01650
Rb1 -0.00559 -0.00009 -0.00042
Ag1 0.00076 0.00015 -0.00051
Ag2 -0.00012 0.00002 0.00192
Ag3 0.00031 0.00059 0.00052
Au1 0.13897 -0.01287 0.00154

O10 moved by -0.01104 0.01015 -0.00001
O1 0.00062 -0.00152 -0.00193
O2 -0.00660 0.00901 -0.00387
O3 0.00273 0.01204 -0.01805
O4 -0.00321 0.00574 0.00051
O5 -0.00175 0.00057 -0.00223
O6 0.00445 0.00538 0.00127
O7 0.02643 -0.02198 0.00179
O8 0.00383 0.00101 0.00232
O9 -0.00464 -0.00433 0.00443
O10 0.13430 -0.23480 -0.02223
O11 -0.01104 0.00039 -0.00069
O12 0.00017 0.00002 -0.00100
O13 -0.00355 0.01327 0.01445
O14 -0.00149 0.00095 0.00284
O15 -0.00354 -0.00335 -0.00457
O16 0.00217 0.00293 0.00007
O17 -0.00211 0.00075 0.00088
O18 0.00312 -0.00046 0.00066
O19 -0.00016 -0.00118 0.00102
O20 -0.00022 0.00177 -0.00268
O21 0.00774 0.00228 -0.00154
O22 -0.00176 -0.00076 0.00002
O23 -0.00260 0.00493 -0.00009
O24 0.00171 -0.00318 -0.00039
K1 0.00034 0.00057 -0.00151
K2 -0.00058 -0.00058 0.00114
K3 0.00042 0.00017 0.00022
V1 -0.00235 -0.00419 0.00860
V2 0.00166 -0.02153 0.00033
V3 -0.00270 0.23680 0.02194
V4 0.00129 -0.00222 -0.00551
V5 0.00116 -0.00237 -0.00787
V6 -0.00114 -0.00398 -0.00107
V7 -0.00112 0.00012 0.00074
V8 -0.00077 -0.00729 0.01512
Rb1 0.00561 0.00000 0.00043
Ag1 0.00012 0.00000 -0.00084
Ag2 -0.00078 0.00013 -0.00060
Ag3 -0.00031 0.00048 -0.00052
Au1 -0.14543 0.01441 -0.00157

O10 moved by 0.01104 0.01015 0.00001
O1 0.00071 -0.00074 -0.00166
O2 -0.00570 -0.00211 -0.00813
O3 -0.00279 0.01835 -0.03734
O4 -0.00381 -0.00224 0.00719
O5 0.00388 0.00294 0.00199
O6 0.00583 0.00682 0.00255
O7 0.03188 0.02111 0.00795
O8 0.00238 0.00109 0.00254
O9 -0.00330 -0.00920 -0.00171
O10 -0.20278 -0.32694 -0.03334
O11 0.00980 -0.00276 -0.00018
O12 0.00034 0.00085 -0.00027
O13 -0.01963 0.01169 0.03471
O14 -0.00136 0.00056 0.00276
O15 -0.00467 -0.00923 0.00049
O16 0.00185 0.00257 -0.00025
O17 -0.00027 0.00097 0.00091
O18 0.00351 -0.00033 0.00070
O19 -0.00059 -0.00178 0.00335
O20 -0.00037 0.00245 -0.00404
O21 0.00044 0.00715 -0.01032
O22 -0.00168 -0.00071 0.00014
O23 -0.00253 0.00511 0.00027
O24 0.00194 -0.00120 -0.00085
K1 0.00121 0.00112 -0.00285
K2 -0.00054 -0.00001 0.00301
K3 0.00042 0.00016 0.00009
V1 -0.01046 -0.01145 0.01166
V2 0.00152 0.00904 -0.00024
V3 0.09100 0.27937 0.02863
V4 0.00300 0.00609 -0.00478
V5 -0.00214 -0.00881 -0.01454
V6 -0.00171 -0.00442 -0.00082
V7 -0.00089 0.00101 -0.00028
V8 0.00868 0.00178 0.01354
Rb1 -0.00214 0.00274 0.00113
Ag1 -0.00077 -0.00102 -0.00175
Ag2 -0.00270 -0.00119 -0.00174
Ag3 -0.00042 0.00039 -0.00072
Au1 0.10290 0.00075 0.00220

O10 moved by -0.01104 -0.01015 -0.00001
O1 0.00018 0.00067 0.00224
O2 -0.00036 -0.00125 0.00770
O3 0.00866 -0.02147 0.03667
O4 0.00149 0.00619 -0.00884
O5 -0.01133 -0.00182 -0.00553
O6 0.00327 -0.00671 0.00014
O7 -0.03955 -0.02004 -0.01022
O8 0.00387 -0.00041 -0.00178
O9 -0.00130 -0.00062 0.00260
O10 0.21427 0.31274 0.03156
O11 -0.01407 0.00878 -0.00109
O12 0.00223 -0.00486 -0.00062
O13 0.02131 -0.00753 -0.03191
O14 -0.00022 -0.00065 -0.00044
O15 0.00198 0.00511 0.00027
O16 0.00298 0.00553 0.00050
O17 -0.00587 -0.00031 -0.00158
O18 0.00112 -0.00084 -0.00026
O19 0.00211 0.00161 -0.00547
O20 -0.00052 -0.00243 0.00333
O21 0.00714 -0.00598 0.01385
O22 -0.00290 -0.00048 -0.00056
O23 -0.00231 0.00306 -0.00051
O24 0.00256 -0.00852 0.00002
K1 0.00003 -0.00268 0.00075
K2 -0.00073 -0.00157 -0.00097
K3 -0.00040 0.00007 -0.00009
V1 0.01348 0.01082 -0.01019
V2 -0.00659 -0.00893 0.00308
V3 -0.08437 -0.26045 -0.02899
V4 -0.00496 -0.00359 0.00687
V5 0.00406 0.01112 0.01190
V6 0.00213 0.00017 -0.00131
V7 0.00040 -0.00511 0.00235
V8 -0.01192 -0.00239 -0.01447
Rb1 0.00226 -0.00280 -0.00109
Ag1 0.00164 0.00117 0.00037
Ag2 0.00178 0.00135 0.00302
Ag3 0.00041 0.00068 0.00070
Au1 -0.11197 0.00234 -0.00201

O10 moved by -0.00295 0.00000 0.01471
O1 0.00009 0.00040 0.00214
O2 -0.00075 -0.00722 -0.00413
O3 -0.00120 -0.01419 -0.00724
O4 -0.00162 0.00554 -0.00306
O5 -0.00337 0.00058 -0.00199
O6 0.00345 0.00169 0.00060
O7 -0.00232 -0.00262 -0.00242
O8 0.00322 0.00120 0.00247
O9 -0.00527 -0.00189 0.00554
O10 0.04058 -0.02422 -0.04534
O11 -0.00453 0.00304 -0.01094
O12 0.00135 -0.00238 -0.00015
O13 0.00529 0.00995 -0.00170
O14 -0.00163 0.00187 0.00481
O15 0.00114 -0.00470 0.00656
O16 0.00240 0.00422 0.00105
O17 -0.00329 0.00050 -0.00030
O18 0.00252 -0.00052 0.00099
O19 0.00047 -0.00094 0.00068
O20 -0.00106 -0.00278 0.00387
O21 0.00218 -0.00424 0.00952
O22 -0.00206 -0.00064 0.00050
O23 -0.00218 0.00359 0.00064
O24 0.00240 -0.00497 -0.00042
K1 -0.00183 -0.00025 -0.00381
K2 -0.00006 -0.00096 0.00052
K3 -0.00006 0.00007 -0.00096
V1 0.00159 0.00093 -0.00142
V2 -0.00079 -0.00431 0.00708
V3 0.00306 0.03822 0.03839
V4 0.00178 -0.00535 -0.00401
V5 0.00145 0.00101 -0.00269
V6 0.00090 -0.00183 -0.00560
V7 -0.00015 -0.00187 -0.00175
V8 -0.00661 0.01096 -0.00843
Rb1 0.00151 -0.00037 0.00189
Ag1 0.00061 0.00013 -0.00073
Ag2 -0.00059 0.00033 0.00060
Ag3 -0.00009 0.00050 -0.00086
Au1 -0.03657 0.00152 0.02009

O10 moved by 0.00295 0.00000 -0.01471
O1 0.00081 -0.00042 -0.00147
O2 -0.00527 0.00369 0.00370
O3 0.00725 0.01095 0.00784
O4 -0.00068 -0.00165 0.00141
O5 -0.00427 0.00052 -0.00154
O6 0.00557 -0.00151 0.00210
O7 -0.00711 0.00287 -0.00025
O8 0.00304 -0.00056 -0.00181
O9 0.00082 -0.00793 -0.00480
O10 -0.03680 0.03265 0.04786
O11 0.00029 0.00270 0.00962
O12 0.00125 -0.00173 -0.00073
O13 -0.00292 -0.00583 0.00329
O14 0.00006 -0.00200 -0.00258
O15 -0.00365 0.00062 -0.00556
O16 0.00245 0.00395 -0.00079
O17 -0.00297 0.00017 -0.00042
O18 0.00209 -0.00066 -0.00056
O19 0.00110 0.00082 -0.00294
O20 0.00017 0.00273 -0.00450
O21 0.00534 0.00516 -0.00572
O22 -0.00256 -0.00053 -0.00094
O23 -0.00267 0.00457 -0.00091
O24 0.00213 -0.00486 -0.00041
K1 0.00311 -0.00138 0.00184
K2 -0.00119 -0.00065 0.00146
K3 0.00005 0.00014 0.00096
V1 0.00173 -0.00131 0.00256
V2 -0.00406 0.00447 -0.00420
V3 0.00162 -0.04123 -0.04241
V4 -0.00387 0.00799 0.00633
V5 0.00056 0.00156 0.00045
V6 -0.00042 -0.00234 0.00350
V7 -0.00031 -0.00233 0.00386
V8 0.00317 -0.01122 0.00708
Rb1 -0.00148 0.00028 -0.00190
Ag1 0.00027 0.00002 -0.00063
Ag2 -0.00028 -0.00018 0.00079
Ag3 0.00009 0.00057 0.00087
Au1 0.03753 0.00191 -0.02042

O12 moved by 0.01104 -0.01015 0.00001
O1 -0.00161 -0.02548 -0.04309
O2 -0.00331 -0.00389 -0.00385
O3 -0.01745 -0.01749 0.03806
O4 -0.00327 0.00195 -0.00532
O5 0.04511 0.00644 0.00547
O6 -0.00159 -0.00484 -0.01052
O7 -0.00111 -0.00009 -0.00002
O8 0.00257 -0.00701 0.00218
O9 0.00809 -0.00226 0.00026
O10 0.00177 -0.00080 0.00084
O11 -0.00534 0.01011 -0.00138
O12 -0.24459 0.47940 -0.06457
O13 -0.00004 0.00460 0.00542
O14 -0.00234 0.00291 0.00668
O15 -0.00135 -0.00300 0.00124
O16 0.00177 0.00139 -0.00051
O17 -0.00248 0.00042 -0.00003
O18 0.00105 -0.00174 0.00226
O19 0.00106 0.00160 -0.00387
O20 -0.00094 -0.00035 0.00127
O21 0.00518 0.00013 0.00226
O22 0.00732 -0.00316 0.00414
O23 -0.00416 0.00724 -0.00089
O24 0.00168 -0.00314 -0.00087
K1 0.00041 -0.00229 0.00009
K2 -0.00012 -0.00086 0.00096
K3 0.00055 -0.00253 -0.00403
V1 0.22141 -0.44189 0.06408
V2 0.00817 -0.00237 0.01401
V3 -0.00289 0.00871 -0.01762
V4 0.00070 -0.00107 -0.00017
V5 0.00013 -0.00235 -0.00212
V6 0.00435 -0.00551 -0.00573
V7 -0.01550 0.00669 0.01553
V8 -0.00358 0.00206 -0.00069
Rb1 -0.00112 -0.00138 0.00374
Ag1 0.00339 -0.00321 -0.00016
Ag2 -0.00086 0.00030 -0.00004
Ag3 -0.00101 0.00166 -0.00102
Au1 -0.00003 0.00111 -0.00198

O12 moved by -0.01104 0.01015 -0.00001
O1 0.00230 0.02516 0.04270
O2 -0.00275 0.00040 0.00342
O3 0.02283 0.01382 -0.03668
O4 0.00094 0.00193 0.00356
O5 -0.05076 -0.00559 -0.00884
O6 0.01064 0.00501 0.01326
O7 -0.00783 0.00027 -0.00265
O8 0.00371 0.00771 -0.00148
O9 -0.01266 -0.00761 0.00056
O10 0.00229 0.00639 0.00042
O11 0.00114 -0.00441 -0.00001
O12 0.23576 -0.45116 0.05729
O13 0.00233 -0.00056 -0.00359
O14 0.00078 -0.00303 -0.00440
O15 -0.00125 -0.00112 -0.00034
O16 0.00305 0.00669 0.00075
O17 -0.00374 0.00025 -0.00068
O18 0.00357 0.00054 -0.00178
O19 0.00051 -0.00169 0.00157
O20 0.00003 0.00031 -0.00186
O21 0.00249 0.00096 0.00131
O22 -0.01181 0.00198 -0.00457
O23 -0.00074 0.00091 0.00067
O24 0.00284 -0.00665 0.00005
K1 0.00094 0.00067 -0.00204
K2 -0.00112 -0.00075 0.00101
K3 -0.00063 0.00276 0.00387
V1 -0.20552 0.40763 -0.05674
V2 -0.01295 0.00259 -0.01089
V3 0.00761 -0.00845 0.01436
V4 -0.00275 0.00373 0.00244
V5 0.00184 0.00483 -0.00020
V6 -0.00382 0.00137 0.00350
V7 0.01475 -0.01076 -0.01321
V8 0.00025 -0.00242 -0.00054
Rb1 0.00106 0.00129 -0.00365
Ag1 -0.00437 0.00531 -0.00096
Ag2 -0.00003 -0.00015 0.00138
Ag3 0.00101 -0.00058 0.00101
Au1 0.00008 0.00240 0.00194

O12 moved by 0.01104 0.01015 0.00001
O1 -0.00628 0.01157 0.01056
O2 -0.00288 -0.00039 0.00168
O3 -0.00065 0.00940 -0.00823
O4 0.00158 0.00765 0.00081
O5 -0.02735 -0.03578 -0.00044
O6 0.00417 0.00160 0.00505
O7 -0.00548 -0.00003 -0.00198
O8 0.00420 0.00391 0.00034
O9 0.00153 -0.00128 0.00096
O10 0.00250 0.00420 0.00053
O11 0.00010 0.00160 0.00346
O12 0.02625 -0.17719 0.01629
O13 0.00169 0.00097 -0.00068
O14 0.00141 0.00210 0.00151
O15 -0.00105 -0.00143 0.00048
O16 0.00295 0.00546 0.00043
O17 -0.00351 0.00024 -0.00045
O18 0.00273 0.00001 -0.00112
O19 0.00073 -0.00116 0.00028
O20 -0.00004 0.00041 -0.00085
O21 0.00348 0.00068 0.00169
O22 -0.00416 -0.00070 0.00002
O23 -0.00109 0.00449 -0.00160
O24 0.00231 -0.00570 -0.00032
K1 -0.00248 -0.00161 -0.00123
K2 -0.00093 -0.00081 0.00087
K3 0.00154 0.00239 0.00097
V1 0.00247 0.19274 -0.02304
V2 -0.00499 -0.00348 -0.00789
V3 0.00292 -0.00237 0.00408
V4 -0.00694 -0.00871 0.00156
V5 0.00171 0.00281 -0.00097
V6 -0.00232 -0.00473 0.00144
V7 0.00275 -0.00385 -0.00455
V8 -0.00111 -0.00152 -0.00106
Rb1 -0.00059 0.00082 0.00130
Ag1 0.00586 -0.00474 -0.00138
Ag2 -0.00024 0.00012 0.00092
Ag3 0.00028 0.00024 0.00031
Au1 -0.00106 0.00210 0.00026

O12 moved by -0.01104 -0.01015 -0.00001
O1 0.00734 -0.01153 -0.00964
O2 -0.00317 -0.00305 -0.00203
O3 0.00698 -0.01285 0.00841
O4 -0.00384 -0.00356 -0.00238
O5 0.01990 0.03693 -0.00310
O6 0.00484 -0.00141 -0.00233
O7 -0.00359 0.00020 -0.00072
O8 0.00200 -0.00318 0.00038
O9 -0.00613 -0.00851 -0.00014
O10 0.00160 0.00153 0.00072
O11 -0.00418 0.00403 -0.00468
O12 -0.02629 0.17283 -0.01738
O13 0.00065 0.00298 0.00234
O14 -0.00296 -0.00222 0.00068
O15 -0.00155 -0.00266 0.00040
O16 0.00191 0.00273 -0.00016
O17 -0.00274 0.00043 -0.00027
O18 0.00189 -0.00118 0.00153
O19 0.00084 0.00102 -0.00251
O20 -0.00085 -0.00042 0.00018
O21 0.00416 0.00042 0.00187
O22 -0.00050 -0.00048 -0.00047
O23 -0.00374 0.00365 0.00131
O24 0.00223 -0.00414 -0.00050
K1 0.00369 0.00001 -0.00075
K2 -0.00034 -0.00080 0.00111
K3 -0.00156 -0.00214 -0.00101
V1 0.00259 -0.19282 0.02443
V2 0.00014 0.00356 0.01056
V3 0.00198 0.00236 -0.00685
V4 0.00492 0.01114 0.00073
V5 0.00031 -0.00021 -0.00129
V6 0.00275 0.00054 -0.00345
V7 -0.00310 -0.00041 0.00654
V8 -0.00218 0.00109 -0.00014
Rb1 0.00056 -0.00090 -0.00130
Ag1 -0.00468 0.00473 -0.00001
Ag2 -0.00064 0.00003 0.00045
Ag3 -0.00027 0.00083 -0.00030
Au1 0.00105 0.00144 -0.00026

O12 moved by -0.00295 0.00000 0.01471
O1 -0.00824 0.01712 -0.00613
O2 -0.00335 0.00097 0.00449
O3 0.01256 -0.01378 -0.00185
O4 0.00060 0.00509 -0.00547
O5 -0.00017 0.00504 -0.00421
O6 0.00698 0.00388 0.00791
O7 -0.00471 -0.00004 -0.00107
O8 0.00244 -0.00017 -0.00142
O9 -0.00458 -0.00645 -0.00163
O10 0.00252 0.00287 0.00099
O11 0.00157 0.00560 0.00573
O12 0.00143 0.01380 -0.04968
O13 0.00064 0.00351 0.00411
O14 0.00040 -0.00179 -0.00211
O15 -0.00078 -0.00146 0.00196
O16 0.00285 0.00492 0.00073
O17 -0.00280 0.00036 0.00058
O18 0.00085 -0.00190 0.00209
O19 -0.00010 -0.00116 0.00228
O20 -0.00079 -0.00137 0.00340
O21 0.00412 0.00037 0.00265
O22 -0.00110 -0.00120 -0.00047
O23 -0.00389 0.00255 0.00183
O24 0.00232 -0.00531 0.00087
K1 0.00165 -0.00067 0.00066
K2 -0.00071 -0.00082 -0.00016
K3 -0.00187 0.00098 -0.00036
V1 -0.00157 -0.03376 0.05400
V2 -0.00898 -0.00763 -0.00272
V3 0.00308 0.00030 -0.00503
V4 -0.00013 0.00343 0.00843
V5 0.00145 0.00137 -0.00578
V6 0.00363 0.00183 -0.00382
V7 0.00015 -0.00356 -0.00290
V8 -0.00151 -0.00107 -0.00599
Rb1 0.00257 -0.00010 -0.00261
Ag1 -0.00456 0.00494 0.00147
Ag2 -0.00048 0.00017 -0.00050
Ag3 0.00003 0.00087 -0.00020
Au1 -0.00150 0.00231 -0.00006

O12 moved by 0.00295 0.00000 -0.01471
O1 0.00914 -0.01735 0.00696
O2 -0.00271 -0.00442 -0.00487
O3 -0.00638 0.01013 0.00205
O4 -0.00290 -0.00109 0.00373
O5 -0.00806 -0.00413 0.00064
O6 0.00206 -0.00357 -0.00507
O7 -0.00435 0.00022 -0.00163
O8 0.00374 0.00082 0.00216
O9 0.00004 -0.00334 0.00244
O10 0.00158 0.00284 0.00025
O11 -0.00557 0.00008 -0.00686
O12 0.00284 -0.02137 0.05011
O13 0.00170 0.00043 -0.00245
O14 -0.00198 0.00171 0.00442
O15 -0.00182 -0.00264 -0.00109
O16 0.00199 0.00325 -0.00046
O17 -0.00345 0.00031 -0.00130
O18 0.00380 0.00076 -0.00169
O19 0.00167 0.00103 -0.00453
O20 -0.00011 0.00134 -0.00407
O21 0.00350 0.00073 0.00090
O22 -0.00354 0.00005 0.00007
O23 -0.00092 0.00560 -0.00211
O24 0.00222 -0.00453 -0.00169
K1 -0.00039 -0.00093 -0.00265
K2 -0.00054 -0.00079 0.00213
K3 0.00178 -0.00080 0.00005
V1 0.00356 0.03756 -0.05387
V2 0.00402 0.00765 0.00555
V3 0.00179 -0.00027 0.00224
V4 -0.00182 -0.00092 -0.00617
V5 0.00056 0.00123 0.00354
V6 -0.00323 -0.00605 0.00172
V7 -0.00058 -0.00066 0.00495
V8 -0.00177 0.00066 0.00481
Rb1 -0.00255 0.00003 0.00262
Ag1 0.00563 -0.00495 -0.00296
Ag2 -0.00040 -0.00003 0.00187
Ag3 -0.00002 0.00020 0.00019
Au1 0.00148 0.00124 0.00008

O14 moved by 0.01104 -0.01015 0.00001
O1 0.00909 0.00060 0.00469
O2 -0.00188 -0.00707 -0.01077
O3 0.00369 -0.00097 -0.00065
O4 -0.00593 0.02315 -0.01959
O5 -0.00143 -0.00175 -0.00055
O6 0.00436 0.00042 -0.00036
O7 -0.00436 -0.00005 -0.00293
O8 0.03606 -0.00052 0.00398
O9 -0.01055 -0.02917 -0.00796
O10 0.00230 0.00136 -0.00127
O11 -0.00251 0.00548 -0.00155
O12 -0.00074 0.00040 0.00123
O13 0.00168 -0.00028 -0.00379
O14 -0.12962 0.13254 0.16220
O15 -0.00094 -0.00051 -0.00089
O16 0.00498 -0.00210 0.00427
O17 -0.00484 0.00000 -0.00282
O18 -0.02062 0.00711 0.00567
O19 0.00077 -0.00306 0.00117
O20 0.00450 0.01127 -0.02115
O21 0.00214 0.00153 -0.00012
O22 -0.00163 -0.00135 0.00350
O23 -0.00043 -0.01688 -0.01463
O24 0.00254 -0.00671 -0.00261
K1 -0.00064 -0.00080 -0.00448
K2 -0.00166 -0.00058 0.00248
K3 0.00156 -0.00212 -0.00204
V1 -0.00188 -0.00332 -0.00550
V2 -0.00569 -0.00474 0.01679
V3 0.00129 0.00228 0.00344
V4 0.09252 -0.06805 -0.10344
V5 0.00339 0.00544 0.00343
V6 0.03063 -0.04893 -0.01841
V7 -0.00283 0.00651 -0.00239
V8 -0.00159 -0.00456 0.01435
Rb1 0.00099 -0.00017 0.00274
Ag1 0.00069 0.00104 -0.00118
Ag2 0.00026 -0.00008 0.00296
Ag3 -0.00337 0.00271 -0.00416
Au1 -0.00029 0.00188 0.00036

O14 moved by -0.01104 0.01015 -0.00001
O1 -0.00812 -0.00061 -0.00410
O2 -0.00419 0.00367 0.01051
O3 0.00237 -0.00248 0.00105
O4 0.00378 -0.01962 0.01808
O5 -0.00625 0.00286 -0.00302
O6 0.00468 -0.00025 0.00307
O7 -0.00468 0.00022 0.00026
O8 -0.03073 0.00117 -0.00315
O9 0.00618 0.01990 0.00902
O10 0.00178 0.00435 0.00255
O11 -0.00157 0.00018 0.00032
O12 0.00335 -0.00448 -0.00215
O13 0.00064 0.00427 0.00556
O14 0.13194 -0.13462 -0.16756
O15 -0.00166 -0.00360 0.00180
O16 -0.00015 0.01025 -0.00408
O17 -0.00137 0.00067 0.00213
O18 0.02501 -0.00815 -0.00512
O19 0.00079 0.00296 -0.00344
O20 -0.00548 -0.01134 0.02066
O21 0.00550 -0.00044 0.00371
O22 -0.00296 0.00017 -0.00397
O23 -0.00464 0.02483 0.01390
O24 0.00198 -0.00310 0.00182
K1 0.00219 -0.00124 0.00276
K2 0.00041 -0.00102 -0.00053
K3 -0.00153 0.00237 0.00205
V1 0.00524 0.00286 0.00675
V2 0.00092 0.00485 -0.01407
V3 0.00356 -0.00224 -0.00641
V4 -0.09809 0.07294 0.11273
V5 -0.00142 -0.00291 -0.00574
V6 -0.02985 0.04469 0.01643
V7 0.00235 -0.01070 0.00459
V8 -0.00171 0.00416 -0.01573
Rb1 -0.00100 0.00006 -0.00278
Ag1 0.00017 -0.00088 -0.00020
Ag2 -0.00114 0.00023 -0.00161
Ag3 0.00341 -0.00166 0.00426
Au1 0.00029 0.00165 -0.00037

O14 moved by 0.01104 0.01015 0.00001
O1 0.00815 -0.00186 -0.00131
O2 -0.00343 0.00003 0.00317
O3 0.00354 -0.00311 0.00311
O4 -0.00163 -0.00307 0.00024
O5 -0.00278 0.00103 -0.00187
O6 0.00473 -0.00002 0.00210
O7 -0.00411 0.00012 -0.00071
O8 0.00133 -0.00654 -0.00902
O9 -0.01584 -0.01006 0.01255
O10 0.00192 0.00295 0.00130
O11 -0.00198 0.00269 -0.00024
O12 0.00399 -0.00043 -0.00020
O13 0.00087 0.00301 0.00285
O14 -0.09726 -0.09499 -0.06273
O15 -0.00146 -0.00325 0.00049
O16 -0.00017 0.00475 -0.00130
O17 -0.00223 0.00052 0.00050
O18 0.01937 0.00123 0.01173
O19 0.00185 0.00178 -0.00393
O20 -0.00991 -0.01519 0.00493
O21 0.00433 -0.00006 0.00253
O22 -0.00041 0.00159 -0.00114
O23 -0.01143 0.02076 0.00283
O24 0.00187 -0.00327 0.00057
K1 0.00281 0.00202 -0.00002
K2 0.00002 -0.00075 0.00056
K3 -0.00166 -0.00200 0.00177
V1 -0.00292 -0.00108 -0.00243
V2 -0.00246 0.00020 -0.00219
V3 0.00218 0.00035 -0.00477
V4 0.06691 0.01571 -0.04282
V5 -0.00098 -0.00184 -0.00216
V6 0.04439 0.08707 0.08913
V7 -0.00301 -0.00303 0.00613
V8 -0.00219 0.00239 -0.00649
Rb1 -0.00008 -0.00029 -0.00131
Ag1 -0.00009 -0.00124 -0.00090
Ag2 -0.00103 0.00005 -0.00064
Ag3 -0.00117 0.00199 -0.00005
Au1 -0.00004 0.00177 -0.00027

O14 moved by -0.01104 -0.01015 -0.00001
O1 -0.00716 0.00179 0.00199
O2 -0.00262 -0.00351 -0.00362
O3 0.00251 -0.00035 -0.00273
O4 -0.00068 0.00717 -0.00211
O5 -0.00481 0.00006 -0.00168
O6 0.00434 0.00019 0.00058
O7 -0.00495 0.00005 -0.00200
O8 0.00488 0.00734 0.00984
O9 0.01115 0.00013 -0.01169
O10 0.00216 0.00273 -0.00006
O11 -0.00210 0.00302 -0.00101
O12 -0.00136 -0.00368 -0.00064
O13 0.00146 0.00093 -0.00118
O14 0.09379 0.09605 0.07017
O15 -0.00117 -0.00087 0.00036
O16 0.00501 0.00335 0.00159
O17 -0.00400 0.00014 -0.00123
O18 -0.01506 -0.00245 -0.01171
O19 -0.00027 -0.00192 0.00167
O20 0.00913 0.01536 -0.00562
O21 0.00329 0.00116 0.00102
O22 -0.00422 -0.00275 0.00074
O23 0.00673 -0.01286 -0.00319
O24 0.00266 -0.00658 -0.00141
K1 -0.00154 -0.00362 -0.00196
K2 -0.00128 -0.00086 0.00142
K3 0.00191 0.00244 -0.00195
V1 0.00613 0.00069 0.00355
V2 -0.00241 -0.00018 0.00520
V3 0.00265 -0.00025 0.00191
V4 -0.06759 -0.01286 0.04434
V5 0.00299 0.00444 -0.00006
V6 -0.04353 -0.09290 -0.09509
V7 0.00257 -0.00109 -0.00403
V8 -0.00109 -0.00279 0.00538
Rb1 0.00009 0.00017 0.00132
Ag1 0.00096 0.00138 -0.00049
Ag2 0.00017 0.00010 0.00205
Ag3 0.00122 -0.00098 0.00008
Au1 0.00004 0.00177 0.00027

O14 moved by -0.00295 0.00000 0.01471
O1 -0.00030 -0.00415 -0.01455
O2 -0.00549 0.00974 0.02294
O3 0.00389 -0.00416 0.00593
O4 -0.00960 -0.02167 0.04782
O5 -0.00757 0.00283 -0.00347
O6 0.00415 -0.00037 0.00454
O7 -0.00400 0.00024 0.00199
O8 -0.04169 -0.00494 -0.01888
O9 0.01455 0.03451 0.00665
O10 0.00194 0.00544 0.00447
O11 -0.00046 -0.00230 0.00157
O12 0.00519 -0.00630 -0.00320
O13 -0.00023 0.00751 0.01206
O14 0.10119 -0.17231 -0.35935
O15 -0.00219 -0.00503 0.00385
O16 0.00131 -0.00124 -0.00461
O17 0.00032 0.00084 0.00433
O18 0.04407 -0.00364 0.00526
O19 0.00029 0.00377 -0.00310
O20 -0.01240 -0.01512 0.04737
O21 0.00723 -0.00109 0.00627
O22 -0.00309 0.00151 -0.00742
O23 -0.01989 0.04377 -0.01513
O24 0.00162 -0.00161 0.00393
K1 0.00376 -0.00282 0.00847
K2 0.00100 -0.00119 -0.00258
K3 -0.00120 0.00140 0.00702
V1 0.00298 0.00513 0.00935
V2 0.00349 0.00995 -0.03081
V3 0.00338 -0.00311 -0.01471
V4 -0.09796 0.06142 0.16657
V5 -0.00311 -0.00632 -0.01202
V6 0.00959 0.06412 0.14332
V7 0.00197 -0.00244 0.01474
V8 -0.00143 0.00831 -0.03422
Rb1 -0.00148 -0.00046 -0.00577
Ag1 0.00040 -0.00131 0.00130
Ag2 -0.00189 0.00030 -0.00460
Ag3 0.00185 -0.00098 0.00598
Au1 -0.00017 0.00178 -0.00128

O14 moved by 0.00295 0.00000 -0.01471
O1 0.00098 0.00413 0.01516
O2 -0.00056 -0.01316 -0.02326
O3 0.00215 0.00075 -0.00564
O4 0.00714 0.02526 -0.04871
O5 -0.00011 -0.00170 -0.00011
O6 0.00485 0.00054 -0.00184
O7 -0.00505 -0.00006 -0.00467
O8 0.04670 0.00540 0.01872
O9 -0.01850 -0.04320 -0.00577
O10 0.00213 0.00027 -0.00322
O11 -0.00358 0.00787 -0.00280
O12 -0.00259 0.00221 0.00225
O13 0.00255 -0.00352 -0.01032
O14 -0.09120 0.17331 0.36007
O15 -0.00036 0.00103 -0.00294
O16 0.00359 0.00921 0.00491
O17 -0.00652 -0.00017 -0.00501
O18 -0.04061 0.00275 -0.00472
O19 0.00124 -0.00394 0.00093
O20 0.01167 0.01514 -0.04879
O21 0.00033 0.00219 -0.00270
O22 -0.00158 -0.00272 0.00697
O23 0.01552 -0.03642 0.01556
O24 0.00292 -0.00824 -0.00473
K1 -0.00234 0.00097 -0.01032
K2 -0.00227 -0.00041 0.00452
K3 0.00140 -0.00098 -0.00718
V1 0.00048 -0.00556 -0.00795
V2 -0.00823 -0.00968 0.03354
V3 0.00149 0.00312 0.01182
V4 0.08724 -0.05237 -0.15258
V5 0.00511 0.00894 0.00969
V6 -0.01110 -0.07582 -0.15578
V7 -0.00231 -0.00164 -0.01268
V8 -0.00182 -0.00891 0.03308
Rb1 0.00146 0.00036 0.00575
Ag1 0.00043 0.00144 -0.00268
Ag2 0.00103 -0.00015 0.00601
Ag3 -0.00185 0.00201 -0.00585
Au1 0.00017 0.00176 0.00130

O16 moved by 0.01104 -0.01015 0.00001
O1 0.00109 -0.01345 -0.01237
O2 -0.00253 -0.00286 -0.00174
O3 0.00356 -0.00039 -0.00191
O4 -0.00134 0.00064 0.00099
O5 -0.00485 -0.00014 -0.00275
O6 0.00397 0.00003 0.00106
O7 -0.00495 0.00019 -0.00157
O8 0.00114 -0.00154 0.00339
O9 -0.00097 -0.00397 0.00359
O10 0.00204 0.00372 0.00051
O11 -0.00193 0.00206 -0.00075
O12 0.00184 -0.00345 -0.00059
O13 0.00106 0.00307 0.00225
O14 0.00175 -0.00638 0.00445
O15 0.00016 -0.00232 -0.00145
O16 0.02392 0.22743 0.03340
O17 -0.00514 0.00068 -0.00004
O18 0.00295 -0.00388 0.00027
O19 -0.00452 -0.01284 0.01227
O20 0.00180 -0.00268 -0.00058
O21 0.00465 -0.00072 -0.00083
O22 -0.03084 0.03389 -0.00192
O23 0.00099 0.00008 0.00029
O24 0.00284 -0.00659 0.00003
K1 -0.00007 -0.00147 -0.00001
K2 0.00203 -0.00397 0.00437
K3 -0.00507 0.00083 -0.00084
V1 0.00128 0.00278 0.00752
V2 -0.00139 0.00175 0.00146
V3 0.00327 -0.00177 -0.00082
V4 -0.00129 0.00530 -0.00868
V5 0.00509 0.00335 -0.00794
V6 -0.00498 0.00897 -0.00074
V7 0.00179 -0.23878 -0.03477
V8 -0.00527 0.00292 0.00371
Rb1 -0.00037 -0.00009 0.00000
Ag1 0.00066 0.00019 -0.00014
Ag2 -0.00017 0.00038 0.00112
Ag3 0.00756 0.00722 -0.00066
Au1 0.00024 0.00178 0.00041

O16 moved by -0.01104 0.01015 -0.00001
O1 0.00006 0.01351 0.01290
O2 -0.00351 -0.00061 0.00134
O3 0.00250 -0.00305 0.00226
O4 -0.00099 0.00330 -0.00266
O5 -0.00280 0.00123 -0.00081
O6 0.00507 0.00014 0.00163
O7 -0.00411 -0.00001 -0.00113
O8 0.00504 0.00219 -0.00267
O9 -0.00355 -0.00580 -0.00274
O10 0.00204 0.00198 0.00073
O11 -0.00215 0.00362 -0.00049
O12 0.00079 -0.00069 -0.00029
O13 0.00126 0.00089 -0.00053
O14 -0.00325 0.00611 -0.00205
O15 -0.00275 -0.00178 0.00230
O16 -0.02321 -0.22197 -0.03404
O17 -0.00112 -0.00002 -0.00070
O18 0.00162 0.00265 0.00016
O19 0.00622 0.01268 -0.01431
O20 -0.00266 0.00261 -0.00013
O21 0.00297 0.00180 0.00435
O22 0.02653 -0.03531 0.00156
O23 -0.00587 0.00802 -0.00055
O24 0.00170 -0.00327 -0.00084
K1 0.00131 -0.00013 -0.00196
K2 -0.00333 0.00234 -0.00254
K3 0.00501 -0.00061 0.00083
V1 0.00205 -0.00311 -0.00621
V2 -0.00343 -0.00165 0.00143
V3 0.00158 0.00182 -0.00207
V4 -0.00068 -0.00271 0.01075
V5 -0.00299 -0.00070 0.00559
V6 0.00540 -0.01297 -0.00136
V7 0.00095 0.23736 0.03775
V8 0.00194 -0.00332 -0.00479
Rb1 0.00037 -0.00002 0.00000
Ag1 0.00021 -0.00003 -0.00124
Ag2 -0.00070 -0.00022 0.00026
Ag3 -0.00728 -0.00606 0.00065
Au1 -0.00024 0.00175 -0.00040

O16 moved by 0.01104 0.01015 0.00001
O1 -0.02529 0.00832 0.03499
O2 -0.00314 -0.00087 0.00245
O3 0.00209 -0.00431 0.00509
O4 -0.00102 0.00424 -0.00394
O5 -0.00097 0.00182 -0.00021
O6 0.00563 0.00027 0.00179
O7 -0.00393 0.00003 -0.00100
O8 0.00064 0.00627 -0.01128
O9 -0.00498 -0.01043 -0.00154
O10 0.00173 0.00108 0.00064
O11 -0.00208 0.00396 -0.00010
O12 0.00063 0.00063 0.00033
O13 0.00141 0.00060 -0.00143
O14 -0.00330 0.00061 -0.00388
O15 -0.00317 -0.00507 0.00004
O16 -0.18654 -0.46368 -0.08863
O17 0.00623 0.00245 0.00363
O18 0.00131 0.00684 0.00150
O19 -0.00087 0.02499 -0.04287
O20 -0.00239 -0.00234 0.00430
O21 0.00153 0.00218 0.00472
O22 0.04133 0.00290 0.01421
O23 0.00676 0.00179 -0.00090
O24 0.00157 -0.00210 -0.00107
K1 -0.00084 0.00053 0.00269
K2 0.00003 0.00161 -0.00111
K3 -0.00039 0.00188 0.00144
V1 -0.00104 -0.00794 -0.01465
V2 -0.00448 -0.00259 0.00092
V3 0.00128 0.00350 -0.00295
V4 0.00649 0.00109 0.01283
V5 -0.01329 -0.00685 0.01329
V6 0.00355 -0.00104 -0.00148
V7 0.17154 0.42439 0.08277
V8 0.00347 0.00251 -0.00564
Rb1 0.00055 0.00005 -0.00010
Ag1 -0.00136 -0.00061 -0.00343
Ag2 -0.00124 -0.00097 -0.00040
Ag3 0.00295 0.00248 -0.00048
Au1 -0.00039 0.00176 -0.00054

O16 moved by -0.01104 -0.01015 -0.00001
O1 0.02543 -0.00831 -0.03342
O2 -0.00292 -0.00255 -0.00276
O3 0.00394 0.00078 -0.00458
O4 -0.00131 -0.00026 0.00222
O5 -0.00657 -0.00072 -0.00332
O6 0.00342 -0.00009 0.00091
O7 -0.00511 0.00013 -0.00169
O8 0.00562 -0.00560 0.01206
O9 0.00041 0.00063 0.00226
O10 0.00235 0.00458 0.00062
O11 -0.00200 0.00175 -0.00113
O12 0.00193 -0.00465 -0.00121
O13 0.00091 0.00333 0.00311
O14 0.00173 -0.00066 0.00607
O15 0.00051 0.00098 0.00090
O16 0.18568 0.44277 0.08115
O17 -0.01236 -0.00179 -0.00434
O18 0.00334 -0.00807 -0.00109
O19 0.00231 -0.02482 0.03972
O20 0.00151 0.00233 -0.00494
O21 0.00610 -0.00105 -0.00112
O22 -0.04426 -0.00358 -0.01431
O23 -0.01166 0.00642 0.00064
O24 0.00294 -0.00765 0.00023
K1 0.00206 -0.00213 -0.00461
K2 -0.00137 -0.00323 0.00294
K3 0.00050 -0.00166 -0.00140
V1 0.00426 0.00735 0.01550
V2 -0.00040 0.00262 0.00193
V3 0.00354 -0.00335 -0.00001
V4 -0.00850 0.00134 -0.01040
V5 0.01504 0.00932 -0.01538
V6 -0.00312 -0.00323 -0.00062
V7 -0.16493 -0.39834 -0.07340
V8 -0.00670 -0.00299 0.00431
Rb1 -0.00054 -0.00014 0.00009
Ag1 0.00222 0.00077 0.00202
Ag2 0.00036 0.00111 0.00176
Ag3 -0.00477 -0.00313 0.00076
Au1 0.00038 0.00178 0.00052

O16 moved by -0.00295 0.00000 0.01471
O1 0.00703 0.01677 0.00367
O2 -0.00296 -0.00002 0.00424
O3 0.00256 -0.00361 0.00404
O4 -0.00174 -0.00059 0.00332
O5 -0.00342 0.00084 -0.00107
O6 0.00508 0.00007 0.00220
O7 -0.00426 0.00011 -0.00058
O8 0.00390 -0.00345 0.00630
O9 -0.00098 -0.00795 0.00471
O10 0.00187 0.00265 0.00151
O11 -0.00181 0.00249 0.00014
O12 0.00110 -0.00156 0.00003
O13 0.00053 0.00275 0.00352
O14 0.00106 -0.00340 -0.00306
O15 -0.00273 -0.00113 0.00241
O16 -0.00929 -0.04990 -0.06182
O17 -0.00148 0.00070 -0.00042
O18 0.00195 -0.00022 -0.00133
O19 -0.00579 -0.01412 -0.01415
O20 0.00062 0.00229 -0.00378
O21 0.00137 0.00285 0.00502
O22 0.00475 -0.00279 -0.00134
O23 -0.00434 0.00576 -0.00194
O24 0.00247 -0.00520 0.00004
K1 0.00330 -0.00082 -0.00333
K2 -0.00079 -0.00230 0.00515
K3 0.00145 -0.00010 0.00220
V1 0.00223 -0.00149 -0.00529
V2 -0.00256 0.00027 -0.00387
V3 0.00254 0.00054 -0.00592
V4 -0.00566 0.00953 -0.00295
V5 0.00011 0.00217 -0.00337
V6 0.00049 -0.00470 0.00609
V7 0.00663 0.06048 0.06464
V8 0.00298 -0.00428 -0.00386
Rb1 -0.00005 -0.00003 -0.00108
Ag1 0.00019 0.00012 -0.00152
Ag2 -0.00048 -0.00029 0.00047
Ag3 -0.00560 -0.00430 0.00145
Au1 -0.00027 0.00179 -0.00047

O16 moved by 0.00295 0.00000 -0.01471
O1 -0.00600 -0.01649 -0.00317
O2 -0.00310 -0.00344 -0.00466
O3 0.00350 0.00018 -0.00370
O4 -0.00058 0.00455 -0.00502
O5 -0.00423 0.00025 -0.00251
O6 0.00396 0.00010 0.00048
O7 -0.00479 0.00007 -0.00212
O8 0.00229 0.00398 -0.00545
O9 -0.00350 -0.00188 -0.00381
O10 0.00222 0.00305 -0.00027
O11 -0.00228 0.00320 -0.00140
O12 0.00151 -0.00256 -0.00092
O13 0.00180 0.00122 -0.00183
O14 -0.00259 0.00324 0.00528
O15 0.00016 -0.00297 -0.00155
O16 0.01519 0.06089 0.06427
O17 -0.00476 -0.00005 -0.00027
O18 0.00261 -0.00095 0.00178
O19 0.00731 0.01415 0.01206
O20 -0.00152 -0.00236 0.00319
O21 0.00631 -0.00181 -0.00154
O22 -0.00991 0.00174 0.00082
O23 -0.00051 0.00236 0.00168
O24 0.00205 -0.00464 -0.00086
K1 -0.00202 -0.00079 0.00135
K2 -0.00070 0.00077 -0.00363
K3 -0.00144 0.00031 -0.00222
V1 0.00107 0.00112 0.00657
V2 -0.00227 -0.00018 0.00680
V3 0.00231 -0.00049 0.00306
V4 0.00357 -0.00687 0.00515
V5 0.00194 0.00043 0.00105
V6 0.00000 0.00057 -0.00822
V7 -0.00766 -0.06827 -0.06415
V8 -0.00638 0.00392 0.00269
Rb1 0.00005 -0.00006 0.00109
Ag1 0.00070 0.00003 0.00018
Ag2 -0.00039 0.00045 0.00089
Ag3 0.00580 0.00553 -0.00158
Au1 0.00027 0.00175 0.00048

O18 moved by 0.01104 -0.01015 0.00001
O1 0.00283 -0.00233 -0.00341
O2 -0.00293 -0.00193 -0.00110
O3 0.00335 -0.00193 0.00099
O4 -0.00155 0.00125 0.00114
O5 -0.00501 -0.00013 -0.00136
O6 0.00412 0.00011 0.00143
O7 -0.00539 0.00031 -0.00215
O8 -0.00376 -0.00151 -0.00423
O9 -0.00163 -0.00357 0.00081
O10 0.00217 0.00376 0.00077
O11 -0.00199 0.00236 -0.00046
O12 0.00113 -0.00199 -0.00068
O13 0.00091 0.00321 0.00281
O14 -0.00820 0.02489 0.03405
O15 0.00136 0.00296 0.00146
O16 0.00036 -0.00217 -0.00079
O17 0.00494 -0.00286 0.00494
O18 -0.39142 0.04547 -0.07901
O19 0.00271 -0.00217 0.00014
O20 0.01148 0.02245 -0.03517
O21 -0.00380 -0.00102 0.00337
O22 0.00763 0.00181 -0.00359
O23 0.02263 -0.01960 0.00895
O24 0.00195 -0.00909 -0.00278
K1 -0.00088 -0.00035 -0.00313
K2 -0.00216 0.00085 0.00115
K3 -0.00302 -0.00672 0.00126
V1 0.00302 0.00106 0.00118
V2 -0.00148 0.00120 0.00086
V3 0.00284 -0.00108 -0.00301
V4 0.00838 -0.00382 -0.00939
V5 -0.00410 0.00532 -0.00149
V6 0.35015 -0.03895 0.08036
V7 -0.00597 0.00200 0.00120
V8 0.00516 -0.01131 0.01162
Rb1 -0.00018 -0.00027 -0.00045
Ag1 0.00010 -0.00006 0.00072
Ag2 -0.00140 -0.00028 -0.00525
Ag3 0.00770 -0.00776 -0.00162
Au1 -0.00005 0.00186 -0.00013

O18 moved by -0.01104 0.01015 -0.00001
O1 -0.00192 0.00232 0.00405
O2 -0.00312 -0.00153 0.00071
O3 0.00272 -0.00152 -0.00061
O4 -0.00079 0.00266 -0.00278
O5 -0.00265 0.00122 -0.00220
O6 0.00493 0.00006 0.00127
O7 -0.00364 -0.00014 -0.00054
O8 0.00988 0.00215 0.00487
O9 -0.00288 -0.00617 0.00001
O10 0.00191 0.00195 0.00048
O11 -0.00210 0.00332 -0.00078
O12 0.00147 -0.00208 -0.00024
O13 0.00142 0.00077 -0.00108
O14 0.00615 -0.02446 -0.03107
O15 -0.00391 -0.00698 -0.00056
O16 0.00455 0.01036 0.00104
O17 -0.01126 0.00354 -0.00577
O18 0.37801 -0.05164 0.07327
O19 -0.00116 0.00210 -0.00241
O20 -0.01229 -0.02210 0.03391
O21 0.01134 0.00210 0.00019
O22 -0.01229 -0.00303 0.00321
O23 -0.02627 0.02682 -0.00874
O24 0.00253 -0.00064 0.00198
K1 0.00212 -0.00123 0.00114
K2 0.00090 -0.00245 0.00082
K3 0.00289 0.00692 -0.00125
V1 0.00030 -0.00151 0.00004
V2 -0.00333 -0.00108 0.00201
V3 0.00201 0.00113 0.00009
V4 -0.01011 0.00631 0.01163
V5 0.00614 -0.00287 -0.00077
V6 -0.33081 0.03801 -0.07741
V7 0.00547 -0.00620 0.00094
V8 -0.00836 0.01073 -0.01267
Rb1 0.00017 0.00017 0.00044
Ag1 0.00077 0.00021 -0.00207
Ag2 0.00044 0.00050 0.00660
Ag3 -0.00926 0.01058 0.00213
Au1 0.00004 0.00167 0.00013

O18 moved by 0.01104 0.01015 0.00001
O1 0.00113 0.00006 -0.00151
O2 -0.00297 -0.00189 -0.00069
O3 0.00344 -0.00188 0.00108
O4 -0.00180 0.00001 0.00254
O5 -0.00582 -0.00006 -0.00132
O6 0.00398 -0.00004 0.00155
O7 -0.00548 0.00010 -0.00222
O8 -0.00101 -0.00129 -0.00247
O9 -0.00145 -0.00240 0.00109
O10 0.00229 0.00413 0.00089
O11 -0.00204 0.00208 -0.00040
O12 0.00064 -0.00027 -0.00259
O13 0.00085 0.00358 0.00335
O14 0.00077 0.01885 0.03114
O15 0.00377 0.00536 0.00279
O16 0.00416 0.00848 0.00048
O17 -0.00085 -0.00238 0.00022
O18 -0.40125 -0.05688 -0.08011
O19 0.00144 0.00072 -0.00306
O20 0.01778 0.01745 -0.02767
O21 -0.00003 -0.00074 0.00047
O22 0.00654 -0.00186 -0.00236
O23 -0.01302 -0.05117 0.00487
O24 -0.00150 -0.00140 0.00156
K1 -0.00056 -0.00053 -0.00301
K2 -0.00159 0.00010 0.00166
K3 0.00767 0.00986 -0.00308
V1 0.00431 -0.00149 0.00140
V2 -0.00105 0.00184 -0.00010
V3 0.00298 -0.00132 -0.00347
V4 0.00892 -0.00336 -0.00908
V5 0.00056 -0.00145 0.00018
V6 0.38620 0.05887 0.07737
V7 -0.00576 -0.00482 0.00160
V8 0.00021 -0.01227 0.01163
Rb1 -0.00034 -0.00029 -0.00076
Ag1 -0.00021 0.00034 0.00069
Ag2 -0.00097 0.00162 -0.00660
Ag3 -0.00994 0.01252 0.00399
Au1 0.00001 0.00180 -0.00004

O18 moved by -0.01104 -0.01015 -0.00001
O1 -0.00021 -0.00010 0.00218
O2 -0.00308 -0.00157 0.00031
O3 0.00262 -0.00159 -0.00067
O4 -0.00053 0.00394 -0.00423
O5 -0.00181 0.00115 -0.00223
O6 0.00508 0.00021 0.00115
O7 -0.00354 0.00008 -0.00047
O8 0.00721 0.00193 0.00314
O9 -0.00309 -0.00745 -0.00027
O10 0.00179 0.00156 0.00036
O11 -0.00204 0.00362 -0.00085
O12 0.00197 -0.00383 0.00172
O13 0.00148 0.00038 -0.00165
O14 -0.00229 -0.01891 -0.02867
O15 -0.00642 -0.00950 -0.00195
O16 0.00064 -0.00042 -0.00023
O17 -0.00539 0.00305 -0.00097
O18 0.38673 0.06040 0.07452
O19 0.00015 -0.00086 0.00075
O20 -0.01843 -0.01743 0.02684
O21 0.00755 0.00181 0.00313
O22 -0.01127 0.00069 0.00197
O23 0.00765 0.05798 -0.00512
O24 0.00602 -0.00832 -0.00236
K1 0.00181 -0.00107 0.00102
K2 0.00033 -0.00169 0.00032
K3 -0.00851 -0.01085 0.00343
V1 -0.00101 0.00108 -0.00025
V2 -0.00379 -0.00176 0.00299
V3 0.00185 0.00140 0.00056
V4 -0.01083 0.00596 0.01132
V5 0.00145 0.00395 -0.00236
V6 -0.36534 -0.06510 -0.07395
V7 0.00536 0.00072 0.00053
V8 -0.00333 0.01187 -0.01276
Rb1 0.00033 0.00019 0.00075
Ag1 0.00108 -0.00019 -0.00207
Ag2 0.00000 -0.00154 0.00801
Ag3 0.00983 -0.01157 -0.00400
Au1 -0.00002 0.00174 0.00004

O18 moved by -0.00295 0.00000 0.01471
O1 0.00072 -0.00038 0.00012
O2 -0.00351 0.00051 0.00373
O3 0.00266 -0.00375 0.00389
O4 -0.00174 -0.00011 0.00317
O5 -0.00334 0.00078 -0.00106
O6 0.00479 0.00005 0.00222
O7 -0.00602 0.00015 -0.00274
O8 0.00472 0.00245 0.00297
O9 -0.00212 -0.00313 0.00107
O10 0.00202 0.00323 0.00135
O11 -0.00198 0.00260 0.00006
O12 0.00188 -0.00474 0.00187
O13 0.00051 0.00381 0.00400
O14 0.01154 -0.00128 0.00001
O15 0.00071 -0.00074 0.00033
O16 0.00337 0.00521 -0.00117
O17 -0.00146 -0.00158 -0.00174
O18 0.00626 -0.00016 -0.05171
O19 0.00230 0.00350 -0.00785
O20 -0.00734 0.00453 -0.01371
O21 -0.00057 -0.00116 0.00397
O22 -0.00857 -0.00163 -0.00039
O23 0.00403 0.00313 -0.00147
O24 -0.00237 0.00533 0.00392
K1 0.00032 -0.00069 -0.00158
K2 -0.00040 -0.00048 0.00134
K3 -0.00317 -0.00448 0.00328
V1 0.00106 0.00291 -0.00245
V2 -0.00225 0.00021 -0.00337
V3 0.00341 0.00013 -0.00545
V4 -0.00176 -0.00164 -0.00397
V5 0.00001 -0.00671 0.00142
V6 -0.00500 -0.00750 0.04728
V7 0.00258 -0.00382 0.00637
V8 0.00092 -0.00209 -0.00075
Rb1 -0.00012 -0.00009 -0.00125
Ag1 0.00119 -0.00001 -0.00207
Ag2 0.00149 -0.00006 0.00754
Ag3 -0.00462 0.00591 0.00331
Au1 -0.00018 0.00180 -0.00051

O18 moved by 0.00295 0.00000 -0.01471
O1 0.00018 0.00035 0.00052
O2 -0.00255 -0.00398 -0.00412
O3 0.00340 0.00029 -0.00351
O4 -0.00058 0.00408 -0.00488
O5 -0.00428 0.00032 -0.00251
O6 0.00425 0.00012 0.00047
O7 -0.00293 0.00002 0.00015
O8 0.00153 -0.00171 -0.00213
O9 -0.00241 -0.00670 -0.00024
O10 0.00208 0.00247 -0.00010
O11 -0.00212 0.00310 -0.00131
O12 0.00073 0.00060 -0.00273
O13 0.00183 0.00012 -0.00234
O14 -0.01274 0.00119 0.00214
O15 -0.00335 -0.00338 0.00055
O16 0.00147 0.00293 0.00143
O17 -0.00482 0.00230 0.00105
O18 0.00249 -0.00116 0.05414
O19 -0.00074 -0.00363 0.00564
O20 0.00665 -0.00457 0.01320
O21 0.00826 0.00232 -0.00051
O22 0.00388 0.00046 -0.00005
O23 -0.00888 0.00553 0.00104
O24 0.00702 -0.01534 -0.00485
K1 0.00095 -0.00092 -0.00036
K2 -0.00085 -0.00113 0.00063
K3 0.00315 0.00467 -0.00334
V1 0.00222 -0.00329 0.00366
V2 -0.00261 -0.00013 0.00628
V3 0.00137 -0.00005 0.00256
V4 -0.00032 0.00420 0.00622
V5 0.00199 0.00933 -0.00374
V6 0.00094 0.00295 -0.05045
V7 -0.00304 -0.00035 -0.00428
V8 -0.00422 0.00171 -0.00048
Rb1 0.00012 0.00001 0.00125
Ag1 -0.00030 0.00016 0.00070
Ag2 -0.00260 0.00025 -0.00685
Ag3 0.00469 -0.00485 -0.00336
Au1 0.00018 0.00174 0.00051

K1 moved by 0.01104 -0.01015 0.00001
O1 0.00276 -0.00175 -0.00138
O2 -0.00300 -0.00138 0.00039
O3 0.00446 -0.00399 0.00077
O4 -0.00439 0.00437 0.00002
O5 -0.00309 -0.00102 -0.00132
O6 0.00315 0.00049 0.00100
O7 -0.00480 -0.00001 -0.00151
O8 0.00814 -0.01646 -0.00281
O9 -0.00711 -0.00245 0.00037
O10 0.00225 0.00137 -0.00158
O11 -0.00178 0.00229 -0.00026
O12 0.00067 -0.00388 0.00011
O13 0.00132 0.00180 0.00069
O14 -0.00196 0.00080 0.00446
O15 -0.00123 -0.00165 0.00038
O16 0.00105 0.00265 0.00187
O17 -0.00314 0.00028 -0.00044
O18 0.00063 -0.00033 -0.00043
O19 0.00072 -0.00089 -0.00019
O20 -0.00012 0.00067 -0.00167
O21 0.00359 0.00067 0.00180
O22 -0.00237 -0.00052 0.00017
O23 -0.00108 0.00241 -0.00095
O24 0.00236 -0.00549 -0.00040
K1 -0.02334 0.03843 -0.00444
K2 -0.00086 -0.00072 0.00082
K3 0.00010 -0.00041 0.00027
V1 -0.00248 0.00390 0.00035
V2 0.00070 0.00081 -0.00250
V3 0.00223 0.00360 -0.00054
V4 0.02381 -0.02058 0.00070
V5 0.00121 0.00212 -0.00136
V6 0.00496 -0.00445 0.01046
V7 0.00047 0.00243 -0.00041
V8 -0.00126 -0.00115 -0.00003
Rb1 0.00023 -0.00066 -0.00020
Ag1 0.00038 -0.00199 -0.00017
Ag2 -0.00033 0.00002 0.00074
Ag3 -0.00051 -0.00160 -0.00431
Au1 -0.00235 0.00228 0.00155

K1 moved by -0.01104 0.01015 -0.00001
O1 -0.00186 0.00168 0.00201
O2 -0.00306 -0.00209 -0.00079
O3 0.00162 0.00052 -0.00036
O4 0.00193 -0.00021 -0.00174
O5 -0.00451 0.00220 -0.00226
O6 0.00590 -0.00032 0.00168
O7 -0.00423 0.00018 -0.00118
O8 -0.00107 0.01584 0.00335
O9 0.00248 -0.00739 0.00044
O10 0.00186 0.00430 0.00284
O11 -0.00233 0.00345 -0.00100
O12 0.00191 -0.00015 -0.00100
O13 0.00100 0.00217 0.00102
O14 0.00007 -0.00050 -0.00235
O15 -0.00137 -0.00246 0.00051
O16 0.00380 0.00548 -0.00159
O17 -0.00311 0.00039 -0.00028
O18 0.00398 -0.00084 0.00088
O19 0.00085 0.00077 -0.00207
O20 -0.00078 -0.00070 0.00103
O21 0.00405 0.00042 0.00177
O22 -0.00223 -0.00066 -0.00059
O23 -0.00378 0.00582 0.00070
O24 0.00217 -0.00433 -0.00042
K1 0.02434 -0.03931 0.00315
K2 -0.00039 -0.00089 0.00115
K3 -0.00010 0.00062 -0.00027
V1 0.00582 -0.00444 0.00086
V2 -0.00558 -0.00078 0.00549
V3 0.00258 -0.00350 -0.00241
V4 -0.02575 0.02310 0.00151
V5 0.00080 0.00043 -0.00092
V6 -0.00449 0.00019 -0.01275
V7 -0.00099 -0.00656 0.00255
V8 -0.00206 0.00076 -0.00116
Rb1 -0.00023 0.00059 0.00022
Ag1 0.00049 0.00213 -0.00119
Ag2 -0.00055 0.00013 0.00062
Ag3 0.00048 0.00266 0.00424
Au1 0.00235 0.00130 -0.00164

K1 moved by 0.01104 0.01015 0.00001
O1 0.00258 0.00258 -0.00301
O2 -0.00303 -0.00119 0.00035
O3 0.00375 0.00035 0.00145
O4 0.00021 0.00387 -0.00171
O5 -0.00043 0.01362 -0.00566
O6 0.00447 0.00002 0.00156
O7 -0.00539 -0.00010 -0.00175
O8 0.00374 0.00464 0.00138
O9 -0.00402 -0.00064 0.00077
O10 0.00273 0.00467 -0.00071
O11 -0.00229 0.00325 -0.00015
O12 -0.00140 -0.00325 -0.00014
O13 0.00162 0.00151 -0.00022
O14 0.00098 0.00320 0.00247
O15 -0.00117 -0.00159 0.00042
O16 0.00166 0.00469 0.00197
O17 -0.00356 0.00023 -0.00053
O18 0.00128 -0.00050 -0.00014
O19 0.00046 -0.00107 0.00031
O20 0.00024 0.00065 -0.00111
O21 0.00389 0.00053 0.00186
O22 -0.00473 -0.00128 -0.00075
O23 -0.00043 0.00795 0.00122
O24 0.00229 -0.00535 -0.00044
K1 -0.03091 -0.04798 0.00053
K2 -0.00084 -0.00092 0.00068
K3 0.00031 0.00088 -0.00029
V1 0.02586 0.02119 0.00379
V2 -0.00194 -0.00183 0.00019
V3 0.00399 -0.00127 0.00574
V4 -0.00523 -0.00596 0.00051
V5 0.00187 0.00240 -0.00111
V6 0.00020 -0.00893 0.00144
V7 0.00666 -0.00038 -0.00481
V8 -0.00156 -0.00111 -0.00033
Rb1 0.00001 0.00038 0.00030
Ag1 0.00076 0.00278 -0.00072
Ag2 -0.00033 0.00015 0.00087
Ag3 -0.00152 0.00135 0.00209
Au1 -0.00079 0.00246 -0.00634

K1 moved by -0.01104 -0.01015 -0.00001
O1 -0.00119 -0.00206 0.00345
O2 -0.00303 -0.00226 -0.00073
O3 0.00256 -0.00345 -0.00089
O4 -0.00257 0.00009 0.00006
O5 -0.00813 -0.01371 0.00243
O6 0.00455 0.00014 0.00112
O7 -0.00365 0.00027 -0.00095
O8 0.00255 -0.00392 -0.00065
O9 -0.00048 -0.00910 0.00005
O10 0.00137 0.00107 0.00196
O11 -0.00181 0.00243 -0.00111
O12 0.00406 -0.00085 -0.00075
O13 0.00071 0.00244 0.00190
O14 -0.00257 -0.00331 -0.00022
O15 -0.00143 -0.00250 0.00047
O16 0.00320 0.00352 -0.00168
O17 -0.00270 0.00044 -0.00019
O18 0.00331 -0.00068 0.00058
O19 0.00110 0.00092 -0.00254
O20 -0.00113 -0.00067 0.00044
O21 0.00375 0.00057 0.00171
O22 0.00010 0.00010 0.00032
O23 -0.00449 0.00021 -0.00165
O24 0.00225 -0.00449 -0.00038
K1 0.03205 0.04636 -0.00282
K2 -0.00042 -0.00070 0.00129
K3 -0.00031 -0.00065 0.00028
V1 -0.02247 -0.02142 -0.00249
V2 -0.00288 0.00196 0.00267
V3 0.00087 0.00130 -0.00854
V4 0.00317 0.00842 0.00173
V5 0.00016 0.00019 -0.00116
V6 0.00035 0.00471 -0.00346
V7 -0.00705 -0.00382 0.00678
V8 -0.00175 0.00069 -0.00086
Rb1 -0.00001 -0.00045 -0.00030
Ag1 0.00014 -0.00265 -0.00063
Ag2 -0.00054 0.00000 0.00049
Ag3 0.00154 -0.00025 -0.00208
Au1 0.00084 0.00111 0.00636

K1 moved by -0.00295 0.00000 0.01471
O1 -0.00244 0.00090 0.00989
O2 -0.00257 -0.00343 -0.00385
O3 0.00258 -0.00194 0.00694
O4 -0.00004 -0.00201 0.00472
O5 -0.00574 -0.00387 0.00105
O6 0.00507 0.00040 0.00149
O7 -0.00574 0.00021 -0.00216
O8 0.00149 0.00451 0.00328
O9 -0.00145 -0.00421 0.00283
O10 0.00108 0.00115 -0.00190
O11 -0.00082 0.00133 -0.00096
O12 0.00229 -0.00258 0.00121
O13 0.00189 -0.00103 -0.00414
O14 -0.00268 0.00275 0.00949
O15 -0.00142 -0.00210 -0.00071
O16 0.00576 0.00612 -0.00206
O17 -0.00382 0.00017 -0.00179
O18 -0.00009 -0.00055 -0.00081
O19 0.00156 0.00158 -0.00484
O20 0.00051 0.00294 -0.00594
O21 0.00283 0.00107 0.00010
O22 -0.00143 -0.00087 0.00027
O23 -0.00207 0.00774 0.00410
O24 0.00219 -0.00467 -0.00154
K1 0.00685 0.00424 -0.04869
K2 -0.00088 -0.00070 0.00303
K3 0.00000 -0.00025 0.00020
V1 -0.00083 -0.00228 -0.01180
V2 -0.00473 0.00362 0.00428
V3 0.00615 0.00599 0.00579
V4 -0.00268 0.00446 -0.01169
V5 0.00112 0.00218 0.00453
V6 0.00879 -0.01292 0.00964
V7 -0.00481 -0.00837 0.00377
V8 -0.00108 -0.00115 0.00542
Rb1 -0.00002 0.00048 0.00042
Ag1 0.00030 -0.00036 -0.00228
Ag2 -0.00028 -0.00004 0.00203
Ag3 -0.00075 0.00534 0.00430
Au1 -0.00406 -0.00385 0.01637

K1 moved by 0.00295 0.00000 -0.01471
O1 0.00352 -0.00079 -0.00938
O2 -0.00349 -0.00003 0.00347
O3 0.00357 -0.00143 -0.00638
O4 -0.00235 0.00598 -0.00628
O5 -0.00197 0.00490 -0.00465
O6 0.00398 -0.00023 0.00120
O7 -0.00330 -0.00004 -0.00053
O8 0.00479 -0.00386 -0.00251
O9 -0.00305 -0.00562 -0.00202
O10 0.00305 0.00456 0.00315
O11 -0.00328 0.00437 -0.00029
O12 0.00030 -0.00152 -0.00209
O13 0.00043 0.00499 0.00583
O14 0.00108 -0.00286 -0.00732
O15 -0.00118 -0.00201 0.00160
O16 -0.00097 0.00202 0.00235
O17 -0.00242 0.00050 0.00108
O18 0.00472 -0.00062 0.00125
O19 0.00001 -0.00171 0.00260
O20 -0.00140 -0.00298 0.00530
O21 0.00481 0.00002 0.00347
O22 -0.00321 -0.00031 -0.00071
O23 -0.00307 0.00037 -0.00489
O24 0.00235 -0.00517 0.00072
K1 -0.00518 -0.00590 0.04656
K2 -0.00037 -0.00091 -0.00106
K3 0.00000 0.00047 -0.00020
V1 0.00415 0.00184 0.01297
V2 -0.00017 -0.00349 -0.00139
V3 -0.00121 -0.00584 -0.00863
V4 0.00061 -0.00188 0.01393
V5 0.00088 0.00040 -0.00680
V6 -0.00850 0.00881 -0.01187
V7 0.00445 0.00430 -0.00166
V8 -0.00222 0.00075 -0.00663
Rb1 0.00002 -0.00055 -0.00043
Ag1 0.00058 0.00052 0.00092
Ag2 -0.00060 0.00019 -0.00067
Ag3 0.00077 -0.00440 -0.00438
Au1 0.00387 0.00714 -0.01564

K3 moved by 0.01104 -0.01015 0.00001
O1 -0.00002 -0.00016 0.00284
O2 -0.00273 -0.00215 -0.00062
O3 0.00316 -0.00103 -0.00104
O4 -0.00119 0.00137 -0.00016
O5 -0.00518 0.00079 -0.00234
O6 0.00446 0.00002 0.00124
O7 -0.00487 0.00012 -0.00144
O8 0.00321 0.00044 0.00075
O9 -0.00314 -0.00574 0.00152
O10 0.00205 0.00326 0.00061
O11 -0.00206 0.00235 -0.00069
O12 0.00256 -0.00402 -0.00218
O13 0.00098 0.00261 0.00172
O14 0.00114 -0.00188 -0.00025
O15 -0.00042 -0.00503 -0.00017
O16 -0.00142 0.00606 0.00058
O17 -0.00515 0.00101 -0.00096
O18 0.00326 -0.00320 0.00121
O19 -0.00128 0.00159 -0.00173
O20 0.00128 -0.00276 0.00046
O21 0.00328 0.00042 0.00144
O22 0.00144 -0.01458 -0.00475
O23 -0.00401 0.00101 0.00049
O24 0.00184 -0.00525 0.00066
K1 0.00071 -0.00133 -0.00072
K2 -0.00031 -0.00156 0.00080
K3 -0.02566 0.04093 -0.00268
V1 0.00459 -0.00150 0.01019
V2 -0.00217 0.00085 0.00143
V3 0.00311 -0.00092 -0.00114
V4 -0.00075 0.00421 -0.00003
V5 0.00608 0.00047 -0.00528
V6 -0.00391 0.00356 -0.00143
V7 0.02420 -0.02357 0.00241
V8 -0.00190 0.00483 0.00069
Rb1 -0.00026 0.00006 -0.00014
Ag1 0.00024 -0.00097 -0.00332
Ag2 -0.00139 0.00000 0.00169
Ag3 0.00010 -0.00204 0.00023
Au1 0.00011 0.00175 0.00010

K3 moved by -0.01104 0.01015 -0.00001
O1 0.00118 -0.00027 -0.00204
O2 -0.00332 -0.00133 0.00021
O3 0.00290 -0.00242 0.00141
O4 -0.00114 0.00259 -0.00153
O5 -0.00245 0.00030 -0.00123
O6 0.00458 0.00015 0.00145
O7 -0.00417 0.00005 -0.00125
O8 0.00301 0.00023 -0.00004
O9 -0.00139 -0.00406 -0.00071
O10 0.00205 0.00245 0.00064
O11 -0.00204 0.00335 -0.00056
O12 0.00007 -0.00015 0.00129
O13 0.00135 0.00137 0.00000
O14 -0.00273 0.00176 0.00255
O15 -0.00221 0.00092 0.00098
O16 0.00636 0.00210 -0.00032
O17 -0.00111 -0.00034 0.00025
O18 0.00137 0.00195 -0.00075
O19 0.00307 -0.00200 -0.00056
O20 -0.00220 0.00271 -0.00112
O21 0.00433 0.00068 0.00213
O22 -0.00694 0.01461 0.00464
O23 -0.00081 0.00707 -0.00075
O24 0.00270 -0.00462 -0.00146
K1 0.00053 -0.00028 -0.00125
K2 -0.00095 -0.00005 0.00116
K3 0.02590 -0.04113 0.00208
V1 -0.00131 0.00116 -0.00886
V2 -0.00268 -0.00075 0.00147
V3 0.00175 0.00098 -0.00176
V4 -0.00122 -0.00169 0.00226
V5 -0.00403 0.00214 0.00290
V6 0.00432 -0.00763 -0.00071
V7 -0.02467 0.01933 -0.00022
V8 -0.00134 -0.00520 -0.00180
Rb1 0.00025 -0.00014 0.00014
Ag1 0.00065 0.00112 0.00199
Ag2 0.00051 0.00013 -0.00032
Ag3 -0.00009 0.00313 -0.00023
Au1 -0.00011 0.00179 -0.00009

K3 moved by -0.00295 0.00000 0.01471
O1 -0.00114 0.00242 0.00833
O2 -0.00243 -0.00498 -0.00592
O3 0.00363 0.00153 -0.00554
O4 -0.00061 0.00361 -0.00430
O5 -0.00656 0.00036 -0.00261
O6 0.00377 0.00004 0.00016
O7 -0.00527 0.00013 -0.00253
O8 0.00346 -0.00007 0.00060
O9 -0.00006 -0.00319 -0.00104
O10 0.00196 0.00295 -0.00034
O11 -0.00213 0.00275 -0.00159
O12 -0.00090 0.00139 -0.00055
O13 0.00172 0.00035 -0.00261
O14 -0.00094 0.00322 0.00854
O15 -0.00361 -0.00548 -0.00003
O16 0.00354 0.00505 0.00228
O17 -0.00280 0.00073 -0.00013
O18 0.00034 -0.00541 0.00378
O19 0.00075 -0.00341 0.00614
O20 -0.00208 -0.00247 0.00754
O21 0.00109 0.00074 0.00095
O22 -0.00437 0.00433 0.00330
O23 -0.00129 0.00311 0.00201
O24 0.00443 -0.00661 -0.00184
K1 0.00056 -0.00124 -0.00081
K2 -0.00069 -0.00037 0.00118
K3 0.00373 0.00020 -0.03169
V1 0.00948 -0.01096 0.01058
V2 -0.00175 0.00097 0.00727
V3 0.00310 -0.00090 0.00439
V4 -0.00369 -0.00315 0.00358
V5 -0.00162 0.00564 0.00134
V6 -0.00197 -0.00466 -0.01420
V7 -0.00238 0.00049 -0.01210
V8 0.00602 0.01044 0.00928
Rb1 -0.00022 -0.00004 0.00174
Ag1 -0.00023 0.00286 0.00232
Ag2 -0.00110 -0.00265 0.00364
Ag3 -0.00007 0.00053 -0.00171
Au1 0.00033 0.00177 0.00060

V1 moved by 0.01104 -0.01015 0.00001
O1 0.02115 -0.05440 -0.03396
O2 -0.00308 -0.00004 0.00312
O3 0.03817 -0.03611 0.00602
O4 -0.00004 0.00641 0.00021
O5 0.36018 -0.00827 0.03547
O6 0.00526 0.00444 0.00645
O7 -0.00249 0.00076 -0.00338
O8 -0.00149 0.00403 0.00020
O9 -0.00895 0.00482 0.00094
O10 0.00130 0.00157 -0.00035
O11 0.00682 -0.00063 0.00510
O12 0.20805 -0.40995 0.06200
O13 0.00082 0.00116 -0.00027
O14 -0.00303 -0.00159 -0.00191
O15 -0.00157 -0.00164 -0.00010
O16 0.00302 0.00802 0.00158
O17 -0.00340 0.00036 -0.00009
O18 0.00432 0.00139 -0.00192
O19 -0.00026 -0.00315 0.00465
O20 -0.00025 -0.00035 -0.00082
O21 0.00236 0.00098 0.00153
O22 -0.00835 0.00266 -0.00074
O23 0.00099 -0.00043 0.00124
O24 0.00303 -0.00687 0.00053
K1 -0.00100 0.00614 -0.00177
K2 -0.00122 -0.00067 0.00065
K3 0.00423 0.00016 0.01392
V1 -0.67064 0.54036 -0.06388
V2 -0.01029 -0.00681 -0.01457
V3 -0.00058 -0.00129 0.00709
V4 0.00540 -0.00808 0.00271
V5 0.00180 0.00455 -0.00363
V6 -0.00573 0.00090 0.00334
V7 0.01230 -0.01634 -0.02609
V8 0.00050 -0.00124 -0.00162
Rb1 0.00617 -0.00124 -0.00766
Ag1 0.03449 -0.03482 -0.00140
Ag2 -0.00001 -0.00037 0.00118
Ag3 0.00158 -0.00052 -0.00103
Au1 0.00042 0.00610 0.00726

V1 moved by -0.01104 0.01015 -0.00001
O1 -0.02040 0.05433 0.03265
O2 -0.00297 -0.00353 -0.00368
O3 -0.03223 0.03261 -0.00431
O4 -0.00233 -0.00236 -0.00214
O5 -0.34887 0.01542 -0.03659
O6 0.00358 -0.00434 -0.00398
O7 -0.00612 -0.00053 0.00069
O8 0.00767 -0.00351 0.00060
O9 0.00462 -0.01434 -0.00008
O10 0.00269 0.00377 0.00158
O11 -0.01105 0.00651 -0.00643
O12 -0.21819 0.44027 -0.06909
O13 0.00140 0.00295 0.00227
O14 0.00140 0.00166 0.00446
O15 -0.00105 -0.00253 0.00101
O16 0.00174 -0.00009 -0.00133
O17 -0.00279 0.00031 -0.00060
O18 0.00029 -0.00259 0.00242
O19 0.00185 0.00311 -0.00704
O20 -0.00068 0.00029 0.00026
O21 0.00532 0.00011 0.00204
O22 0.00432 -0.00382 0.00057
O23 -0.00588 0.00864 -0.00149
O24 0.00147 -0.00286 -0.00138
K1 0.00240 -0.00753 -0.00018
K2 -0.00002 -0.00094 0.00134
K3 -0.00425 0.00000 -0.01421
V1 0.66903 -0.58240 0.06996
V2 0.00572 0.00687 0.01786
V3 0.00484 0.00209 -0.01096
V4 -0.00739 0.01033 -0.00051
V5 0.00013 -0.00219 0.00128
V6 0.00628 -0.00520 -0.00568
V7 -0.01371 0.01262 0.02857
V8 -0.00387 0.00096 0.00042
Rb1 -0.00625 0.00109 0.00789
Ag1 -0.03383 0.03521 0.00003
Ag2 -0.00089 0.00052 0.00015
Ag3 -0.00159 0.00164 0.00095
Au1 -0.00038 -0.00260 -0.00732

V1 moved by 0.01104 0.01015 0.00001
O1 0.06004 0.06791 0.06836
O2 -0.00330 -0.00851 -0.00920
O3 0.09644 0.06522 -0.06923
O4 -0.00664 -0.00227 0.00026
O5 0.43416 0.09829 0.03290
O6 0.00282 -0.00041 -0.00413
O7 0.00803 0.00188 0.00137
O8 -0.00369 -0.00287 0.00272
O9 0.00302 -0.00586 -0.00029
O10 -0.00526 -0.01344 -0.00013
O11 -0.00152 -0.00589 -0.01195
O12 0.00023 0.19224 -0.02712
O13 -0.00349 0.00767 0.01205
O14 -0.00662 0.00049 0.00459
O15 -0.00243 -0.00516 0.00090
O16 -0.00129 -0.00253 -0.00109
O17 -0.00099 0.00094 0.00034
O18 0.00436 -0.00116 0.00232
O19 0.00137 0.00380 -0.00690
O20 -0.00193 -0.00132 0.00162
O21 0.00480 0.00059 0.00178
O22 0.01264 0.00163 0.00606
O23 -0.00439 -0.00089 0.00588
O24 0.00193 -0.00141 -0.00105
K1 0.02232 0.02305 0.00001
K2 0.00048 -0.00061 0.00231
K3 -0.00155 -0.00347 -0.00182
V1 -0.59868 -0.47097 0.01162
V2 0.00186 0.01697 0.01121
V3 -0.00797 0.03478 -0.05368
V4 0.00890 0.00621 -0.00110
V5 -0.00260 -0.00669 -0.00393
V6 0.00073 0.00423 -0.00699
V7 -0.02605 0.01178 0.02699
V8 -0.00400 0.00585 0.00126
Rb1 0.00102 -0.00409 0.00068
Ag1 0.00746 -0.01287 -0.00321
Ag2 -0.00116 -0.00019 -0.00023
Ag3 0.00141 0.00121 -0.00315
Au1 0.00950 0.00590 0.00997

V1 moved by -0.01104 -0.01015 -0.00001
O1 -0.05892 -0.07005 -0.07152
O2 -0.00276 0.00503 0.00879
O3 -0.09354 -0.07268 0.07669
O4 0.00442 0.00618 -0.00192
O5 -0.41259 -0.09747 -0.03292
O6 0.00633 0.00063 0.00694
O7 -0.01697 -0.00165 -0.00413
O8 0.00988 0.00363 -0.00199
O9 -0.00766 -0.00395 0.00114
O10 0.00927 0.01903 0.00134
O11 -0.00254 0.01131 0.01051
O12 -0.00026 -0.19268 0.02577
O13 0.00580 -0.00371 -0.01038
O14 0.00513 -0.00068 -0.00233
O15 -0.00019 0.00104 -0.00004
O16 0.00607 0.01055 0.00132
O17 -0.00524 -0.00027 -0.00106
O18 0.00034 0.00000 -0.00189
O19 0.00022 -0.00384 0.00451
O20 0.00101 0.00128 -0.00226
O21 0.00283 0.00052 0.00176
O22 -0.01712 -0.00274 -0.00638
O23 -0.00045 0.00893 -0.00600
O24 0.00259 -0.00838 0.00022
K1 -0.02111 -0.02489 -0.00210
K2 -0.00173 -0.00100 -0.00031
K3 0.00159 0.00373 0.00192
V1 0.57827 0.47395 -0.01702
V2 -0.00693 -0.01668 -0.00838
V3 0.01285 -0.03487 0.05132
V4 -0.01097 -0.00355 0.00331
V5 0.00455 0.00921 0.00175
V6 -0.00039 -0.00830 0.00481
V7 0.02544 -0.01594 -0.02488
V8 0.00071 -0.00623 -0.00242
Rb1 -0.00100 0.00407 -0.00070
Ag1 -0.00643 0.01272 0.00176
Ag2 0.00027 0.00033 0.00160
Ag3 -0.00139 -0.00016 0.00315
Au1 -0.00938 -0.00240 -0.00998

V1 moved by -0.00295 0.00000 0.01471
O1 0.04188 0.06533 0.15053
O2 -0.00177 -0.00606 -0.01074
O3 -0.09893 -0.07404 0.13799
O4 -0.00109 -0.00587 0.01449
O5 -0.05439 -0.01359 0.04072
O6 0.00759 0.00042 0.00363
O7 -0.01551 0.00104 -0.00706
O8 0.00611 -0.00021 0.00574
O9 -0.00261 -0.00676 0.00769
O10 0.00505 0.01889 -0.00075
O11 -0.00459 -0.01745 -0.00800
O12 -0.00304 -0.03366 0.05352
O13 0.00869 -0.01392 -0.03035
O14 -0.00574 0.00231 0.00844
O15 -0.00146 -0.00140 -0.00503
O16 -0.00266 -0.01155 -0.00696
O17 -0.00458 -0.00040 -0.00566
O18 0.00270 -0.00059 -0.00266
O19 0.00693 0.01510 -0.03360
O20 0.00038 0.00583 -0.01386
O21 0.00248 0.00114 -0.00272
O22 0.01276 -0.00133 0.00212
O23 -0.00311 0.01196 -0.00446
O24 0.00153 -0.00294 -0.00509
K1 -0.00015 -0.00251 -0.01301
K2 -0.00015 -0.00064 0.00700
K3 0.00671 -0.00535 0.00968
V1 0.14243 0.05883 -0.48551
V2 -0.00374 0.02140 -0.00004
V3 0.00888 -0.04323 0.07708
V4 -0.00331 0.00542 -0.01980
V5 -0.00351 0.00252 0.03287
V6 0.00050 -0.01105 0.00664
V7 -0.03599 0.03558 0.07765
V8 -0.00110 -0.00296 0.01796
Rb1 -0.00591 0.00364 0.00344
Ag1 -0.00402 0.00414 -0.00968
Ag2 0.00038 0.00005 0.00596
Ag3 -0.00076 0.00148 0.00132
Au1 0.00313 0.00037 0.00051

V1 moved by 0.00295 0.00000 -0.01471
O1 -0.04466 -0.07433 -0.16163
O2 -0.00427 0.00262 0.01039
O3 0.09753 0.06197 -0.12808
O4 -0.00119 0.00979 -0.01602
O5 0.04421 0.01292 -0.04374
O6 0.00165 -0.00022 -0.00077
O7 0.00661 -0.00079 0.00435
O8 0.00023 0.00094 -0.00507
O9 -0.00208 -0.00314 -0.00686
O10 -0.00097 -0.01317 0.00200
O11 0.00032 0.02252 0.00654
O12 0.00532 0.02611 -0.05368
O13 -0.00637 0.01792 0.03198
O14 0.00426 -0.00252 -0.00636
O15 -0.00113 -0.00267 0.00590
O16 0.00746 0.01958 0.00716
O17 -0.00163 0.00105 0.00494
O18 0.00191 -0.00059 0.00306
O19 -0.00540 -0.01511 0.03130
O20 -0.00126 -0.00584 0.01318
O21 0.00513 -0.00005 0.00627
O22 -0.01738 0.00020 -0.00263
O23 -0.00176 -0.00394 0.00423
O24 0.00299 -0.00685 0.00425
K1 0.00132 0.00080 0.01106
K2 -0.00111 -0.00098 -0.00502
K3 -0.00690 0.00571 -0.00980
V1 -0.12465 -0.03505 0.48790
V2 -0.00133 -0.02102 0.00268
V3 -0.00415 0.04253 -0.07922
V4 0.00119 -0.00277 0.02206
V5 0.00550 0.00003 -0.03505
V6 -0.00010 0.00699 -0.00865
V7 0.03574 -0.04032 -0.07597
V8 -0.00219 0.00251 -0.01914
Rb1 0.00577 -0.00365 -0.00341
Ag1 0.00492 -0.00400 0.00835
Ag2 -0.00126 0.00011 -0.00459
Ag3 0.00078 -0.00040 -0.00128
Au1 -0.00304 0.00309 -0.00061

V2 moved by 0.01104 -0.01015 0.00001
O1 0.00008 0.00174 0.00290
O2 0.01785 -0.04572 -0.02218
O3 0.00353 0.00053 0.00486
O4 0.04426 -0.01912 -0.01928
O5 -0.00395 0.00646 0.00427
O6 0.44193 -0.08500 0.06299
O7 -0.01144 0.00340 -0.00196
O8 0.00519 0.00025 -0.00155
O9 -0.00358 -0.00665 -0.00110
O10 -0.01229 0.01334 0.00197
O11 0.06232 -0.30312 0.04154
O12 0.00808 -0.00873 0.00134
O13 0.00223 -0.00011 -0.00429
O14 -0.00029 -0.00081 -0.00131
O15 -0.00078 0.00042 0.00120
O16 0.00233 0.00459 -0.00016
O17 -0.00215 0.00153 -0.00259
O18 0.00207 -0.00068 0.00018
O19 0.00130 0.00045 -0.00251
O20 -0.00113 -0.00135 0.00342
O21 -0.00219 0.00350 0.00016
O22 -0.00295 -0.00054 0.00049
O23 -0.00180 0.00249 0.00044
O24 0.00580 -0.00923 -0.00015
K1 0.00293 -0.00087 -0.00475
K2 0.00109 0.00071 0.00826
K3 -0.00035 0.00026 -0.00021
V1 -0.00483 -0.00529 -0.01641
V2 -0.62267 0.47719 -0.06327
V3 0.00865 -0.00012 0.00124
V4 -0.00545 0.00115 0.01040
V5 -0.00399 0.00328 0.00545
V6 0.00073 0.00076 -0.00184
V7 0.00118 -0.00339 0.00078
V8 0.00752 -0.01461 -0.02367
Rb1 -0.00124 0.00869 -0.00075
Ag1 0.01281 0.00237 0.01809
Ag2 0.00193 -0.00080 -0.00098
Ag3 0.00043 0.00028 0.00070
Au1 0.04686 -0.02731 -0.00171

V2 moved by -0.01104 0.01015 -0.00001
O1 0.00081 -0.00168 -0.00211
O2 -0.02443 0.04245 0.02334
O3 0.00258 -0.00410 -0.00417
O4 -0.04700 0.02328 0.01637
O5 -0.00354 -0.00530 -0.00767
O6 -0.46365 0.08418 -0.06640
O7 0.00234 -0.00315 -0.00083
O8 0.00063 0.00038 0.00226
O9 -0.00085 -0.00282 0.00201
O10 0.01602 -0.00829 -0.00088
O11 -0.06556 0.28834 -0.04018
O12 -0.00543 0.00454 -0.00215
O13 0.00021 0.00386 0.00562
O14 -0.00121 0.00062 0.00331
O15 -0.00170 -0.00426 -0.00034
O16 0.00252 0.00363 0.00042
O17 -0.00412 -0.00085 0.00181
O18 0.00247 -0.00050 0.00023
O19 0.00031 -0.00054 0.00019
O20 0.00020 0.00124 -0.00387
O21 0.00928 -0.00241 0.00308
O22 -0.00166 -0.00063 -0.00090
O23 -0.00301 0.00556 -0.00068
O24 -0.00122 -0.00069 -0.00069
K1 -0.00169 -0.00067 0.00265
K2 -0.00237 -0.00223 -0.00614
K3 0.00033 -0.00004 0.00018
V1 0.00793 0.00487 0.01724
V2 0.64728 -0.45383 0.06920
V3 -0.00371 0.00086 -0.00402
V4 0.00401 0.00050 -0.00731
V5 0.00592 -0.00059 -0.00745
V6 -0.00019 -0.00476 -0.00023
V7 -0.00160 -0.00091 0.00131
V8 -0.00980 0.01345 0.02213
Rb1 0.00109 -0.00904 0.00074
Ag1 -0.01193 -0.00229 -0.01961
Ag2 -0.00280 0.00092 0.00244
Ag3 -0.00041 0.00080 -0.00069
Au1 -0.04606 0.03008 0.00179

V2 moved by 0.01104 0.01015 0.00001
O1 0.00093 -0.00617 -0.00843
O2 0.06433 0.07107 0.08319
O3 -0.00126 -0.00615 -0.00002
O4 0.10271 0.07083 -0.09608
O5 -0.00355 -0.00105 -0.00831
O6 0.38500 0.00979 0.05264
O7 -0.00887 -0.00213 0.00035
O8 0.01651 0.00043 0.00408
O9 -0.00865 -0.01991 -0.00192
O10 0.01624 0.00097 0.00164
O11 0.02973 0.20553 -0.02087
O12 0.00255 -0.00965 -0.01028
O13 -0.00255 0.00306 0.00596
O14 -0.00456 0.00419 0.01150
O15 -0.00652 -0.01059 -0.00032
O16 0.00150 0.00025 -0.00001
O17 -0.00025 -0.00046 0.00247
O18 0.00480 -0.00002 0.00096
O19 -0.00107 -0.00151 0.00133
O20 0.00042 0.00432 -0.00803
O21 0.01717 0.00051 0.00490
O22 -0.00069 -0.00080 0.00082
O23 -0.00331 0.00774 -0.00058
O24 0.00030 -0.00957 0.00688
K1 0.00193 -0.00362 0.00000
K2 -0.00098 -0.00417 -0.00041
K3 0.00127 0.00042 0.00141
V1 0.00453 0.01833 0.01491
V2 -0.58886 -0.42061 -0.01777
V3 0.00766 0.00158 -0.00436
V4 -0.00789 0.03893 -0.04644
V5 0.00211 0.00806 -0.01004
V6 -0.00358 -0.01012 -0.00331
V7 -0.00320 0.00372 0.00319
V8 -0.02343 0.02223 0.02952
Rb1 0.02692 0.02655 0.00069
Ag1 0.00926 0.00102 0.01545
Ag2 0.00105 0.00069 -0.00307
Ag3 -0.00088 0.00027 -0.00070
Au1 -0.02679 0.00601 -0.00097

V2 moved by -0.01104 -0.01015 -0.00001
O1 -0.00004 0.00616 0.00910
O2 -0.06984 -0.07220 -0.07852
O3 0.00722 0.00268 0.00040
O4 -0.10118 -0.06370 0.08661
O5 -0.00415 0.00214 0.00470
O6 -0.39560 -0.00440 -0.05421
O7 -0.00013 0.00227 -0.00306
O8 -0.01039 0.00017 -0.00336
O9 0.00421 0.01023 0.00282
O10 -0.01185 0.00477 -0.00040
O11 -0.03121 -0.20949 0.02060
O12 0.00004 0.00570 0.00953
O13 0.00481 0.00093 -0.00425
O14 0.00302 -0.00434 -0.00927
O15 0.00399 0.00661 0.00122
O16 0.00335 0.00789 0.00028
O17 -0.00604 0.00112 -0.00318
O18 -0.00021 -0.00116 -0.00054
O19 0.00265 0.00141 -0.00362
O20 -0.00132 -0.00442 0.00747
O21 -0.00973 0.00057 -0.00139
O22 -0.00392 -0.00038 -0.00124
O23 -0.00153 0.00037 0.00032
O24 0.00422 -0.00014 -0.00784
K1 -0.00066 0.00197 -0.00200
K2 -0.00030 0.00256 0.00236
K3 -0.00127 -0.00019 -0.00142
V1 -0.00100 -0.01885 -0.01366
V2 0.59709 0.41902 0.02694
V3 -0.00274 -0.00154 0.00145
V4 0.00582 -0.03630 0.04836
V5 -0.00001 -0.00560 0.00784
V6 0.00408 0.00598 0.00116
V7 0.00274 -0.00793 -0.00108
V8 0.02025 -0.02273 -0.03080
Rb1 -0.02698 -0.02653 -0.00064
Ag1 -0.00837 -0.00078 -0.01681
Ag2 -0.00192 -0.00051 0.00443
Ag3 0.00088 0.00081 0.00071
Au1 0.02603 -0.00222 0.00096

V2 moved by -0.00295 0.00000 0.01471
O1 0.00266 -0.00334 -0.00891
O2 0.05178 0.07198 0.17372
O3 0.00522 -0.00911 0.01559
O4 -0.10779 -0.05335 0.15096
O5 -0.00215 0.00181 0.00147
O6 -0.01678 -0.00133 0.05267
O7 -0.00234 0.00018 0.00333
O8 -0.01348 0.00095 -0.00717
O9 0.00266 0.01336 0.00132
O10 0.00178 -0.00031 0.00587
O11 -0.01005 -0.02189 0.03758
O12 0.00243 -0.01569 -0.00306
O13 -0.00255 0.00548 0.00892
O14 0.00752 -0.01443 -0.03054
O15 -0.00765 -0.01670 -0.00457
O16 0.00223 0.00413 -0.00522
O17 -0.00352 0.00006 -0.00305
O18 0.00058 -0.00136 -0.00499
O19 0.00204 0.00606 -0.01433
O20 0.00541 0.01380 -0.03115
O21 0.01815 -0.00154 0.00266
O22 -0.00479 -0.00023 -0.00491
O23 -0.00293 0.00529 -0.00474
O24 0.00212 0.00660 -0.00626
K1 -0.00329 0.00155 0.00149
K2 0.00461 -0.00509 0.00854
K3 0.00006 0.00030 0.00570
V1 -0.00203 0.01676 -0.00117
V2 0.09326 0.01483 -0.52371
V3 0.00081 0.00386 -0.02156
V4 0.00372 -0.05139 0.08143
V5 0.00170 -0.01045 0.00658
V6 -0.00446 -0.00042 0.03249
V7 0.00081 -0.00491 0.01788
V8 -0.02889 0.04348 0.07088
Rb1 -0.00320 -0.00336 -0.01355
Ag1 0.00675 -0.00023 0.00073
Ag2 -0.00210 0.00079 0.00196
Ag3 0.00092 0.00062 0.00526
Au1 0.00077 0.00327 0.00186

V2 moved by 0.00295 0.00000 -0.01471
O1 -0.00177 0.00330 0.00953
O2 -0.05277 -0.06675 -0.16197
O3 0.00079 0.00568 -0.01534
O4 0.11541 0.06585 -0.16537
O5 -0.00559 -0.00073 -0.00514
O6 0.02909 0.00264 -0.04986
O7 -0.00678 -0.00007 -0.00599
O8 0.01962 -0.00027 0.00780
O9 -0.00719 -0.02317 -0.00052
O10 0.00247 0.00613 -0.00462
O11 0.00748 0.02950 -0.03941
O12 0.00026 0.01190 0.00218
O13 0.00482 -0.00143 -0.00704
O14 -0.00907 0.01424 0.03283
O15 0.00508 0.01272 0.00552
O16 0.00260 0.00399 0.00547
O17 -0.00274 0.00061 0.00237
O18 0.00400 0.00018 0.00542
O19 -0.00047 -0.00618 0.01208
O20 -0.00628 -0.01393 0.03054
O21 -0.01064 0.00261 0.00090
O22 0.00020 -0.00094 0.00450
O23 -0.00189 0.00282 0.00450
O24 0.00246 -0.01617 0.00533
K1 0.00465 -0.00322 -0.00350
K2 -0.00576 0.00341 -0.00648
K3 -0.00007 -0.00006 -0.00571
V1 0.00554 -0.01733 0.00259
V2 -0.11792 -0.03645 0.52760
V3 0.00418 -0.00388 0.01864
V4 -0.00567 0.05467 -0.07974
V5 0.00037 0.01282 -0.00892
V6 0.00495 -0.00373 -0.03464
V7 -0.00129 0.00075 -0.01577
V8 0.02566 -0.04342 -0.07187
Rb1 0.00326 0.00340 0.01353
Ag1 -0.00580 0.00041 -0.00178
Ag2 0.00119 -0.00064 -0.00065
Ag3 -0.00091 0.00045 -0.00525
Au1 -0.00149 0.00033 -0.00177

V4 moved by 0.01104 -0.01015 0.00001
O1 -0.00584 0.00435 0.00051
O2 -0.00352 -0.00595 -0.00745
O3 -0.00222 -0.00175 0.00400
O4 0.05672 -0.07562 0.06678
O5 -0.00966 0.00493 -0.00018
O6 0.01881 -0.00252 0.00406
O7 -0.00342 0.00088 0.00095
O8 0.34860 -0.05417 0.06036
O9 0.01010 -0.25650 -0.04446
O10 -0.00096 0.00554 0.00668
O11 -0.00653 0.01120 -0.00138
O12 0.00490 -0.00247 -0.00060
O13 0.00010 0.00332 0.00311
O14 0.10836 -0.05905 -0.08967
O15 -0.00233 -0.00544 0.00062
O16 0.00422 0.01031 -0.00858
O17 -0.00121 0.00062 0.00129
O18 0.01625 -0.00041 0.00452
O19 0.00148 0.00598 -0.00934
O20 -0.00437 -0.00476 0.01024
O21 0.00632 -0.00027 0.00234
O22 -0.00448 0.00027 -0.00695
O23 -0.01021 0.01895 -0.00174
O24 0.00161 -0.00102 -0.00042
K1 0.02422 -0.02393 0.00032
K2 0.00079 -0.00129 0.00197
K3 0.00090 0.00381 0.00122
V1 0.01185 -0.00529 -0.00186
V2 -0.02567 -0.01979 0.03700
V3 0.00455 -0.00564 -0.00854
V4 -0.54297 0.49765 0.00973
V5 -0.00211 -0.00449 0.00085
V6 -0.00402 -0.03828 -0.05177
V7 0.00414 -0.01843 0.01223
V8 -0.00510 0.00783 -0.00382
Rb1 -0.00131 0.00448 -0.00096
Ag1 0.00315 0.00504 -0.00635
Ag2 -0.00125 0.00024 -0.00013
Ag3 0.00717 -0.00010 0.01633
Au1 0.00296 0.00174 -0.00091

V4 moved by -0.01104 0.01015 -0.00001
O1 0.00661 -0.00441 0.00013
O2 -0.00253 0.00259 0.00721
O3 0.00819 -0.00173 -0.00366
O4 -0.05888 0.07675 -0.06420
O5 0.00206 -0.00376 -0.00340
O6 -0.00995 0.00273 -0.00149
O7 -0.00569 -0.00069 -0.00363
O8 -0.36376 0.05182 -0.06514
O9 -0.01070 0.25498 0.04718
O10 0.00505 0.00004 -0.00555
O11 0.00251 -0.00566 0.00014
O12 -0.00222 -0.00167 -0.00030
O13 0.00224 0.00063 -0.00142
O14 -0.10591 0.05618 0.08459
O15 -0.00027 0.00136 0.00027
O16 0.00059 -0.00233 0.00895
O17 -0.00501 0.00005 -0.00198
O18 -0.01178 -0.00068 -0.00406
O19 0.00008 -0.00611 0.00710
O20 0.00349 0.00476 -0.01087
O21 0.00129 0.00137 0.00122
O22 -0.00022 -0.00143 0.00645
O23 0.00547 -0.01094 0.00159
O24 0.00293 -0.00882 -0.00037
K1 -0.02304 0.02223 -0.00229
K2 -0.00205 -0.00032 -0.00002
K3 -0.00090 -0.00353 -0.00122
V1 -0.00846 0.00495 0.00312
V2 0.02091 0.01987 -0.03404
V3 0.00038 0.00578 0.00568
V4 0.55441 -0.49432 -0.00042
V5 0.00410 0.00708 -0.00315
V6 0.00445 0.03396 0.04917
V7 -0.00440 0.01437 -0.01008
V8 0.00184 -0.00830 0.00256
Rb1 0.00127 -0.00455 0.00091
Ag1 -0.00233 -0.00507 0.00497
Ag2 0.00038 -0.00009 0.00149
Ag3 -0.00716 0.00109 -0.01636
Au1 -0.00300 0.00179 0.00091

V4 moved by 0.01104 0.01015 0.00001
O1 0.00089 -0.00443 0.00252
O2 -0.00353 0.00275 0.00781
O3 0.00321 -0.00272 -0.00281
O4 0.01369 0.05989 -0.03241
O5 -0.00992 -0.00242 -0.00173
O6 -0.00099 -0.00267 0.00118
O7 -0.00285 -0.00157 -0.00367
O8 0.35199 0.04921 0.06899
O9 0.13944 0.41766 0.09215
O10 0.00675 0.00696 -0.00093
O11 -0.00074 -0.00247 0.00015
O12 -0.00657 -0.00983 0.00011
O13 0.00135 0.00180 -0.00054
O14 0.05459 0.02687 -0.01867
O15 -0.00041 -0.00031 0.00090
O16 0.00782 0.00631 0.00344
O17 -0.00345 0.00041 0.00099
O18 0.00715 -0.00003 -0.00135
O19 0.00051 -0.00137 0.00106
O20 -0.00098 -0.00080 0.00062
O21 0.00372 0.00057 0.00212
O22 -0.00565 -0.00657 0.00399
O23 -0.00462 0.00872 -0.00185
O24 0.00184 -0.00532 -0.00065
K1 -0.00250 -0.00913 -0.00067
K2 -0.00101 -0.00102 0.00038
K3 0.00440 0.00165 -0.00422
V1 0.00784 0.00858 0.00300
V2 0.00966 0.01770 -0.02941
V3 -0.00360 -0.00083 0.00599
V4 -0.60923 -0.58541 -0.10343
V5 0.00245 0.00221 -0.00167
V6 -0.00581 -0.00874 -0.00200
V7 -0.00291 0.00591 -0.01270
V8 -0.00088 -0.00356 -0.00462
Rb1 0.00581 -0.00003 0.01310
Ag1 0.03505 0.03265 -0.00261
Ag2 -0.00007 0.00051 0.00116
Ag3 0.00864 -0.00239 0.01717
Au1 -0.00109 0.00124 -0.00087

V4 moved by -0.01104 -0.01015 -0.00001
O1 0.00006 0.00448 -0.00168
O2 -0.00251 -0.00612 -0.00805
O3 0.00292 -0.00058 0.00292
O4 -0.01598 -0.05656 0.03290
O5 0.00232 0.00338 -0.00187
O6 0.00954 0.00294 0.00134
O7 -0.00619 0.00172 0.00091
O8 -0.36813 -0.04552 -0.07413
O9 -0.13975 -0.39831 -0.08391
O10 -0.00262 -0.00119 0.00216
O11 -0.00327 0.00792 -0.00141
O12 0.00896 0.00602 -0.00106
O13 0.00100 0.00214 0.00218
O14 -0.05616 -0.02745 0.01937
O15 -0.00217 -0.00371 -0.00002
O16 -0.00293 0.00193 -0.00310
O17 -0.00280 0.00025 -0.00170
O18 -0.00300 -0.00112 0.00174
O19 0.00105 0.00116 -0.00317
O20 0.00017 0.00089 -0.00155
O21 0.00386 0.00054 0.00143
O22 0.00121 0.00531 -0.00422
O23 -0.00007 -0.00094 0.00164
O24 0.00269 -0.00458 -0.00018
K1 0.00360 0.00774 -0.00133
K2 -0.00028 -0.00057 0.00157
K3 -0.00437 -0.00148 0.00406
V1 -0.00452 -0.00935 -0.00172
V2 -0.01366 -0.01721 0.03192
V3 0.00837 0.00080 -0.00867
V4 0.62471 0.55572 0.10310
V5 -0.00039 0.00048 -0.00061
V6 0.00672 0.00536 0.00082
V7 0.00221 -0.01006 0.01451
V8 -0.00236 0.00295 0.00352
Rb1 -0.00579 -0.00015 -0.01289
Ag1 -0.03413 -0.03232 0.00132
Ag2 -0.00078 -0.00035 0.00024
Ag3 -0.00862 0.00352 -0.01726
Au1 0.00107 0.00230 0.00088

V4 moved by -0.00295 0.00000 0.01471
O1 0.00257 0.00590 0.01408
O2 -0.00077 -0.01704 -0.03180
O3 0.00010 -0.00512 0.00821
O4 0.04154 -0.07683 0.14937
O5 -0.00253 0.00069 0.00329
O6 0.01575 0.00187 0.00178
O7 -0.00448 0.00015 -0.00373
O8 0.00764 0.00844 0.04879
O9 0.00423 0.06695 0.06650
O10 0.00242 -0.00724 -0.00509
O11 -0.00590 0.01684 -0.00304
O12 0.00133 0.00025 0.00668
O13 0.00234 -0.00453 -0.01223
O14 -0.11845 0.04698 0.14866
O15 -0.00180 -0.00262 -0.00440
O16 0.00277 0.01821 -0.00293
O17 -0.00580 -0.00004 -0.00527
O18 -0.01409 -0.00046 -0.00803
O19 0.00309 0.00340 -0.01072
O20 0.00792 0.01441 -0.03174
O21 0.00255 0.00169 -0.00322
O22 -0.00104 -0.00108 0.00274
O23 0.00397 -0.01385 -0.00087
O24 0.00205 -0.00445 -0.00599
K1 -0.00272 0.00319 -0.01414
K2 -0.00091 -0.00089 0.00656
K3 -0.00415 -0.00268 0.00215
V1 -0.00084 -0.00344 -0.02040
V2 -0.02663 -0.04067 0.07636
V3 0.00130 0.01215 0.00588
V4 0.08043 -0.05672 -0.52033
V5 0.00217 0.00376 0.01633
V6 0.00075 0.04607 0.08201
V7 -0.00235 -0.01817 -0.00063
V8 -0.00483 -0.00059 0.03357
Rb1 0.00795 0.00490 0.01035
Ag1 -0.00213 -0.00035 -0.00860
Ag2 0.00032 -0.00012 0.00614
Ag3 0.00703 -0.00031 0.00360
Au1 -0.00077 0.00129 0.00011

V4 moved by 0.00295 0.00000 -0.01471
O1 -0.00175 -0.00594 -0.01358
O2 -0.00526 0.01372 0.03154
O3 0.00590 0.00157 -0.00764
O4 -0.04011 0.07200 -0.14127
O5 -0.00518 0.00049 -0.00682
O6 -0.00676 -0.00164 0.00096
O7 -0.00460 0.00003 0.00107
O8 0.00124 -0.00906 -0.04780
O9 -0.00733 -0.07869 -0.06701
O10 0.00173 0.01270 0.00624
O11 0.00184 -0.01124 0.00184
O12 0.00141 -0.00446 -0.00756
O13 -0.00001 0.00850 0.01397
O14 0.12744 -0.05471 -0.15830
O15 -0.00078 -0.00145 0.00530
O16 0.00215 -0.01043 0.00320
O17 -0.00039 0.00070 0.00460
O18 0.01859 -0.00073 0.00843
O19 -0.00153 -0.00349 0.00843
O20 -0.00881 -0.01439 0.03119
O21 0.00506 -0.00060 0.00679
O22 -0.00373 -0.00008 -0.00335
O23 -0.00882 0.02202 0.00062
O24 0.00247 -0.00534 0.00517
K1 0.00411 -0.00493 0.01218
K2 -0.00035 -0.00072 -0.00460
K3 0.00424 0.00299 -0.00215
V1 0.00427 0.00311 0.02158
V2 0.02177 0.04023 -0.07321
V3 0.00358 -0.01190 -0.00889
V4 -0.10146 0.08022 0.52583
V5 -0.00020 -0.00123 -0.01861
V6 -0.00017 -0.05099 -0.08492
V7 0.00213 0.01417 0.00299
V8 0.00156 0.00014 -0.03488
Rb1 -0.00777 -0.00490 -0.01026
Ag1 0.00296 0.00046 0.00715
Ag2 -0.00119 0.00028 -0.00477
Ag3 -0.00697 0.00133 -0.00332
Au1 0.00071 0.00222 -0.00011

V6 moved by 0.01104 -0.01015 0.00001
O1 -0.00124 -0.00061 -0.00213
O2 -0.00322 -0.00110 0.00122
O3 0.00297 -0.00163 -0.00108
O4 -0.00255 -0.00228 0.00676
O5 -0.00119 0.00341 -0.00492
O6 0.00452 -0.00007 0.00163
O7 -0.00461 0.00008 -0.00026
O8 -0.00433 0.00342 -0.00089
O9 -0.00126 0.00043 0.00225
O10 0.00196 0.00319 0.00091
O11 -0.00153 0.00100 -0.00030
O12 0.00489 -0.00609 0.00012
O13 0.00086 0.00345 0.00332
O14 0.01661 -0.06068 -0.03460
O15 -0.00409 -0.00647 -0.00086
O16 -0.00414 0.01350 0.00082
O17 -0.00621 0.00612 0.00379
O18 0.33957 -0.03374 0.06861
O19 0.00163 0.00479 0.00048
O20 0.05216 -0.02787 -0.01384
O21 0.00917 0.00018 -0.00067
O22 -0.00731 0.00282 -0.00034
O23 0.16481 -0.42775 0.08633
O24 0.00751 -0.00641 0.00336
K1 0.00717 -0.00114 0.01446
K2 0.00606 -0.00271 -0.00563
K3 -0.00234 0.00761 -0.00034
V1 -0.00542 0.00181 0.00575
V2 -0.00163 0.00321 -0.00301
V3 0.00377 -0.00119 -0.00234
V4 0.01404 -0.01453 -0.02920
V5 -0.00212 -0.00719 -0.01473
V6 -0.62366 0.58210 -0.09869
V7 0.00542 -0.01241 0.00273
V8 -0.00806 0.00631 -0.00212
Rb1 -0.00046 0.00019 -0.00065
Ag1 0.00163 -0.00094 -0.00144
Ag2 0.00601 0.00197 0.01645
Ag3 0.03435 -0.03240 -0.00120
Au1 0.00026 0.00166 0.00025

V6 moved by -0.01104 0.01015 -0.00001
O1 0.00222 0.00042 0.00253
O2 -0.00279 -0.00250 -0.00189
O3 0.00310 -0.00179 0.00139
O4 0.00022 0.00617 -0.00833
O5 -0.00642 -0.00228 0.00128
O6 0.00448 0.00023 0.00105
O7 -0.00444 0.00010 -0.00243
O8 0.01002 -0.00281 0.00139
O9 -0.00319 -0.01003 -0.00141
O10 0.00214 0.00259 0.00032
O11 -0.00255 0.00461 -0.00094
O12 -0.00224 0.00191 -0.00102
O13 0.00146 0.00060 -0.00149
O14 -0.01806 0.06103 0.03921
O15 0.00166 0.00270 0.00175
O16 0.00882 -0.00565 -0.00060
O17 0.00013 -0.00537 -0.00430
O18 -0.35508 0.02831 -0.07358
O19 0.00000 -0.00499 -0.00254
O20 -0.05299 0.02805 0.01186
O21 -0.00202 0.00093 0.00425
O22 0.00273 -0.00387 -0.00016
O23 -0.16271 0.40469 -0.07925
O24 -0.00292 -0.00354 -0.00409
K1 -0.00587 -0.00041 -0.01615
K2 -0.00724 0.00117 0.00739
K3 0.00220 -0.00760 0.00030
V1 0.00861 -0.00211 -0.00435
V2 -0.00313 -0.00294 0.00598
V3 0.00113 0.00114 -0.00057
V4 -0.01515 0.01669 0.03111
V5 0.00388 0.00973 0.01216
V6 0.63632 -0.55033 0.09317
V7 -0.00590 0.00855 -0.00057
V8 0.00525 -0.00746 0.00190
Rb1 0.00043 -0.00027 0.00064
Ag1 -0.00074 0.00105 0.00014
Ag2 -0.00688 -0.00188 -0.01516
Ag3 -0.03422 0.03329 0.00125
Au1 -0.00025 0.00188 -0.00023

V6 moved by 0.01104 0.01015 0.00001
O1 -0.00573 0.00024 0.00334
O2 -0.00541 0.00427 0.01123
O3 0.00218 -0.00278 0.00190
O4 -0.00061 0.00584 -0.00666
O5 -0.00310 -0.00062 0.00080
O6 0.00670 0.00033 0.00177
O7 -0.00280 -0.00023 0.00011
O8 0.01789 0.00278 0.00520
O9 -0.00578 -0.01161 -0.00096
O10 0.00157 -0.00103 0.00121
O11 -0.00230 0.00631 -0.00077
O12 -0.00073 -0.00520 0.00439
O13 0.00181 -0.00394 -0.00703
O14 0.05607 0.07708 0.07061
O15 -0.01056 -0.01702 -0.00010
O16 0.00708 0.00377 -0.00059
O17 -0.00554 -0.00057 -0.00742
O18 0.35962 0.06983 0.06531
O19 -0.00549 -0.00472 -0.00048
O20 0.11641 0.06974 -0.09308
O21 0.01968 0.00011 0.00508
O22 -0.00853 -0.00415 0.00184
O23 0.00425 0.23414 -0.03762
O24 0.00392 -0.01072 -0.00884
K1 -0.00127 -0.00569 -0.00239
K2 0.00030 -0.00555 0.00207
K3 0.02257 0.02365 0.00114
V1 0.00327 0.00493 -0.00504
V2 -0.00651 -0.00767 -0.00178
V3 -0.00049 0.00593 0.00071
V4 -0.02608 0.01472 0.02999
V5 0.00581 0.01715 0.00931
V6 -0.55232 -0.49296 0.00293
V7 0.01061 0.00276 -0.00082
V8 -0.00769 0.03510 -0.05516
Rb1 0.00140 0.00035 0.00085
Ag1 0.00139 0.00092 -0.00326
Ag2 0.00523 -0.00012 0.01710
Ag3 0.00379 -0.00716 -0.00417
Au1 -0.00060 0.00176 -0.00071

V6 moved by -0.01104 -0.01015 -0.00001
O1 0.00654 -0.00023 -0.00275
O2 -0.00063 -0.00773 -0.01158
O3 0.00389 -0.00066 -0.00153
O4 -0.00173 -0.00198 0.00509
O5 -0.00462 0.00169 -0.00435
O6 0.00233 -0.00016 0.00093
O7 -0.00622 0.00040 -0.00277
O8 -0.01182 -0.00215 -0.00461
O9 0.00129 0.00191 0.00181
O10 0.00251 0.00673 0.00006
O11 -0.00178 -0.00065 -0.00047
O12 0.00332 0.00118 -0.00538
O13 0.00052 0.00792 0.00875
O14 -0.05774 -0.07480 -0.06446
O15 0.00807 0.01304 0.00109
O16 -0.00215 0.00438 0.00082
O17 -0.00078 0.00121 0.00662
O18 -0.37832 -0.06901 -0.07117
O19 0.00692 0.00464 -0.00178
O20 -0.11263 -0.06631 0.08443
O21 -0.01219 0.00089 -0.00149
O22 0.00396 0.00289 -0.00228
O23 -0.00546 -0.23239 0.03847
O24 0.00057 0.00106 0.00812
K1 0.00247 0.00405 0.00036
K2 -0.00157 0.00388 -0.00009
K3 -0.02260 -0.02326 -0.00108
V1 0.00015 -0.00541 0.00632
V2 0.00171 0.00781 0.00459
V3 0.00532 -0.00587 -0.00364
V4 0.02422 -0.01219 -0.02772
V5 -0.00362 -0.01470 -0.01154
V6 0.56799 0.48682 0.00467
V7 -0.01099 -0.00703 0.00299
V8 0.00436 -0.03535 0.05338
Rb1 -0.00142 -0.00045 -0.00086
Ag1 -0.00052 -0.00076 0.00190
Ag2 -0.00609 0.00036 -0.01573
Ag3 -0.00388 0.00844 0.00420
Au1 0.00059 0.00178 0.00071

V6 moved by -0.00295 0.00000 0.01471
O1 -0.00441 0.00283 0.00801
O2 0.00158 -0.01790 -0.03259
O3 0.00300 0.00447 -0.01336
O4 0.00388 0.01792 -0.03229
O5 -0.00258 0.00045 -0.00442
O6 0.00273 0.00025 -0.00276
O7 -0.00656 0.00023 -0.00553
O8 0.01762 -0.00040 0.00205
O9 -0.00651 -0.02030 -0.00649
O10 0.00228 0.00348 -0.00400
O11 -0.00273 0.00379 -0.00358
O12 -0.00035 0.00408 -0.00424
O13 0.00274 -0.00205 -0.00851
O14 0.04070 0.08198 0.16210
O15 0.00621 0.01500 -0.00205
O16 0.00265 0.00234 0.00727
O17 -0.00178 0.00087 0.00204
O18 0.01069 -0.00730 0.05133
O19 0.00252 -0.00630 0.01244
O20 -0.11965 -0.05667 0.14496
O21 -0.01145 0.00177 -0.00592
O22 -0.00041 -0.00090 0.00496
O23 0.00329 -0.05299 0.06333
O24 0.00235 -0.01966 -0.00391
K1 0.00946 -0.00682 0.00984
K2 -0.00642 0.00316 0.00345
K3 -0.00200 -0.00276 -0.01313
V1 0.00148 -0.00875 0.00810
V2 -0.00403 -0.00038 0.03559
V3 0.00385 -0.00231 0.01545
V4 -0.03430 0.03740 0.07802
V5 -0.00074 0.01812 -0.00274
V6 0.08641 0.04527 -0.53270
V7 -0.00252 0.00120 -0.01899
V8 -0.00090 -0.04409 0.08316
Rb1 0.00020 0.00004 0.00572
Ag1 -0.00009 0.00096 0.00065
Ag2 0.00550 0.00064 0.00497
Ag3 -0.00266 0.00163 -0.00849
Au1 0.00092 0.00172 0.00226

V6 moved by 0.00295 0.00000 -0.01471
O1 0.00522 -0.00278 -0.00720
O2 -0.00763 0.01443 0.03233
O3 0.00304 -0.00793 0.01377
O4 -0.00617 -0.01408 0.03063
O5 -0.00507 0.00066 0.00089
O6 0.00629 -0.00007 0.00546
O7 -0.00245 -0.00006 0.00287
O8 -0.01139 0.00102 -0.00126
O9 0.00201 0.01058 0.00738
O10 0.00179 0.00217 0.00526
O11 -0.00133 0.00187 0.00234
O12 0.00296 -0.00808 0.00334
O13 -0.00042 0.00599 0.01017
O14 -0.03869 -0.07293 -0.14876
O15 -0.00881 -0.01910 0.00292
O16 0.00232 0.00588 -0.00702
O17 -0.00465 -0.00023 -0.00296
O18 -0.00367 0.00762 -0.05045
O19 -0.00101 0.00618 -0.01483
O20 0.12906 0.06468 -0.15663
O21 0.01899 -0.00066 0.00950
O22 -0.00429 -0.00035 -0.00534
O23 -0.00710 0.06377 -0.06467
O24 0.00226 0.01024 0.00313
K1 -0.00799 0.00506 -0.01170
K2 0.00529 -0.00487 -0.00149
K3 0.00212 0.00312 0.01312
V1 0.00188 0.00824 -0.00700
V2 -0.00081 0.00044 -0.03278
V3 0.00097 0.00243 -0.01836
V4 0.03215 -0.03428 -0.07541
V5 0.00298 -0.01577 0.00073
V6 -0.10389 -0.07197 0.53095
V7 0.00218 -0.00545 0.02110
V8 -0.00226 0.04434 -0.08512
Rb1 -0.00020 -0.00012 -0.00573
Ag1 0.00094 -0.00081 -0.00206
Ag2 -0.00635 -0.00045 -0.00334
Ag3 0.00265 -0.00055 0.00845
Au1 -0.00092 0.00181 -0.00226

Rb1 moved by 0.01104 -0.01015 0.00001
O1 0.00019 0.00076 0.00143
O2 -0.00122 -0.00330 -0.00162
O3 0.00344 -0.00241 -0.00269
O4 -0.00037 -0.00112 0.00009
O5 -0.00574 0.00098 -0.00193
O6 0.00485 -0.00417 0.00246
O7 -0.00198 -0.01488 -0.00447
O8 0.00214 0.00022 0.00006
O9 -0.00113 -0.00806 0.00053
O10 -0.00309 0.00332 0.00094
O11 -0.00465 -0.00046 -0.00025
O12 0.00070 -0.00290 0.00141
O13 0.00206 0.00087 0.00474
O14 -0.00016 -0.00060 0.00041
O15 -0.00236 -0.00342 0.00211
O16 0.00248 0.00452 0.00009
O17 -0.00469 0.00059 -0.00096
O18 0.00227 -0.00066 0.00015
O19 0.00109 0.00059 -0.00246
O20 -0.00044 -0.00071 0.00040
O21 0.00342 0.00062 0.00204
O22 -0.00278 -0.00049 -0.00044
O23 -0.00231 0.00352 -0.00013
O24 0.00280 -0.00658 -0.00179
K1 0.00084 -0.00145 -0.00132
K2 -0.00061 -0.00121 0.00134
K3 -0.00026 0.00021 -0.00021
V1 0.00771 -0.00155 -0.00516
V2 -0.00583 0.00657 0.00066
V3 0.03154 -0.02412 -0.00033
V4 -0.00081 0.00738 0.00373
V5 0.00536 -0.00032 0.00911
V6 0.00042 -0.00117 -0.00091
V7 0.00055 -0.00320 0.00141
V8 -0.00043 0.00406 -0.00224
Rb1 -0.03347 0.04911 -0.00486
Ag1 -0.00087 -0.00117 0.00184
Ag2 -0.00119 -0.00194 -0.00336
Ag3 0.00014 0.00045 0.00018
Au1 0.00239 0.00214 0.00002

Rb1 moved by -0.01104 0.01015 -0.00001
O1 0.00071 -0.00077 -0.00076
O2 -0.00485 -0.00014 0.00126
O3 0.00296 -0.00144 0.00295
O4 -0.00197 0.00508 -0.00179
O5 -0.00190 0.00012 -0.00162
O6 0.00423 0.00428 0.00024
O7 -0.00776 0.01614 0.00200
O8 0.00408 0.00045 0.00065
O9 -0.00347 -0.00175 0.00017
O10 0.00724 0.00245 0.00032
O11 0.00064 0.00607 -0.00099
O12 0.00193 -0.00126 -0.00228
O13 0.00058 0.00267 -0.00286
O14 -0.00140 0.00046 0.00182
O15 -0.00026 -0.00065 -0.00122
O16 0.00237 0.00365 0.00018
O17 -0.00155 0.00008 0.00024
O18 0.00235 -0.00051 0.00029
O19 0.00048 -0.00071 0.00020
O20 -0.00046 0.00068 -0.00105
O21 0.00420 0.00048 0.00151
O22 -0.00184 -0.00068 0.00000
O23 -0.00254 0.00464 -0.00014
O24 0.00175 -0.00332 0.00096
K1 0.00041 -0.00017 -0.00067
K2 -0.00065 -0.00040 0.00064
K3 0.00025 0.00001 0.00021
V1 -0.00434 0.00119 0.00622
V2 0.00093 -0.00635 0.00222
V3 -0.02680 0.02414 -0.00248
V4 -0.00113 -0.00480 -0.00139
V5 -0.00335 0.00295 -0.01122
V6 0.00004 -0.00301 -0.00119
V7 -0.00100 -0.00100 0.00069
V8 -0.00281 -0.00450 0.00102
Rb1 0.03338 -0.04949 0.00446
Ag1 0.00177 0.00130 -0.00320
Ag2 0.00035 0.00209 0.00478
Ag3 -0.00014 0.00063 -0.00018
Au1 -0.00241 0.00141 -0.00002

Rb1 moved by -0.00295 0.00000 0.01471
O1 0.00126 -0.00184 -0.00356
O2 -0.00472 0.00040 0.00942
O3 0.00148 -0.00394 0.00965
O4 -0.00175 0.00042 0.00740
O5 -0.00275 0.00090 -0.00158
O6 0.00325 -0.00459 0.00371
O7 -0.00586 0.00479 0.00098
O8 0.00114 0.00027 -0.00059
O9 -0.00273 -0.00773 0.00191
O10 0.00353 0.00346 0.00253
O11 -0.00054 0.00223 0.00126
O12 0.00484 -0.00386 -0.00286
O13 0.00064 0.00350 0.00921
O14 0.00007 -0.00286 -0.00417
O15 0.00227 -0.00024 -0.00197
O16 0.00234 0.00388 -0.00096
O17 -0.00511 0.00039 -0.00130
O18 0.00158 -0.00079 -0.00115
O19 0.00162 0.00274 -0.00642
O20 0.00036 0.00181 -0.00421
O21 0.00491 0.00020 0.00199
O22 -0.00304 -0.00039 -0.00159
O23 -0.00251 0.00429 -0.00122
O24 0.00198 -0.00207 0.00140
K1 0.00065 -0.00041 -0.00055
K2 -0.00060 -0.00121 0.00142
K3 -0.00011 0.00011 0.00176
V1 -0.00397 0.00664 0.00405
V2 -0.00594 -0.00302 -0.01215
V3 -0.00103 0.00311 -0.01504
V4 0.00633 0.01031 0.01130
V5 0.00850 -0.00782 0.00913
V6 0.00024 -0.00128 0.00464
V7 -0.00023 -0.00291 0.00674
V8 -0.00740 -0.00715 0.00286
Rb1 0.00275 0.00008 -0.04190
Ag1 0.00010 -0.00480 0.00369
Ag2 -0.00079 0.00509 0.00514
Ag3 0.00018 0.00054 0.00134
Au1 -0.00095 0.00177 -0.00031

Ag1 moved by 0.01104 -0.01015 0.00001
O1 -0.00296 0.00070 0.00171
O2 -0.00311 -0.00234 -0.00140
O3 0.00228 -0.00082 -0.00030
O4 -0.00232 0.00147 -0.00101
O5 -0.00730 -0.02613 -0.00505
O6 0.00209 0.00100 0.00425
O7 -0.00531 -0.00029 -0.00046
O8 0.00330 -0.00020 0.00078
O9 -0.00081 -0.00469 -0.00013
O10 0.00206 0.00259 0.00072
O11 -0.00361 0.00484 -0.00089
O12 0.01082 -0.00185 -0.00611
O13 0.00095 0.00246 0.00114
O14 -0.00075 0.00064 0.00206
O15 -0.00128 -0.00229 0.00048
O16 0.00190 0.00338 -0.00019
O17 -0.00317 0.00036 -0.00048
O18 0.00177 -0.00096 0.00073
O19 0.00075 0.00058 -0.00208
O20 -0.00043 0.00005 -0.00029
O21 0.00408 0.00042 0.00176
O22 -0.00252 -0.00181 0.00111
O23 -0.00304 0.00532 -0.00053
O24 0.00206 -0.00438 -0.00069
K1 0.00047 -0.00298 -0.00083
K2 -0.00050 -0.00086 0.00105
K3 -0.00013 -0.00085 -0.00245
V1 0.04405 -0.02627 0.00302
V2 0.00662 -0.00112 0.00822
V3 0.00422 -0.00021 -0.00183
V4 0.00030 0.00500 -0.00020
V5 0.00104 0.00051 -0.00069
V6 0.00137 -0.00313 -0.00183
V7 0.00664 -0.00062 0.00723
V8 -0.00211 0.00033 -0.00009
Rb1 -0.00142 -0.00136 0.00289
Ag1 -0.05415 0.05203 -0.00984
Ag2 -0.00061 0.00016 0.00063
Ag3 -0.00110 0.00020 0.00083
Au1 -0.00015 0.00112 -0.00124

Ag1 moved by -0.01104 0.01015 -0.00001
O1 0.00387 -0.00072 -0.00114
O2 -0.00294 -0.00112 0.00103
O3 0.00377 -0.00263 0.00072
O4 0.00007 0.00244 -0.00067
O5 -0.00186 0.02977 0.00180
O6 0.00712 -0.00082 -0.00131
O7 -0.00373 0.00048 -0.00223
O8 0.00307 0.00094 -0.00011
O9 -0.00374 -0.00537 0.00090
O10 0.00202 0.00309 0.00053
O11 -0.00049 0.00082 -0.00038
O12 -0.00661 -0.00383 0.00489
O13 0.00138 0.00150 0.00055
O14 -0.00079 -0.00078 0.00017
O15 -0.00132 -0.00181 0.00040
O16 0.00294 0.00477 0.00045
O17 -0.00308 0.00031 -0.00024
O18 0.00286 -0.00022 -0.00029
O19 0.00081 -0.00070 -0.00018
O20 -0.00047 -0.00009 -0.00035
O21 0.00356 0.00067 0.00180
O22 -0.00219 0.00064 -0.00168
O23 -0.00182 0.00282 0.00029
O24 0.00247 -0.00544 -0.00013
K1 0.00082 0.00139 -0.00115
K2 -0.00075 -0.00075 0.00093
K3 0.00011 0.00107 0.00240
V1 -0.04099 0.02556 -0.00168
V2 -0.01161 0.00132 -0.00530
V3 0.00062 0.00029 -0.00107
V4 -0.00251 -0.00223 0.00251
V5 0.00096 0.00205 -0.00157
V6 -0.00090 -0.00103 -0.00030
V7 -0.00703 -0.00363 -0.00518
V8 -0.00120 -0.00074 -0.00111
Rb1 0.00139 0.00130 -0.00286
Ag1 0.05518 -0.05258 0.00839
Ag2 -0.00027 -0.00001 0.00073
Ag3 0.00111 0.00086 -0.00080
Au1 0.00018 0.00243 0.00127

Ag1 moved by 0.01104 0.01015 0.00001
O1 -0.00004 0.00093 0.00080
O2 -0.00328 -0.00247 -0.00142
O3 0.00275 -0.00184 0.00073
O4 -0.00580 0.00018 0.00148
O5 -0.00326 0.00272 -0.00159
O6 0.00163 0.00256 0.00368
O7 -0.00546 0.00042 -0.00066
O8 0.00130 0.01719 -0.00767
O9 0.00687 -0.01081 -0.00433
O10 0.00114 0.00142 0.00059
O11 -0.00239 0.00364 -0.00098
O12 0.00179 -0.00164 -0.00075
O13 0.00113 0.00183 0.00087
O14 -0.00108 -0.00162 0.00010
O15 -0.00153 -0.00248 0.00029
O16 0.00137 0.00256 -0.00023
O17 -0.00297 0.00041 -0.00057
O18 0.00188 -0.00055 0.00063
O19 0.00092 0.00071 -0.00236
O20 -0.00065 -0.00018 -0.00039
O21 0.00371 0.00054 0.00159
O22 -0.00363 0.00017 0.00108
O23 -0.00235 0.00399 0.00010
O24 0.00232 -0.00463 -0.00043
K1 0.00104 0.00179 -0.00131
K2 -0.00053 -0.00074 0.00121
K3 -0.00103 0.00027 0.00121
V1 0.00035 -0.00378 -0.00026
V2 0.00965 -0.00266 0.00843
V3 0.00446 0.00127 -0.00276
V4 0.03506 0.03221 0.00607
V5 0.00050 0.00077 -0.00052
V6 0.00124 -0.00131 -0.00063
V7 0.00513 -0.00270 0.00620
V8 -0.00146 0.00052 0.00007
Rb1 -0.00066 0.00187 -0.00377
Ag1 -0.04674 -0.04401 -0.00172
Ag2 -0.00060 -0.00002 0.00064
Ag3 -0.00092 0.00134 -0.00384
Au1 0.00013 0.00214 0.00041

Ag1 moved by -0.01104 -0.01015 -0.00001
O1 0.00087 -0.00103 -0.00020
O2 -0.00278 -0.00097 0.00106
O3 0.00328 -0.00166 -0.00031
O4 0.00342 0.00378 -0.00314
O5 -0.00451 -0.00154 -0.00195
O6 0.00755 -0.00239 -0.00082
O7 -0.00360 -0.00025 -0.00203
O8 0.00620 -0.01494 0.00768
O9 -0.01305 -0.00041 0.00530
O10 0.00297 0.00426 0.00063
O11 -0.00170 0.00206 -0.00026
O12 0.00091 -0.00266 -0.00010
O13 0.00120 0.00213 0.00082
O14 -0.00049 0.00149 0.00214
O15 -0.00107 -0.00163 0.00059
O16 0.00347 0.00556 0.00051
O17 -0.00328 0.00026 -0.00016
O18 0.00273 -0.00062 -0.00019
O19 0.00065 -0.00084 0.00010
O20 -0.00025 0.00015 -0.00025
O21 0.00392 0.00056 0.00197
O22 -0.00110 -0.00133 -0.00170
O23 -0.00249 0.00417 -0.00037
O24 0.00221 -0.00520 -0.00039
K1 0.00018 -0.00337 -0.00067
K2 -0.00073 -0.00087 0.00076
K3 0.00104 -0.00003 -0.00119
V1 0.00318 0.00361 0.00142
V2 -0.01452 0.00264 -0.00540
V3 0.00038 -0.00115 -0.00012
V4 -0.03675 -0.02988 -0.00394
V5 0.00151 0.00179 -0.00174
V6 -0.00075 -0.00288 -0.00148
V7 -0.00545 -0.00138 -0.00408
V8 -0.00183 -0.00093 -0.00128
Rb1 0.00070 -0.00196 0.00384
Ag1 0.04754 0.04419 0.00089
Ag2 -0.00028 0.00017 0.00072
Ag3 0.00088 -0.00027 0.00375
Au1 -0.00015 0.00140 -0.00042

Ag1 moved by -0.00295 0.00000 0.01471
O1 -0.00246 0.00254 0.00544
O2 -0.00289 -0.00427 -0.00509
O3 0.00291 -0.00260 0.00319
O4 -0.00305 -0.00106 0.00516
O5 -0.00135 0.00559 0.00169
O6 -0.00576 0.00266 0.00808
O7 -0.00109 0.00033 -0.00290
O8 0.00539 -0.00563 0.00563
O9 -0.00389 -0.00404 0.00270
O10 0.00157 0.00219 0.00045
O11 -0.00254 0.00512 -0.00078
O12 -0.00005 -0.00315 0.00257
O13 0.00151 0.00008 -0.00283
O14 -0.00120 0.00025 0.00300
O15 -0.00158 -0.00264 -0.00079
O16 0.00119 0.00201 -0.00091
O17 -0.00367 0.00039 -0.00157
O18 0.00427 -0.00055 -0.00092
O19 0.00141 0.00238 -0.00603
O20 0.00001 0.00143 -0.00363
O21 0.00367 0.00057 0.00075
O22 -0.01104 0.00046 0.00442
O23 -0.00278 0.00502 -0.00042
O24 0.00197 -0.00384 -0.00168
K1 0.00090 -0.00127 -0.00250
K2 -0.00049 -0.00090 0.00233
K3 -0.00093 0.00283 0.00290
V1 -0.00591 0.00256 -0.00907
V2 0.01815 -0.00143 0.00553
V3 -0.00176 0.00139 -0.00067
V4 -0.01113 -0.00063 -0.00822
V5 0.00082 0.00053 0.00414
V6 -0.00228 -0.00335 -0.00008
V7 0.01947 -0.00266 0.00800
V8 -0.00188 0.00067 0.00446
Rb1 -0.00076 -0.00496 0.00437
Ag1 0.00687 0.00452 -0.03394
Ag2 -0.00046 0.00007 0.00214
Ag3 -0.00142 -0.00291 0.00458
Au1 0.00025 0.00234 0.00050

Ag1 moved by 0.00295 0.00000 -0.01471
O1 0.00335 -0.00260 -0.00485
O2 -0.00317 0.00083 0.00473
O3 0.00313 -0.00090 -0.00271
O4 0.00074 0.00501 -0.00680
O5 -0.00646 -0.00442 -0.00536
O6 0.01509 -0.00243 -0.00466
O7 -0.00790 -0.00016 0.00021
O8 0.00122 0.00663 -0.00487
O9 -0.00059 -0.00582 -0.00197
O10 0.00252 0.00351 0.00081
O11 -0.00156 0.00059 -0.00046
O12 0.00277 -0.00116 -0.00334
O13 0.00082 0.00388 0.00453
O14 -0.00035 -0.00040 -0.00081
O15 -0.00102 -0.00145 0.00168
O16 0.00367 0.00616 0.00117
O17 -0.00257 0.00027 0.00086
O18 0.00032 -0.00062 0.00135
O19 0.00017 -0.00249 0.00375
O20 -0.00091 -0.00145 0.00298
O21 0.00396 0.00052 0.00281
O22 0.00621 -0.00167 -0.00568
O23 -0.00206 0.00314 0.00014
O24 0.00256 -0.00598 0.00086
K1 0.00035 -0.00036 0.00053
K2 -0.00076 -0.00071 -0.00036
K3 0.00096 -0.00268 -0.00294
V1 0.00932 -0.00279 0.01021
V2 -0.02277 0.00148 -0.00267
V3 0.00654 -0.00130 -0.00227
V4 0.00898 0.00328 0.01054
V5 0.00117 0.00203 -0.00640
V6 0.00278 -0.00082 -0.00198
V7 -0.02019 -0.00154 -0.00589
V8 -0.00141 -0.00108 -0.00567
Rb1 0.00075 0.00475 -0.00429
Ag1 -0.00644 -0.00461 0.03275
Ag2 -0.00042 0.00008 -0.00077
Ag3 0.00147 0.00408 -0.00466
Au1 -0.00026 0.00121 -0.00050

Ag3 moved by 0.01104 -0.01015 0.00001
O1 0.00045 0.00053 0.00109
O2 -0.00327 -0.00146 -0.00018
O3 0.00309 -0.00170 0.00031
O4 -0.00126 0.00268 -0.00196
O5 -0.00474 -0.00005 -0.00102
O6 0.00442 0.00015 0.00120
O7 -0.00441 -0.00001 -0.00155
O8 0.00223 -0.00109 0.00359
O9 -0.00280 -0.00593 -0.00012
O10 0.00204 0.00255 0.00058
O11 -0.00213 0.00335 -0.00073
O12 0.00056 -0.00063 -0.00082
O13 0.00124 0.00109 -0.00049
O14 -0.00477 0.00149 0.00278
O15 -0.00128 -0.00204 0.00070
O16 0.00375 0.00417 -0.00047
O17 -0.00447 0.00034 0.00255
O18 0.00097 -0.02213 -0.00774
O19 0.00014 -0.00088 -0.00090
O20 -0.00087 0.00131 -0.00105
O21 0.00313 0.00045 0.00241
O22 -0.00175 -0.00123 0.00015
O23 0.00674 0.00864 -0.00567
O24 0.00112 -0.00328 -0.00081
K1 0.00024 -0.00282 -0.00496
K2 -0.00224 -0.00172 0.00346
K3 0.00008 -0.00249 -0.00003
V1 0.00332 -0.00120 -0.00028
V2 -0.00241 -0.00066 0.00208
V3 0.00195 0.00076 -0.00079
V4 0.00849 0.00330 0.00892
V5 0.00738 0.00161 0.00483
V6 0.03809 -0.03106 0.00370
V7 0.00026 0.00185 -0.00015
V8 -0.00033 -0.00098 -0.00026
Rb1 0.00014 -0.00012 0.00016
Ag1 -0.00079 -0.00037 0.00039
Ag2 -0.00124 -0.00060 -0.00300
Ag3 -0.05090 0.04645 -0.00585
Au1 -0.00011 0.00177 -0.00005

Ag3 moved by -0.01104 0.01015 -0.00001
O1 0.00042 -0.00053 -0.00041
O2 -0.00279 -0.00199 -0.00019
O3 0.00297 -0.00175 0.00007
O4 -0.00107 0.00127 0.00028
O5 -0.00290 0.00116 -0.00255
O6 0.00463 0.00002 0.00149
O7 -0.00463 0.00018 -0.00115
O8 0.00414 0.00177 -0.00267
O9 -0.00172 -0.00390 0.00094
O10 0.00205 0.00315 0.00067
O11 -0.00196 0.00235 -0.00052
O12 0.00205 -0.00345 -0.00009
O13 0.00108 0.00286 0.00217
O14 0.00320 -0.00160 -0.00047
O15 -0.00131 -0.00206 0.00019
O16 0.00115 0.00421 0.00078
O17 -0.00191 0.00029 -0.00351
O18 0.00500 0.01906 0.00751
O19 0.00135 0.00081 -0.00138
O20 -0.00002 -0.00134 0.00038
O21 0.00450 0.00063 0.00115
O22 -0.00299 0.00000 -0.00054
O23 -0.01324 0.00094 0.00568
O24 0.00341 -0.00651 0.00001
K1 0.00104 0.00123 0.00305
K2 0.00101 0.00008 -0.00148
K3 -0.00012 0.00268 0.00003
V1 -0.00003 0.00076 0.00150
V2 -0.00244 0.00074 0.00081
V3 0.00291 -0.00068 -0.00209
V4 -0.01059 -0.00065 -0.00656
V5 -0.00518 0.00085 -0.00708
V6 -0.03737 0.02713 -0.00593
V7 -0.00050 -0.00625 0.00220
V8 -0.00296 0.00058 -0.00094
Rb1 -0.00014 0.00005 -0.00016
Ag1 0.00167 0.00054 -0.00179
Ag2 0.00032 0.00076 0.00429
Ag3 0.05086 -0.04515 0.00625
Au1 0.00011 0.00177 0.00005

Ag3 moved by -0.00295 0.00000 0.01471
O1 -0.00010 0.00056 0.00282
O2 -0.00284 -0.00353 -0.00397
O3 0.00322 0.00007 -0.00359
O4 -0.00077 0.00438 -0.00539
O5 -0.00094 0.00056 -0.00313
O6 0.00397 0.00024 0.00033
O7 -0.00506 -0.00007 -0.00235
O8 -0.00307 -0.00009 0.01251
O9 -0.00334 -0.00722 -0.00063
O10 0.00193 0.00206 -0.00025
O11 -0.00216 0.00363 -0.00150
O12 0.00092 -0.00128 -0.00071
O13 0.00156 -0.00044 -0.00373
O14 -0.00300 0.00262 0.00625
O15 -0.00168 -0.00281 0.00017
O16 0.00008 0.00469 0.00239
O17 -0.00978 0.00071 0.01061
O18 0.00408 0.00617 0.00485
O19 -0.00147 -0.00274 0.00395
O20 -0.00097 -0.00056 0.00209
O21 0.00666 0.00054 0.00042
O22 -0.00088 -0.00765 0.00433
O23 -0.00479 0.00359 0.00199
O24 0.00120 -0.00261 -0.00147
K1 -0.00058 0.00402 0.00331
K2 -0.00180 -0.00550 0.00520
K3 0.00028 0.00012 -0.00164
V1 -0.00152 -0.00176 0.00140
V2 -0.00237 -0.00078 0.00653
V3 0.00247 0.00087 0.00364
V4 0.01934 0.00171 0.00723
V5 0.02113 0.00088 0.00501
V6 -0.00853 0.00014 -0.01070
V7 -0.00883 -0.00442 -0.00866
V8 -0.00479 0.00133 0.00024
Rb1 0.00021 -0.00004 0.00134
Ag1 -0.00131 -0.00334 0.00392
Ag2 -0.00214 0.00340 0.00521
Ag3 0.00554 0.00078 -0.04857
Au1 0.00013 0.00177 0.00056

Au1 moved by 0.01104 -0.01015 0.00001
O1 0.00061 -0.00062 -0.00050
O2 -0.00211 0.00245 0.00413
O3 0.00276 -0.00621 0.00318
O4 0.00238 -0.00033 0.00048
O5 -0.00240 0.00019 -0.00140
O6 -0.00213 0.00487 0.00126
O7 -0.00252 0.00032 -0.00141
O8 0.00307 0.00069 0.00081
O9 -0.00280 -0.00450 0.00094
O10 0.13684 -0.02135 -0.00069
O11 0.11133 0.01547 -0.00483
O12 0.00090 -0.00309 -0.00201
O13 0.00164 0.00013 -0.00142
O14 -0.00100 0.00012 0.00093
O15 -0.00201 -0.00200 -0.00046
O16 0.00235 0.00375 -0.00010
O17 -0.00286 -0.00011 0.00005
O18 0.00224 -0.00052 0.00005
O19 0.00067 -0.00014 -0.00127
O20 -0.00055 0.00080 -0.00122
O21 0.00177 0.00002 0.00263
O22 -0.00227 -0.00059 -0.00032
O23 -0.00250 0.00443 -0.00034
O24 0.00149 -0.00562 0.00091
K1 -0.00149 -0.00008 -0.00058
K2 -0.00166 -0.00173 -0.00592
K3 0.00011 0.00010 0.00027
V1 0.00263 0.00480 0.00405
V2 0.01859 -0.05582 0.00562
V3 0.00125 0.02319 0.00012
V4 0.00021 -0.00069 0.00117
V5 0.00168 0.00374 -0.00188
V6 0.00011 -0.00260 -0.00034
V7 -0.00045 -0.00168 0.00167
V8 0.00726 -0.00506 0.00260
Rb1 0.00240 0.00034 -0.00023
Ag1 0.00056 -0.00027 -0.00085
Ag2 -0.00059 -0.00062 0.00124
Ag3 -0.00011 0.00054 0.00008
Au1 -0.27541 0.04772 -0.00643

Au1 moved by -0.01104 0.01015 -0.00001
O1 0.00029 0.00060 0.00115
O2 -0.00408 -0.00573 -0.00436
O3 0.00324 0.00280 -0.00292
O4 -0.00470 0.00452 -0.00245
O5 -0.00521 0.00093 -0.00209
O6 0.01069 -0.00469 0.00128
O7 -0.00625 -0.00006 -0.00123
O8 0.00316 -0.00002 -0.00010
O9 -0.00174 -0.00531 -0.00012
O10 -0.12604 0.02934 0.00195
O11 -0.12509 -0.00955 0.00369
O12 0.00172 -0.00103 0.00113
O13 0.00055 0.00380 0.00320
O14 -0.00056 -0.00026 0.00129
O15 -0.00061 -0.00211 0.00133
O16 0.00250 0.00441 0.00036
O17 -0.00337 0.00078 -0.00078
O18 0.00238 -0.00065 0.00038
O19 0.00090 0.00002 -0.00098
O20 -0.00034 -0.00082 0.00056
O21 0.00583 0.00106 0.00101
O22 -0.00235 -0.00059 -0.00012
O23 -0.00235 0.00372 0.00007
O24 0.00305 -0.00421 -0.00173
K1 0.00275 -0.00155 -0.00139
K2 0.00042 0.00012 0.00801
K3 -0.00011 0.00013 -0.00027
V1 0.00060 -0.00524 -0.00286
V2 -0.02403 0.05626 -0.00260
V3 0.00381 -0.02328 -0.00310
V4 -0.00219 0.00322 0.00116
V5 0.00029 -0.00119 -0.00040
V6 0.00035 -0.00157 -0.00175
V7 0.00000 -0.00251 0.00044
V8 -0.01040 0.00458 -0.00370
Rb1 -0.00240 -0.00039 0.00023
Ag1 0.00033 0.00042 -0.00051
Ag2 -0.00030 0.00074 0.00013
Ag3 0.00011 0.00053 -0.00007
Au1 0.27916 -0.04722 0.00615

Au1 moved by -0.00295 0.00000 0.01471
O1 0.00065 -0.00124 -0.00201
O2 -0.00452 -0.00018 0.00165
O3 0.00156 -0.00317 0.00187
O4 0.00030 -0.00141 0.00097
O5 -0.00909 0.00061 -0.00159
O6 0.00721 -0.00192 0.00107
O7 -0.00173 0.00214 -0.00156
O8 0.00434 0.00006 -0.00014
O9 -0.00232 -0.00526 0.00046
O10 -0.02856 0.00864 0.02232
O11 -0.03322 -0.00228 0.02063
O12 0.00033 -0.00032 -0.00041
O13 0.00253 0.00539 0.00279
O14 -0.00067 -0.00057 -0.00012
O15 -0.00230 -0.00383 0.00047
O16 0.00236 0.00349 -0.00030
O17 -0.00188 0.00061 -0.00086
O18 0.00220 -0.00053 -0.00028
O19 0.00089 0.00043 -0.00235
O20 -0.00025 0.00123 -0.00269
O21 -0.00165 0.00052 0.00193
O22 -0.00242 -0.00064 -0.00071
O23 -0.00249 0.00466 -0.00056
O24 0.00222 -0.00456 -0.00035
K1 -0.00206 -0.00666 0.01490
K2 -0.00347 0.00530 0.01758
K3 0.00010 0.00011 0.00055
V1 0.01168 0.00041 0.00261
V2 -0.00694 0.01093 0.00220
V3 -0.00203 -0.01138 -0.00083
V4 -0.00244 0.00189 0.00113
V5 -0.00045 0.00066 -0.00120
V6 -0.00004 -0.00265 0.00098
V7 -0.00050 -0.00153 0.00306
V8 0.00869 -0.00086 0.00136
Rb1 -0.00061 -0.00002 -0.00025
Ag1 -0.00011 0.00122 -0.00033
Ag2 -0.00101 -0.00111 0.00101
Ag3 -0.00004 0.00054 0.00052
Au1 0.06572 0.00125 -0.08355
```

### The stretched cell

Its vectors, as rows in Å, are:

```
 5.3594  -4.9550  -0.0035
 5.3594   4.9550  -0.0035
-2.2870   0.0000  11.3073
```

It returned this stress in GPa, positive in tension:

```
 0.4947   0.0000  -0.0003
 0.0000   0.5027   0.0000
-0.0003   0.0000   0.5146
```

So its pressure is -0.5061 GPa from the relaxed cell's 0.0021, at a volume +1.20% from it. The largest force left on an atom is 5.1 meV/Å. Its displaced cells returned these forces in eV/Å, with the shifts in Å:

```
at rest
O1 0.00039 -0.00005 0.00027
O2 -0.00282 -0.00172 -0.00008
O3 0.00282 -0.00172 0.00008
O4 -0.00099 0.00175 -0.00091
O5 -0.00355 0.00056 -0.00171
O6 0.00431 0.00054 0.00133
O7 -0.00431 0.00054 -0.00133
O8 0.00289 0.00025 0.00026
O9 -0.00232 -0.00456 0.00054
O10 0.00233 0.00234 0.00052
O11 -0.00233 0.00234 -0.00052
O12 0.00129 -0.00203 -0.00044
O13 0.00099 0.00175 0.00091
O14 -0.00072 0.00009 0.00109
O15 -0.00129 -0.00203 0.00044
O16 0.00249 0.00380 0.00005
O17 -0.00289 0.00025 -0.00026
O18 0.00202 -0.00052 0.00013
O19 0.00072 0.00009 -0.00109
O20 -0.00039 -0.00005 -0.00027
O21 0.00355 0.00056 0.00171
O22 -0.00202 -0.00052 -0.00013
O23 -0.00249 0.00380 -0.00005
O24 0.00232 -0.00456 -0.00054
K1 0.00057 -0.00067 -0.00089
K2 -0.00057 -0.00067 0.00089
K3 0.00000 0.00006 0.00000
V1 0.00146 -0.00004 0.00067
V2 -0.00230 0.00002 0.00139
V3 0.00230 0.00002 -0.00139
V4 -0.00082 0.00120 0.00110
V5 0.00082 0.00120 -0.00110
V6 0.00043 -0.00202 -0.00111
V7 -0.00043 -0.00202 0.00111
V8 -0.00146 -0.00004 -0.00067
Rb1 0.00000 -0.00008 0.00000
Ag1 0.00042 0.00004 -0.00066
Ag2 -0.00042 0.00004 0.00066
Ag3 0.00000 0.00044 0.00000
Au1 0.00000 0.00156 0.00000

O1 moved by 0.01101 -0.01018 -0.00001
O1 -0.13659 0.14162 0.16678
O2 -0.00261 -0.00385 -0.00481
O3 0.00557 0.01182 -0.01984
O4 -0.00107 -0.00090 0.00122
O5 -0.02592 0.00704 0.00638
O6 0.00303 0.00021 -0.00077
O7 -0.00621 0.00063 -0.00298
O8 0.00345 -0.00072 0.00427
O9 0.00006 -0.00988 0.00446
O10 0.00206 0.00374 -0.00014
O11 -0.00207 0.00008 -0.00271
O12 0.00353 -0.02309 -0.01831
O13 0.00292 -0.00375 -0.00950
O14 0.00734 0.00072 0.00498
O15 -0.00131 -0.00290 -0.00076
O16 -0.00813 -0.02138 -0.00863
O17 -0.00253 0.00020 -0.00230
O18 0.00456 -0.00257 0.00111
O19 -0.00321 0.02168 -0.02196
O20 -0.00006 0.00058 -0.00047
O21 0.00437 0.00041 -0.00002
O22 0.03184 -0.00170 0.00383
O23 -0.00465 0.00589 0.00185
O24 0.00167 -0.00149 -0.00253
K1 0.00251 -0.00301 -0.00336
K2 0.00058 -0.00084 0.00389
K3 -0.00129 0.00095 -0.00368
V1 0.03474 -0.04157 -0.00839
V2 -0.00023 0.00441 0.00557
V3 0.00366 -0.00368 0.01339
V4 -0.00377 0.00893 -0.00203
V5 -0.00419 -0.00272 0.01453
V6 -0.00316 -0.00466 -0.00723
V7 0.10062 -0.08609 -0.11424
V8 -0.00278 0.00137 0.00359
Rb1 -0.00078 0.00010 0.00168
Ag1 -0.00220 0.00141 -0.00521
Ag2 -0.00053 0.00027 0.00198
Ag3 0.00016 0.00113 -0.00070
Au1 0.00065 0.00154 0.00108

O1 moved by -0.01101 0.01018 0.00001
O1 0.13323 -0.13893 -0.15781
O2 -0.00303 0.00037 0.00456
O3 0.00013 -0.01518 0.01974
O4 -0.00090 0.00438 -0.00303
O5 0.01895 -0.00604 -0.00997
O6 0.00556 0.00087 0.00340
O7 -0.00242 0.00045 0.00030
O8 0.00232 0.00122 -0.00370
O9 -0.00468 0.00077 -0.00331
O10 0.00260 0.00095 0.00116
O11 -0.00258 0.00456 0.00165
O12 -0.00070 0.01925 0.01795
O13 -0.00093 0.00718 0.01119
O14 -0.00884 -0.00055 -0.00273
O15 -0.00126 -0.00117 0.00160
O16 0.01287 0.02837 0.00850
O17 -0.00325 0.00030 0.00176
O18 -0.00047 0.00152 -0.00084
O19 0.00449 -0.02104 0.01951
O20 -0.00071 -0.00069 -0.00008
O21 0.00273 0.00070 0.00341
O22 -0.03497 0.00062 -0.00416
O23 -0.00035 0.00168 -0.00190
O24 0.00297 -0.00759 0.00142
K1 -0.00137 0.00165 0.00154
K2 -0.00170 -0.00051 -0.00207
K3 0.00105 -0.00045 0.00343
V1 -0.03230 0.04150 0.00953
V2 -0.00435 -0.00431 -0.00275
V3 0.00097 0.00369 -0.01595
V4 0.00215 -0.00653 0.00412
V5 0.00572 0.00507 -0.01650
V6 0.00396 0.00067 0.00495
V7 -0.09744 0.07901 0.10880
V8 -0.00015 -0.00140 -0.00485
Rb1 0.00078 -0.00025 -0.00166
Ag1 0.00303 -0.00132 0.00378
Ag2 -0.00032 -0.00018 -0.00064
Ag3 -0.00014 -0.00025 0.00070
Au1 -0.00065 0.00158 -0.00107

O1 moved by 0.01101 0.01018 -0.00001
O1 -0.09417 -0.09808 -0.07638
O2 -0.00301 -0.00054 0.00226
O3 -0.00441 -0.01656 0.00541
O4 0.00009 0.00359 -0.00367
O5 0.01556 0.00492 0.01391
O6 0.00518 0.00081 0.00234
O7 -0.00352 0.00044 -0.00067
O8 0.00488 0.00233 -0.00083
O9 -0.00474 -0.00380 -0.00103
O10 0.00271 0.00140 0.00065
O11 -0.00272 0.00424 0.00077
O12 -0.00967 0.01397 0.00284
O13 0.00038 0.00362 0.00430
O14 0.00631 -0.00146 -0.00064
O15 -0.00136 -0.00212 0.00112
O16 -0.01208 0.00152 0.01382
O17 -0.00274 0.00024 0.00059
O18 0.00253 -0.00022 0.00017
O19 0.00022 -0.00572 0.00087
O20 0.00031 -0.00109 0.00233
O21 0.00378 0.00049 0.00244
O22 -0.00588 -0.00657 -0.00938
O23 -0.00016 0.00601 -0.00031
O24 0.00241 -0.00496 0.00006
K1 0.00174 0.00003 -0.00112
K2 -0.00071 -0.00088 -0.00047
K3 0.00196 0.00249 0.00099
V1 0.04778 0.08221 0.08939
V2 -0.00427 -0.00344 0.00033
V3 0.00102 0.00206 -0.00730
V4 -0.00364 0.00032 0.00616
V5 0.00128 0.00143 -0.00503
V6 -0.00346 -0.00393 -0.00350
V7 0.06154 0.01427 -0.03375
V8 -0.00133 0.00036 -0.00407
Rb1 0.00055 0.00003 -0.00055
Ag1 -0.00070 0.00182 -0.00113
Ag2 -0.00048 0.00004 -0.00002
Ag3 -0.00058 -0.00060 -0.00006
Au1 -0.00061 0.00130 -0.00082

O1 moved by -0.01101 -0.01018 0.00001
O1 0.09688 0.09700 0.07160
O2 -0.00263 -0.00289 -0.00239
O3 0.00999 0.01294 -0.00522
O4 -0.00207 -0.00007 0.00185
O5 -0.02230 -0.00369 -0.01682
O6 0.00344 0.00028 0.00032
O7 -0.00508 0.00064 -0.00197
O8 0.00092 -0.00184 0.00132
O9 0.00011 -0.00528 0.00208
O10 0.00197 0.00329 0.00040
O11 -0.00195 0.00047 -0.00179
O12 0.01208 -0.01781 -0.00364
O13 0.00157 -0.00007 -0.00241
O14 -0.00785 0.00168 0.00281
O15 -0.00121 -0.00192 -0.00022
O16 0.01726 0.00616 -0.01381
O17 -0.00306 0.00026 -0.00109
O18 0.00147 -0.00081 0.00008
O19 0.00120 0.00575 -0.00287
O20 -0.00108 0.00099 -0.00288
O21 0.00332 0.00062 0.00100
O22 0.00179 0.00542 0.00902
O23 -0.00484 0.00159 0.00018
O24 0.00223 -0.00419 -0.00112
K1 -0.00104 -0.00181 -0.00034
K2 -0.00044 -0.00046 0.00224
K3 -0.00197 -0.00238 -0.00098
V1 -0.04520 -0.08098 -0.08446
V2 -0.00034 0.00345 0.00241
V3 0.00357 -0.00203 0.00444
V4 0.00201 0.00201 -0.00396
V5 0.00040 0.00100 0.00272
V6 0.00441 -0.00013 0.00137
V7 -0.06377 -0.01828 0.03689
V8 -0.00159 -0.00045 0.00270
Rb1 -0.00054 -0.00018 0.00054
Ag1 0.00152 -0.00168 -0.00020
Ag2 -0.00036 0.00005 0.00133
Ag3 0.00058 0.00150 0.00008
Au1 0.00061 0.00182 0.00080

O1 moved by -0.00297 0.00000 0.01470
O1 0.08462 -0.17664 -0.35584
O2 -0.00362 0.00374 0.01170
O3 -0.00433 -0.02127 0.04983
O4 -0.00098 0.00535 -0.00337
O5 0.04051 -0.00003 -0.00214
O6 0.00721 0.00105 0.00550
O7 -0.00038 0.00043 0.00250
O8 0.00212 0.00240 -0.00726
O9 -0.00391 -0.01005 -0.00408
O10 0.00241 -0.00089 0.00244
O11 -0.00325 0.00667 0.00336
O12 -0.02011 0.03767 -0.00963
O13 -0.00322 0.01332 0.02337
O14 -0.00098 -0.00388 -0.01302
O15 -0.00054 -0.00037 0.00430
O16 0.02058 0.04104 0.00539
O17 -0.00386 0.00050 0.00364
O18 -0.00195 0.00099 -0.00097
O19 -0.00897 -0.02079 0.04713
O20 0.00109 -0.00203 0.00477
O21 0.00340 0.00038 0.00542
O22 -0.04704 -0.00449 -0.02036
O23 0.00048 -0.00025 -0.00298
O24 0.00407 -0.01012 0.00362
K1 -0.00296 -0.00138 0.00826
K2 -0.00214 -0.00106 -0.00518
K3 0.00177 -0.00103 0.00823
V1 0.01564 0.07136 0.15314
V2 -0.00647 -0.00826 -0.00866
V3 -0.00009 0.00860 -0.03468
V4 0.00163 0.00130 0.01466
V5 0.00932 0.00869 -0.03299
V6 0.00165 0.00240 0.00744
V7 -0.08323 0.05894 0.15116
V8 -0.00042 -0.00204 -0.01376
Rb1 0.00124 -0.00034 -0.00372
Ag1 0.00222 -0.00086 0.00553
Ag2 -0.00049 0.00009 -0.00272
Ag3 0.00006 -0.00063 0.00246
Au1 -0.00108 0.00152 -0.00247

O1 moved by 0.00297 0.00000 -0.01470
O1 -0.09507 0.17623 0.35690
O2 -0.00202 -0.00719 -0.01188
O3 0.00986 0.01769 -0.04892
O4 -0.00096 -0.00179 0.00146
O5 -0.04645 0.00092 -0.00163
O6 0.00138 0.00004 -0.00287
O7 -0.00816 0.00066 -0.00513
O8 0.00373 -0.00186 0.00778
O9 -0.00078 0.00108 0.00512
O10 0.00224 0.00548 -0.00142
O11 -0.00143 -0.00197 -0.00441
O12 0.02212 -0.04090 0.00822
O13 0.00518 -0.00982 -0.02156
O14 -0.00026 0.00404 0.01521
O15 -0.00202 -0.00369 -0.00340
O16 -0.01620 -0.03445 -0.00528
O17 -0.00186 0.00001 -0.00415
O18 0.00605 -0.00206 0.00126
O19 0.01058 0.02124 -0.05010
O20 -0.00185 0.00190 -0.00522
O21 0.00372 0.00073 -0.00200
O22 0.04412 0.00362 0.02091
O23 -0.00548 0.00783 0.00295
O24 0.00052 0.00111 -0.00473
K1 0.00388 -0.00023 -0.00991
K2 0.00102 -0.00029 0.00698
K3 -0.00192 0.00138 -0.00837
V1 -0.01052 -0.06417 -0.14107
V2 0.00183 0.00826 0.01147
V3 0.00465 -0.00837 0.03181
V4 -0.00337 0.00100 -0.01238
V5 -0.00780 -0.00649 0.03093
V6 -0.00092 -0.00641 -0.00982
V7 0.09062 -0.06988 -0.15990
V8 -0.00253 0.00202 0.01238
Rb1 -0.00122 0.00021 0.00373
Ag1 -0.00135 0.00098 -0.00698
Ag2 -0.00037 -0.00001 0.00401
Ag3 -0.00002 0.00152 -0.00244
Au1 0.00107 0.00160 0.00245

O2 moved by 0.01101 -0.01018 -0.00001
O1 0.00082 -0.00190 -0.00399
O2 -0.11106 0.12923 0.12919
O3 0.00313 -0.00466 0.00261
O4 0.00330 0.01222 -0.01802
O5 -0.00496 0.00032 -0.00345
O6 -0.01328 0.01189 0.01151
O7 -0.00335 -0.00014 0.00222
O8 0.00170 0.00093 -0.00182
O9 -0.00232 -0.00356 -0.00021
O10 0.00761 -0.00533 0.00641
O11 -0.00184 -0.01162 -0.01286
O12 0.00161 -0.00355 -0.00245
O13 0.00608 0.00266 0.00442
O14 0.00136 -0.00446 -0.00848
O15 -0.01524 -0.02402 -0.00380
O16 0.00272 0.00247 -0.00108
O17 -0.00039 -0.00171 0.00044
O18 0.00234 -0.00056 -0.00174
O19 0.00099 0.00117 -0.00204
O20 -0.00316 0.01923 -0.01953
O21 0.03156 -0.00266 0.00076
O22 -0.00183 -0.00063 -0.00177
O23 -0.00334 0.00663 -0.00189
O24 0.00001 -0.00278 0.00116
K1 0.00021 -0.00081 0.00056
K2 -0.00049 -0.00116 -0.00058
K3 0.00074 0.00012 0.00287
V1 0.00358 0.00403 0.00492
V2 0.02913 -0.03551 -0.00402
V3 -0.00057 0.00541 -0.00551
V4 -0.00152 -0.00295 0.01367
V5 -0.00214 -0.00106 -0.00608
V6 -0.00400 -0.00597 0.01295
V7 -0.00125 -0.00095 0.00519
V8 0.07582 -0.08026 -0.09730
Rb1 0.00159 -0.00191 -0.00237
Ag1 0.00092 0.00003 0.00136
Ag2 -0.00056 0.00025 0.00003
Ag3 -0.00019 0.00072 0.00139
Au1 -0.00376 0.00084 -0.00266

O2 moved by -0.01101 0.01018 0.00001
O1 -0.00006 0.00183 0.00461
O2 0.10777 -0.13617 -0.13735
O3 0.00250 0.00125 -0.00248
O4 -0.00541 -0.00886 0.01647
O5 -0.00211 0.00079 0.00005
O6 0.02180 -0.01074 -0.00872
O7 -0.00526 0.00124 -0.00492
O8 0.00411 -0.00044 0.00237
O9 -0.00231 -0.00557 0.00131
O10 -0.00300 0.01005 -0.00548
O11 -0.00306 0.01643 0.01150
O12 0.00094 -0.00046 0.00160
O13 -0.00408 0.00084 -0.00267
O14 -0.00284 0.00471 0.01083
O15 0.01300 0.02053 0.00478
O16 0.00227 0.00517 0.00122
O17 -0.00545 0.00223 -0.00097
O18 0.00169 -0.00048 0.00203
O19 0.00046 -0.00099 -0.00012
O20 0.00249 -0.01978 0.01927
O21 -0.02523 0.00388 0.00283
O22 -0.00220 -0.00041 0.00154
O23 -0.00164 0.00093 0.00183
O24 0.00465 -0.00631 -0.00228
K1 0.00094 -0.00053 -0.00236
K2 -0.00044 -0.00048 0.00264
K3 -0.00076 -0.00001 -0.00292
V1 -0.00068 -0.00416 -0.00363
V2 -0.03306 0.03573 0.00748
V3 0.00520 -0.00535 0.00285
V4 -0.00011 0.00540 -0.01171
V5 0.00381 0.00341 0.00395
V6 0.00497 0.00197 -0.01539
V7 0.00038 -0.00313 -0.00307
V8 -0.08133 0.08342 0.10264
Rb1 -0.00159 0.00178 0.00241
Ag1 -0.00008 0.00006 -0.00270
Ag2 -0.00030 -0.00015 0.00129
Ag3 0.00019 0.00016 -0.00142
Au1 0.00381 0.00222 0.00269

O2 moved by 0.01101 0.01018 -0.00001
O1 -0.00003 0.00136 0.00334
O2 -0.08656 -0.10499 -0.10127
O3 0.00353 0.00079 -0.00327
O4 -0.01246 -0.01571 0.00936
O5 -0.00248 0.00076 -0.00047
O6 0.02206 0.00275 0.01373
O7 -0.00381 0.00171 -0.00285
O8 0.00377 -0.00030 0.00168
O9 -0.00245 -0.00592 0.00049
O10 -0.00216 0.00402 -0.00223
O11 -0.00819 0.02178 0.00403
O12 0.00082 -0.00007 0.00102
O13 0.00608 0.00045 -0.00168
O14 -0.00200 0.00280 0.00682
O15 -0.01125 0.00252 0.01411
O16 0.00256 0.00441 0.00123
O17 -0.00393 0.00069 -0.00052
O18 0.00190 -0.00052 0.00127
O19 0.00155 -0.00089 0.00140
O20 -0.00202 -0.00875 0.00744
O21 -0.00903 -0.00516 -0.00862
O22 -0.00150 -0.00053 0.00106
O23 -0.00212 0.00266 0.00096
O24 0.00479 -0.00138 -0.00233
K1 0.00095 -0.00057 -0.00161
K2 0.00079 0.00171 0.00109
K3 -0.00029 -0.00018 -0.00182
V1 -0.00084 -0.00419 -0.00166
V2 0.05157 0.08030 0.09327
V3 0.00151 -0.00063 0.00488
V4 -0.00115 0.00513 -0.00792
V5 -0.00124 -0.00180 -0.00151
V6 0.00219 -0.00055 -0.00837
V7 -0.00048 -0.00213 -0.00307
V8 0.04759 0.02053 -0.01721
Rb1 -0.00040 -0.00083 0.00109
Ag1 -0.00038 -0.00011 -0.00248
Ag2 -0.00124 -0.00065 0.00095
Ag3 0.00001 0.00046 -0.00108
Au1 0.00436 0.00100 0.00072

O2 moved by -0.01101 -0.01018 0.00001
O1 0.00081 -0.00149 -0.00285
O2 0.07964 0.10317 0.10704
O3 0.00211 -0.00426 0.00346
O4 0.01064 0.01946 -0.01129
O5 -0.00462 0.00035 -0.00296
O6 -0.01377 -0.00170 -0.01147
O7 -0.00482 -0.00062 0.00022
O8 0.00200 0.00080 -0.00118
O9 -0.00220 -0.00322 0.00056
O10 0.00684 0.00059 0.00331
O11 0.00362 -0.01741 -0.00525
O12 0.00176 -0.00400 -0.00193
O13 -0.00405 0.00304 0.00353
O14 0.00057 -0.00267 -0.00472
O15 0.00840 -0.00661 -0.01303
O16 0.00242 0.00317 -0.00115
O17 -0.00183 -0.00019 0.00001
O18 0.00215 -0.00052 -0.00103
O19 -0.00011 0.00107 -0.00360
O20 0.00128 0.00875 -0.00819
O21 0.01620 0.00629 0.01204
O22 -0.00254 -0.00051 -0.00133
O23 -0.00287 0.00497 -0.00107
O24 -0.00016 -0.00775 0.00129
K1 0.00019 -0.00077 -0.00016
K2 -0.00191 -0.00304 0.00069
K3 0.00030 0.00029 0.00184
V1 0.00377 0.00418 0.00305
V2 -0.05615 -0.08167 -0.09459
V3 0.00311 0.00075 -0.00769
V4 -0.00044 -0.00273 0.01023
V5 0.00280 0.00418 -0.00076
V6 -0.00138 -0.00353 0.00628
V7 -0.00039 -0.00189 0.00532
V8 -0.04930 -0.02096 0.01474
Rb1 0.00070 0.00096 -0.00131
Ag1 0.00125 0.00019 0.00122
Ag2 0.00039 0.00072 0.00034
Ag3 -0.00001 0.00042 0.00109
Au1 -0.00445 0.00216 -0.00073

O2 moved by -0.00297 0.00000 0.01470
O1 -0.00118 0.00508 0.01191
O2 0.04729 -0.17711 -0.35161
O3 0.00212 0.00258 -0.00301
O4 -0.01286 -0.01760 0.04662
O5 -0.00100 0.00086 0.00181
O6 0.04315 -0.00541 0.00298
O7 -0.00658 0.00220 -0.00826
O8 0.00636 -0.00094 0.00535
O9 -0.00257 -0.00726 0.00305
O10 -0.00108 -0.00508 -0.00433
O11 -0.01449 0.04125 -0.00936
O12 0.00006 0.00193 0.00402
O13 0.00205 -0.00351 -0.01442
O14 -0.00580 0.01084 0.02434
O15 0.02210 0.03446 0.00142
O16 0.00323 0.00690 0.00455
O17 -0.00741 0.00183 -0.00136
O18 0.00085 -0.00023 0.00402
O19 0.00198 -0.00257 0.00467
O20 -0.00948 -0.01974 0.04913
O21 -0.04155 -0.00041 -0.01221
O22 -0.00101 -0.00051 0.00388
O23 -0.00041 -0.00169 0.00436
O24 0.00512 -0.01032 -0.00326
K1 0.00125 -0.00061 -0.00452
K2 -0.00014 -0.00054 0.00709
K3 -0.00121 -0.00052 -0.00619
V1 -0.00219 -0.00882 -0.01056
V2 0.01979 0.06434 0.15817
V3 0.00597 0.00314 0.01417
V4 0.00013 0.01165 -0.03187
V5 0.00217 0.00671 0.00771
V6 0.00962 0.00587 -0.03362
V7 -0.00011 -0.00432 -0.01226
V8 -0.06539 0.06712 0.14263
Rb1 -0.00241 -0.00019 0.00867
Ag1 -0.00123 0.00003 -0.00604
Ag2 -0.00021 -0.00060 0.00338
Ag3 0.00007 0.00049 -0.00385
Au1 0.00501 0.00070 0.00277

O2 moved by 0.00297 0.00000 -0.01470
O1 0.00196 -0.00517 -0.01135
O2 -0.04309 0.17360 0.35289
O3 0.00350 -0.00607 0.00326
O4 0.01100 0.02119 -0.04917
O5 -0.00609 0.00025 -0.00522
O6 -0.03570 0.00682 -0.00010
O7 -0.00207 -0.00113 0.00561
O8 -0.00064 0.00145 -0.00486
O9 -0.00203 -0.00175 -0.00194
O10 0.00585 0.00955 0.00543
O11 0.01018 -0.03722 0.00879
O12 0.00250 -0.00599 -0.00489
O13 -0.00023 0.00703 0.01624
O14 0.00436 -0.01064 -0.02211
O15 -0.02393 -0.03755 -0.00062
O16 0.00175 0.00072 -0.00447
O17 0.00156 -0.00129 0.00083
O18 0.00313 -0.00080 -0.00377
O19 -0.00054 0.00278 -0.00693
O20 0.00857 0.01941 -0.04884
O21 0.04748 0.00139 0.01517
O22 -0.00304 -0.00052 -0.00413
O23 -0.00452 0.00918 -0.00443
O24 -0.00045 0.00127 0.00211
K1 -0.00011 -0.00072 0.00271
K2 -0.00086 -0.00101 -0.00510
K3 0.00119 0.00063 0.00617
V1 0.00511 0.00880 0.01185
V2 -0.02753 -0.07165 -0.16704
V3 -0.00123 -0.00298 -0.01700
V4 -0.00170 -0.00948 0.03413
V5 -0.00043 -0.00437 -0.00975
V6 -0.00862 -0.00973 0.03125
V7 -0.00075 0.00025 0.01450
V8 0.05662 -0.05995 -0.13430
Rb1 0.00257 0.00026 -0.00880
Ag1 0.00213 0.00005 0.00478
Ag2 -0.00067 0.00068 -0.00210
Ag3 -0.00006 0.00038 0.00386
Au1 -0.00515 0.00234 -0.00267

O4 moved by 0.01101 -0.01018 -0.00001
O1 0.00126 -0.00165 -0.00203
O2 -0.00316 0.00365 0.00420
O3 0.00775 -0.00060 -0.00169
O4 -0.08969 0.09802 -0.07542
O5 -0.00184 -0.00157 -0.00276
O6 0.00318 0.01026 -0.01015
O7 -0.00429 0.00015 -0.00148
O8 0.02134 -0.00095 0.01160
O9 -0.00999 -0.02249 0.00280
O10 0.00554 0.00031 -0.00138
O11 -0.01138 0.00576 0.00628
O12 -0.00081 -0.00225 -0.00168
O13 0.00109 0.00297 0.00319
O14 -0.01063 0.01559 0.00855
O15 -0.00091 -0.00119 0.00119
O16 0.00205 0.00217 0.00126
O17 -0.00254 0.00027 0.00070
O18 0.00274 -0.00004 0.00126
O19 0.00029 -0.00109 0.00150
O20 -0.00138 -0.00232 0.00434
O21 0.00450 0.00015 0.00345
O22 -0.00098 -0.00067 0.00086
O23 -0.00254 0.00481 0.00008
O24 0.00234 -0.00508 0.00038
K1 -0.00291 0.00254 0.00255
K2 -0.00053 -0.00071 -0.00062
K3 0.00046 -0.00003 -0.00059
V1 -0.00068 0.00073 0.00550
V2 0.05009 -0.01464 -0.02903
V3 0.00058 0.00074 -0.00225
V4 0.04246 -0.08487 0.08633
V5 0.00088 0.00120 -0.00466
V6 0.00015 -0.00477 -0.00836
V7 -0.00230 0.00109 -0.00072
V8 -0.00180 -0.00080 -0.00590
Rb1 0.00178 -0.00200 0.00098
Ag1 -0.00139 -0.00120 -0.00037
Ag2 -0.00042 0.00024 -0.00037
Ag3 -0.00073 0.00044 -0.00154
Au1 0.00246 -0.00216 0.00400

O4 moved by -0.01101 0.01018 0.00001
O1 -0.00048 0.00157 0.00258
O2 -0.00249 -0.00725 -0.00461
O3 -0.00204 -0.00283 0.00191
O4 0.08618 -0.09630 0.07900
O5 -0.00528 0.00268 -0.00063
O6 0.00538 -0.00931 0.01292
O7 -0.00429 0.00093 -0.00116
O8 -0.01593 0.00150 -0.01152
O9 0.00550 0.01367 -0.00184
O10 -0.00088 0.00437 0.00244
O11 0.00650 -0.00089 -0.00727
O12 0.00338 -0.00175 0.00083
O13 0.00088 0.00054 -0.00137
O14 0.00932 -0.01565 -0.00647
O15 -0.00166 -0.00287 -0.00032
O16 0.00295 0.00546 -0.00118
O17 -0.00326 0.00024 -0.00123
O18 0.00128 -0.00100 -0.00102
O19 0.00116 0.00129 -0.00373
O20 0.00062 0.00225 -0.00496
O21 0.00262 0.00095 -0.00004
O22 -0.00308 -0.00036 -0.00114
O23 -0.00246 0.00280 -0.00021
O24 0.00230 -0.00404 -0.00148
K1 0.00417 -0.00397 -0.00441
K2 -0.00061 -0.00064 0.00243
K3 -0.00046 0.00014 0.00061
V1 0.00362 -0.00087 -0.00421
V2 -0.05336 0.01469 0.03079
V3 0.00402 -0.00067 -0.00059
V4 -0.04380 0.08903 -0.08796
V5 0.00075 0.00117 0.00251
V6 0.00076 0.00073 0.00628
V7 0.00143 -0.00516 0.00297
V8 -0.00118 0.00080 0.00470
Rb1 -0.00177 0.00186 -0.00101
Ag1 0.00227 0.00133 -0.00094
Ag2 -0.00043 -0.00015 0.00169
Ag3 0.00075 0.00044 0.00158
Au1 -0.00239 0.00525 -0.00395

O4 moved by 0.01101 0.01018 -0.00001
O1 0.00051 0.00280 0.00275
O2 -0.00958 -0.02416 -0.02372
O3 0.00810 -0.00282 0.00563
O4 -0.12431 -0.13464 0.15555
O5 -0.00356 0.00162 0.00164
O6 0.03694 0.00272 0.00040
O7 -0.00337 0.00209 -0.00052
O8 -0.01871 -0.00905 0.00572
O9 -0.00111 0.01628 -0.01203
O10 -0.00170 -0.00051 0.00172
O11 -0.00987 0.02613 -0.00456
O12 0.00389 0.00291 0.00331
O13 0.00122 0.00040 -0.00067
O14 0.00430 -0.01122 -0.02037
O15 -0.00240 -0.00482 -0.00132
O16 0.00293 0.00582 -0.00206
O17 -0.00298 0.00027 -0.00208
O18 0.00026 -0.00129 -0.00212
O19 0.00137 0.00215 -0.00573
O20 0.00194 0.00495 -0.01091
O21 0.00474 0.00068 0.00010
O22 -0.00363 -0.00029 -0.00221
O23 -0.00225 0.00237 -0.00106
O24 0.00272 -0.00290 -0.00197
K1 0.00156 0.00148 -0.00251
K2 0.00000 -0.00097 0.00367
K3 -0.00067 -0.00004 0.00141
V1 -0.00070 -0.00746 -0.00503
V2 0.09133 0.07395 -0.09880
V3 0.00153 0.00434 -0.00636
V4 0.02802 0.04545 -0.01313
V5 -0.00006 -0.00009 0.00400
V6 -0.00019 0.00297 0.01389
V7 0.00178 -0.00623 0.00539
V8 -0.00618 0.00550 0.01537
Rb1 -0.00035 0.00156 -0.00181
Ag1 -0.00340 -0.00239 -0.00506
Ag2 -0.00065 -0.00034 0.00217
Ag3 0.00075 0.00062 0.00214
Au1 0.00179 0.00215 -0.00085

O4 moved by -0.01101 -0.01018 0.00001
O1 0.00026 -0.00293 -0.00224
O2 0.00416 0.02119 0.02385
O3 -0.00241 -0.00063 -0.00552
O4 0.12610 0.14059 -0.16523
O5 -0.00351 -0.00051 -0.00509
O6 -0.02929 -0.00167 0.00245
O7 -0.00528 -0.00101 -0.00214
O8 0.02430 0.00942 -0.00508
O9 -0.00377 -0.02524 0.01265
O10 0.00641 0.00516 -0.00072
O11 0.00535 -0.02195 0.00369
O12 -0.00134 -0.00696 -0.00425
O13 0.00076 0.00310 0.00251
O14 -0.00584 0.01146 0.02272
O15 -0.00016 0.00081 0.00223
O16 0.00205 0.00176 0.00217
O17 -0.00280 0.00024 0.00159
O18 0.00379 0.00026 0.00240
O19 0.00006 -0.00200 0.00361
O20 -0.00273 -0.00511 0.01049
O21 0.00232 0.00044 0.00333
O22 -0.00038 -0.00074 0.00198
O23 -0.00273 0.00522 0.00099
O24 0.00193 -0.00626 0.00094
K1 -0.00037 -0.00284 0.00073
K2 -0.00116 -0.00037 -0.00192
K3 0.00067 0.00015 -0.00143
V1 0.00360 0.00739 0.00648
V2 -0.09929 -0.07671 0.10869
V3 0.00312 -0.00425 0.00362
V4 -0.02929 -0.04300 0.01548
V5 0.00168 0.00252 -0.00628
V6 0.00106 -0.00703 -0.01628
V7 -0.00267 0.00222 -0.00322
V8 0.00336 -0.00562 -0.01691
Rb1 0.00063 -0.00132 0.00208
Ag1 0.00429 0.00250 0.00384
Ag2 -0.00019 0.00042 -0.00089
Ag3 -0.00075 0.00026 -0.00215
Au1 -0.00192 0.00101 0.00082

O4 moved by -0.00297 0.00000 0.01470
O1 -0.00019 -0.00373 -0.00222
O2 -0.00649 0.02065 0.04992
O3 0.00200 0.00272 -0.01566
O4 0.08861 0.17885 -0.35120
O5 -0.00309 -0.00201 -0.00807
O6 -0.03820 0.00479 -0.01392
O7 -0.00668 -0.00089 -0.00246
O8 0.04369 0.00416 0.00555
O9 -0.01783 -0.04440 -0.01559
O10 0.00715 0.00971 -0.00064
O11 0.01376 -0.03533 -0.00026
O12 -0.00082 0.00153 -0.00571
O13 0.00140 0.00455 0.00651
O14 -0.01215 0.01509 0.04873
O15 0.00094 0.00281 0.00441
O16 0.00157 0.00007 0.00416
O17 -0.00184 0.00034 0.00359
O18 0.00575 0.00059 0.00509
O19 -0.00104 -0.00487 0.00998
O20 -0.00521 -0.01032 0.02209
O21 0.00163 0.00026 0.00518
O22 0.00117 -0.00094 0.00388
O23 -0.00317 0.00652 0.00271
O24 0.00269 -0.00810 0.00376
K1 0.00129 -0.00284 0.00389
K2 -0.00144 0.00002 -0.00452
K3 0.00107 0.00019 -0.00338
V1 0.00359 0.00079 0.01613
V2 -0.09734 -0.06395 0.16575
V3 0.00268 -0.00833 0.00700
V4 0.00927 -0.05978 0.13725
V5 0.00137 0.00382 -0.01429
V6 0.00182 -0.01180 -0.03403
V7 -0.00423 0.00569 -0.00908
V8 0.00591 -0.00969 -0.03273
Rb1 0.00290 0.00204 0.00882
Ag1 0.00268 0.00225 0.00633
Ag2 -0.00025 0.00023 -0.00308
Ag3 -0.00169 0.00027 -0.00505
Au1 -0.00128 -0.00094 0.00117

O4 moved by 0.00297 0.00000 -0.01470
O1 0.00093 0.00366 0.00284
O2 0.00076 -0.02380 -0.04923
O3 0.00350 -0.00616 0.01577
O4 -0.07960 -0.17531 0.34681
O5 -0.00406 0.00314 0.00464
O6 0.04553 -0.00352 0.01570
O7 -0.00197 0.00195 -0.00020
O8 -0.03899 -0.00396 -0.00494
O9 0.01362 0.03610 0.01735
O10 -0.00244 -0.00507 0.00162
O11 -0.01787 0.03910 -0.00093
O12 0.00342 -0.00545 0.00485
O13 0.00056 -0.00107 -0.00475
O14 0.01084 -0.01494 -0.04727
O15 -0.00344 -0.00673 -0.00350
O16 0.00342 0.00755 -0.00405
O17 -0.00395 0.00016 -0.00408
O18 -0.00178 -0.00162 -0.00484
O19 0.00249 0.00503 -0.01214
O20 0.00444 0.01020 -0.02259
O21 0.00538 0.00086 -0.00178
O22 -0.00519 -0.00010 -0.00412
O23 -0.00178 0.00099 -0.00277
O24 0.00194 -0.00105 -0.00485
K1 0.00001 0.00137 -0.00582
K2 0.00027 -0.00135 0.00630
K3 -0.00108 -0.00008 0.00335
V1 -0.00056 -0.00094 -0.01482
V2 0.08469 0.05675 -0.15077
V3 0.00204 0.00840 -0.00965
V4 -0.01291 0.06930 -0.14469
V5 0.00026 -0.00139 0.01211
V6 -0.00089 0.00796 0.03189
V7 0.00336 -0.00977 0.01125
V8 -0.00871 0.00940 0.03121
Rb1 -0.00275 -0.00197 -0.00870
Ag1 -0.00180 -0.00213 -0.00751
Ag2 -0.00059 -0.00015 0.00440
Ag3 0.00172 0.00061 0.00509
Au1 0.00116 0.00399 -0.00118

O5 moved by 0.01101 -0.01018 -0.00001
O1 -0.00615 0.02325 0.03151
O2 -0.00299 -0.00061 0.00155
O3 0.00656 0.02150 -0.03282
O4 0.00036 -0.00081 0.00152
O5 -0.38149 0.02599 -0.03550
O6 0.00936 -0.00143 0.00541
O7 -0.00872 -0.00022 -0.00073
O8 0.01493 0.00276 -0.00333
O9 -0.00427 -0.00985 -0.00001
O10 0.00403 0.00645 0.00115
O11 -0.00351 -0.00209 -0.00458
O12 0.02797 -0.02040 0.00447
O13 0.00192 0.00135 -0.00050
O14 0.00175 -0.00205 -0.00263
O15 -0.00090 -0.00135 0.00061
O16 0.00316 0.00497 0.00028
O17 -0.00333 0.00018 -0.00041
O18 0.00108 -0.00103 0.00013
O19 0.00033 -0.00028 0.00023
O20 0.00004 0.00022 -0.00042
O21 0.00360 0.00048 0.00181
O22 -0.00927 -0.00265 -0.00600
O23 -0.00302 0.00409 -0.00041
O24 0.00233 -0.00495 -0.00048
K1 -0.00233 -0.00659 0.00005
K2 -0.00063 -0.00075 0.00053
K3 -0.00114 0.00060 -0.00211
V1 0.33861 -0.01982 0.03974
V2 -0.00469 0.00403 0.00125
V3 0.00713 -0.00888 0.00914
V4 -0.00757 0.00449 0.00062
V5 0.00168 0.00222 -0.00097
V6 0.00129 -0.00107 0.00006
V7 0.01005 -0.00777 -0.00748
V8 -0.00144 -0.00122 -0.00129
Rb1 -0.00129 0.00103 0.00023
Ag1 0.00787 -0.00936 0.00055
Ag2 -0.00039 0.00018 0.00060
Ag3 -0.00058 0.00021 0.00206
Au1 -0.00033 -0.00082 -0.00383

O5 moved by -0.01101 0.01018 0.00001
O1 0.00735 -0.02372 -0.03156
O2 -0.00265 -0.00286 -0.00176
O3 -0.00086 -0.02530 0.03358
O4 -0.00231 0.00426 -0.00333
O5 0.39095 -0.01816 0.03483
O6 -0.00070 0.00250 -0.00268
O7 0.00018 0.00131 -0.00192
O8 -0.00903 -0.00220 0.00379
O9 -0.00043 0.00068 0.00109
O10 0.00061 -0.00185 -0.00011
O11 -0.00114 0.00669 0.00351
O12 -0.02677 0.01703 -0.00560
O13 0.00003 0.00217 0.00235
O14 -0.00320 0.00220 0.00481
O15 -0.00167 -0.00271 0.00027
O16 0.00180 0.00256 -0.00019
O17 -0.00245 0.00033 -0.00011
O18 0.00299 -0.00001 0.00014
O19 0.00112 0.00049 -0.00246
O20 -0.00082 -0.00034 -0.00011
O21 0.00351 0.00064 0.00161
O22 0.00532 0.00162 0.00577
O23 -0.00197 0.00347 0.00037
O24 0.00230 -0.00416 -0.00060
K1 0.00358 0.00526 -0.00184
K2 -0.00052 -0.00059 0.00127
K3 0.00114 -0.00051 0.00213
V1 -0.35296 0.01506 -0.04058
V2 0.00004 -0.00388 0.00153
V3 -0.00259 0.00906 -0.01204
V4 0.00597 -0.00207 0.00155
V5 -0.00007 0.00014 -0.00121
V6 -0.00044 -0.00290 -0.00230
V7 -0.01115 0.00381 0.00970
V8 -0.00149 0.00117 -0.00003
Rb1 0.00129 -0.00118 -0.00023
Ag1 -0.00550 0.00745 -0.00213
Ag2 -0.00046 -0.00009 0.00071
Ag3 0.00060 0.00067 -0.00207
Au1 0.00040 0.00392 0.00385

O5 moved by 0.01101 0.01018 -0.00001
O1 0.00365 0.02114 0.03302
O2 -0.00301 -0.00016 0.00199
O3 0.01478 0.01917 -0.03010
O4 -0.00063 0.00241 -0.00223
O5 -0.43810 -0.08866 -0.04422
O6 0.00385 -0.00097 0.00097
O7 -0.00652 -0.00019 -0.00137
O8 0.01245 -0.00124 -0.00172
O9 -0.00013 -0.00018 0.00090
O10 0.00623 0.00884 0.00161
O11 -0.00780 0.00595 0.00026
O12 0.00018 -0.06188 0.00552
O13 0.00219 0.00187 -0.00003
O14 0.00015 0.00067 0.00000
O15 -0.00064 -0.00082 0.00091
O16 0.00377 0.00698 0.00077
O17 -0.00356 -0.00003 -0.00018
O18 -0.00012 -0.00096 0.00019
O19 -0.00003 -0.00191 0.00250
O20 0.00024 0.00031 -0.00015
O21 0.00414 0.00006 0.00238
O22 -0.00653 -0.00241 -0.00306
O23 -0.00339 0.00687 -0.00351
O24 0.00229 -0.00540 -0.00031
K1 0.00698 0.00680 -0.00321
K2 -0.00070 -0.00087 -0.00024
K3 -0.00079 0.00046 -0.00233
V1 0.41393 0.09461 0.03696
V2 -0.00043 -0.00323 0.00375
V3 0.00442 -0.01199 0.01163
V4 -0.00631 -0.00247 0.00110
V5 0.00242 0.00303 -0.00246
V6 0.00286 -0.00495 0.00030
V7 0.01055 -0.00789 -0.00914
V8 -0.00190 -0.00160 -0.00214
Rb1 -0.00098 0.00050 0.00081
Ag1 -0.01182 0.01693 0.00231
Ag2 -0.00028 0.00028 0.00060
Ag3 -0.00102 0.00092 0.00196
Au1 -0.00038 0.00002 -0.00401

O5 moved by -0.01101 -0.01018 0.00001
O1 -0.00290 -0.02136 -0.03280
O2 -0.00263 -0.00329 -0.00217
O3 -0.00928 -0.02272 0.03046
O4 -0.00135 0.00111 0.00045
O5 0.45622 0.08707 0.04465
O6 0.00475 0.00205 0.00170
O7 -0.00199 0.00130 -0.00130
O8 -0.00652 0.00174 0.00220
O9 -0.00448 -0.00883 0.00019
O10 -0.00153 -0.00412 -0.00055
O11 0.00310 -0.00137 -0.00135
O12 0.00272 0.05946 -0.00653
O13 -0.00022 0.00164 0.00187
O14 -0.00161 -0.00048 0.00217
O15 -0.00192 -0.00321 -0.00003
O16 0.00123 0.00066 -0.00067
O17 -0.00223 0.00053 -0.00033
O18 0.00417 -0.00007 0.00007
O19 0.00148 0.00209 -0.00469
O20 -0.00101 -0.00041 -0.00040
O21 0.00297 0.00106 0.00104
O22 0.00254 0.00141 0.00287
O23 -0.00161 0.00073 0.00340
O24 0.00235 -0.00372 -0.00077
K1 -0.00501 -0.00709 0.00111
K2 -0.00045 -0.00046 0.00203
K3 0.00080 -0.00036 0.00235
V1 -0.43746 -0.09445 -0.03871
V2 -0.00423 0.00337 -0.00104
V3 0.00008 0.01201 -0.01445
V4 0.00464 0.00477 0.00107
V5 -0.00080 -0.00063 0.00027
V6 -0.00199 0.00092 -0.00247
V7 -0.01157 0.00381 0.01133
V8 -0.00101 0.00153 0.00082
Rb1 0.00099 -0.00063 -0.00082
Ag1 0.01291 -0.01685 -0.00365
Ag2 -0.00057 -0.00021 0.00072
Ag3 0.00103 -0.00004 -0.00195
Au1 0.00042 0.00307 0.00390

O5 moved by -0.00297 0.00000 0.01470
O1 0.01640 -0.00094 -0.00544
O2 -0.00311 0.00009 0.00287
O3 -0.00699 -0.00095 -0.00671
O4 0.00032 0.00521 -0.00713
O5 0.05376 0.00255 -0.04228
O6 0.00351 0.00070 0.00091
O7 -0.00493 -0.00012 -0.00059
O8 -0.00354 -0.00024 -0.00016
O9 -0.00201 -0.00428 -0.00063
O10 0.00429 0.00318 0.00059
O11 -0.00676 0.01268 0.00543
O12 0.00338 0.00444 -0.00307
O13 0.00079 0.00423 0.00473
O14 -0.00043 -0.00064 0.00027
O15 -0.00117 -0.00188 0.00125
O16 0.00263 0.00506 0.00070
O17 -0.00250 0.00027 0.00081
O18 0.00297 -0.00037 0.00094
O19 0.00011 -0.00151 0.00255
O20 -0.00119 -0.00190 0.00332
O21 0.00398 0.00022 0.00260
O22 -0.00026 0.00196 0.00309
O23 -0.00200 -0.00039 0.00346
O24 0.00233 -0.00487 0.00032
K1 -0.00186 -0.00359 0.00180
K2 -0.00049 -0.00066 -0.00055
K3 -0.00034 0.00009 -0.00033
V1 -0.05553 -0.01229 0.04213
V2 -0.00250 -0.00864 0.00404
V3 0.00218 -0.00028 -0.00393
V4 0.00191 0.00019 0.00636
V5 0.00107 0.00096 -0.00580
V6 -0.00037 0.00218 -0.00405
V7 -0.00266 -0.00464 -0.00389
V8 -0.00155 0.00015 -0.00479
Rb1 0.00037 -0.00002 0.00006
Ag1 -0.00085 0.00146 0.00220
Ag2 -0.00059 0.00011 -0.00036
Ag3 0.00111 0.00029 -0.00168
Au1 0.00051 0.00216 0.00096

O5 moved by 0.00297 0.00000 -0.01470
O1 -0.01596 0.00077 0.00612
O2 -0.00253 -0.00351 -0.00302
O3 0.01244 -0.00241 0.00659
O4 -0.00228 -0.00170 0.00525
O5 -0.06488 -0.00184 0.03901
O6 0.00508 0.00037 0.00171
O7 -0.00370 0.00121 -0.00207
O8 0.00937 0.00073 0.00069
O9 -0.00261 -0.00481 0.00171
O10 0.00042 0.00154 0.00045
O11 0.00194 -0.00779 -0.00631
O12 -0.00068 -0.00906 0.00232
O13 0.00119 -0.00071 -0.00291
O14 -0.00101 0.00082 0.00194
O15 -0.00140 -0.00216 -0.00037
O16 0.00236 0.00256 -0.00060
O17 -0.00329 0.00023 -0.00132
O18 0.00105 -0.00067 -0.00067
O19 0.00133 0.00168 -0.00471
O20 0.00042 0.00179 -0.00385
O21 0.00312 0.00089 0.00082
O22 -0.00383 -0.00308 -0.00348
O23 -0.00299 0.00805 -0.00361
O24 0.00231 -0.00426 -0.00140
K1 0.00303 0.00226 -0.00354
K2 -0.00066 -0.00068 0.00232
K3 0.00033 0.00003 0.00029
V1 0.06298 0.01291 -0.04114
V2 -0.00209 0.00862 -0.00117
V3 0.00239 0.00023 0.00126
V4 -0.00355 0.00218 -0.00416
V5 0.00057 0.00144 0.00360
V6 0.00126 -0.00626 0.00182
V7 0.00192 0.00057 0.00606
V8 -0.00137 -0.00023 0.00344
Rb1 -0.00037 -0.00014 -0.00005
Ag1 0.00152 -0.00118 -0.00346
Ag2 -0.00026 -0.00002 0.00168
Ag3 -0.00114 0.00059 0.00170
Au1 -0.00044 0.00098 -0.00093

O6 moved by 0.01101 -0.01018 -0.00001
O1 0.00021 0.00082 0.00208
O2 -0.00908 0.02225 0.03280
O3 0.00377 -0.00237 -0.00030
O4 0.00945 0.02425 -0.03335
O5 0.00031 -0.00264 -0.00165
O6 -0.48415 0.08146 -0.08164
O7 0.00451 0.00071 -0.00360
O8 -0.00383 -0.00160 0.00200
O9 -0.00025 -0.00010 0.00211
O10 0.00322 -0.00154 -0.00122
O11 0.02094 -0.03209 0.00408
O12 -0.00033 -0.00203 -0.00144
O13 0.00199 0.00029 -0.00161
O14 -0.00081 0.00053 0.00123
O15 -0.00013 0.00036 0.00052
O16 0.00275 0.00461 0.00054
O17 -0.00375 0.00005 -0.00012
O18 0.00156 -0.00053 0.00029
O19 0.00094 -0.00018 -0.00042
O20 -0.00095 -0.00142 0.00247
O21 -0.00053 -0.00064 -0.00003
O22 -0.00280 -0.00035 -0.00134
O23 -0.00236 0.00328 0.00022
O24 0.00177 -0.00448 -0.00083
K1 -0.00025 0.00030 -0.00088
K2 -0.00123 -0.00032 -0.00014
K3 -0.00017 -0.00012 -0.00062
V1 -0.00114 0.00072 0.00214
V2 0.46075 -0.07128 0.08461
V3 -0.00292 0.00064 -0.00068
V4 0.00608 -0.00914 0.01002
V5 0.00177 0.00196 -0.00086
V6 0.00153 -0.00100 -0.00250
V7 0.00014 -0.00288 -0.00039
V8 0.00634 -0.00618 -0.00688
Rb1 -0.00357 -0.00838 0.00163
Ag1 -0.00385 -0.00118 -0.01139
Ag2 -0.00123 -0.00021 0.00300
Ag3 -0.00007 0.00055 -0.00057
Au1 -0.00462 0.00784 0.00270

O6 moved by -0.01101 0.01018 0.00001
O1 0.00055 -0.00091 -0.00152
O2 0.00304 -0.02519 -0.03229
O3 0.00187 -0.00100 0.00038
O4 -0.01145 -0.02034 0.03088
O5 -0.00748 0.00375 -0.00182
O6 0.46468 -0.08179 0.07768
O7 -0.01320 0.00033 0.00100
O8 0.00954 0.00209 -0.00151
O9 -0.00435 -0.00896 -0.00102
O10 0.00157 0.00632 0.00225
O11 -0.02492 0.03608 -0.00497
O12 0.00281 -0.00185 0.00061
O13 -0.00003 0.00326 0.00348
O14 -0.00063 -0.00034 0.00096
O15 -0.00240 -0.00435 0.00037
O16 0.00224 0.00301 -0.00043
O17 -0.00206 0.00045 -0.00039
O18 0.00248 -0.00051 -0.00003
O19 0.00050 0.00035 -0.00175
O20 0.00017 0.00128 -0.00295
O21 0.00758 0.00175 0.00346
O22 -0.00122 -0.00070 0.00110
O23 -0.00262 0.00430 -0.00032
O24 0.00286 -0.00460 -0.00030
K1 0.00139 -0.00165 -0.00089
K2 0.00008 -0.00102 0.00191
K3 0.00017 0.00024 0.00060
V1 0.00415 -0.00095 -0.00076
V2 -0.43728 0.07272 -0.07555
V3 0.00756 -0.00067 -0.00207
V4 -0.00762 0.01140 -0.00774
V5 -0.00011 0.00036 -0.00134
V6 -0.00064 -0.00302 0.00026
V7 -0.00102 -0.00118 0.00257
V8 -0.00918 0.00605 0.00547
Rb1 0.00340 0.00816 -0.00161
Ag1 0.00459 0.00137 0.01007
Ag2 0.00038 0.00031 -0.00169
Ag3 0.00007 0.00033 0.00056
Au1 0.00449 -0.00489 -0.00268

O6 moved by 0.01101 0.01018 -0.00001
O1 0.00016 0.00140 0.00275
O2 0.00366 0.01291 0.02662
O3 0.00334 -0.00055 -0.00268
O4 0.02071 0.01647 -0.02516
O5 -0.00285 -0.00219 -0.00205
O6 -0.41740 -0.01147 -0.06501
O7 0.00541 -0.00063 -0.00312
O8 -0.00105 -0.00096 -0.00045
O9 0.00135 0.00110 0.00253
O10 0.00380 0.00822 0.00096
O11 -0.01893 -0.03515 -0.00032
O12 -0.00354 0.00439 0.00287
O13 0.00093 0.00220 0.00014
O14 -0.00059 0.00005 0.00056
O15 0.00013 0.00045 0.00070
O16 0.00287 0.00486 0.00054
O17 -0.00425 0.00006 -0.00014
O18 0.00145 -0.00067 0.00022
O19 0.00104 -0.00001 -0.00063
O20 -0.00094 -0.00160 0.00261
O21 0.00087 -0.00062 0.00115
O22 -0.00304 -0.00058 -0.00149
O23 -0.00240 0.00312 0.00018
O24 0.00129 -0.00291 -0.00234
K1 0.00003 -0.00016 -0.00037
K2 -0.00101 -0.00038 -0.00025
K3 -0.00026 -0.00009 -0.00070
V1 0.00257 -0.00400 0.00325
V2 0.39670 0.01595 0.06819
V3 -0.00390 -0.00411 -0.00099
V4 0.00134 -0.00962 0.01171
V5 0.00256 -0.00018 -0.00073
V6 0.00164 -0.00058 -0.00221
V7 0.00046 -0.00320 -0.00053
V8 0.00458 -0.00528 -0.00870
Rb1 0.00559 0.00900 -0.00253
Ag1 -0.00096 0.00067 -0.00760
Ag2 -0.00120 0.00045 0.00275
Ag3 0.00008 0.00059 -0.00032
Au1 -0.00021 0.00306 0.00060

O6 moved by -0.01101 -0.01018 0.00001
O1 0.00061 -0.00151 -0.00222
O2 -0.00926 -0.01634 -0.02658
O3 0.00232 -0.00290 0.00280
O4 -0.02235 -0.01293 0.02307
O5 -0.00421 0.00329 -0.00138
O6 0.40894 0.01958 0.06319
O7 -0.01413 0.00173 0.00051
O8 0.00675 0.00145 0.00100
O9 -0.00602 -0.01026 -0.00148
O10 0.00087 -0.00358 0.00008
O11 0.01381 0.03901 -0.00074
O12 0.00611 -0.00837 -0.00376
O13 0.00105 0.00129 0.00172
O14 -0.00085 0.00013 0.00162
O15 -0.00271 -0.00451 0.00019
O16 0.00212 0.00274 -0.00044
O17 -0.00153 0.00044 -0.00037
O18 0.00259 -0.00036 0.00005
O19 0.00040 0.00018 -0.00153
O20 0.00017 0.00149 -0.00313
O21 0.00619 0.00172 0.00223
O22 -0.00097 -0.00046 0.00127
O23 -0.00258 0.00447 -0.00028
O24 0.00336 -0.00621 0.00128
K1 0.00111 -0.00117 -0.00141
K2 -0.00013 -0.00096 0.00203
K3 0.00026 0.00021 0.00070
V1 0.00034 0.00390 -0.00184
V2 -0.38350 -0.02113 -0.06120
V3 0.00858 0.00425 -0.00177
V4 -0.00280 0.01202 -0.00946
V5 -0.00092 0.00258 -0.00152
V6 -0.00077 -0.00346 0.00000
V7 -0.00135 -0.00083 0.00273
V8 -0.00739 0.00525 0.00735
Rb1 -0.00616 -0.01015 0.00277
Ag1 0.00172 -0.00064 0.00627
Ag2 0.00035 -0.00038 -0.00145
Ag3 -0.00008 0.00029 0.00031
Au1 0.00006 0.00012 -0.00061

O6 moved by -0.00297 0.00000 0.01470
O1 -0.00028 0.00186 0.00371
O2 0.01242 -0.00509 -0.00350
O3 0.00397 0.00189 -0.00613
O4 -0.01351 0.00437 -0.00976
O5 -0.00172 -0.00180 -0.00158
O6 0.03060 0.00256 -0.04898
O7 -0.00962 0.00033 -0.00179
O8 0.00047 -0.00060 0.00159
O9 -0.00127 -0.00460 0.00037
O10 0.00292 0.00286 0.00022
O11 0.00115 0.00275 -0.00144
O12 -0.00320 0.00806 0.00415
O13 0.00129 0.00118 0.00031
O14 -0.00138 0.00183 0.00423
O15 -0.00115 -0.00121 0.00082
O16 0.00254 0.00407 0.00079
O17 -0.00227 0.00034 0.00036
O18 0.00233 -0.00042 0.00102
O19 0.00005 -0.00145 0.00192
O20 -0.00089 -0.00131 0.00265
O21 0.00484 0.00134 0.00284
O22 -0.00291 -0.00047 -0.00145
O23 -0.00242 0.00353 0.00066
O24 0.00288 -0.00780 0.00189
K1 0.00066 -0.00043 -0.00082
K2 -0.00080 -0.00057 0.00025
K3 -0.00008 0.00009 -0.00105
V1 0.00132 -0.00725 0.00231
V2 -0.03297 0.00019 0.05223
V3 0.00454 -0.00127 0.00322
V4 -0.00006 0.00177 -0.00053
V5 0.00047 0.00433 -0.00352
V6 0.00063 -0.00220 -0.00482
V7 0.00097 -0.00205 -0.00237
V8 -0.00255 -0.00209 -0.00471
Rb1 -0.00174 -0.00339 0.00236
Ag1 0.00373 -0.00035 0.00764
Ag2 0.00076 0.00015 -0.00126
Ag3 -0.00023 0.00038 -0.00096
Au1 0.00049 0.00044 -0.00086

O6 moved by 0.00297 0.00000 -0.01470
O1 0.00106 -0.00198 -0.00321
O2 -0.01779 0.00168 0.00326
O3 0.00166 -0.00535 0.00635
O4 0.01191 -0.00082 0.00805
O5 -0.00540 0.00296 -0.00184
O6 -0.01709 -0.00201 0.05332
O7 0.00090 0.00076 -0.00087
O8 0.00537 0.00117 -0.00118
O9 -0.00339 -0.00452 0.00070
O10 0.00172 0.00179 0.00082
O11 -0.00580 0.00236 0.00034
O12 0.00588 -0.01233 -0.00515
O13 0.00068 0.00231 0.00149
O14 -0.00006 -0.00166 -0.00206
O15 -0.00142 -0.00284 0.00006
O16 0.00245 0.00353 -0.00069
O17 -0.00351 0.00017 -0.00088
O18 0.00172 -0.00062 -0.00076
O19 0.00139 0.00162 -0.00410
O20 0.00012 0.00122 -0.00320
O21 0.00228 -0.00021 0.00059
O22 -0.00109 -0.00057 0.00126
O23 -0.00256 0.00407 -0.00075
O24 0.00177 -0.00138 -0.00293
K1 0.00049 -0.00091 -0.00097
K2 -0.00035 -0.00077 0.00154
K3 0.00008 0.00002 0.00105
V1 0.00157 0.00724 -0.00102
V2 0.02314 -0.00004 -0.05020
V3 0.00011 0.00137 -0.00600
V4 -0.00159 0.00062 0.00271
V5 0.00114 -0.00190 0.00134
V6 0.00022 -0.00184 0.00262
V7 -0.00189 -0.00198 0.00458
V8 -0.00037 0.00203 0.00342
Rb1 0.00174 0.00325 -0.00242
Ag1 -0.00325 0.00043 -0.00962
Ag2 -0.00158 -0.00007 0.00254
Ag3 0.00023 0.00050 0.00096
Au1 -0.00051 0.00266 0.00083

O8 moved by 0.01101 -0.01018 -0.00001
O1 0.00115 -0.00080 -0.00168
O2 -0.00304 0.00002 0.00332
O3 0.00286 -0.00099 -0.00216
O4 0.00247 -0.01597 0.02803
O5 0.00664 0.00119 -0.00411
O6 0.00039 0.00174 -0.00070
O7 -0.00559 0.00082 -0.00106
O8 -0.38012 0.04230 -0.07566
O9 -0.01693 0.04926 0.00558
O10 0.00169 0.00167 -0.00019
O11 -0.00128 -0.00027 -0.00028
O12 0.00337 -0.00633 -0.00023
O13 0.00113 0.00201 0.00181
O14 0.01892 -0.01619 -0.02501
O15 -0.00113 -0.00133 0.00074
O16 -0.00171 -0.00069 0.00242
O17 -0.00416 0.00028 -0.00180
O18 -0.00214 0.00093 -0.00087
O19 0.00025 -0.00164 0.00183
O20 -0.00016 0.00003 -0.00081
O21 0.00283 0.00078 0.00188
O22 0.00041 0.00245 0.00019
O23 0.00231 -0.00333 0.00232
O24 0.00276 -0.00593 0.00010
K1 0.00739 -0.01105 -0.00313
K2 -0.00087 -0.00041 0.00016
K3 -0.00072 -0.00072 0.00038
V1 -0.00458 0.00227 0.00214
V2 0.00574 0.00613 -0.00990
V3 0.00430 -0.00006 -0.00129
V4 0.36559 -0.04884 0.07209
V5 0.00168 0.00255 -0.00329
V6 0.00183 0.01021 0.01094
V7 -0.00088 0.00094 0.00244
V8 -0.00024 -0.00167 -0.00204
Rb1 -0.00109 -0.00035 -0.00170
Ag1 -0.00795 -0.01002 0.00333
Ag2 -0.00032 -0.00010 0.00029
Ag3 -0.00053 -0.00059 -0.00506
Au1 -0.00029 0.00169 0.00095

O8 moved by -0.01101 0.01018 0.00001
O1 -0.00036 0.00071 0.00216
O2 -0.00260 -0.00346 -0.00348
O3 0.00279 -0.00245 0.00237
O4 -0.00435 0.01943 -0.02965
O5 -0.01390 -0.00008 0.00073
O6 0.00816 -0.00064 0.00331
O7 -0.00302 0.00027 -0.00158
O8 0.36878 -0.04715 0.07102
O9 0.01173 -0.05714 -0.00447
O10 0.00297 0.00300 0.00123
O11 -0.00339 0.00498 -0.00075
O12 -0.00084 0.00237 -0.00067
O13 0.00083 0.00152 0.00005
O14 -0.02009 0.01634 0.02702
O15 -0.00143 -0.00271 0.00015
O16 0.00667 0.00819 -0.00231
O17 -0.00160 0.00022 0.00130
O18 0.00609 -0.00194 0.00116
O19 0.00119 0.00182 -0.00402
O20 -0.00062 -0.00014 0.00026
O21 0.00427 0.00033 0.00155
O22 -0.00444 -0.00349 -0.00048
O23 -0.00733 0.01096 -0.00245
O24 0.00189 -0.00320 -0.00117
K1 -0.00695 0.01095 0.00157
K2 -0.00027 -0.00092 0.00162
K3 0.00071 0.00081 -0.00038
V1 0.00758 -0.00243 -0.00078
V2 -0.01026 -0.00612 0.01265
V3 0.00033 0.00012 -0.00155
V4 -0.34899 0.05401 -0.06509
V5 -0.00007 -0.00017 0.00108
V6 -0.00081 -0.01426 -0.01308
V7 0.00002 -0.00492 -0.00015
V8 -0.00268 0.00161 0.00069
Rb1 0.00108 0.00021 0.00169
Ag1 0.00869 0.01021 -0.00467
Ag2 -0.00053 0.00019 0.00101
Ag3 0.00044 0.00153 0.00508
Au1 0.00028 0.00144 -0.00097

O8 moved by 0.01101 0.01018 -0.00001
O1 0.00217 0.00221 0.00149
O2 -0.00292 -0.00119 0.00172
O3 0.00426 0.00142 -0.00407
O4 -0.00747 -0.02424 0.03195
O5 0.00761 -0.00275 -0.00460
O6 -0.00247 0.00238 -0.00250
O7 -0.00523 0.00083 -0.00110
O8 -0.39589 -0.05822 -0.07935
O9 0.02189 0.02350 0.01025
O10 0.00174 0.00307 0.00099
O11 -0.00150 0.00075 -0.00054
O12 0.00007 0.00375 -0.00154
O13 0.00110 0.00200 0.00167
O14 0.01138 -0.02250 -0.03353
O15 -0.00112 -0.00150 0.00072
O16 0.00212 0.00731 -0.00196
O17 -0.00388 -0.00008 -0.00146
O18 -0.00533 0.00112 0.00130
O19 0.00038 -0.00113 0.00118
O20 -0.00010 0.00007 -0.00113
O21 0.00315 0.00058 0.00191
O22 0.00591 0.00287 0.00388
O23 0.00012 -0.00158 0.00134
O24 0.00265 -0.00561 -0.00001
K1 -0.00215 0.00737 0.00016
K2 -0.00074 -0.00046 0.00041
K3 -0.00123 -0.00149 -0.00028
V1 -0.00425 -0.00441 0.00154
V2 0.00605 0.00643 -0.00909
V3 0.00387 -0.00199 -0.00100
V4 0.35808 0.05031 0.08151
V5 0.00138 0.00236 -0.00287
V6 0.00684 0.00957 0.01097
V7 -0.00561 -0.00559 0.00082
V8 -0.00080 -0.00113 -0.00119
Rb1 -0.00144 -0.00054 -0.00184
Ag1 0.00308 0.00378 -0.00113
Ag2 -0.00041 -0.00005 0.00019
Ag3 -0.00176 0.00100 -0.00556
Au1 0.00044 0.00176 0.00077

O8 moved by -0.01101 -0.01018 0.00001
O1 -0.00141 -0.00237 -0.00099
O2 -0.00272 -0.00221 -0.00182
O3 0.00138 -0.00487 0.00422
O4 0.00504 0.02718 -0.03307
O5 -0.01477 0.00392 0.00122
O6 0.01095 -0.00127 0.00510
O7 -0.00339 0.00026 -0.00155
O8 0.38184 0.06233 0.07342
O9 -0.02544 -0.03162 -0.00869
O10 0.00293 0.00158 0.00002
O11 -0.00314 0.00385 -0.00050
O12 0.00257 -0.00785 0.00065
O13 0.00087 0.00151 0.00017
O14 -0.01274 0.02227 0.03509
O15 -0.00144 -0.00253 0.00017
O16 0.00280 0.00017 0.00208
O17 -0.00190 0.00059 0.00095
O18 0.00928 -0.00214 -0.00105
O19 0.00106 0.00129 -0.00334
O20 -0.00067 -0.00018 0.00059
O21 0.00393 0.00054 0.00151
O22 -0.01005 -0.00392 -0.00424
O23 -0.00505 0.00909 -0.00141
O24 0.00199 -0.00354 -0.00105
K1 0.00313 -0.00864 -0.00194
K2 -0.00041 -0.00087 0.00135
K3 0.00122 0.00160 0.00028
V1 0.00713 0.00437 -0.00015
V2 -0.01042 -0.00629 0.01179
V3 0.00076 0.00207 -0.00177
V4 -0.33910 -0.05025 -0.07388
V5 0.00025 0.00005 0.00064
V6 -0.00588 -0.01344 -0.01304
V7 0.00480 0.00167 0.00141
V8 -0.00210 0.00103 -0.00018
Rb1 0.00142 0.00038 0.00183
Ag1 -0.00351 -0.00504 0.00026
Ag2 -0.00044 0.00014 0.00112
Ag3 0.00166 -0.00021 0.00555
Au1 -0.00046 0.00137 -0.00076

O8 moved by -0.00297 0.00000 0.01470
O1 0.00197 -0.00391 -0.00674
O2 -0.00322 0.00051 0.00423
O3 0.00291 -0.00155 -0.00009
O4 0.01088 0.00315 -0.00171
O5 -0.01017 0.00207 -0.00216
O6 0.00644 -0.00169 0.00369
O7 -0.00384 0.00048 -0.00074
O8 0.00813 0.00035 -0.05531
O9 0.00436 -0.00355 -0.00054
O10 0.00269 0.00520 0.00253
O11 -0.00251 0.00106 -0.00044
O12 0.00231 -0.00349 -0.00178
O13 0.00037 0.00372 0.00441
O14 -0.00897 -0.00398 -0.01036
O15 -0.00116 -0.00185 0.00132
O16 -0.00252 -0.00674 0.00445
O17 -0.00439 0.00005 -0.00243
O18 -0.00147 0.00045 0.00164
O19 -0.00018 -0.00190 0.00263
O20 -0.00125 -0.00215 0.00365
O21 0.00365 0.00036 0.00272
O22 0.00031 0.00197 -0.00142
O23 -0.00068 0.00283 -0.00009
O24 0.00234 -0.00500 0.00040
K1 -0.00128 0.00249 0.00203
K2 -0.00067 -0.00064 -0.00044
K3 0.00011 -0.00034 0.00021
V1 0.00438 0.00207 0.00592
V2 -0.00319 0.00260 -0.00334
V3 0.00218 -0.00323 -0.00401
V4 -0.01011 0.00686 0.04803
V5 0.00242 0.00110 -0.00517
V6 0.00204 -0.00094 -0.00213
V7 -0.00144 0.00595 0.00301
V8 -0.00103 -0.00004 -0.00560
Rb1 -0.00026 -0.00019 -0.00061
Ag1 -0.00280 -0.00416 0.00308
Ag2 -0.00066 0.00011 -0.00051
Ag3 0.00379 0.00047 0.01225
Au1 0.00052 0.00147 -0.00058

O8 moved by 0.00297 0.00000 -0.01470
O1 -0.00121 0.00381 0.00733
O2 -0.00242 -0.00396 -0.00441
O3 0.00273 -0.00190 0.00025
O4 -0.01253 0.00032 -0.00022
O5 0.00300 -0.00096 -0.00126
O6 0.00220 0.00271 -0.00092
O7 -0.00477 0.00060 -0.00192
O8 0.00195 0.00054 0.05800
O9 -0.00896 -0.00605 0.00146
O10 0.00199 -0.00049 -0.00147
O11 -0.00216 0.00362 -0.00060
O12 0.00025 -0.00054 0.00090
O13 0.00160 -0.00020 -0.00258
O14 0.00777 0.00415 0.01266
O15 -0.00141 -0.00220 -0.00044
O16 0.00761 0.01452 -0.00445
O17 -0.00132 0.00047 0.00203
O18 0.00555 -0.00152 -0.00147
O19 0.00164 0.00210 -0.00486
O20 0.00048 0.00206 -0.00420
O21 0.00345 0.00075 0.00070
O22 -0.00439 -0.00306 0.00117
O23 -0.00433 0.00477 -0.00001
O24 0.00230 -0.00413 -0.00147
K1 0.00243 -0.00386 -0.00386
K2 -0.00047 -0.00069 0.00222
K3 -0.00011 0.00046 -0.00021
V1 -0.00145 -0.00215 -0.00460
V2 -0.00146 -0.00255 0.00613
V3 0.00241 0.00326 0.00124
V4 0.00396 -0.00428 -0.04682
V5 -0.00087 0.00128 0.00297
V6 -0.00118 -0.00311 -0.00010
V7 0.00057 -0.01004 -0.00083
V8 -0.00189 -0.00003 0.00428
Rb1 0.00027 0.00004 0.00063
Ag1 0.00364 0.00421 -0.00443
Ag2 -0.00019 -0.00003 0.00183
Ag3 -0.00418 0.00039 -0.01325
Au1 -0.00051 0.00166 0.00058

O9 moved by 0.01101 -0.01018 -0.00001
O1 0.00245 -0.00561 0.00332
O2 -0.00273 -0.00061 0.00164
O3 0.00516 -0.00500 -0.00132
O4 -0.00548 -0.01274 0.01420
O5 -0.00298 -0.00201 -0.00155
O6 0.00250 0.00081 0.00179
O7 -0.00430 0.00002 -0.00312
O8 -0.02999 0.03377 -0.00227
O9 0.02139 0.24132 0.04318
O10 0.00499 0.00220 -0.00278
O11 -0.00134 0.00024 -0.00025
O12 0.00535 -0.00576 -0.00023
O13 0.00172 0.00046 -0.00108
O14 0.00143 -0.01265 -0.01252
O15 -0.00108 -0.00109 0.00028
O16 0.00396 0.00468 0.00347
O17 -0.00362 0.00014 -0.00069
O18 0.00098 -0.00103 -0.00119
O19 0.00058 -0.00131 0.00075
O20 0.00056 0.00126 -0.00263
O21 0.00297 0.00080 0.00139
O22 -0.00430 -0.00252 0.00308
O23 -0.00199 0.00228 -0.00001
O24 0.00257 -0.00538 -0.00051
K1 -0.00567 0.00009 -0.00203
K2 -0.00097 -0.00070 0.00090
K3 -0.00038 -0.00029 0.00036
V1 -0.00311 0.01091 0.00088
V2 0.00153 0.00367 -0.00650
V3 -0.00070 0.00297 0.00486
V4 0.00157 -0.25938 -0.04122
V5 0.00189 0.00311 -0.00081
V6 -0.00021 0.00139 0.00621
V7 -0.00053 0.00234 -0.00872
V8 -0.00062 -0.00210 0.00025
Rb1 0.00149 -0.00267 0.00178
Ag1 0.00775 0.00660 -0.00094
Ag2 -0.00014 0.00003 0.00122
Ag3 0.00038 0.00043 0.00088
Au1 -0.00112 0.00129 -0.00003

O9 moved by -0.01101 0.01018 0.00001
O1 -0.00174 0.00564 -0.00290
O2 -0.00291 -0.00283 -0.00182
O3 0.00043 0.00162 0.00157
O4 0.00339 0.01627 -0.01622
O5 -0.00409 0.00316 -0.00187
O6 0.00612 0.00028 0.00088
O7 -0.00429 0.00107 0.00050
O8 0.03536 -0.03295 0.00270
O9 -0.02137 -0.24614 -0.04076
O10 -0.00034 0.00245 0.00386
O11 -0.00334 0.00448 -0.00080
O12 -0.00275 0.00176 -0.00066
O13 0.00024 0.00307 0.00294
O14 -0.00310 0.01277 0.01485
O15 -0.00149 -0.00296 0.00061
O16 0.00101 0.00287 -0.00341
O17 -0.00216 0.00036 0.00018
O18 0.00308 0.00000 0.00145
O19 0.00087 0.00151 -0.00297
O20 -0.00134 -0.00137 0.00211
O21 0.00413 0.00032 0.00203
O22 0.00031 0.00148 -0.00336
O23 -0.00302 0.00536 -0.00009
O24 0.00207 -0.00373 -0.00057
K1 0.00687 -0.00143 0.00026
K2 -0.00017 -0.00064 0.00088
K3 0.00040 0.00041 -0.00037
V1 0.00607 -0.01116 0.00044
V2 -0.00622 -0.00372 0.00936
V3 0.00534 -0.00291 -0.00777
V4 -0.00687 0.25729 0.04209
V5 -0.00027 -0.00075 -0.00139
V6 0.00105 -0.00552 -0.00852
V7 -0.00038 -0.00640 0.01112
V8 -0.00231 0.00206 -0.00160
Rb1 -0.00145 0.00253 -0.00168
Ag1 -0.00714 -0.00656 -0.00037
Ag2 -0.00071 0.00005 0.00009
Ag3 -0.00038 0.00045 -0.00086
Au1 0.00113 0.00184 0.00003

O9 moved by 0.01101 0.01018 -0.00001
O1 -0.00177 0.00036 -0.00516
O2 -0.00304 -0.00295 -0.00223
O3 0.00061 -0.00362 0.00573
O4 -0.00292 0.02594 -0.04057
O5 -0.00387 0.00760 -0.00136
O6 0.01180 0.00206 0.00361
O7 -0.00589 0.00159 0.00098
O8 0.04414 0.00769 0.01444
O9 -0.16428 -0.43492 -0.08093
O10 0.00067 -0.00111 0.00024
O11 -0.00314 0.00548 -0.00062
O12 0.01127 -0.00534 -0.00107
O13 0.00066 0.00264 0.00354
O14 -0.02493 0.00759 0.03538
O15 -0.00205 -0.00369 0.00056
O16 -0.00053 -0.00168 -0.00172
O17 -0.00142 0.00047 0.00036
O18 0.00465 0.00024 0.00198
O19 0.00076 0.00228 -0.00408
O20 -0.00187 -0.00214 0.00457
O21 0.00411 0.00036 0.00203
O22 -0.00392 0.00537 -0.01120
O23 -0.00317 0.00673 0.00025
O24 0.00245 -0.00362 0.00030
K1 0.00046 0.00184 0.00018
K2 -0.00004 -0.00056 0.00079
K3 -0.00098 0.00089 0.00279
V1 0.00409 0.00162 -0.00027
V2 -0.01434 -0.00946 0.01547
V3 0.00684 0.00273 -0.00806
V4 0.14592 0.39373 0.07764
V5 -0.00140 -0.00108 -0.00190
V6 -0.00155 -0.01034 -0.01555
V7 0.00669 -0.00244 0.01268
V8 -0.00191 0.00336 -0.00260
Rb1 0.00011 0.00204 -0.00256
Ag1 0.00081 -0.00087 -0.00017
Ag2 -0.00088 -0.00022 -0.00040
Ag3 -0.00208 -0.00020 -0.00280
Au1 -0.00007 0.00161 -0.00029

O9 moved by -0.01101 -0.01018 0.00001
O1 0.00253 -0.00052 0.00575
O2 -0.00259 -0.00047 0.00208
O3 0.00502 0.00015 -0.00558
O4 0.00107 -0.02272 0.03954
O5 -0.00326 -0.00643 -0.00205
O6 -0.00328 -0.00097 -0.00097
O7 -0.00273 -0.00052 -0.00365
O8 -0.03986 -0.00777 -0.01425
O9 0.16372 0.45392 0.08965
O10 0.00407 0.00576 0.00072
O11 -0.00150 -0.00087 -0.00041
O12 -0.00865 0.00124 0.00019
O13 0.00132 0.00084 -0.00177
O14 0.02418 -0.00745 -0.03410
O15 -0.00051 -0.00032 0.00031
O16 0.00554 0.00924 0.00191
O17 -0.00439 0.00003 -0.00088
O18 -0.00068 -0.00127 -0.00176
O19 0.00068 -0.00213 0.00191
O20 0.00114 0.00209 -0.00524
O21 0.00297 0.00076 0.00137
O22 -0.00017 -0.00641 0.01085
O23 -0.00177 0.00079 -0.00034
O24 0.00219 -0.00552 -0.00139
K1 0.00054 -0.00319 -0.00201
K2 -0.00111 -0.00078 0.00100
K3 0.00099 -0.00078 -0.00282
V1 -0.00112 -0.00162 0.00160
V2 0.00992 0.00963 -0.01284
V3 -0.00225 -0.00259 0.00540
V4 -0.15272 -0.42025 -0.08260
V5 0.00306 0.00351 -0.00026
V6 0.00248 0.00648 0.01365
V7 -0.00752 -0.00146 -0.01061
V8 -0.00100 -0.00350 0.00133
Rb1 -0.00004 -0.00216 0.00267
Ag1 0.00153 0.00237 -0.00130
Ag2 0.00004 0.00031 0.00174
Ag3 0.00210 0.00106 0.00285
Au1 0.00004 0.00150 0.00029

O9 moved by -0.00297 0.00000 0.01470
O1 0.00193 -0.00326 -0.00369
O2 -0.00333 -0.00119 0.00236
O3 0.00273 0.00156 -0.00321
O4 -0.00678 -0.01021 -0.01546
O5 -0.00369 0.00060 -0.00298
O6 0.00592 0.00062 0.00126
O7 -0.00549 0.00160 0.00076
O8 0.01157 -0.00214 -0.00034
O9 -0.01229 -0.07064 -0.06297
O10 -0.00137 0.00420 0.00470
O11 -0.00259 0.00239 -0.00056
O12 -0.00030 -0.00066 -0.00230
O13 0.00059 0.00354 0.00508
O14 0.00483 0.01567 0.00473
O15 -0.00146 -0.00229 0.00163
O16 0.00354 0.00064 0.00412
O17 -0.00222 0.00033 0.00081
O18 0.00252 -0.00035 0.00087
O19 -0.00006 -0.00230 0.00314
O20 -0.00124 -0.00181 0.00340
O21 0.00375 0.00043 0.00261
O22 -0.00165 -0.00409 0.00500
O23 -0.00266 0.00440 0.00035
O24 0.00286 -0.00517 0.00091
K1 0.00169 -0.00085 0.00157
K2 -0.00061 -0.00066 -0.00021
K3 0.00166 -0.00004 -0.00158
V1 0.00158 -0.00249 0.00770
V2 -0.00364 0.00027 0.00041
V3 0.00666 -0.00543 -0.00566
V4 0.00598 0.07459 0.06776
V5 0.00079 0.00148 -0.00653
V6 0.00116 -0.00361 -0.00708
V7 -0.00438 0.00610 -0.00287
V8 -0.00124 0.00083 -0.00514
Rb1 -0.00119 -0.00103 0.00116
Ag1 -0.00389 -0.00367 0.00137
Ag2 -0.00060 -0.00010 -0.00056
Ag3 -0.00036 0.00058 -0.00088
Au1 0.00128 0.00212 0.00031

O9 moved by 0.00297 0.00000 -0.01470
O1 -0.00119 0.00319 0.00425
O2 -0.00232 -0.00227 -0.00253
O3 0.00289 -0.00494 0.00332
O4 0.00487 0.01360 0.01348
O5 -0.00336 0.00050 -0.00045
O6 0.00269 0.00048 0.00136
O7 -0.00315 -0.00049 -0.00336
O8 -0.00525 0.00254 0.00094
O9 0.00699 0.05882 0.06198
O10 0.00594 0.00048 -0.00358
O11 -0.00208 0.00231 -0.00049
O12 0.00287 -0.00336 0.00142
O13 0.00139 -0.00002 -0.00322
O14 -0.00641 -0.01578 -0.00240
O15 -0.00112 -0.00177 -0.00074
O16 0.00140 0.00696 -0.00409
O17 -0.00356 0.00018 -0.00132
O18 0.00153 -0.00068 -0.00059
O19 0.00150 0.00248 -0.00532
O20 0.00046 0.00169 -0.00389
O21 0.00335 0.00068 0.00081
O22 -0.00234 0.00317 -0.00539
O23 -0.00232 0.00320 -0.00045
O24 0.00179 -0.00396 -0.00197
K1 -0.00056 -0.00046 -0.00334
K2 -0.00053 -0.00068 0.00198
K3 -0.00168 0.00015 0.00159
V1 0.00130 0.00236 -0.00632
V2 -0.00101 -0.00027 0.00244
V3 -0.00196 0.00541 0.00283
V4 -0.00726 -0.06883 -0.06385
V5 0.00081 0.00090 0.00430
V6 -0.00029 -0.00047 0.00479
V7 0.00357 -0.01021 0.00514
V8 -0.00168 -0.00088 0.00377
Rb1 0.00131 0.00084 -0.00092
Ag1 0.00455 0.00361 -0.00260
Ag2 -0.00025 0.00018 0.00186
Ag3 0.00035 0.00029 0.00084
Au1 -0.00127 0.00102 -0.00030

O10 moved by 0.01101 -0.01018 -0.00001
O1 0.00023 0.00146 0.00251
O2 0.00039 -0.01185 0.00308
O3 0.00279 -0.01497 0.01799
O4 0.00087 -0.00182 -0.00209
O5 -0.00566 0.00057 -0.00126
O6 0.00454 -0.00404 0.00144
O7 -0.03356 0.02312 -0.00450
O8 0.00223 -0.00043 -0.00159
O9 -0.00019 -0.00527 -0.00308
O10 -0.12780 0.23099 0.02216
O11 0.00607 0.00499 -0.00042
O12 0.00242 -0.00405 0.00013
O13 0.00539 -0.00931 -0.01213
O14 -0.00002 -0.00089 -0.00058
O15 0.00087 -0.00093 0.00534
O16 0.00276 0.00493 0.00010
O17 -0.00389 -0.00015 -0.00148
O18 0.00120 -0.00065 -0.00030
O19 0.00165 0.00121 -0.00319
O20 -0.00061 -0.00178 0.00201
O21 -0.00013 -0.00115 0.00479
O22 -0.00258 -0.00035 -0.00036
O23 -0.00230 0.00295 -0.00010
O24 0.00291 -0.00624 -0.00058
K1 0.00096 -0.00203 -0.00024
K2 -0.00058 -0.00082 0.00072
K3 -0.00041 0.00001 -0.00022
V1 0.00533 0.00372 -0.00722
V2 -0.00624 0.02077 0.00251
V3 0.00866 -0.22642 -0.02412
V4 -0.00295 0.00458 0.00726
V5 0.00055 0.00458 0.00555
V6 0.00176 -0.00019 -0.00109
V7 0.00044 -0.00419 0.00140
V8 -0.00213 0.00687 -0.01530
Rb1 -0.00559 -0.00009 -0.00045
Ag1 0.00071 0.00011 -0.00048
Ag2 -0.00011 -0.00002 0.00188
Ag3 0.00031 0.00050 0.00053
Au1 0.14171 -0.01377 0.00138

O10 moved by -0.01101 0.01018 0.00001
O1 0.00054 -0.00157 -0.00196
O2 -0.00594 0.00815 -0.00315
O3 0.00292 0.01159 -0.01786
O4 -0.00278 0.00523 0.00024
O5 -0.00142 0.00056 -0.00216
O6 0.00409 0.00509 0.00120
O7 0.02570 -0.02238 0.00201
O8 0.00355 0.00094 0.00210
O9 -0.00445 -0.00386 0.00411
O10 0.13520 -0.23058 -0.02204
O11 -0.01104 -0.00039 -0.00061
O12 0.00015 -0.00001 -0.00101
O13 -0.00335 0.01286 0.01396
O14 -0.00141 0.00107 0.00277
O15 -0.00345 -0.00311 -0.00441
O16 0.00222 0.00267 0.00000
O17 -0.00190 0.00067 0.00096
O18 0.00284 -0.00039 0.00056
O19 -0.00021 -0.00104 0.00100
O20 -0.00016 0.00166 -0.00252
O21 0.00717 0.00229 -0.00138
O22 -0.00146 -0.00069 0.00010
O23 -0.00268 0.00464 0.00001
O24 0.00175 -0.00291 -0.00049
K1 0.00016 0.00070 -0.00161
K2 -0.00058 -0.00051 0.00110
K3 0.00041 0.00011 0.00022
V1 -0.00241 -0.00377 0.00855
V2 0.00150 -0.02049 0.00030
V3 -0.00072 0.23305 0.02220
V4 0.00132 -0.00217 -0.00501
V5 0.00108 -0.00215 -0.00771
V6 -0.00089 -0.00384 -0.00113
V7 -0.00130 0.00014 0.00081
V8 -0.00073 -0.00688 0.01380
Rb1 0.00560 -0.00004 0.00046
Ag1 0.00013 -0.00003 -0.00082
Ag2 -0.00077 0.00009 -0.00061
Ag3 -0.00031 0.00038 -0.00053
Au1 -0.14837 0.01491 -0.00141

O10 moved by 0.01101 0.01018 -0.00001
O1 0.00065 -0.00090 -0.00186
O2 -0.00519 -0.00228 -0.00824
O3 -0.00252 0.01879 -0.03792
O4 -0.00365 -0.00258 0.00728
O5 0.00425 0.00291 0.00188
O6 0.00639 0.00578 0.00256
O7 0.03259 0.02073 0.00869
O8 0.00232 0.00099 0.00239
O9 -0.00352 -0.00858 -0.00111
O10 -0.20843 -0.32829 -0.03502
O11 0.01042 -0.00484 0.00000
O12 0.00018 0.00109 -0.00037
O13 -0.02025 0.01149 0.03486
O14 -0.00136 0.00082 0.00292
O15 -0.00479 -0.00904 0.00015
O16 0.00186 0.00222 -0.00029
O17 0.00003 0.00091 0.00110
O18 0.00330 -0.00026 0.00066
O19 -0.00071 -0.00176 0.00351
O20 -0.00028 0.00238 -0.00395
O21 0.00054 0.00693 -0.00926
O22 -0.00133 -0.00065 0.00027
O23 -0.00263 0.00487 0.00037
O24 0.00191 -0.00087 -0.00084
K1 0.00114 0.00126 -0.00290
K2 -0.00052 0.00002 0.00300
K3 0.00045 0.00011 0.00009
V1 -0.01066 -0.01126 0.01220
V2 0.00060 0.01017 -0.00056
V3 0.09468 0.28126 0.02962
V4 0.00295 0.00573 -0.00503
V5 -0.00213 -0.00856 -0.01494
V6 -0.00157 -0.00442 -0.00099
V7 -0.00115 0.00122 -0.00028
V8 0.00806 0.00178 0.01328
Rb1 -0.00203 0.00263 0.00120
Ag1 -0.00073 -0.00098 -0.00173
Ag2 -0.00264 -0.00108 -0.00188
Ag3 -0.00043 0.00028 -0.00078
Au1 0.10420 0.00195 0.00192

O10 moved by -0.01101 -0.01018 0.00001
O1 0.00012 0.00075 0.00233
O2 -0.00046 -0.00108 0.00802
O3 0.00797 -0.02190 0.03703
O4 0.00169 0.00607 -0.00905
O5 -0.01117 -0.00177 -0.00527
O6 0.00228 -0.00474 0.00009
O7 -0.03979 -0.01880 -0.01089
O8 0.00348 -0.00046 -0.00183
O9 -0.00118 -0.00054 0.00226
O10 0.22011 0.31252 0.03289
O11 -0.01527 0.00984 -0.00105
O12 0.00234 -0.00504 -0.00053
O13 0.02155 -0.00778 -0.03193
O14 -0.00010 -0.00061 -0.00067
O15 0.00215 0.00498 0.00060
O16 0.00311 0.00533 0.00039
O17 -0.00571 -0.00041 -0.00157
O18 0.00077 -0.00077 -0.00039
O19 0.00211 0.00188 -0.00557
O20 -0.00048 -0.00243 0.00335
O21 0.00651 -0.00575 0.01264
O22 -0.00269 -0.00039 -0.00051
O23 -0.00236 0.00275 -0.00045
O24 0.00270 -0.00815 -0.00025
K1 -0.00002 -0.00256 0.00098
K2 -0.00064 -0.00134 -0.00114
K3 -0.00043 0.00001 -0.00008
V1 0.01331 0.01097 -0.01058
V2 -0.00545 -0.01006 0.00328
V3 -0.08790 -0.26188 -0.02972
V4 -0.00453 -0.00341 0.00705
V5 0.00367 0.01069 0.01236
V6 0.00239 0.00032 -0.00123
V7 0.00026 -0.00516 0.00245
V8 -0.01093 -0.00203 -0.01436
Rb1 0.00215 -0.00273 -0.00117
Ag1 0.00157 0.00106 0.00041
Ag2 0.00175 0.00117 0.00311
Ag3 0.00042 0.00060 0.00076
Au1 -0.11328 0.00083 -0.00174

O10 moved by -0.00297 0.00000 0.01470
O1 0.00002 0.00042 0.00212
O2 -0.00080 -0.00661 -0.00389
O3 -0.00150 -0.01471 -0.00726
O4 -0.00133 0.00505 -0.00306
O5 -0.00316 0.00057 -0.00194
O6 0.00312 0.00202 0.00067
O7 -0.00223 -0.00204 -0.00245
O8 0.00292 0.00110 0.00217
O9 -0.00479 -0.00170 0.00487
O10 0.04093 -0.02467 -0.04491
O11 -0.00489 0.00268 -0.01097
O12 0.00140 -0.00243 -0.00012
O13 0.00501 0.00989 -0.00119
O14 -0.00150 0.00190 0.00460
O15 0.00096 -0.00478 0.00616
O16 0.00248 0.00392 0.00091
O17 -0.00301 0.00041 -0.00017
O18 0.00223 -0.00045 0.00087
O19 0.00039 -0.00081 0.00077
O20 -0.00096 -0.00265 0.00369
O21 0.00224 -0.00364 0.00831
O22 -0.00179 -0.00056 0.00056
O23 -0.00223 0.00332 0.00072
O24 0.00241 -0.00455 -0.00051
K1 -0.00187 -0.00014 -0.00375
K2 -0.00004 -0.00080 0.00044
K3 -0.00006 0.00003 -0.00092
V1 0.00146 0.00112 -0.00158
V2 -0.00067 -0.00437 0.00656
V3 0.00363 0.03803 0.03908
V4 0.00173 -0.00490 -0.00349
V5 0.00127 0.00082 -0.00292
V6 0.00101 -0.00174 -0.00544
V7 -0.00031 -0.00182 -0.00168
V8 -0.00579 0.01042 -0.00756
Rb1 0.00156 -0.00042 0.00182
Ag1 0.00057 0.00009 -0.00072
Ag2 -0.00058 0.00026 0.00052
Ag3 -0.00010 0.00040 -0.00083
Au1 -0.03773 0.00132 0.02054

O10 moved by 0.00297 0.00000 -0.01470
O1 0.00074 -0.00051 -0.00156
O2 -0.00481 0.00311 0.00367
O3 0.00714 0.01148 0.00764
O4 -0.00063 -0.00160 0.00128
O5 -0.00394 0.00055 -0.00146
O6 0.00547 -0.00093 0.00199
O7 -0.00677 0.00321 -0.00019
O8 0.00288 -0.00062 -0.00170
O9 0.00022 -0.00742 -0.00387
O10 -0.03654 0.03204 0.04726
O11 0.00008 0.00204 0.00986
O12 0.00118 -0.00163 -0.00075
O13 -0.00300 -0.00623 0.00292
O14 0.00005 -0.00173 -0.00242
O15 -0.00345 0.00075 -0.00517
O16 0.00251 0.00368 -0.00081
O17 -0.00279 0.00010 -0.00036
O18 0.00180 -0.00059 -0.00062
O19 0.00106 0.00100 -0.00297
O20 0.00020 0.00253 -0.00421
O21 0.00476 0.00460 -0.00468
O22 -0.00226 -0.00047 -0.00083
O23 -0.00275 0.00428 -0.00082
O24 0.00223 -0.00457 -0.00057
K1 0.00305 -0.00121 0.00198
K2 -0.00110 -0.00054 0.00135
K3 0.00006 0.00009 0.00092
V1 0.00148 -0.00118 0.00286
V2 -0.00393 0.00450 -0.00380
V3 0.00076 -0.04104 -0.04298
V4 -0.00343 0.00736 0.00572
V5 0.00036 0.00156 0.00074
V6 -0.00013 -0.00230 0.00324
V7 -0.00054 -0.00223 0.00390
V8 0.00275 -0.01035 0.00609
Rb1 -0.00154 0.00025 -0.00184
Ag1 0.00028 0.00001 -0.00060
Ag2 -0.00025 -0.00017 0.00082
Ag3 0.00010 0.00048 0.00085
Au1 0.03870 0.00169 -0.02087

O12 moved by 0.01101 -0.01018 -0.00001
O1 -0.00169 -0.02575 -0.04365
O2 -0.00309 -0.00393 -0.00382
O3 -0.01765 -0.01755 0.03867
O4 -0.00290 0.00167 -0.00532
O5 0.04716 0.00594 0.00528
O6 -0.00181 -0.00445 -0.01035
O7 -0.00074 0.00034 0.00007
O8 0.00268 -0.00662 0.00199
O9 0.00792 -0.00162 0.00049
O10 0.00187 -0.00144 0.00079
O11 -0.00578 0.00944 -0.00154
O12 -0.24319 0.47571 -0.06439
O13 -0.00031 0.00442 0.00565
O14 -0.00232 0.00300 0.00661
O15 -0.00136 -0.00303 0.00123
O16 0.00174 0.00098 -0.00064
O17 -0.00218 0.00034 0.00011
O18 0.00077 -0.00168 0.00220
O19 0.00101 0.00175 -0.00391
O20 -0.00089 -0.00042 0.00135
O21 0.00495 0.00015 0.00218
O22 0.00780 -0.00306 0.00414
O23 -0.00430 0.00692 -0.00072
O24 0.00169 -0.00271 -0.00097
K1 0.00039 -0.00210 0.00021
K2 -0.00005 -0.00072 0.00088
K3 0.00048 -0.00256 -0.00427
V1 0.22209 -0.44232 0.06392
V2 0.00820 -0.00213 0.01385
V3 -0.00274 0.00883 -0.01799
V4 0.00056 -0.00137 -0.00029
V5 -0.00009 -0.00251 -0.00219
V6 0.00455 -0.00533 -0.00584
V7 -0.01579 0.00700 0.01583
V8 -0.00339 0.00227 -0.00072
Rb1 -0.00117 -0.00135 0.00386
Ag1 -0.00068 0.00126 0.00032
Ag2 -0.00086 0.00026 -0.00011
Ag3 -0.00099 0.00155 -0.00102
Au1 0.00015 0.00086 -0.00187

O12 moved by -0.01101 0.01018 0.00001
O1 0.00224 0.02537 0.04319
O2 -0.00256 0.00045 0.00361
O3 0.02262 0.01392 -0.03754
O4 0.00093 0.00176 0.00345
O5 -0.05234 -0.00503 -0.00854
O6 0.01043 0.00554 0.01306
O7 -0.00778 0.00076 -0.00269
O8 0.00316 0.00716 -0.00150
O9 -0.01260 -0.00756 0.00059
O10 0.00277 0.00603 0.00026
O11 0.00101 -0.00475 0.00036
O12 0.23378 -0.44701 0.05717
O13 0.00225 -0.00085 -0.00371
O14 0.00090 -0.00283 -0.00440
O15 -0.00120 -0.00103 -0.00033
O16 0.00323 0.00655 0.00072
O17 -0.00360 0.00017 -0.00061
O18 0.00327 0.00062 -0.00190
O19 0.00043 -0.00153 0.00168
O20 0.00010 0.00029 -0.00184
O21 0.00218 0.00095 0.00125
O22 -0.01173 0.00202 -0.00440
O23 -0.00074 0.00068 0.00067
O24 0.00295 -0.00638 -0.00010
K1 0.00085 0.00074 -0.00197
K2 -0.00108 -0.00062 0.00090
K3 -0.00056 0.00269 0.00410
V1 -0.20630 0.40823 -0.05641
V2 -0.01277 0.00233 -0.01086
V3 0.00725 -0.00861 0.01489
V4 -0.00224 0.00386 0.00249
V5 0.00169 0.00482 -0.00005
V6 -0.00362 0.00134 0.00351
V7 0.01467 -0.01092 -0.01342
V8 0.00044 -0.00229 -0.00064
Rb1 0.00112 0.00122 -0.00378
Ag1 -0.00002 0.00047 -0.00145
Ag2 0.00000 -0.00017 0.00140
Ag3 0.00099 -0.00066 0.00102
Au1 -0.00010 0.00224 0.00184

O12 moved by 0.01101 0.01018 -0.00001
O1 -0.00635 0.01148 0.01042
O2 -0.00270 -0.00040 0.00179
O3 -0.00084 0.00938 -0.00848
O4 0.00147 0.00695 0.00047
O5 -0.02711 -0.03588 -0.00029
O6 0.00400 0.00203 0.00493
O7 -0.00528 0.00045 -0.00199
O8 0.00397 0.00354 0.00023
O9 0.00140 -0.00111 0.00104
O10 0.00285 0.00371 0.00042
O11 -0.00024 0.00130 0.00348
O12 0.02640 -0.17677 0.01632
O13 0.00153 0.00073 -0.00066
O14 0.00139 0.00219 0.00141
O15 -0.00102 -0.00139 0.00048
O16 0.00304 0.00517 0.00034
O17 -0.00331 0.00016 -0.00037
O18 0.00243 0.00009 -0.00120
O19 0.00066 -0.00099 0.00031
O20 0.00002 0.00036 -0.00080
O21 0.00319 0.00067 0.00163
O22 -0.00393 -0.00060 0.00008
O23 -0.00124 0.00417 -0.00140
O24 0.00239 -0.00536 -0.00047
K1 -0.00236 -0.00141 -0.00114
K2 -0.00086 -0.00068 0.00076
K3 0.00154 0.00226 0.00088
V1 0.00257 0.19247 -0.02282
V2 -0.00476 -0.00352 -0.00744
V3 0.00268 -0.00241 0.00424
V4 -0.00661 -0.00842 0.00153
V5 0.00151 0.00271 -0.00088
V6 -0.00205 -0.00452 0.00132
V7 0.00247 -0.00381 -0.00448
V8 -0.00093 -0.00134 -0.00114
Rb1 -0.00055 0.00075 0.00122
Ag1 0.00568 -0.00416 -0.00121
Ag2 -0.00022 0.00009 0.00092
Ag3 0.00028 0.00015 0.00029
Au1 -0.00111 0.00191 0.00022

O12 moved by -0.01101 -0.01018 0.00001
O1 0.00727 -0.01151 -0.00962
O2 -0.00294 -0.00303 -0.00193
O3 0.00675 -0.01282 0.00845
O4 -0.00338 -0.00333 -0.00218
O5 0.02019 0.03704 -0.00311
O6 0.00458 -0.00093 -0.00226
O7 -0.00336 0.00063 -0.00067
O8 0.00178 -0.00298 0.00028
O9 -0.00610 -0.00798 0.00003
O10 0.00183 0.00101 0.00061
O11 -0.00441 0.00331 -0.00449
O12 -0.02641 0.17245 -0.01740
O13 0.00045 0.00277 0.00245
O14 -0.00281 -0.00200 0.00072
O15 -0.00155 -0.00265 0.00040
O16 0.00196 0.00246 -0.00023
O17 -0.00249 0.00034 -0.00015
O18 0.00160 -0.00112 0.00143
O19 0.00077 0.00116 -0.00247
O20 -0.00078 -0.00045 0.00024
O21 0.00390 0.00044 0.00179
O22 -0.00016 -0.00043 -0.00036
O23 -0.00372 0.00341 0.00128
O24 0.00226 -0.00378 -0.00061
K1 0.00346 0.00008 -0.00065
K2 -0.00029 -0.00066 0.00102
K3 -0.00155 -0.00212 -0.00092
V1 0.00211 -0.19219 0.02434
V2 0.00015 0.00356 0.01001
V3 0.00198 0.00237 -0.00690
V4 0.00497 0.01067 0.00069
V5 0.00013 -0.00029 -0.00131
V6 0.00287 0.00047 -0.00344
V7 -0.00322 -0.00031 0.00658
V8 -0.00198 0.00124 -0.00020
Rb1 0.00053 -0.00090 -0.00122
Ag1 -0.00458 0.00410 -0.00013
Ag2 -0.00062 0.00000 0.00041
Ag3 -0.00027 0.00072 -0.00028
Au1 0.00110 0.00122 -0.00022

O12 moved by -0.00297 0.00000 0.01470
O1 -0.00837 0.01717 -0.00606
O2 -0.00316 0.00092 0.00455
O3 0.01231 -0.01409 -0.00173
O4 0.00064 0.00472 -0.00546
O5 0.00000 0.00536 -0.00403
O6 0.00670 0.00422 0.00745
O7 -0.00444 0.00045 -0.00101
O8 0.00216 -0.00022 -0.00143
O9 -0.00449 -0.00602 -0.00145
O10 0.00277 0.00232 0.00090
O11 0.00100 0.00519 0.00542
O12 0.00145 0.01357 -0.04965
O13 0.00041 0.00335 0.00429
O14 0.00041 -0.00164 -0.00204
O15 -0.00077 -0.00144 0.00192
O16 0.00295 0.00468 0.00066
O17 -0.00256 0.00027 0.00066
O18 0.00058 -0.00184 0.00196
O19 -0.00013 -0.00107 0.00232
O20 -0.00071 -0.00140 0.00336
O21 0.00384 0.00038 0.00255
O22 -0.00092 -0.00113 -0.00040
O23 -0.00380 0.00235 0.00176
O24 0.00237 -0.00492 0.00069
K1 0.00154 -0.00055 0.00072
K2 -0.00066 -0.00069 -0.00024
K3 -0.00197 0.00084 -0.00069
V1 -0.00247 -0.03210 0.05466
V2 -0.00846 -0.00743 -0.00252
V3 0.00300 0.00026 -0.00526
V4 0.00003 0.00326 0.00819
V5 0.00125 0.00124 -0.00575
V6 0.00370 0.00173 -0.00373
V7 0.00000 -0.00346 -0.00298
V8 -0.00133 -0.00088 -0.00595
Rb1 0.00250 -0.00014 -0.00258
Ag1 -0.00341 0.00371 0.00165
Ag2 -0.00048 0.00014 -0.00050
Ag3 0.00001 0.00075 -0.00017
Au1 -0.00148 0.00207 -0.00010

O12 moved by 0.00297 0.00000 -0.01470
O1 0.00914 -0.01748 0.00678
O2 -0.00247 -0.00436 -0.00472
O3 -0.00655 0.01045 0.00172
O4 -0.00259 -0.00118 0.00360
O5 -0.00770 -0.00443 0.00062
O6 0.00191 -0.00300 -0.00466
O7 -0.00420 0.00064 -0.00166
O8 0.00356 0.00070 0.00196
O9 -0.00015 -0.00308 0.00252
O10 0.00191 0.00238 0.00014
O11 -0.00557 -0.00052 -0.00635
O12 0.00280 -0.02109 0.05000
O13 0.00157 0.00013 -0.00250
O14 -0.00186 0.00185 0.00428
O15 -0.00181 -0.00261 -0.00105
O16 0.00203 0.00293 -0.00055
O17 -0.00324 0.00024 -0.00118
O18 0.00349 0.00083 -0.00173
O19 0.00158 0.00123 -0.00451
O20 -0.00006 0.00129 -0.00392
O21 0.00325 0.00074 0.00086
O22 -0.00314 0.00012 0.00017
O23 -0.00114 0.00524 -0.00186
O24 0.00227 -0.00422 -0.00177
K1 -0.00039 -0.00077 -0.00252
K2 -0.00049 -0.00065 0.00202
K3 0.00189 -0.00076 0.00041
V1 0.00406 0.03622 -0.05438
V2 0.00375 0.00742 0.00524
V3 0.00162 -0.00026 0.00258
V4 -0.00161 -0.00092 -0.00601
V5 0.00037 0.00117 0.00358
V6 -0.00291 -0.00581 0.00153
V7 -0.00083 -0.00062 0.00513
V8 -0.00157 0.00080 0.00462
Rb1 -0.00249 -0.00002 0.00258
Ag1 0.00443 -0.00378 -0.00307
Ag2 -0.00036 -0.00006 0.00183
Ag3 -0.00001 0.00012 0.00016
Au1 0.00147 0.00107 0.00011

O14 moved by 0.01101 -0.01018 -0.00001
O1 0.00843 0.00051 0.00435
O2 -0.00157 -0.00718 -0.01102
O3 0.00342 -0.00100 -0.00070
O4 -0.00534 0.02317 -0.02074
O5 -0.00117 -0.00165 -0.00051
O6 0.00414 0.00090 -0.00040
O7 -0.00420 0.00041 -0.00286
O8 0.03611 -0.00071 0.00367
O9 -0.01099 -0.02892 -0.00780
O10 0.00248 0.00079 -0.00127
O11 -0.00289 0.00507 -0.00151
O12 -0.00079 0.00041 0.00117
O13 0.00149 -0.00046 -0.00371
O14 -0.12813 0.13357 0.16114
O15 -0.00090 -0.00048 -0.00091
O16 0.00484 -0.00177 0.00386
O17 -0.00465 -0.00008 -0.00267
O18 -0.02115 0.00724 0.00565
O19 0.00073 -0.00284 0.00131
O20 0.00462 0.01166 -0.02106
O21 0.00187 0.00156 -0.00018
O22 -0.00115 -0.00127 0.00360
O23 -0.00029 -0.01719 -0.01521
O24 0.00263 -0.00646 -0.00271
K1 -0.00117 0.00009 -0.00477
K2 -0.00162 -0.00044 0.00241
K3 0.00159 -0.00217 -0.00203
V1 -0.00188 -0.00305 -0.00517
V2 -0.00574 -0.00493 0.01718
V3 0.00135 0.00226 0.00331
V4 0.09166 -0.07001 -0.10076
V5 0.00316 0.00537 0.00333
V6 0.03138 -0.04913 -0.01770
V7 -0.00330 0.00613 -0.00242
V8 -0.00146 -0.00432 0.01453
Rb1 0.00099 -0.00016 0.00279
Ag1 0.00069 0.00101 -0.00115
Ag2 0.00030 -0.00012 0.00293
Ag3 -0.00327 0.00249 -0.00428
Au1 -0.00024 0.00168 0.00032

O14 moved by -0.01101 0.01018 0.00001
O1 -0.00760 -0.00060 -0.00386
O2 -0.00409 0.00380 0.01098
O3 0.00223 -0.00245 0.00089
O4 0.00354 -0.02009 0.01913
O5 -0.00597 0.00278 -0.00292
O6 0.00447 0.00018 0.00307
O7 -0.00440 0.00068 0.00023
O8 -0.03124 0.00121 -0.00305
O9 0.00652 0.02036 0.00911
O10 0.00218 0.00392 0.00234
O11 -0.00177 -0.00041 0.00048
O12 0.00336 -0.00443 -0.00210
O13 0.00047 0.00400 0.00560
O14 0.13059 -0.13550 -0.16653
O15 -0.00166 -0.00357 0.00182
O16 0.00013 0.00937 -0.00382
O17 -0.00111 0.00058 0.00219
O18 0.02499 -0.00815 -0.00527
O19 0.00070 0.00304 -0.00351
O20 -0.00547 -0.01182 0.02070
O21 0.00523 -0.00045 0.00363
O22 -0.00288 0.00023 -0.00390
O23 -0.00493 0.02460 0.01463
O24 0.00200 -0.00265 0.00165
K1 0.00259 -0.00184 0.00322
K2 0.00048 -0.00091 -0.00065
K3 -0.00156 0.00231 0.00203
V1 0.00487 0.00293 0.00657
V2 0.00120 0.00502 -0.01458
V3 0.00327 -0.00225 -0.00617
V4 -0.09688 0.07486 0.11000
V5 -0.00157 -0.00302 -0.00557
V6 -0.03019 0.04502 0.01557
V7 0.00242 -0.01017 0.00473
V8 -0.00147 0.00426 -0.01605
Rb1 -0.00100 0.00002 -0.00282
Ag1 0.00015 -0.00091 -0.00017
Ag2 -0.00115 0.00021 -0.00163
Ag3 0.00331 -0.00164 0.00438
Au1 0.00024 0.00144 -0.00033

O14 moved by 0.01101 0.01018 -0.00001
O1 0.00758 -0.00172 -0.00128
O2 -0.00326 0.00008 0.00341
O3 0.00332 -0.00306 0.00299
O4 -0.00144 -0.00351 0.00067
O5 -0.00257 0.00104 -0.00180
O6 0.00452 0.00043 0.00208
O7 -0.00387 0.00057 -0.00068
O8 0.00081 -0.00677 -0.00919
O9 -0.01594 -0.00902 0.01293
O10 0.00224 0.00246 0.00117
O11 -0.00226 0.00215 -0.00014
O12 0.00386 -0.00043 -0.00026
O13 0.00069 0.00279 0.00293
O14 -0.09305 -0.09269 -0.06489
O15 -0.00144 -0.00320 0.00055
O16 0.00011 0.00439 -0.00130
O17 -0.00194 0.00044 0.00063
O18 0.01895 0.00131 0.01207
O19 0.00174 0.00195 -0.00395
O20 -0.00972 -0.01531 0.00502
O21 0.00407 -0.00006 0.00246
O22 -0.00021 0.00150 -0.00105
O23 -0.01168 0.02008 0.00313
O24 0.00190 -0.00287 0.00043
K1 0.00276 0.00202 0.00011
K2 0.00008 -0.00061 0.00045
K3 -0.00240 -0.00267 0.00231
V1 -0.00288 -0.00098 -0.00224
V2 -0.00226 0.00029 -0.00242
V3 0.00206 0.00031 -0.00471
V4 0.06491 0.01680 -0.03977
V5 -0.00116 -0.00192 -0.00208
V6 0.04404 0.08457 0.08607
V7 -0.00306 -0.00290 0.00613
V8 -0.00200 0.00244 -0.00667
Rb1 -0.00009 -0.00031 -0.00130
Ag1 -0.00012 -0.00115 -0.00084
Ag2 -0.00103 0.00003 -0.00072
Ag3 -0.00125 0.00191 -0.00001
Au1 -0.00004 0.00156 -0.00025

O14 moved by -0.01101 -0.01018 0.00001
O1 -0.00672 0.00157 0.00184
O2 -0.00237 -0.00356 -0.00365
O3 0.00232 -0.00040 -0.00281
O4 -0.00051 0.00716 -0.00267
O5 -0.00449 0.00006 -0.00161
O6 0.00411 0.00066 0.00056
O7 -0.00475 0.00051 -0.00198
O8 0.00496 0.00740 0.00981
O9 0.01113 -0.00021 -0.01179
O10 0.00243 0.00220 -0.00014
O11 -0.00242 0.00256 -0.00091
O12 -0.00126 -0.00361 -0.00058
O13 0.00128 0.00071 -0.00114
O14 0.08974 0.09400 0.07210
O15 -0.00115 -0.00085 0.00031
O16 0.00487 0.00317 0.00142
O17 -0.00385 0.00006 -0.00116
O18 -0.01520 -0.00239 -0.01223
O19 -0.00028 -0.00178 0.00176
O20 0.00905 0.01540 -0.00560
O21 0.00302 0.00117 0.00095
O22 -0.00385 -0.00253 0.00081
O23 0.00684 -0.01271 -0.00334
O24 0.00274 -0.00628 -0.00153
K1 -0.00160 -0.00335 -0.00190
K2 -0.00123 -0.00073 0.00134
K3 0.00260 0.00297 -0.00245
V1 0.00572 0.00093 0.00351
V2 -0.00239 -0.00029 0.00531
V3 0.00254 -0.00024 0.00196
V4 -0.06521 -0.01422 0.04116
V5 0.00279 0.00434 -0.00008
V6 -0.04274 -0.09009 -0.09191
V7 0.00220 -0.00108 -0.00393
V8 -0.00089 -0.00248 0.00541
Rb1 0.00010 0.00015 0.00131
Ag1 0.00096 0.00122 -0.00050
Ag2 0.00019 0.00006 0.00207
Ag3 0.00129 -0.00109 0.00003
Au1 0.00004 0.00157 0.00025

O14 moved by -0.00297 0.00000 0.01470
O1 -0.00035 -0.00393 -0.01392
O2 -0.00551 0.00992 0.02365
O3 0.00369 -0.00412 0.00576
O4 -0.00973 -0.02159 0.04804
O5 -0.00724 0.00271 -0.00335
O6 0.00401 0.00003 0.00455
O7 -0.00364 0.00071 0.00197
O8 -0.04224 -0.00475 -0.01900
O9 0.01504 0.03487 0.00643
O10 0.00241 0.00506 0.00421
O11 -0.00061 -0.00284 0.00177
O12 0.00512 -0.00628 -0.00309
O13 -0.00041 0.00718 0.01207
O14 0.09816 -0.17276 -0.35447
O15 -0.00222 -0.00504 0.00385
O16 0.00104 -0.00095 -0.00477
O17 0.00069 0.00075 0.00441
O18 0.04446 -0.00351 0.00509
O19 0.00027 0.00401 -0.00357
O20 -0.01228 -0.01585 0.04753
O21 0.00696 -0.00112 0.00616
O22 -0.00295 0.00145 -0.00733
O23 -0.02082 0.04383 -0.01423
O24 0.00158 -0.00105 0.00371
K1 0.00371 -0.00261 0.00826
K2 0.00111 -0.00107 -0.00267
K3 -0.00082 0.00163 0.00672
V1 0.00265 0.00519 0.00898
V2 0.00378 0.01010 -0.03151
V3 0.00302 -0.00315 -0.01436
V4 -0.09452 0.06180 0.16194
V5 -0.00338 -0.00652 -0.01162
V6 0.00956 0.06308 0.14294
V7 0.00208 -0.00259 0.01465
V8 -0.00113 0.00845 -0.03469
Rb1 -0.00148 -0.00050 -0.00580
Ag1 0.00030 -0.00142 0.00129
Ag2 -0.00195 0.00027 -0.00463
Ag3 0.00187 -0.00098 0.00623
Au1 -0.00023 0.00156 -0.00118

O14 moved by 0.00297 0.00000 -0.01470
O1 0.00092 0.00383 0.01443
O2 -0.00013 -0.01334 -0.02377
O3 0.00193 0.00071 -0.00568
O4 0.00762 0.02476 -0.04910
O5 0.00009 -0.00156 -0.00009
O6 0.00454 0.00105 -0.00190
O7 -0.00497 0.00038 -0.00460
O8 0.04683 0.00506 0.01865
O9 -0.01909 -0.04288 -0.00532
O10 0.00225 -0.00035 -0.00316
O11 -0.00401 0.00742 -0.00279
O12 -0.00256 0.00226 0.00213
O13 0.00238 -0.00365 -0.01020
O14 -0.08834 0.17399 0.35561
O15 -0.00029 0.00110 -0.00294
O16 0.00400 0.00839 0.00490
O17 -0.00645 -0.00025 -0.00489
O18 -0.04156 0.00275 -0.00469
O19 0.00114 -0.00388 0.00146
O20 0.01167 0.01580 -0.04882
O21 0.00006 0.00224 -0.00274
O22 -0.00116 -0.00252 0.00705
O23 0.01631 -0.03704 0.01481
O24 0.00306 -0.00810 -0.00477
K1 -0.00240 0.00103 -0.00993
K2 -0.00227 -0.00027 0.00443
K3 0.00100 -0.00134 -0.00687
V1 0.00043 -0.00527 -0.00745
V2 -0.00830 -0.00987 0.03412
V3 0.00163 0.00314 0.01159
V4 0.08443 -0.05289 -0.14826
V5 0.00501 0.00895 0.00937
V6 -0.01063 -0.07461 -0.15574
V7 -0.00282 -0.00135 -0.01249
V8 -0.00174 -0.00871 0.03341
Rb1 0.00145 0.00037 0.00578
Ag1 0.00050 0.00148 -0.00261
Ag2 0.00112 -0.00019 0.00598
Ag3 -0.00187 0.00181 -0.00610
Au1 0.00023 0.00157 0.00119

O16 moved by 0.01101 -0.01018 -0.00001
O1 0.00049 -0.01355 -0.01215
O2 -0.00233 -0.00280 -0.00159
O3 0.00337 -0.00038 -0.00205
O4 -0.00117 0.00039 0.00096
O5 -0.00460 -0.00010 -0.00269
O6 0.00375 0.00048 0.00105
O7 -0.00475 0.00065 -0.00155
O8 0.00101 -0.00168 0.00345
O9 -0.00099 -0.00380 0.00381
O10 0.00236 0.00321 0.00043
O11 -0.00220 0.00156 -0.00063
O12 0.00185 -0.00341 -0.00059
O13 0.00089 0.00282 0.00229
O14 0.00159 -0.00563 0.00375
O15 0.00008 -0.00228 -0.00130
O16 0.02584 0.22244 0.03061
O17 -0.00498 0.00056 0.00001
O18 0.00282 -0.00352 0.00017
O19 -0.00475 -0.01231 0.01200
O20 0.00172 -0.00255 -0.00044
O21 0.00440 -0.00063 -0.00069
O22 -0.02998 0.03397 -0.00195
O23 0.00108 0.00008 0.00037
O24 0.00290 -0.00618 -0.00013
K1 -0.00008 -0.00142 0.00011
K2 0.00196 -0.00366 0.00388
K3 -0.00480 0.00073 -0.00081
V1 0.00103 0.00286 0.00751
V2 -0.00130 0.00172 0.00137
V3 0.00313 -0.00177 -0.00073
V4 -0.00134 0.00546 -0.00827
V5 0.00472 0.00322 -0.00771
V6 -0.00476 0.00840 -0.00077
V7 0.00079 -0.23395 -0.03185
V8 -0.00489 0.00292 0.00330
Rb1 -0.00036 -0.00010 -0.00001
Ag1 0.00066 0.00015 -0.00008
Ag2 -0.00017 0.00034 0.00106
Ag3 0.00680 0.00620 -0.00051
Au1 0.00022 0.00157 0.00037

O16 moved by -0.01101 0.01018 0.00001
O1 0.00054 0.01353 0.01259
O2 -0.00330 -0.00066 0.00140
O3 0.00228 -0.00306 0.00219
O4 -0.00081 0.00310 -0.00275
O5 -0.00252 0.00122 -0.00073
O6 0.00485 0.00060 0.00159
O7 -0.00387 0.00044 -0.00110
O8 0.00473 0.00217 -0.00293
O9 -0.00364 -0.00528 -0.00270
O10 0.00231 0.00149 0.00061
O11 -0.00246 0.00311 -0.00041
O12 0.00073 -0.00066 -0.00029
O13 0.00108 0.00070 -0.00045
O14 -0.00297 0.00567 -0.00143
O15 -0.00262 -0.00175 0.00215
O16 -0.02483 -0.21719 -0.03130
O17 -0.00084 -0.00005 -0.00054
O18 0.00118 0.00244 0.00009
O19 0.00632 0.01245 -0.01396
O20 -0.00246 0.00241 -0.00015
O21 0.00269 0.00173 0.00407
O22 0.02622 -0.03522 0.00177
O23 -0.00610 0.00748 -0.00046
O24 0.00175 -0.00298 -0.00094
K1 0.00120 0.00007 -0.00189
K2 -0.00314 0.00230 -0.00222
K3 0.00474 -0.00062 0.00079
V1 0.00192 -0.00285 -0.00607
V2 -0.00329 -0.00164 0.00141
V3 0.00150 0.00179 -0.00204
V4 -0.00026 -0.00305 0.01026
V5 -0.00300 -0.00075 0.00543
V6 0.00559 -0.01227 -0.00143
V7 0.00143 0.23230 0.03479
V8 0.00193 -0.00297 -0.00453
Rb1 0.00036 -0.00004 0.00001
Ag1 0.00019 -0.00007 -0.00124
Ag2 -0.00067 -0.00025 0.00026
Ag3 -0.00655 -0.00524 0.00050
Au1 -0.00022 0.00155 -0.00036

O16 moved by 0.01101 0.01018 -0.00001
O1 -0.02512 0.00897 0.03555
O2 -0.00301 -0.00081 0.00260
O3 0.00179 -0.00442 0.00524
O4 -0.00082 0.00409 -0.00418
O5 -0.00052 0.00186 -0.00012
O6 0.00548 0.00074 0.00178
O7 -0.00365 0.00047 -0.00095
O8 0.00024 0.00634 -0.01141
O9 -0.00522 -0.01016 -0.00148
O10 0.00196 0.00051 0.00052
O11 -0.00241 0.00348 0.00000
O12 0.00050 0.00078 0.00035
O13 0.00128 0.00037 -0.00147
O14 -0.00303 0.00066 -0.00374
O15 -0.00318 -0.00501 0.00009
O16 -0.19152 -0.46479 -0.08458
O17 0.00663 0.00237 0.00370
O18 0.00153 0.00628 0.00139
O19 -0.00076 0.02513 -0.04373
O20 -0.00228 -0.00242 0.00439
O21 0.00129 0.00215 0.00456
O22 0.04356 0.00232 0.01379
O23 0.00715 0.00096 -0.00063
O24 0.00156 -0.00161 -0.00125
K1 -0.00101 0.00072 0.00304
K2 -0.00004 0.00175 -0.00165
K3 -0.00021 0.00174 0.00149
V1 -0.00124 -0.00783 -0.01494
V2 -0.00442 -0.00267 0.00088
V3 0.00115 0.00364 -0.00298
V4 0.00689 0.00088 0.01275
V5 -0.01372 -0.00718 0.01349
V6 0.00295 -0.00030 -0.00175
V7 0.17768 0.42942 0.07925
V8 0.00358 0.00263 -0.00573
Rb1 0.00057 0.00003 -0.00008
Ag1 -0.00143 -0.00065 -0.00347
Ag2 -0.00120 -0.00099 -0.00042
Ag3 -0.00062 -0.00100 0.00020
Au1 -0.00036 0.00154 -0.00051

O16 moved by -0.01101 -0.01018 0.00001
O1 0.02515 -0.00906 -0.03412
O2 -0.00264 -0.00261 -0.00271
O3 0.00382 0.00091 -0.00494
O4 -0.00115 -0.00056 0.00233
O5 -0.00649 -0.00074 -0.00326
O6 0.00313 0.00035 0.00087
O7 -0.00496 0.00060 -0.00169
O8 0.00559 -0.00584 0.01199
O9 0.00055 0.00107 0.00246
O10 0.00271 0.00415 0.00053
O11 -0.00227 0.00123 -0.00103
O12 0.00202 -0.00475 -0.00123
O13 0.00069 0.00310 0.00327
O14 0.00158 -0.00041 0.00588
O15 0.00058 0.00098 0.00084
O16 0.18971 0.44238 0.07722
O17 -0.01232 -0.00187 -0.00421
O18 0.00255 -0.00737 -0.00115
O19 0.00206 -0.02468 0.04064
O20 0.00152 0.00233 -0.00492
O21 0.00581 -0.00100 -0.00110
O22 -0.04595 -0.00294 -0.01375
O23 -0.01219 0.00670 0.00053
O24 0.00307 -0.00744 0.00015
K1 0.00212 -0.00206 -0.00477
K2 -0.00119 -0.00309 0.00328
K3 0.00033 -0.00164 -0.00146
V1 0.00409 0.00761 0.01596
V2 -0.00023 0.00267 0.00186
V3 0.00344 -0.00352 0.00014
V4 -0.00852 0.00136 -0.01040
V5 0.01511 0.00947 -0.01552
V6 -0.00212 -0.00383 -0.00045
V7 -0.17067 -0.40239 -0.06996
V8 -0.00644 -0.00277 0.00427
Rb1 -0.00055 -0.00016 0.00008
Ag1 0.00226 0.00074 0.00210
Ag2 0.00035 0.00107 0.00173
Ag3 -0.00091 0.00038 0.00002
Au1 0.00036 0.00159 0.00050

O16 moved by -0.00297 0.00000 0.01470
O1 0.00735 0.01686 0.00321
O2 -0.00284 -0.00001 0.00426
O3 0.00233 -0.00361 0.00395
O4 -0.00158 -0.00079 0.00325
O5 -0.00318 0.00082 -0.00102
O6 0.00487 0.00053 0.00217
O7 -0.00401 0.00057 -0.00057
O8 0.00372 -0.00354 0.00597
O9 -0.00100 -0.00769 0.00473
O10 0.00219 0.00220 0.00135
O11 -0.00210 0.00196 0.00023
O12 0.00105 -0.00152 0.00002
O13 0.00038 0.00265 0.00368
O14 0.00095 -0.00299 -0.00312
O15 -0.00256 -0.00111 0.00225
O16 -0.00793 -0.04385 -0.05991
O17 -0.00139 0.00065 -0.00035
O18 0.00155 -0.00019 -0.00133
O19 -0.00617 -0.01462 -0.01316
O20 0.00067 0.00211 -0.00359
O21 0.00120 0.00269 0.00463
O22 0.00426 -0.00279 -0.00132
O23 -0.00439 0.00539 -0.00189
O24 0.00256 -0.00493 -0.00005
K1 0.00335 -0.00067 -0.00333
K2 -0.00104 -0.00203 0.00441
K3 0.00138 -0.00016 0.00211
V1 0.00210 -0.00121 -0.00515
V2 -0.00241 0.00033 -0.00385
V3 0.00243 0.00048 -0.00584
V4 -0.00534 0.00925 -0.00271
V5 0.00015 0.00207 -0.00374
V6 0.00075 -0.00442 0.00579
V7 0.00478 0.05362 0.06343
V8 0.00288 -0.00389 -0.00375
Rb1 -0.00006 -0.00006 -0.00107
Ag1 0.00021 0.00008 -0.00141
Ag2 -0.00046 -0.00029 0.00048
Ag3 -0.00440 -0.00347 0.00166
Au1 -0.00025 0.00158 -0.00040

O16 moved by 0.00297 0.00000 -0.01470
O1 -0.00645 -0.01667 -0.00282
O2 -0.00281 -0.00344 -0.00446
O3 0.00332 0.00018 -0.00382
O4 -0.00039 0.00429 -0.00508
O5 -0.00393 0.00029 -0.00242
O6 0.00373 0.00056 0.00047
O7 -0.00461 0.00052 -0.00208
O8 0.00203 0.00392 -0.00533
O9 -0.00359 -0.00143 -0.00357
O10 0.00248 0.00250 -0.00032
O11 -0.00256 0.00273 -0.00128
O12 0.00152 -0.00254 -0.00091
O13 0.00160 0.00087 -0.00185
O14 -0.00236 0.00314 0.00528
O15 0.00002 -0.00293 -0.00139
O16 0.01408 0.05445 0.06203
O17 -0.00441 -0.00016 -0.00014
O18 0.00243 -0.00084 0.00161
O19 0.00757 0.01497 0.01114
O20 -0.00144 -0.00226 0.00311
O21 0.00595 -0.00163 -0.00128
O22 -0.00886 0.00188 0.00097
O23 -0.00059 0.00218 0.00179
O24 0.00208 -0.00421 -0.00102
K1 -0.00218 -0.00068 0.00155
K2 -0.00032 0.00076 -0.00305
K3 -0.00137 0.00026 -0.00213
V1 0.00082 0.00118 0.00657
V2 -0.00218 -0.00027 0.00665
V3 0.00218 -0.00045 0.00309
V4 0.00364 -0.00679 0.00484
V5 0.00152 0.00035 0.00149
V6 0.00015 0.00043 -0.00802
V7 -0.00633 -0.06142 -0.06272
V8 -0.00589 0.00386 0.00243
Rb1 0.00006 -0.00010 0.00107
Ag1 0.00065 0.00002 0.00013
Ag2 -0.00038 0.00038 0.00083
Ag3 0.00459 0.00450 -0.00177
Au1 0.00025 0.00155 0.00041

O18 moved by 0.01101 -0.01018 -0.00001
O1 0.00272 -0.00228 -0.00332
O2 -0.00270 -0.00199 -0.00112
O3 0.00312 -0.00195 0.00091
O4 -0.00137 0.00102 0.00109
O5 -0.00468 -0.00012 -0.00132
O6 0.00387 0.00055 0.00140
O7 -0.00516 0.00079 -0.00215
O8 -0.00429 -0.00158 -0.00453
O9 -0.00161 -0.00315 0.00094
O10 0.00250 0.00330 0.00067
O11 -0.00226 0.00182 -0.00036
O12 0.00111 -0.00198 -0.00066
O13 0.00074 0.00302 0.00297
O14 -0.00835 0.02497 0.03432
O15 0.00148 0.00309 0.00140
O16 0.00090 -0.00179 -0.00083
O17 0.00521 -0.00295 0.00484
O18 -0.38198 0.04057 -0.07522
O19 0.00264 -0.00178 -0.00001
O20 0.01110 0.02268 -0.03519
O21 -0.00427 -0.00105 0.00322
O22 0.00766 0.00180 -0.00330
O23 0.02363 -0.02003 0.00863
O24 0.00200 -0.00869 -0.00285
K1 -0.00096 -0.00014 -0.00302
K2 -0.00213 0.00102 0.00110
K3 -0.00281 -0.00670 0.00119
V1 0.00272 0.00120 0.00119
V2 -0.00134 0.00125 0.00087
V3 0.00268 -0.00115 -0.00301
V4 0.00888 -0.00417 -0.00938
V5 -0.00445 0.00512 -0.00144
V6 0.34305 -0.03690 0.07596
V7 -0.00628 0.00168 0.00129
V8 0.00533 -0.01111 0.01172
Rb1 -0.00019 -0.00030 -0.00046
Ag1 0.00007 -0.00013 0.00078
Ag2 -0.00140 -0.00037 -0.00537
Ag3 0.00486 -0.00519 -0.00082
Au1 -0.00005 0.00165 -0.00010

O18 moved by -0.01101 0.01018 0.00001
O1 -0.00193 0.00220 0.00386
O2 -0.00294 -0.00146 0.00093
O3 0.00253 -0.00149 -0.00073
O4 -0.00061 0.00245 -0.00286
O5 -0.00245 0.00123 -0.00210
O6 0.00474 0.00053 0.00126
O7 -0.00344 0.00029 -0.00050
O8 0.00996 0.00207 0.00498
O9 -0.00301 -0.00589 0.00014
O10 0.00217 0.00141 0.00038
O11 -0.00242 0.00285 -0.00068
O12 0.00145 -0.00203 -0.00026
O13 0.00124 0.00051 -0.00111
O14 0.00644 -0.02429 -0.03145
O15 -0.00398 -0.00705 -0.00050
O16 0.00415 0.00945 0.00093
O17 -0.01108 0.00347 -0.00546
O18 0.36841 -0.04650 0.06969
O19 -0.00121 0.00202 -0.00221
O20 -0.01180 -0.02242 0.03406
O21 0.01128 0.00215 0.00020
O22 -0.01176 -0.00289 0.00308
O23 -0.02744 0.02678 -0.00829
O24 0.00258 -0.00033 0.00179
K1 0.00210 -0.00118 0.00122
K2 0.00097 -0.00235 0.00069
K3 0.00267 0.00677 -0.00118
V1 0.00023 -0.00131 0.00016
V2 -0.00325 -0.00116 0.00188
V3 0.00195 0.00118 0.00021
V4 -0.01025 0.00649 0.01156
V5 0.00611 -0.00285 -0.00074
V6 -0.32384 0.03617 -0.07338
V7 0.00538 -0.00575 0.00096
V8 -0.00817 0.01089 -0.01292
Rb1 0.00018 0.00016 0.00045
Ag1 0.00077 0.00021 -0.00208
Ag2 0.00047 0.00053 0.00667
Ag3 -0.00623 0.00763 0.00126
Au1 0.00004 0.00148 0.00010

O18 moved by 0.01101 0.01018 -0.00001
O1 0.00110 0.00004 -0.00152
O2 -0.00274 -0.00195 -0.00073
O3 0.00322 -0.00186 0.00094
O4 -0.00164 -0.00023 0.00254
O5 -0.00554 -0.00006 -0.00129
O6 0.00372 0.00041 0.00150
O7 -0.00527 0.00056 -0.00223
O8 -0.00142 -0.00139 -0.00259
O9 -0.00140 -0.00194 0.00121
O10 0.00262 0.00366 0.00079
O11 -0.00229 0.00152 -0.00030
O12 0.00061 -0.00024 -0.00258
O13 0.00067 0.00339 0.00352
O14 0.00073 0.01891 0.03155
O15 0.00385 0.00549 0.00273
O16 0.00441 0.00794 0.00033
O17 -0.00064 -0.00254 0.00020
O18 -0.39789 -0.05813 -0.07769
O19 0.00149 0.00095 -0.00301
O20 0.01782 0.01769 -0.02803
O21 -0.00055 -0.00084 0.00050
O22 0.00660 -0.00174 -0.00219
O23 -0.01161 -0.05226 0.00470
O24 -0.00157 -0.00081 0.00145
K1 -0.00064 -0.00037 -0.00294
K2 -0.00157 0.00026 0.00160
K3 0.00639 0.00798 -0.00257
V1 0.00405 -0.00135 0.00151
V2 -0.00091 0.00191 -0.00009
V3 0.00281 -0.00142 -0.00344
V4 0.00917 -0.00372 -0.00926
V5 0.00042 -0.00160 0.00019
V6 0.38294 0.06282 0.07472
V7 -0.00606 -0.00483 0.00171
V8 0.00051 -0.01216 0.01184
Rb1 -0.00034 -0.00033 -0.00077
Ag1 -0.00023 0.00031 0.00074
Ag2 -0.00105 0.00173 -0.00692
Ag3 -0.00979 0.01258 0.00390
Au1 0.00001 0.00158 -0.00002

O18 moved by -0.01101 -0.01018 0.00001
O1 -0.00032 -0.00016 0.00208
O2 -0.00290 -0.00149 0.00056
O3 0.00242 -0.00160 -0.00074
O4 -0.00033 0.00372 -0.00436
O5 -0.00156 0.00116 -0.00212
O6 0.00490 0.00068 0.00115
O7 -0.00332 0.00053 -0.00041
O8 0.00716 0.00187 0.00305
O9 -0.00324 -0.00721 -0.00013
O10 0.00205 0.00102 0.00025
O11 -0.00238 0.00316 -0.00074
O12 0.00196 -0.00380 0.00172
O13 0.00130 0.00012 -0.00170
O14 -0.00213 -0.01866 -0.02914
O15 -0.00645 -0.00957 -0.00189
O16 0.00054 -0.00043 -0.00025
O17 -0.00515 0.00305 -0.00074
O18 0.38261 0.06146 0.07210
O19 -0.00003 -0.00078 0.00077
O20 -0.01833 -0.01774 0.02730
O21 0.00753 0.00192 0.00296
O22 -0.01075 0.00071 0.00197
O23 0.00615 0.05850 -0.00478
O24 0.00619 -0.00821 -0.00251
K1 0.00177 -0.00097 0.00114
K2 0.00042 -0.00159 0.00018
K3 -0.00716 -0.00898 0.00288
V1 -0.00112 0.00129 -0.00022
V2 -0.00370 -0.00186 0.00286
V3 0.00179 0.00148 0.00065
V4 -0.01070 0.00614 0.01143
V5 0.00121 0.00393 -0.00230
V6 -0.36157 -0.06869 -0.07153
V7 0.00525 0.00087 0.00053
V8 -0.00325 0.01210 -0.01312
Rb1 0.00034 0.00017 0.00077
Ag1 0.00107 -0.00022 -0.00207
Ag2 0.00011 -0.00171 0.00827
Ag3 0.00966 -0.01180 -0.00390
Au1 -0.00001 0.00155 0.00002

O18 moved by -0.00297 0.00000 0.01470
O1 0.00065 -0.00044 0.00001
O2 -0.00334 0.00053 0.00393
O3 0.00242 -0.00373 0.00381
O4 -0.00159 -0.00033 0.00316
O5 -0.00309 0.00078 -0.00101
O6 0.00461 0.00051 0.00221
O7 -0.00575 0.00062 -0.00275
O8 0.00455 0.00234 0.00292
O9 -0.00217 -0.00281 0.00120
O10 0.00234 0.00273 0.00122
O11 -0.00224 0.00207 0.00014
O12 0.00190 -0.00472 0.00183
O13 0.00034 0.00359 0.00412
O14 0.01202 -0.00093 -0.00022
O15 0.00063 -0.00081 0.00032
O16 0.00331 0.00487 -0.00117
O17 -0.00138 -0.00160 -0.00171
O18 0.00904 -0.00013 -0.05077
O19 0.00223 0.00361 -0.00777
O20 -0.00775 0.00403 -0.01312
O21 -0.00073 -0.00112 0.00371
O22 -0.00805 -0.00147 -0.00038
O23 0.00320 0.00340 -0.00144
O24 -0.00227 0.00569 0.00360
K1 0.00028 -0.00057 -0.00147
K2 -0.00033 -0.00037 0.00125
K3 -0.00273 -0.00382 0.00330
V1 0.00088 0.00308 -0.00233
V2 -0.00213 0.00020 -0.00347
V3 0.00324 0.00007 -0.00541
V4 -0.00164 -0.00172 -0.00413
V5 -0.00005 -0.00671 0.00134
V6 -0.00870 -0.00733 0.04715
V7 0.00233 -0.00371 0.00639
V8 0.00105 -0.00172 -0.00114
Rb1 -0.00012 -0.00013 -0.00126
Ag1 0.00117 -0.00005 -0.00203
Ag2 0.00143 -0.00006 0.00725
Ag3 -0.00337 0.00454 0.00317
Au1 -0.00018 0.00159 -0.00047

O18 moved by 0.00297 0.00000 -0.01470
O1 0.00011 0.00033 0.00052
O2 -0.00230 -0.00399 -0.00412
O3 0.00321 0.00028 -0.00363
O4 -0.00038 0.00385 -0.00500
O5 -0.00400 0.00034 -0.00241
O6 0.00400 0.00058 0.00044
O7 -0.00278 0.00046 0.00019
O8 0.00125 -0.00176 -0.00229
O9 -0.00247 -0.00632 -0.00012
O10 0.00234 0.00196 -0.00018
O11 -0.00242 0.00261 -0.00119
O12 0.00069 0.00063 -0.00269
O13 0.00164 -0.00010 -0.00233
O14 -0.01310 0.00114 0.00231
O15 -0.00324 -0.00326 0.00056
O16 0.00165 0.00270 0.00126
O17 -0.00444 0.00215 0.00121
O18 -0.00090 -0.00101 0.05290
O19 -0.00080 -0.00343 0.00563
O20 0.00719 -0.00415 0.01273
O21 0.00789 0.00229 -0.00038
O22 0.00394 0.00043 0.00012
O23 -0.00820 0.00470 0.00120
O24 0.00702 -0.01501 -0.00478
K1 0.00088 -0.00077 -0.00029
K2 -0.00081 -0.00097 0.00052
K3 0.00271 0.00391 -0.00335
V1 0.00202 -0.00312 0.00367
V2 -0.00248 -0.00015 0.00626
V3 0.00129 -0.00002 0.00264
V4 -0.00006 0.00411 0.00632
V5 0.00167 0.00915 -0.00357
V6 0.00509 0.00288 -0.05035
V7 -0.00318 -0.00032 -0.00419
V8 -0.00398 0.00168 -0.00023
Rb1 0.00012 -0.00003 0.00126
Ag1 -0.00031 0.00013 0.00070
Ag2 -0.00250 0.00019 -0.00660
Ag3 0.00343 -0.00369 -0.00321
Au1 0.00018 0.00153 0.00047

K1 moved by 0.01101 -0.01018 -0.00001
O1 0.00270 -0.00199 -0.00145
O2 -0.00279 -0.00144 0.00038
O3 0.00443 -0.00383 0.00086
O4 -0.00482 0.00481 0.00022
O5 -0.00249 -0.00101 -0.00131
O6 0.00294 0.00093 0.00094
O7 -0.00456 0.00045 -0.00148
O8 0.00692 -0.01517 -0.00268
O9 -0.00704 -0.00208 0.00057
O10 0.00258 0.00079 -0.00164
O11 -0.00206 0.00191 -0.00016
O12 0.00070 -0.00378 0.00008
O13 0.00114 0.00160 0.00079
O14 -0.00240 0.00162 0.00426
O15 -0.00120 -0.00162 0.00039
O16 0.00110 0.00222 0.00184
O17 -0.00292 0.00020 -0.00032
O18 0.00027 -0.00023 -0.00051
O19 0.00066 -0.00075 -0.00012
O20 -0.00006 0.00066 -0.00165
O21 0.00333 0.00066 0.00174
O22 -0.00208 -0.00044 0.00025
O23 -0.00120 0.00220 -0.00102
O24 0.00243 -0.00515 -0.00054
K1 -0.02104 0.03510 -0.00408
K2 -0.00080 -0.00059 0.00072
K3 0.00012 -0.00045 0.00025
V1 -0.00259 0.00372 0.00046
V2 0.00065 0.00068 -0.00214
V3 0.00207 0.00344 -0.00074
V4 0.02322 -0.01976 0.00054
V5 0.00101 0.00202 -0.00135
V6 0.00513 -0.00448 0.00994
V7 0.00022 0.00262 -0.00027
V8 -0.00112 -0.00094 -0.00007
Rb1 0.00024 -0.00066 -0.00016
Ag1 0.00033 -0.00188 -0.00019
Ag2 -0.00031 -0.00001 0.00072
Ag3 -0.00053 -0.00165 -0.00416
Au1 -0.00221 0.00221 0.00107

K1 moved by -0.01101 0.01018 0.00001
O1 -0.00193 0.00186 0.00195
O2 -0.00285 -0.00202 -0.00058
O3 0.00122 0.00038 -0.00065
O4 0.00277 -0.00116 -0.00211
O5 -0.00459 0.00218 -0.00213
O6 0.00567 0.00016 0.00170
O7 -0.00404 0.00063 -0.00117
O8 -0.00036 0.01446 0.00303
O9 0.00230 -0.00705 0.00049
O10 0.00210 0.00386 0.00269
O11 -0.00261 0.00281 -0.00089
O12 0.00185 -0.00021 -0.00097
O13 0.00083 0.00192 0.00106
O14 0.00066 -0.00105 -0.00220
O15 -0.00137 -0.00244 0.00050
O16 0.00390 0.00535 -0.00174
O17 -0.00287 0.00030 -0.00019
O18 0.00376 -0.00080 0.00078
O19 0.00078 0.00092 -0.00207
O20 -0.00071 -0.00076 0.00112
O21 0.00378 0.00045 0.00169
O22 -0.00194 -0.00060 -0.00050
O23 -0.00380 0.00547 0.00094
O24 0.00221 -0.00398 -0.00054
K1 0.02188 -0.03568 0.00298
K2 -0.00034 -0.00075 0.00106
K3 -0.00011 0.00057 -0.00025
V1 0.00556 -0.00392 0.00088
V2 -0.00529 -0.00069 0.00501
V3 0.00250 -0.00338 -0.00210
V4 -0.02477 0.02210 0.00160
V5 0.00062 0.00036 -0.00085
V6 -0.00427 0.00037 -0.01234
V7 -0.00114 -0.00661 0.00251
V8 -0.00181 0.00088 -0.00127
Rb1 -0.00024 0.00050 0.00017
Ag1 0.00049 0.00196 -0.00113
Ag2 -0.00054 0.00010 0.00059
Ag3 0.00051 0.00252 0.00410
Au1 0.00221 0.00095 -0.00116

K1 moved by 0.01101 0.01018 -0.00001
O1 0.00161 0.00152 -0.00258
O2 -0.00283 -0.00120 0.00046
O3 0.00265 -0.00096 0.00019
O4 0.00021 0.00365 -0.00162
O5 -0.00198 0.01131 -0.00502
O6 0.00430 0.00045 0.00155
O7 -0.00515 0.00039 -0.00173
O8 0.00380 0.00447 0.00125
O9 -0.00394 -0.00027 0.00092
O10 0.00308 0.00410 -0.00080
O11 -0.00254 0.00272 -0.00008
O12 -0.00126 -0.00314 -0.00017
O13 0.00145 0.00133 -0.00011
O14 0.00111 0.00315 0.00249
O15 -0.00114 -0.00156 0.00042
O16 0.00169 0.00439 0.00198
O17 -0.00335 0.00015 -0.00044
O18 0.00102 -0.00045 -0.00023
O19 0.00039 -0.00094 0.00040
O20 0.00029 0.00061 -0.00105
O21 0.00359 0.00053 0.00178
O22 -0.00450 -0.00120 -0.00065
O23 -0.00070 0.00757 0.00094
O24 0.00235 -0.00500 -0.00057
K1 -0.02635 -0.04194 0.00084
K2 -0.00078 -0.00077 0.00058
K3 0.00030 0.00080 -0.00028
V1 0.02463 0.02016 0.00379
V2 -0.00191 -0.00171 0.00026
V3 0.00364 -0.00129 0.00548
V4 -0.00514 -0.00580 0.00047
V5 0.00168 0.00229 -0.00111
V6 0.00044 -0.00861 0.00118
V7 0.00646 -0.00020 -0.00479
V8 -0.00137 -0.00092 -0.00043
Rb1 0.00002 0.00030 0.00027
Ag1 0.00074 0.00260 -0.00063
Ag2 -0.00032 0.00012 0.00086
Ag3 -0.00145 0.00127 0.00206
Au1 -0.00075 0.00205 -0.00587

K1 moved by -0.01101 -0.01018 0.00001
O1 -0.00041 -0.00113 0.00295
O2 -0.00281 -0.00224 -0.00063
O3 0.00320 -0.00219 0.00009
O4 -0.00222 -0.00014 -0.00015
O5 -0.00595 -0.01124 0.00190
O6 0.00430 0.00063 0.00109
O7 -0.00347 0.00069 -0.00093
O8 0.00203 -0.00392 -0.00072
O9 -0.00066 -0.00877 0.00016
O10 0.00160 0.00063 0.00184
O11 -0.00213 0.00195 -0.00097
O12 0.00389 -0.00092 -0.00072
O13 0.00052 0.00217 0.00192
O14 -0.00257 -0.00296 -0.00030
O15 -0.00143 -0.00248 0.00046
O16 0.00331 0.00326 -0.00186
O17 -0.00245 0.00035 -0.00008
O18 0.00299 -0.00059 0.00049
O19 0.00105 0.00109 -0.00256
O20 -0.00106 -0.00071 0.00050
O21 0.00351 0.00058 0.00164
O22 0.00045 0.00016 0.00040
O23 -0.00435 0.00003 -0.00118
O24 0.00229 -0.00413 -0.00051
K1 0.02742 0.04058 -0.00286
K2 -0.00037 -0.00057 0.00120
K3 -0.00030 -0.00068 0.00027
V1 -0.02164 -0.02007 -0.00236
V2 -0.00266 0.00180 0.00249
V3 0.00097 0.00129 -0.00817
V4 0.00346 0.00810 0.00169
V5 -0.00004 0.00012 -0.00109
V6 0.00049 0.00454 -0.00331
V7 -0.00725 -0.00386 0.00686
V8 -0.00155 0.00084 -0.00090
Rb1 -0.00002 -0.00046 -0.00027
Ag1 0.00012 -0.00253 -0.00068
Ag2 -0.00053 -0.00003 0.00046
Ag3 0.00147 -0.00036 -0.00205
Au1 0.00079 0.00111 0.00589

K1 moved by -0.00297 0.00000 0.01470
O1 -0.00188 0.00157 0.00951
O2 -0.00233 -0.00341 -0.00374
O3 0.00173 -0.00280 0.00597
O4 0.00059 -0.00260 0.00420
O5 -0.00480 -0.00302 0.00120
O6 0.00484 0.00087 0.00149
O7 -0.00561 0.00066 -0.00219
O8 0.00144 0.00413 0.00330
O9 -0.00149 -0.00385 0.00293
O10 0.00138 0.00043 -0.00204
O11 -0.00109 0.00072 -0.00083
O12 0.00227 -0.00260 0.00119
O13 0.00175 -0.00129 -0.00417
O14 -0.00277 0.00311 0.00912
O15 -0.00141 -0.00206 -0.00070
O16 0.00603 0.00603 -0.00222
O17 -0.00363 0.00009 -0.00171
O18 -0.00038 -0.00051 -0.00089
O19 0.00150 0.00176 -0.00483
O20 0.00056 0.00289 -0.00584
O21 0.00257 0.00109 0.00006
O22 -0.00108 -0.00081 0.00037
O23 -0.00265 0.00748 0.00350
O24 0.00224 -0.00435 -0.00164
K1 0.00614 0.00400 -0.04410
K2 -0.00083 -0.00056 0.00295
K3 0.00000 -0.00027 0.00018
V1 -0.00109 -0.00201 -0.01156
V2 -0.00438 0.00360 0.00393
V3 0.00584 0.00606 0.00562
V4 -0.00241 0.00414 -0.01147
V5 0.00094 0.00208 0.00463
V6 0.00877 -0.01269 0.00888
V7 -0.00514 -0.00856 0.00375
V8 -0.00090 -0.00098 0.00529
Rb1 -0.00001 0.00039 0.00039
Ag1 0.00028 -0.00038 -0.00225
Ag2 -0.00025 -0.00006 0.00201
Ag3 -0.00065 0.00511 0.00406
Au1 -0.00410 -0.00342 0.01563

K1 moved by 0.00297 0.00000 -0.01470
O1 0.00281 -0.00157 -0.00910
O2 -0.00331 -0.00003 0.00358
O3 0.00397 -0.00059 -0.00563
O4 -0.00261 0.00609 -0.00590
O5 -0.00237 0.00407 -0.00464
O6 0.00378 0.00022 0.00116
O7 -0.00301 0.00043 -0.00046
O8 0.00438 -0.00364 -0.00274
O9 -0.00312 -0.00527 -0.00186
O10 0.00333 0.00427 0.00309
O11 -0.00358 0.00397 -0.00021
O12 0.00030 -0.00145 -0.00206
O13 0.00022 0.00480 0.00600
O14 0.00130 -0.00293 -0.00701
O15 -0.00116 -0.00199 0.00158
O16 -0.00111 0.00156 0.00233
O17 -0.00216 0.00042 0.00120
O18 0.00443 -0.00052 0.00114
O19 -0.00006 -0.00159 0.00264
O20 -0.00132 -0.00300 0.00531
O21 0.00453 0.00002 0.00336
O22 -0.00298 -0.00023 -0.00065
O23 -0.00260 0.00008 -0.00409
O24 0.00240 -0.00479 0.00057
K1 -0.00460 -0.00534 0.04217
K2 -0.00031 -0.00077 -0.00118
K3 0.00001 0.00040 -0.00017
V1 0.00402 0.00190 0.01287
V2 -0.00027 -0.00351 -0.00115
V3 -0.00116 -0.00594 -0.00836
V4 0.00072 -0.00173 0.01363
V5 0.00068 0.00032 -0.00682
V6 -0.00807 0.00872 -0.01120
V7 0.00438 0.00463 -0.00153
V8 -0.00202 0.00091 -0.00664
Rb1 0.00002 -0.00054 -0.00039
Ag1 0.00056 0.00048 0.00093
Ag2 -0.00060 0.00015 -0.00069
Ag3 0.00066 -0.00435 -0.00414
Au1 0.00391 0.00633 -0.01493

K3 moved by 0.01101 -0.01018 -0.00001
O1 -0.00054 0.00059 0.00233
O2 -0.00251 -0.00214 -0.00053
O3 0.00297 -0.00101 -0.00118
O4 -0.00101 0.00115 -0.00021
O5 -0.00496 0.00081 -0.00227
O6 0.00424 0.00048 0.00122
O7 -0.00468 0.00058 -0.00144
O8 0.00298 0.00037 0.00063
O9 -0.00322 -0.00547 0.00167
O10 0.00235 0.00276 0.00050
O11 -0.00232 0.00183 -0.00058
O12 0.00254 -0.00392 -0.00219
O13 0.00079 0.00237 0.00179
O14 0.00114 -0.00182 -0.00021
O15 -0.00047 -0.00499 -0.00032
O16 -0.00108 0.00573 0.00050
O17 -0.00494 0.00091 -0.00086
O18 0.00324 -0.00300 0.00103
O19 -0.00199 0.00246 -0.00131
O20 0.00145 -0.00263 0.00064
O21 0.00302 0.00044 0.00137
O22 0.00039 -0.01272 -0.00414
O23 -0.00390 0.00082 0.00055
O24 0.00186 -0.00485 0.00056
K1 0.00067 -0.00119 -0.00064
K2 -0.00026 -0.00140 0.00071
K3 -0.02278 0.03659 -0.00284
V1 0.00435 -0.00134 0.00993
V2 -0.00208 0.00084 0.00136
V3 0.00298 -0.00095 -0.00105
V4 -0.00060 0.00414 0.00002
V5 0.00581 0.00034 -0.00513
V6 -0.00369 0.00331 -0.00143
V7 0.02312 -0.02249 0.00241
V8 -0.00167 0.00486 0.00052
Rb1 -0.00025 0.00002 -0.00014
Ag1 0.00023 -0.00103 -0.00328
Ag2 -0.00136 -0.00004 0.00166
Ag3 0.00007 -0.00200 0.00025
Au1 0.00010 0.00155 0.00010

K3 moved by -0.01101 0.01018 0.00001
O1 0.00155 -0.00106 -0.00167
O2 -0.00312 -0.00132 0.00033
O3 0.00267 -0.00243 0.00135
O4 -0.00096 0.00236 -0.00161
O5 -0.00214 0.00030 -0.00116
O6 0.00437 0.00061 0.00143
O7 -0.00394 0.00051 -0.00122
O8 0.00278 0.00014 -0.00013
O9 -0.00141 -0.00363 -0.00060
O10 0.00232 0.00193 0.00054
O11 -0.00235 0.00285 -0.00046
O12 0.00007 -0.00021 0.00130
O13 0.00117 0.00115 0.00006
O14 -0.00262 0.00201 0.00245
O15 -0.00214 0.00093 0.00113
O16 0.00615 0.00187 -0.00040
O17 -0.00086 -0.00041 0.00035
O18 0.00081 0.00191 -0.00074
O19 0.00361 -0.00252 -0.00088
O20 -0.00224 0.00250 -0.00120
O21 0.00405 0.00067 0.00205
O22 -0.00524 0.01279 0.00417
O23 -0.00106 0.00670 -0.00064
O24 0.00279 -0.00432 -0.00162
K1 0.00047 -0.00015 -0.00114
K2 -0.00089 0.00006 0.00106
K3 0.02304 -0.03689 0.00229
V1 -0.00146 0.00133 -0.00845
V2 -0.00253 -0.00078 0.00142
V3 0.00164 0.00098 -0.00174
V4 -0.00099 -0.00179 0.00214
V5 -0.00413 0.00209 0.00283
V6 0.00450 -0.00724 -0.00081
V7 -0.02399 0.01840 -0.00012
V8 -0.00119 -0.00490 -0.00178
Rb1 0.00025 -0.00018 0.00014
Ag1 0.00063 0.00112 0.00199
Ag2 0.00052 0.00011 -0.00033
Ag3 -0.00006 0.00289 -0.00024
Au1 -0.00010 0.00158 -0.00009

K3 moved by -0.00297 0.00000 0.01470
O1 -0.00142 0.00276 0.00790
O2 -0.00217 -0.00498 -0.00589
O3 0.00347 0.00154 -0.00572
O4 -0.00041 0.00338 -0.00438
O5 -0.00628 0.00035 -0.00250
O6 0.00349 0.00049 0.00013
O7 -0.00513 0.00059 -0.00252
O8 0.00323 -0.00015 0.00052
O9 0.00001 -0.00270 -0.00092
O10 0.00224 0.00244 -0.00041
O11 -0.00242 0.00225 -0.00145
O12 -0.00113 0.00150 -0.00093
O13 0.00156 0.00013 -0.00256
O14 -0.00041 0.00385 0.00822
O15 -0.00381 -0.00554 -0.00039
O16 0.00362 0.00478 0.00213
O17 -0.00257 0.00065 -0.00001
O18 0.00050 -0.00468 0.00370
O19 0.00113 -0.00372 0.00590
O20 -0.00222 -0.00288 0.00722
O21 0.00084 0.00077 0.00092
O22 -0.00363 0.00373 0.00341
O23 -0.00135 0.00281 0.00202
O24 0.00460 -0.00640 -0.00198
K1 0.00050 -0.00108 -0.00073
K2 -0.00064 -0.00027 0.00106
K3 0.00273 0.00012 -0.02844
V1 0.00907 -0.01060 0.01019
V2 -0.00163 0.00095 0.00722
V3 0.00298 -0.00090 0.00445
V4 -0.00345 -0.00334 0.00342
V5 -0.00176 0.00565 0.00126
V6 -0.00175 -0.00440 -0.01408
V7 -0.00256 0.00038 -0.01187
V8 0.00600 0.01042 0.00875
Rb1 -0.00021 -0.00008 0.00173
Ag1 -0.00022 0.00283 0.00225
Ag2 -0.00105 -0.00268 0.00353
Ag3 -0.00007 0.00043 -0.00169
Au1 0.00033 0.00156 0.00056

V1 moved by 0.01101 -0.01018 -0.00001
O1 0.02173 -0.05465 -0.03354
O2 -0.00286 -0.00004 0.00319
O3 0.03806 -0.03668 0.00608
O4 -0.00009 0.00591 0.00011
O5 0.35583 -0.00925 0.03457
O6 0.00487 0.00493 0.00627
O7 -0.00248 0.00110 -0.00323
O8 -0.00208 0.00376 0.00001
O9 -0.00905 0.00418 0.00096
O10 0.00163 0.00102 -0.00042
O11 0.00605 -0.00058 0.00514
O12 0.20955 -0.40940 0.06115
O13 0.00059 0.00106 -0.00013
O14 -0.00277 -0.00134 -0.00197
O15 -0.00153 -0.00159 -0.00008
O16 0.00315 0.00779 0.00149
O17 -0.00319 0.00029 0.00001
O18 0.00396 0.00148 -0.00202
O19 -0.00039 -0.00295 0.00480
O20 -0.00017 -0.00036 -0.00079
O21 0.00209 0.00099 0.00148
O22 -0.00812 0.00269 -0.00059
O23 0.00089 -0.00060 0.00125
O24 0.00313 -0.00657 0.00038
K1 -0.00089 0.00600 -0.00175
K2 -0.00117 -0.00054 0.00054
K3 0.00420 0.00010 0.01362
V1 -0.66675 0.54111 -0.06237
V2 -0.00958 -0.00674 -0.01386
V3 -0.00014 -0.00124 0.00677
V4 0.00580 -0.00711 0.00293
V5 0.00161 0.00447 -0.00363
V6 -0.00543 0.00093 0.00328
V7 0.01207 -0.01641 -0.02580
V8 0.00065 -0.00107 -0.00168
Rb1 0.00583 -0.00125 -0.00724
Ag1 0.03338 -0.03421 -0.00158
Ag2 0.00000 -0.00038 0.00117
Ag3 0.00157 -0.00058 -0.00102
Au1 0.00004 0.00570 0.00650

V1 moved by -0.01101 0.01018 0.00001
O1 -0.02113 0.05448 0.03212
O2 -0.00277 -0.00352 -0.00354
O3 -0.03254 0.03322 -0.00463
O4 -0.00192 -0.00232 -0.00216
O5 -0.34428 0.01636 -0.03565
O6 0.00352 -0.00392 -0.00385
O7 -0.00571 0.00003 0.00060
O8 0.00781 -0.00340 0.00058
O9 0.00463 -0.01302 0.00016
O10 0.00294 0.00331 0.00145
O11 -0.01087 0.00545 -0.00628
O12 -0.22001 0.43987 -0.06824
O13 0.00128 0.00259 0.00226
O14 0.00126 0.00170 0.00444
O15 -0.00105 -0.00252 0.00099
O16 0.00175 -0.00040 -0.00141
O17 -0.00254 0.00023 -0.00050
O18 0.00007 -0.00254 0.00235
O19 0.00185 0.00320 -0.00712
O20 -0.00064 0.00022 0.00034
O21 0.00506 0.00012 0.00195
O22 0.00466 -0.00372 0.00058
O23 -0.00592 0.00826 -0.00133
O24 0.00148 -0.00246 -0.00147
K1 0.00218 -0.00714 -0.00002
K2 0.00005 -0.00079 0.00126
K3 -0.00422 -0.00004 -0.01391
V1 0.66530 -0.58280 0.06874
V2 0.00525 0.00678 0.01703
V3 0.00421 0.00200 -0.01050
V4 -0.00741 0.00920 -0.00080
V5 -0.00005 -0.00229 0.00136
V6 0.00639 -0.00508 -0.00571
V7 -0.01386 0.01283 0.02837
V8 -0.00364 0.00113 0.00034
Rb1 -0.00590 0.00104 0.00747
Ag1 -0.03276 0.03453 0.00024
Ag2 -0.00087 0.00047 0.00012
Ag3 -0.00158 0.00150 0.00095
Au1 0.00001 -0.00260 -0.00656

V1 moved by 0.01101 0.01018 -0.00001
O1 0.05904 0.06747 0.06685
O2 -0.00295 -0.00827 -0.00896
O3 0.09308 0.06399 -0.06764
O4 -0.00614 -0.00238 0.00020
O5 0.43243 0.09959 0.03208
O6 0.00214 0.00020 -0.00418
O7 0.00788 0.00195 0.00172
O8 -0.00395 -0.00286 0.00252
O9 0.00248 -0.00538 -0.00004
O10 -0.00517 -0.01371 -0.00022
O11 -0.00199 -0.00578 -0.01092
O12 -0.00043 0.19279 -0.02690
O13 -0.00376 0.00735 0.01204
O14 -0.00634 0.00058 0.00441
O15 -0.00244 -0.00513 0.00088
O16 -0.00134 -0.00274 -0.00108
O17 -0.00069 0.00084 0.00051
O18 0.00395 -0.00107 0.00223
O19 0.00130 0.00380 -0.00674
O20 -0.00182 -0.00133 0.00165
O21 0.00462 0.00063 0.00171
O22 0.01304 0.00158 0.00601
O23 -0.00430 -0.00093 0.00562
O24 0.00189 -0.00109 -0.00106
K1 0.02116 0.02208 -0.00005
K2 0.00048 -0.00051 0.00219
K3 -0.00152 -0.00341 -0.00190
V1 -0.59232 -0.46917 0.01233
V2 0.00193 0.01581 0.01080
V3 -0.00635 0.03406 -0.05279
V4 0.00887 0.00580 -0.00110
V5 -0.00267 -0.00651 -0.00411
V6 0.00091 0.00400 -0.00683
V7 -0.02527 0.01202 0.02676
V8 -0.00370 0.00584 0.00125
Rb1 0.00090 -0.00385 0.00089
Ag1 0.00772 -0.01273 -0.00370
Ag2 -0.00116 -0.00021 -0.00033
Ag3 0.00135 0.00108 -0.00314
Au1 0.00915 0.00563 0.00906

V1 moved by -0.01101 -0.01018 0.00001
O1 -0.05803 -0.06964 -0.07003
O2 -0.00268 0.00480 0.00876
O3 -0.09041 -0.07125 0.07469
O4 0.00428 0.00584 -0.00199
O5 -0.41046 -0.09869 -0.03208
O6 0.00656 0.00092 0.00694
O7 -0.01639 -0.00081 -0.00442
O8 0.00970 0.00346 -0.00200
O9 -0.00723 -0.00375 0.00115
O10 0.00976 0.01830 0.00122
O11 -0.00264 0.01020 0.00972
O12 0.00036 -0.19323 0.02553
O13 0.00571 -0.00385 -0.01024
O14 0.00497 -0.00046 -0.00221
O15 -0.00013 0.00108 -0.00001
O16 0.00626 0.01021 0.00115
O17 -0.00508 -0.00033 -0.00104
O18 0.00018 0.00006 -0.00198
O19 0.00016 -0.00354 0.00442
O20 0.00103 0.00121 -0.00218
O21 0.00247 0.00049 0.00169
O22 -0.01695 -0.00256 -0.00617
O23 -0.00068 0.00842 -0.00559
O24 0.00275 -0.00800 -0.00003
K1 -0.02004 -0.02364 -0.00185
K2 -0.00161 -0.00083 -0.00037
K3 0.00157 0.00355 0.00200
V1 0.57145 0.47223 -0.01734
V2 -0.00677 -0.01556 -0.00808
V3 0.01100 -0.03417 0.05055
V4 -0.01056 -0.00331 0.00324
V5 0.00424 0.00885 0.00201
V6 -0.00015 -0.00793 0.00455
V7 0.02428 -0.01604 -0.02456
V8 0.00079 -0.00587 -0.00256
Rb1 -0.00088 0.00378 -0.00091
Ag1 -0.00672 0.01253 0.00232
Ag2 0.00030 0.00028 0.00165
Ag3 -0.00134 -0.00023 0.00314
Au1 -0.00904 -0.00254 -0.00907

V1 moved by -0.00297 0.00000 0.01470
O1 0.03997 0.06297 0.14729
O2 -0.00152 -0.00585 -0.01027
O3 -0.09533 -0.07107 0.13665
O4 -0.00098 -0.00592 0.01422
O5 -0.05685 -0.01366 0.04168
O6 0.00727 0.00080 0.00367
O7 -0.01557 0.00166 -0.00747
O8 0.00607 -0.00021 0.00554
O9 -0.00260 -0.00648 0.00748
O10 0.00577 0.01859 -0.00101
O11 -0.00409 -0.01694 -0.00691
O12 -0.00341 -0.03291 0.05418
O13 0.00889 -0.01435 -0.03098
O14 -0.00548 0.00234 0.00803
O15 -0.00143 -0.00134 -0.00491
O16 -0.00289 -0.01199 -0.00705
O17 -0.00439 -0.00046 -0.00559
O18 0.00243 -0.00047 -0.00269
O19 0.00693 0.01546 -0.03397
O20 0.00033 0.00566 -0.01343
O21 0.00218 0.00110 -0.00266
O22 0.01336 -0.00133 0.00198
O23 -0.00345 0.01141 -0.00421
O24 0.00156 -0.00265 -0.00520
K1 -0.00014 -0.00233 -0.01272
K2 -0.00007 -0.00045 0.00685
K3 0.00646 -0.00522 0.00922
V1 0.14287 0.05758 -0.48304
V2 -0.00387 0.02036 -0.00033
V3 0.00761 -0.04270 0.07830
V4 -0.00320 0.00520 -0.01935
V5 -0.00386 0.00223 0.03350
V6 0.00089 -0.01064 0.00637
V7 -0.03543 0.03554 0.07779
V8 -0.00084 -0.00279 0.01732
Rb1 -0.00545 0.00339 0.00302
Ag1 -0.00413 0.00386 -0.00912
Ag2 0.00048 0.00000 0.00596
Ag3 -0.00069 0.00136 0.00138
Au1 0.00260 0.00022 0.00051

V1 moved by 0.00297 0.00000 -0.01470
O1 -0.04278 -0.07188 -0.15836
O2 -0.00412 0.00242 0.01013
O3 0.09364 0.05911 -0.12672
O4 -0.00095 0.00940 -0.01589
O5 0.04722 0.01301 -0.04449
O6 0.00153 0.00031 -0.00086
O7 0.00711 -0.00050 0.00481
O8 -0.00019 0.00078 -0.00508
O9 -0.00219 -0.00272 -0.00640
O10 -0.00110 -0.01387 0.00204
O11 -0.00074 0.02105 0.00569
O12 0.00566 0.02542 -0.05433
O13 -0.00691 0.01790 0.03273
O14 0.00411 -0.00225 -0.00601
O15 -0.00112 -0.00268 0.00578
O16 0.00783 0.01947 0.00709
O17 -0.00137 0.00095 0.00507
O18 0.00162 -0.00058 0.00292
O19 -0.00552 -0.01518 0.03173
O20 -0.00108 -0.00575 0.01286
O21 0.00490 0.00001 0.00608
O22 -0.01742 0.00033 -0.00232
O23 -0.00156 -0.00392 0.00413
O24 0.00306 -0.00643 0.00410
K1 0.00119 0.00088 0.01095
K2 -0.00107 -0.00090 -0.00506
K3 -0.00664 0.00547 -0.00932
V1 -0.12576 -0.03373 0.48509
V2 -0.00098 -0.02004 0.00286
V3 -0.00312 0.04199 -0.08029
V4 0.00147 -0.00273 0.02154
V5 0.00547 0.00014 -0.03562
V6 -0.00008 0.00671 -0.00848
V7 0.03476 -0.04013 -0.07600
V8 -0.00208 0.00269 -0.01864
Rb1 0.00532 -0.00344 -0.00300
Ag1 0.00499 -0.00378 0.00785
Ag2 -0.00134 0.00009 -0.00464
Ag3 0.00071 -0.00049 -0.00133
Au1 -0.00251 0.00284 -0.00059

V2 moved by 0.01101 -0.01018 -0.00001
O1 0.00001 0.00172 0.00289
O2 0.01842 -0.04765 -0.02436
O3 0.00318 0.00013 0.00512
O4 0.04433 -0.01957 -0.01875
O5 -0.00401 0.00652 0.00409
O6 0.43395 -0.07738 0.06693
O7 -0.01170 0.00354 -0.00212
O8 0.00504 0.00025 -0.00170
O9 -0.00369 -0.00643 -0.00088
O10 -0.01249 0.01103 0.00178
O11 0.06555 -0.30566 0.04295
O12 0.00800 -0.00841 0.00152
O13 0.00210 -0.00065 -0.00462
O14 -0.00023 -0.00066 -0.00132
O15 -0.00061 0.00078 0.00125
O16 0.00241 0.00434 -0.00026
O17 -0.00212 0.00146 -0.00246
O18 0.00174 -0.00062 0.00008
O19 0.00131 0.00070 -0.00266
O20 -0.00113 -0.00155 0.00380
O21 -0.00291 0.00352 0.00006
O22 -0.00280 -0.00045 0.00048
O23 -0.00181 0.00213 0.00051
O24 0.00570 -0.00856 -0.00040
K1 0.00273 -0.00083 -0.00452
K2 0.00096 0.00088 0.00805
K3 -0.00038 0.00022 -0.00023
V1 -0.00431 -0.00490 -0.01573
V2 -0.61845 0.47318 -0.06630
V3 0.00917 0.00147 0.00154
V4 -0.00504 0.00121 0.00991
V5 -0.00389 0.00321 0.00556
V6 0.00099 0.00098 -0.00202
V7 0.00112 -0.00340 0.00094
V8 0.00862 -0.01476 -0.02425
Rb1 -0.00131 0.00834 -0.00086
Ag1 0.01243 0.00236 0.01789
Ag2 0.00173 -0.00077 -0.00073
Ag3 0.00044 0.00015 0.00076
Au1 0.04696 -0.02592 -0.00195

V2 moved by -0.01101 0.01018 0.00001
O1 0.00075 -0.00174 -0.00220
O2 -0.02450 0.04439 0.02584
O3 0.00252 -0.00368 -0.00464
O4 -0.04667 0.02322 0.01575
O5 -0.00295 -0.00534 -0.00734
O6 -0.45473 0.07671 -0.07060
O7 0.00303 -0.00237 -0.00062
O8 0.00033 0.00022 0.00220
O9 -0.00084 -0.00235 0.00204
O10 0.01679 -0.00694 -0.00089
O11 -0.06898 0.28945 -0.04123
O12 -0.00538 0.00427 -0.00233
O13 -0.00001 0.00395 0.00608
O14 -0.00114 0.00077 0.00325
O15 -0.00182 -0.00455 -0.00039
O16 0.00259 0.00333 0.00035
O17 -0.00370 -0.00094 0.00188
O18 0.00224 -0.00042 0.00016
O19 0.00017 -0.00049 0.00041
O20 0.00032 0.00136 -0.00414
O21 0.00946 -0.00241 0.00306
O22 -0.00126 -0.00058 -0.00073
O23 -0.00314 0.00537 -0.00059
O24 -0.00100 -0.00065 -0.00070
K1 -0.00160 -0.00045 0.00260
K2 -0.00212 -0.00215 -0.00612
K3 0.00036 -0.00011 0.00020
V1 0.00702 0.00482 0.01670
V2 0.64138 -0.44870 0.07201
V3 -0.00444 -0.00078 -0.00418
V4 0.00395 0.00030 -0.00688
V5 0.00545 -0.00070 -0.00749
V6 -0.00004 -0.00483 -0.00016
V7 -0.00195 -0.00076 0.00124
V8 -0.01056 0.01397 0.02255
Rb1 0.00116 -0.00871 0.00084
Ag1 -0.01159 -0.00235 -0.01935
Ag2 -0.00257 0.00082 0.00213
Ag3 -0.00042 0.00073 -0.00074
Au1 -0.04613 0.02830 0.00203

V2 moved by 0.01101 0.01018 -0.00001
O1 0.00084 -0.00612 -0.00844
O2 0.06083 0.06995 0.07978
O3 -0.00123 -0.00589 -0.00015
O4 0.10253 0.07196 -0.09426
O5 -0.00351 -0.00077 -0.00785
O6 0.38898 0.01648 0.05785
O7 -0.00838 -0.00135 0.00041
O8 0.01673 0.00047 0.00421
O9 -0.00911 -0.01977 -0.00160
O10 0.01627 0.00084 0.00145
O11 0.02770 0.20152 -0.02058
O12 0.00261 -0.00959 -0.00982
O13 -0.00261 0.00306 0.00622
O14 -0.00458 0.00463 0.01177
O15 -0.00649 -0.01040 -0.00027
O16 0.00149 -0.00005 -0.00003
O17 -0.00016 -0.00049 0.00246
O18 0.00463 0.00006 0.00092
O19 -0.00104 -0.00129 0.00124
O20 0.00040 0.00419 -0.00770
O21 0.01666 0.00048 0.00445
O22 -0.00037 -0.00074 0.00091
O23 -0.00349 0.00752 -0.00047
O24 0.00048 -0.00874 0.00602
K1 0.00176 -0.00331 0.00025
K2 -0.00101 -0.00386 -0.00074
K3 0.00127 0.00038 0.00139
V1 0.00417 0.01750 0.01413
V2 -0.58727 -0.42060 -0.02005
V3 0.00741 0.00076 -0.00439
V4 -0.00689 0.03793 -0.04752
V5 0.00173 0.00712 -0.00954
V6 -0.00329 -0.01003 -0.00362
V7 -0.00327 0.00376 0.00331
V8 -0.02181 0.02129 0.02846
Rb1 0.02557 0.02541 0.00074
Ag1 0.00923 0.00108 0.01574
Ag2 0.00083 0.00060 -0.00291
Ag3 -0.00089 0.00017 -0.00074
Au1 -0.02668 0.00585 -0.00100

V2 moved by -0.01101 -0.01018 0.00001
O1 -0.00008 0.00603 0.00901
O2 -0.06610 -0.07124 -0.07524
O3 0.00679 0.00243 0.00032
O4 -0.10058 -0.06521 0.08465
O5 -0.00365 0.00187 0.00438
O6 -0.40063 -0.01048 -0.05997
O7 -0.00017 0.00240 -0.00307
O8 -0.01106 -0.00003 -0.00369
O9 0.00456 0.01079 0.00276
O10 -0.01130 0.00390 -0.00041
O11 -0.02971 -0.20608 0.02046
O12 -0.00008 0.00570 0.00906
O13 0.00452 0.00048 -0.00439
O14 0.00316 -0.00447 -0.00958
O15 0.00401 0.00648 0.00117
O16 0.00350 0.00765 0.00014
O17 -0.00568 0.00099 -0.00297
O18 -0.00060 -0.00110 -0.00066
O19 0.00250 0.00148 -0.00346
O20 -0.00117 -0.00436 0.00726
O21 -0.00974 0.00061 -0.00109
O22 -0.00367 -0.00030 -0.00116
O23 -0.00149 0.00004 0.00038
O24 0.00414 -0.00028 -0.00722
K1 -0.00060 0.00193 -0.00206
K2 -0.00016 0.00251 0.00250
K3 -0.00127 -0.00026 -0.00141
V1 -0.00104 -0.01766 -0.01273
V2 0.59639 0.41899 0.03006
V3 -0.00273 -0.00075 0.00161
V4 0.00522 -0.03546 0.04933
V5 -0.00001 -0.00482 0.00741
V6 0.00420 0.00604 0.00136
V7 0.00240 -0.00783 -0.00110
V8 0.01901 -0.02144 -0.02989
Rb1 -0.02562 -0.02544 -0.00068
Ag1 -0.00838 -0.00091 -0.01705
Ag2 -0.00168 -0.00049 0.00423
Ag3 0.00090 0.00072 0.00074
Au1 0.02590 -0.00246 0.00099

V2 moved by -0.00297 0.00000 0.01470
O1 0.00244 -0.00323 -0.00855
O2 0.04711 0.07137 0.17355
O3 0.00471 -0.00896 0.01527
O4 -0.10511 -0.05372 0.14745
O5 -0.00203 0.00176 0.00120
O6 -0.01072 -0.00136 0.05499
O7 -0.00207 0.00059 0.00331
O8 -0.01384 0.00083 -0.00772
O9 0.00295 0.01372 0.00085
O10 0.00199 -0.00080 0.00529
O11 -0.01020 -0.02215 0.03820
O12 0.00266 -0.01521 -0.00282
O13 -0.00258 0.00493 0.00854
O14 0.00774 -0.01471 -0.03122
O15 -0.00790 -0.01708 -0.00492
O16 0.00229 0.00390 -0.00522
O17 -0.00304 0.00000 -0.00287
O18 0.00037 -0.00128 -0.00510
O19 0.00181 0.00603 -0.01399
O20 0.00547 0.01435 -0.03184
O21 0.01831 -0.00161 0.00213
O22 -0.00457 -0.00018 -0.00486
O23 -0.00305 0.00509 -0.00464
O24 0.00186 0.00606 -0.00580
K1 -0.00296 0.00145 0.00133
K2 0.00435 -0.00491 0.00820
K3 0.00009 0.00026 0.00571
V1 -0.00203 0.01614 -0.00126
V2 0.08984 0.01539 -0.52362
V3 0.00066 0.00396 -0.02085
V4 0.00266 -0.04946 0.08294
V5 0.00154 -0.00958 0.00611
V6 -0.00439 -0.00063 0.03310
V7 0.00078 -0.00480 0.01757
V8 -0.02865 0.04279 0.07216
Rb1 -0.00297 -0.00322 -0.01337
Ag1 0.00651 -0.00014 0.00102
Ag2 -0.00187 0.00070 0.00197
Ag3 0.00097 0.00050 0.00531
Au1 0.00086 0.00322 0.00246

V2 moved by 0.00297 0.00000 -0.01470
O1 -0.00169 0.00311 0.00906
O2 -0.04798 -0.06609 -0.16131
O3 0.00089 0.00554 -0.01522
O4 0.11295 0.06571 -0.16177
O5 -0.00517 -0.00066 -0.00473
O6 0.02254 0.00364 -0.05204
O7 -0.00662 0.00045 -0.00593
O8 0.01954 -0.00031 0.00816
O9 -0.00759 -0.02284 0.00021
O10 0.00283 0.00559 -0.00424
O11 0.00702 0.02877 -0.03978
O12 -0.00002 0.01145 0.00194
O13 0.00450 -0.00134 -0.00654
O14 -0.00917 0.01483 0.03344
O15 0.00537 0.01314 0.00587
O16 0.00268 0.00367 0.00531
O17 -0.00277 0.00051 0.00238
O18 0.00365 0.00024 0.00536
O19 -0.00037 -0.00585 0.01181
O20 -0.00622 -0.01455 0.03133
O21 -0.01134 0.00270 0.00128
O22 0.00055 -0.00085 0.00462
O23 -0.00192 0.00247 0.00456
O24 0.00283 -0.01498 0.00464
K1 0.00420 -0.00285 -0.00314
K2 -0.00539 0.00350 -0.00634
K3 -0.00009 -0.00014 -0.00572
V1 0.00515 -0.01636 0.00280
V2 -0.11368 -0.03706 0.52665
V3 0.00408 -0.00400 0.01804
V4 -0.00423 0.05253 -0.08133
V5 0.00015 0.01180 -0.00838
V6 0.00528 -0.00338 -0.03535
V7 -0.00165 0.00078 -0.01534
V8 0.02578 -0.04238 -0.07325
Rb1 0.00304 0.00319 0.01334
Ag1 -0.00559 0.00026 -0.00202
Ag2 0.00100 -0.00061 -0.00071
Ag3 -0.00096 0.00037 -0.00529
Au1 -0.00158 -0.00005 -0.00237

V4 moved by 0.01101 -0.01018 -0.00001
O1 -0.00575 0.00429 0.00080
O2 -0.00324 -0.00553 -0.00672
O3 -0.00213 -0.00187 0.00388
O4 0.05468 -0.07290 0.06522
O5 -0.00950 0.00474 -0.00019
O6 0.01841 -0.00175 0.00431
O7 -0.00325 0.00121 0.00081
O8 0.34569 -0.05674 0.05984
O9 0.00777 -0.25470 -0.04173
O10 -0.00054 0.00488 0.00607
O11 -0.00678 0.01018 -0.00133
O12 0.00474 -0.00247 -0.00060
O13 -0.00001 0.00292 0.00293
O14 0.10727 -0.06113 -0.08791
O15 -0.00238 -0.00544 0.00058
O16 0.00419 0.01041 -0.00846
O17 -0.00100 0.00053 0.00131
O18 0.01646 -0.00048 0.00451
O19 0.00140 0.00609 -0.00944
O20 -0.00433 -0.00503 0.01063
O21 0.00611 -0.00024 0.00226
O22 -0.00435 0.00022 -0.00677
O23 -0.01065 0.01878 -0.00158
O24 0.00158 -0.00067 -0.00048
K1 0.02326 -0.02299 0.00051
K2 0.00084 -0.00115 0.00187
K3 0.00081 0.00371 0.00133
V1 0.01132 -0.00466 -0.00180
V2 -0.02468 -0.01891 0.03474
V3 0.00411 -0.00495 -0.00789
V4 -0.53470 0.49531 0.00890
V5 -0.00216 -0.00448 0.00102
V6 -0.00344 -0.03764 -0.05224
V7 0.00393 -0.01803 0.01174
V8 -0.00474 0.00779 -0.00417
Rb1 -0.00139 0.00416 -0.00129
Ag1 0.00363 0.00490 -0.00603
Ag2 -0.00124 0.00022 -0.00018
Ag3 0.00720 -0.00013 0.01629
Au1 0.00285 0.00152 -0.00072

V4 moved by -0.01101 0.01018 0.00001
O1 0.00640 -0.00442 -0.00027
O2 -0.00240 0.00218 0.00669
O3 0.00769 -0.00160 -0.00375
O4 -0.05662 0.07390 -0.06307
O5 0.00243 -0.00355 -0.00325
O6 -0.00999 0.00287 -0.00178
O7 -0.00541 -0.00011 -0.00345
O8 -0.36126 0.05440 -0.06490
O9 -0.00844 0.25359 0.04450
O10 0.00521 -0.00029 -0.00513
O11 0.00217 -0.00564 0.00031
O12 -0.00210 -0.00162 -0.00030
O13 0.00199 0.00058 -0.00111
O14 -0.10469 0.05844 0.08276
O15 -0.00017 0.00143 0.00032
O16 0.00075 -0.00298 0.00867
O17 -0.00478 -0.00001 -0.00180
O18 -0.01255 -0.00048 -0.00422
O19 0.00004 -0.00592 0.00727
O20 0.00358 0.00494 -0.01114
O21 0.00097 0.00135 0.00117
O22 0.00020 -0.00125 0.00643
O23 0.00577 -0.01131 0.00158
O24 0.00307 -0.00848 -0.00057
K1 -0.02220 0.02158 -0.00229
K2 -0.00199 -0.00018 -0.00011
K3 -0.00081 -0.00354 -0.00133
V1 -0.00832 0.00468 0.00320
V2 0.02015 0.01897 -0.03192
V3 0.00059 0.00507 0.00516
V4 0.54658 -0.49225 0.00097
V5 0.00377 0.00689 -0.00325
V6 0.00428 0.03344 0.04950
V7 -0.00460 0.01411 -0.00950
V8 0.00186 -0.00791 0.00275
Rb1 0.00135 -0.00428 0.00124
Ag1 -0.00284 -0.00500 0.00472
Ag2 0.00039 -0.00014 0.00148
Ag3 -0.00719 0.00092 -0.01631
Au1 -0.00289 0.00160 0.00073

V4 moved by 0.01101 0.01018 -0.00001
O1 0.00071 -0.00424 0.00239
O2 -0.00345 0.00257 0.00787
O3 0.00277 -0.00254 -0.00293
O4 0.01512 0.05926 -0.03300
O5 -0.00981 -0.00226 -0.00165
O6 -0.00125 -0.00228 0.00113
O7 -0.00269 -0.00099 -0.00344
O8 0.34444 0.04792 0.06727
O9 0.14551 0.42161 0.08826
O10 0.00684 0.00616 -0.00090
O11 -0.00098 -0.00285 0.00034
O12 -0.00664 -0.00923 0.00001
O13 0.00119 0.00160 -0.00046
O14 0.05265 0.02804 -0.01623
O15 -0.00036 -0.00025 0.00093
O16 0.00796 0.00605 0.00339
O17 -0.00335 0.00031 0.00095
O18 0.00680 -0.00011 -0.00148
O19 0.00042 -0.00128 0.00114
O20 -0.00090 -0.00086 0.00065
O21 0.00344 0.00056 0.00205
O22 -0.00534 -0.00657 0.00413
O23 -0.00476 0.00835 -0.00160
O24 0.00192 -0.00493 -0.00083
K1 -0.00254 -0.00888 -0.00066
K2 -0.00094 -0.00090 0.00029
K3 0.00438 0.00156 -0.00426
V1 0.00797 0.00783 0.00303
V2 0.00999 0.01753 -0.02916
V3 -0.00329 -0.00102 0.00552
V4 -0.60617 -0.58809 -0.09992
V5 0.00235 0.00209 -0.00157
V6 -0.00512 -0.00805 -0.00202
V7 -0.00309 0.00593 -0.01229
V8 -0.00076 -0.00335 -0.00472
Rb1 0.00558 0.00002 0.01291
Ag1 0.03392 0.03196 -0.00247
Ag2 -0.00007 0.00048 0.00118
Ag3 0.00872 -0.00226 0.01692
Au1 -0.00116 0.00106 -0.00077

V4 moved by -0.01101 -0.01018 0.00001
O1 0.00012 0.00420 -0.00166
O2 -0.00217 -0.00593 -0.00791
O3 0.00294 -0.00076 0.00284
O4 -0.01706 -0.05631 0.03336
O5 0.00275 0.00324 -0.00182
O6 0.00935 0.00344 0.00133
O7 -0.00591 0.00205 0.00073
O8 -0.36043 -0.04430 -0.07246
O9 -0.14528 -0.40085 -0.07995
O10 -0.00211 -0.00139 0.00191
O11 -0.00361 0.00730 -0.00138
O12 0.00899 0.00548 -0.00095
O13 0.00080 0.00189 0.00223
O14 -0.05411 -0.02824 0.01694
O15 -0.00217 -0.00371 -0.00005
O16 -0.00292 0.00164 -0.00321
O17 -0.00246 0.00019 -0.00147
O18 -0.00323 -0.00090 0.00171
O19 0.00101 0.00136 -0.00318
O20 0.00022 0.00087 -0.00147
O21 0.00361 0.00057 0.00136
O22 0.00147 0.00545 -0.00419
O23 -0.00006 -0.00111 0.00156
O24 0.00273 -0.00428 -0.00026
K1 0.00353 0.00774 -0.00116
K2 -0.00023 -0.00043 0.00147
K3 -0.00434 -0.00151 0.00410
V1 -0.00502 -0.00824 -0.00161
V2 -0.01379 -0.01706 0.03158
V3 0.00784 0.00097 -0.00808
V4 0.62081 0.55728 0.09948
V5 -0.00068 0.00042 -0.00065
V6 0.00643 0.00478 0.00073
V7 0.00199 -0.00992 0.01420
V8 -0.00211 0.00308 0.00348
Rb1 -0.00554 -0.00023 -0.01269
Ag1 -0.03301 -0.03170 0.00123
Ag2 -0.00076 -0.00039 0.00016
Ag3 -0.00871 0.00319 -0.01702
Au1 0.00114 0.00208 0.00077

V4 moved by -0.00297 0.00000 0.01470
O1 0.00246 0.00579 0.01365
O2 -0.00027 -0.01742 -0.03271
O3 -0.00012 -0.00498 0.00806
O4 0.03989 -0.07385 0.15088
O5 -0.00224 0.00076 0.00329
O6 0.01607 0.00250 0.00195
O7 -0.00425 0.00055 -0.00366
O8 0.00656 0.00743 0.04974
O9 0.00327 0.06100 0.06539
O10 0.00221 -0.00741 -0.00468
O11 -0.00658 0.01655 -0.00328
O12 0.00129 0.00029 0.00648
O13 0.00212 -0.00468 -0.01215
O14 -0.11443 0.04745 0.14444
O15 -0.00182 -0.00271 -0.00442
O16 0.00310 0.01747 -0.00270
O17 -0.00570 -0.00010 -0.00521
O18 -0.01456 -0.00049 -0.00830
O19 0.00296 0.00340 -0.01031
O20 0.00797 0.01476 -0.03222
O21 0.00237 0.00173 -0.00327
O22 -0.00073 -0.00094 0.00268
O23 0.00422 -0.01407 -0.00116
O24 0.00211 -0.00423 -0.00599
K1 -0.00279 0.00333 -0.01381
K2 -0.00088 -0.00075 0.00652
K3 -0.00401 -0.00270 0.00205
V1 -0.00090 -0.00335 -0.01980
V2 -0.02758 -0.04104 0.07788
V3 0.00154 0.01174 0.00550
V4 0.08165 -0.05229 -0.51801
V5 0.00212 0.00370 0.01610
V6 0.00053 0.04489 0.08251
V7 -0.00275 -0.01740 -0.00041
V8 -0.00478 -0.00027 0.03411
Rb1 0.00748 0.00480 0.00987
Ag1 -0.00213 -0.00026 -0.00851
Ag2 0.00040 -0.00015 0.00613
Ag3 0.00667 -0.00029 0.00330
Au1 -0.00048 0.00120 0.00007

V4 moved by 0.00297 0.00000 -0.01470
O1 -0.00176 -0.00591 -0.01324
O2 -0.00534 0.01410 0.03263
O3 0.00571 0.00144 -0.00770
O4 -0.03822 0.06858 -0.14236
O5 -0.00494 0.00044 -0.00668
O6 -0.00751 -0.00136 0.00074
O7 -0.00438 0.00054 0.00104
O8 0.00184 -0.00824 -0.04890
O9 -0.00659 -0.07230 -0.06553
O10 0.00252 0.01189 0.00564
O11 0.00193 -0.01195 0.00228
O12 0.00140 -0.00443 -0.00736
O13 -0.00016 0.00819 0.01401
O14 0.12323 -0.05490 -0.15388
O15 -0.00072 -0.00131 0.00532
O16 0.00195 -0.01021 0.00280
O17 -0.00004 0.00061 0.00474
O18 0.01851 -0.00056 0.00853
O19 -0.00152 -0.00320 0.00808
O20 -0.00875 -0.01482 0.03178
O21 0.00470 -0.00063 0.00670
O22 -0.00347 -0.00007 -0.00313
O23 -0.00922 0.02169 0.00107
O24 0.00252 -0.00486 0.00492
K1 0.00406 -0.00482 0.01204
K2 -0.00026 -0.00060 -0.00475
K3 0.00411 0.00291 -0.00205
V1 0.00394 0.00337 0.02112
V2 0.02291 0.04056 -0.07478
V3 0.00311 -0.01154 -0.00839
V4 -0.10169 0.07591 0.52240
V5 -0.00053 -0.00135 -0.01830
V6 0.00045 -0.04965 -0.08552
V7 0.00213 0.01352 0.00287
V8 0.00188 0.00017 -0.03556
Rb1 -0.00730 -0.00483 -0.00978
Ag1 0.00293 0.00030 0.00712
Ag2 -0.00124 0.00023 -0.00481
Ag3 -0.00661 0.00112 -0.00302
Au1 0.00042 0.00192 -0.00008

V6 moved by 0.01101 -0.01018 -0.00001
O1 -0.00121 -0.00071 -0.00227
O2 -0.00300 -0.00113 0.00117
O3 0.00285 -0.00153 -0.00129
O4 -0.00249 -0.00233 0.00672
O5 -0.00096 0.00335 -0.00476
O6 0.00429 0.00039 0.00160
O7 -0.00451 0.00054 -0.00032
O8 -0.00453 0.00332 -0.00084
O9 -0.00131 0.00074 0.00237
O10 0.00226 0.00270 0.00073
O11 -0.00176 0.00046 -0.00018
O12 0.00482 -0.00602 0.00012
O13 0.00065 0.00327 0.00344
O14 0.01777 -0.06011 -0.03417
O15 -0.00406 -0.00628 -0.00080
O16 -0.00452 0.01211 0.00052
O17 -0.00596 0.00614 0.00399
O18 0.33156 -0.03282 0.06459
O19 0.00136 0.00447 0.00052
O20 0.04988 -0.02970 -0.01131
O21 0.00876 0.00034 -0.00069
O22 -0.00735 0.00273 -0.00035
O23 0.17273 -0.43117 0.08223
O24 0.00766 -0.00606 0.00325
K1 0.00710 -0.00112 0.01429
K2 0.00622 -0.00258 -0.00599
K3 -0.00223 0.00732 -0.00041
V1 -0.00542 0.00202 0.00575
V2 -0.00151 0.00329 -0.00300
V3 0.00375 -0.00123 -0.00214
V4 0.01419 -0.01463 -0.02887
V5 -0.00222 -0.00715 -0.01437
V6 -0.62187 0.58581 -0.09428
V7 0.00574 -0.01078 0.00300
V8 -0.00739 0.00570 -0.00157
Rb1 -0.00047 0.00015 -0.00063
Ag1 0.00159 -0.00095 -0.00139
Ag2 0.00619 0.00183 0.01631
Ag3 0.03315 -0.03185 -0.00121
Au1 0.00024 0.00145 0.00024

V6 moved by -0.01101 0.01018 0.00001
O1 0.00206 0.00046 0.00258
O2 -0.00259 -0.00247 -0.00164
O3 0.00281 -0.00189 0.00138
O4 0.00051 0.00577 -0.00842
O5 -0.00611 -0.00220 0.00126
O6 0.00428 0.00070 0.00104
O7 -0.00412 0.00056 -0.00234
O8 0.00976 -0.00286 0.00114
O9 -0.00325 -0.00965 -0.00128
O10 0.00241 0.00207 0.00029
O11 -0.00288 0.00412 -0.00086
O12 -0.00219 0.00190 -0.00102
O13 0.00131 0.00034 -0.00147
O14 -0.01910 0.06071 0.03870
O15 0.00166 0.00256 0.00170
O16 0.00931 -0.00480 -0.00048
O17 0.00034 -0.00556 -0.00430
O18 -0.34710 0.02747 -0.06941
O19 0.00014 -0.00435 -0.00253
O20 -0.05059 0.02971 0.00953
O21 -0.00215 0.00078 0.00413
O22 0.00334 -0.00365 0.00003
O23 -0.16990 0.40683 -0.07519
O24 -0.00296 -0.00317 -0.00424
K1 -0.00590 -0.00016 -0.01577
K2 -0.00727 0.00131 0.00755
K3 0.00209 -0.00741 0.00037
V1 0.00823 -0.00199 -0.00422
V2 -0.00301 -0.00305 0.00587
V3 0.00092 0.00115 -0.00065
V4 -0.01495 0.01661 0.03072
V5 0.00360 0.00950 0.01187
V6 0.63354 -0.55301 0.08850
V7 -0.00661 0.00705 -0.00073
V8 0.00495 -0.00650 0.00118
Rb1 0.00044 -0.00031 0.00062
Ag1 -0.00074 0.00100 0.00014
Ag2 -0.00703 -0.00180 -0.01507
Ag3 -0.03301 0.03253 0.00126
Au1 -0.00023 0.00168 -0.00022

V6 moved by 0.01101 0.01018 -0.00001
O1 -0.00551 0.00015 0.00307
O2 -0.00530 0.00440 0.01169
O3 0.00195 -0.00274 0.00173
O4 -0.00042 0.00540 -0.00654
O5 -0.00288 -0.00053 0.00075
O6 0.00658 0.00082 0.00182
O7 -0.00260 0.00020 0.00013
O8 0.01761 0.00259 0.00515
O9 -0.00591 -0.01117 -0.00072
O10 0.00175 -0.00154 0.00104
O11 -0.00273 0.00585 -0.00065
O12 -0.00061 -0.00509 0.00421
O13 0.00167 -0.00412 -0.00713
O14 0.05491 0.07521 0.06934
O15 -0.01075 -0.01710 -0.00014
O16 0.00681 0.00369 -0.00056
O17 -0.00545 -0.00047 -0.00710
O18 0.35672 0.07251 0.06246
O19 -0.00544 -0.00454 -0.00007
O20 0.11335 0.07080 -0.09143
O21 0.01970 0.00023 0.00510
O22 -0.00814 -0.00393 0.00185
O23 0.00182 0.23088 -0.03478
O24 0.00401 -0.01078 -0.00877
K1 -0.00128 -0.00531 -0.00241
K2 0.00021 -0.00544 0.00205
K3 0.02160 0.02268 0.00114
V1 0.00297 0.00489 -0.00464
V2 -0.00628 -0.00772 -0.00215
V3 -0.00042 0.00594 0.00088
V4 -0.02492 0.01469 0.02893
V5 0.00554 0.01680 0.00873
V6 -0.54338 -0.48994 0.00267
V7 0.00988 0.00242 -0.00084
V8 -0.00714 0.03480 -0.05465
Rb1 0.00138 0.00034 0.00088
Ag1 0.00135 0.00087 -0.00319
Ag2 0.00540 -0.00022 0.01711
Ag3 0.00447 -0.00711 -0.00427
Au1 -0.00052 0.00158 -0.00068

V6 moved by -0.01101 -0.01018 0.00001
O1 0.00619 -0.00021 -0.00257
O2 -0.00032 -0.00785 -0.01181
O3 0.00370 -0.00068 -0.00157
O4 -0.00156 -0.00199 0.00485
O5 -0.00430 0.00162 -0.00416
O6 0.00202 0.00026 0.00084
O7 -0.00598 0.00088 -0.00275
O8 -0.01199 -0.00213 -0.00476
O9 0.00131 0.00217 0.00182
O10 0.00292 0.00623 0.00002
O11 -0.00194 -0.00120 -0.00038
O12 0.00316 0.00114 -0.00520
O13 0.00030 0.00764 0.00898
O14 -0.05651 -0.07279 -0.06342
O15 0.00830 0.01317 0.00112
O16 -0.00173 0.00393 0.00063
O17 -0.00044 0.00095 0.00649
O18 -0.37607 -0.07174 -0.06837
O19 0.00675 0.00476 -0.00212
O20 -0.10962 -0.06740 0.08298
O21 -0.01274 0.00078 -0.00164
O22 0.00413 0.00281 -0.00213
O23 -0.00320 -0.22930 0.03563
O24 0.00059 0.00183 0.00779
K1 0.00237 0.00394 0.00056
K2 -0.00136 0.00403 -0.00026
K3 -0.02163 -0.02240 -0.00108
V1 0.00008 -0.00504 0.00606
V2 0.00171 0.00782 0.00484
V3 0.00502 -0.00590 -0.00369
V4 0.02343 -0.01233 -0.02674
V5 -0.00372 -0.01454 -0.01090
V6 0.55980 0.48385 0.00496
V7 -0.01066 -0.00655 0.00311
V8 0.00419 -0.03470 0.05270
Rb1 -0.00139 -0.00049 -0.00090
Ag1 -0.00051 -0.00077 0.00188
Ag2 -0.00624 0.00040 -0.01580
Ag3 -0.00456 0.00820 0.00430
Au1 0.00052 0.00155 0.00068

V6 moved by -0.00297 0.00000 0.01470
O1 -0.00433 0.00268 0.00777
O2 0.00209 -0.01817 -0.03331
O3 0.00288 0.00439 -0.01333
O4 0.00433 0.01792 -0.03306
O5 -0.00230 0.00048 -0.00421
O6 0.00233 0.00073 -0.00283
O7 -0.00657 0.00070 -0.00554
O8 0.01789 -0.00052 0.00199
O9 -0.00679 -0.02017 -0.00642
O10 0.00251 0.00287 -0.00390
O11 -0.00306 0.00330 -0.00347
O12 -0.00046 0.00407 -0.00410
O13 0.00257 -0.00210 -0.00819
O14 0.03944 0.07914 0.16182
O15 0.00646 0.01517 -0.00214
O16 0.00270 0.00200 0.00692
O17 -0.00156 0.00070 0.00206
O18 0.00661 -0.00654 0.05116
O19 0.00241 -0.00609 0.01227
O20 -0.11517 -0.05637 0.14308
O21 -0.01199 0.00182 -0.00592
O22 0.00000 -0.00083 0.00504
O23 0.00204 -0.04714 0.06222
O24 0.00256 -0.01890 -0.00369
K1 0.00899 -0.00648 0.00917
K2 -0.00634 0.00338 0.00331
K3 -0.00194 -0.00278 -0.01295
V1 0.00142 -0.00837 0.00794
V2 -0.00413 -0.00048 0.03618
V3 0.00385 -0.00229 0.01513
V4 -0.03441 0.03748 0.07852
V5 -0.00105 0.01734 -0.00253
V6 0.08890 0.04055 -0.52801
V7 -0.00268 0.00131 -0.01861
V8 -0.00071 -0.04330 0.08308
Rb1 0.00020 0.00002 0.00570
Ag1 -0.00002 0.00095 0.00060
Ag2 0.00526 0.00061 0.00437
Ag3 -0.00282 0.00137 -0.00823
Au1 0.00090 0.00150 0.00208

V6 moved by 0.00297 0.00000 -0.01470
O1 0.00501 -0.00271 -0.00708
O2 -0.00773 0.01470 0.03326
O3 0.00275 -0.00785 0.01353
O4 -0.00626 -0.01452 0.03127
O5 -0.00482 0.00064 0.00082
O6 0.00626 0.00037 0.00548
O7 -0.00200 0.00039 0.00292
O8 -0.01210 0.00097 -0.00140
O9 0.00218 0.01115 0.00756
O10 0.00215 0.00177 0.00494
O11 -0.00159 0.00136 0.00245
O12 0.00304 -0.00802 0.00320
O13 -0.00060 0.00558 0.00997
O14 -0.03739 -0.06988 -0.14831
O15 -0.00903 -0.01921 0.00301
O16 0.00241 0.00567 -0.00683
O17 -0.00442 -0.00021 -0.00276
O18 -0.00016 0.00702 -0.05049
O19 -0.00103 0.00627 -0.01458
O20 0.12443 0.06435 -0.15466
O21 0.01900 -0.00069 0.00936
O22 -0.00412 -0.00027 -0.00526
O23 -0.00610 0.05758 -0.06331
O24 0.00216 0.01015 0.00264
K1 -0.00763 0.00498 -0.01086
K2 0.00532 -0.00483 -0.00154
K3 0.00206 0.00303 0.01294
V1 0.00156 0.00821 -0.00669
V2 -0.00048 0.00052 -0.03348
V3 0.00074 0.00238 -0.01791
V4 0.03262 -0.03454 -0.07594
V5 0.00292 -0.01515 0.00057
V6 -0.10548 -0.06731 0.52589
V7 0.00194 -0.00543 0.02082
V8 -0.00209 0.04388 -0.08518
Rb1 -0.00019 -0.00016 -0.00571
Ag1 0.00084 -0.00086 -0.00195
Ag2 -0.00607 -0.00049 -0.00279
Ag3 0.00281 -0.00048 0.00819
Au1 -0.00090 0.00161 -0.00208

Rb1 moved by 0.01101 -0.01018 -0.00001
O1 0.00014 0.00071 0.00135
O2 -0.00104 -0.00335 -0.00143
O3 0.00222 -0.00121 -0.00212
O4 -0.00012 -0.00116 -0.00002
O5 -0.00547 0.00099 -0.00186
O6 0.00491 -0.00334 0.00245
O7 -0.00284 -0.01293 -0.00447
O8 0.00196 0.00016 -0.00005
O9 -0.00134 -0.00766 0.00040
O10 -0.00270 0.00291 0.00089
O11 -0.00490 -0.00095 -0.00012
O12 0.00067 -0.00278 0.00136
O13 0.00155 0.00109 0.00458
O14 -0.00012 -0.00043 0.00041
O15 -0.00236 -0.00340 0.00206
O16 0.00257 0.00424 0.00000
O17 -0.00449 0.00053 -0.00086
O18 0.00198 -0.00059 0.00007
O19 0.00103 0.00075 -0.00243
O20 -0.00037 -0.00073 0.00046
O21 0.00317 0.00066 0.00195
O22 -0.00251 -0.00042 -0.00036
O23 -0.00236 0.00324 -0.00005
O24 0.00287 -0.00619 -0.00201
K1 0.00080 -0.00127 -0.00118
K2 -0.00054 -0.00103 0.00121
K3 -0.00025 0.00016 -0.00021
V1 0.00716 -0.00136 -0.00465
V2 -0.00584 0.00615 0.00065
V3 0.03014 -0.02296 -0.00018
V4 -0.00070 0.00699 0.00335
V5 0.00492 -0.00047 0.00868
V6 0.00060 -0.00111 -0.00099
V7 0.00034 -0.00312 0.00147
V8 -0.00035 0.00397 -0.00214
Rb1 -0.02931 0.04433 -0.00495
Ag1 -0.00078 -0.00102 0.00160
Ag2 -0.00110 -0.00176 -0.00307
Ag3 0.00014 0.00035 0.00019
Au1 0.00235 0.00199 0.00003

Rb1 moved by -0.01101 0.01018 0.00001
O1 0.00063 -0.00080 -0.00079
O2 -0.00461 -0.00008 0.00129
O3 0.00371 -0.00257 0.00222
O4 -0.00187 0.00466 -0.00182
O5 -0.00164 0.00013 -0.00155
O6 0.00374 0.00437 0.00022
O7 -0.00643 0.01503 0.00203
O8 0.00380 0.00035 0.00056
O9 -0.00335 -0.00146 0.00057
O10 0.00744 0.00183 0.00016
O11 0.00032 0.00555 -0.00092
O12 0.00193 -0.00132 -0.00222
O13 0.00072 0.00202 -0.00258
O14 -0.00132 0.00060 0.00176
O15 -0.00023 -0.00063 -0.00117
O16 0.00242 0.00336 0.00009
O17 -0.00130 -0.00003 0.00034
O18 0.00206 -0.00044 0.00019
O19 0.00042 -0.00057 0.00023
O20 -0.00040 0.00063 -0.00100
O21 0.00391 0.00046 0.00146
O22 -0.00154 -0.00061 0.00009
O23 -0.00262 0.00436 -0.00004
O24 0.00179 -0.00301 0.00093
K1 0.00035 -0.00007 -0.00061
K2 -0.00061 -0.00031 0.00058
K3 0.00025 -0.00004 0.00021
V1 -0.00418 0.00133 0.00586
V2 0.00118 -0.00597 0.00211
V3 -0.02563 0.02295 -0.00252
V4 -0.00087 -0.00459 -0.00108
V5 -0.00329 0.00292 -0.01072
V6 0.00026 -0.00292 -0.00122
V7 -0.00119 -0.00094 0.00074
V8 -0.00251 -0.00409 0.00077
Rb1 0.02926 -0.04478 0.00451
Ag1 0.00164 0.00109 -0.00292
Ag2 0.00029 0.00185 0.00444
Ag3 -0.00014 0.00053 -0.00018
Au1 -0.00237 0.00114 -0.00002

Rb1 moved by -0.00297 0.00000 0.01470
O1 0.00116 -0.00185 -0.00355
O2 -0.00381 0.00115 0.00904
O3 0.00195 -0.00466 0.00906
O4 -0.00182 -0.00006 0.00706
O5 -0.00256 0.00094 -0.00154
O6 0.00334 -0.00388 0.00388
O7 -0.00535 0.00501 0.00120
O8 0.00088 0.00020 -0.00072
O9 -0.00320 -0.00748 0.00153
O10 0.00385 0.00301 0.00235
O11 -0.00080 0.00166 0.00130
O12 0.00486 -0.00398 -0.00280
O13 0.00021 0.00353 0.00900
O14 0.00016 -0.00272 -0.00423
O15 0.00232 -0.00006 -0.00192
O16 0.00240 0.00362 -0.00103
O17 -0.00491 0.00030 -0.00123
O18 0.00127 -0.00072 -0.00126
O19 0.00159 0.00290 -0.00641
O20 0.00039 0.00175 -0.00409
O21 0.00456 0.00017 0.00189
O22 -0.00277 -0.00031 -0.00152
O23 -0.00258 0.00398 -0.00112
O24 0.00160 -0.00162 0.00074
K1 0.00062 -0.00033 -0.00049
K2 -0.00054 -0.00102 0.00129
K3 -0.00012 0.00006 0.00175
V1 -0.00370 0.00659 0.00371
V2 -0.00573 -0.00276 -0.01205
V3 -0.00106 0.00282 -0.01482
V4 0.00624 0.01030 0.01083
V5 0.00803 -0.00799 0.00873
V6 0.00049 -0.00120 0.00457
V7 -0.00038 -0.00285 0.00679
V8 -0.00673 -0.00677 0.00237
Rb1 0.00156 0.00000 -0.03756
Ag1 0.00009 -0.00440 0.00337
Ag2 -0.00076 0.00461 0.00477
Ag3 0.00019 0.00044 0.00135
Au1 -0.00096 0.00157 -0.00026

Ag1 moved by 0.01101 -0.01018 -0.00001
O1 -0.00291 0.00059 0.00155
O2 -0.00290 -0.00236 -0.00134
O3 0.00212 -0.00090 -0.00033
O4 -0.00208 0.00123 -0.00097
O5 -0.01097 -0.02130 -0.00475
O6 0.00191 0.00114 0.00383
O7 -0.00503 0.00020 -0.00052
O8 0.00308 -0.00070 0.00074
O9 -0.00108 -0.00480 0.00013
O10 0.00234 0.00210 0.00060
O11 -0.00381 0.00422 -0.00081
O12 0.00605 0.00255 -0.00528
O13 0.00079 0.00217 0.00113
O14 -0.00074 0.00071 0.00200
O15 -0.00128 -0.00228 0.00046
O16 0.00195 0.00307 -0.00025
O17 -0.00294 0.00028 -0.00040
O18 0.00148 -0.00090 0.00064
O19 0.00069 0.00074 -0.00209
O20 -0.00037 0.00003 -0.00027
O21 0.00382 0.00044 0.00169
O22 -0.00224 -0.00179 0.00114
O23 -0.00310 0.00501 -0.00042
O24 0.00211 -0.00403 -0.00081
K1 0.00040 -0.00269 -0.00074
K2 -0.00045 -0.00073 0.00098
K3 -0.00012 -0.00092 -0.00243
V1 0.04322 -0.02505 0.00314
V2 0.00647 -0.00097 0.00786
V3 0.00389 -0.00017 -0.00168
V4 0.00043 0.00420 -0.00031
V5 0.00086 0.00044 -0.00060
V6 0.00155 -0.00303 -0.00184
V7 0.00652 -0.00057 0.00709
V8 -0.00192 0.00050 -0.00011
Rb1 -0.00131 -0.00122 0.00261
Ag1 -0.04473 0.04352 -0.01004
Ag2 -0.00058 0.00013 0.00062
Ag3 -0.00108 0.00009 0.00079
Au1 -0.00007 0.00099 -0.00103

Ag1 moved by -0.01101 0.01018 0.00001
O1 0.00369 -0.00065 -0.00105
O2 -0.00273 -0.00108 0.00119
O3 0.00352 -0.00253 0.00050
O4 0.00018 0.00223 -0.00083
O5 0.00258 0.02461 0.00161
O6 0.00688 -0.00004 -0.00092
O7 -0.00359 0.00090 -0.00213
O8 0.00284 0.00127 -0.00028
O9 -0.00358 -0.00455 0.00090
O10 0.00232 0.00257 0.00044
O11 -0.00086 0.00042 -0.00026
O12 -0.00218 -0.00788 0.00413
O13 0.00118 0.00133 0.00069
O14 -0.00068 -0.00056 0.00016
O15 -0.00129 -0.00177 0.00042
O16 0.00303 0.00452 0.00034
O17 -0.00285 0.00023 -0.00013
O18 0.00257 -0.00015 -0.00037
O19 0.00075 -0.00055 -0.00010
O20 -0.00041 -0.00014 -0.00026
O21 0.00328 0.00067 0.00173
O22 -0.00191 0.00076 -0.00155
O23 -0.00189 0.00258 0.00035
O24 0.00253 -0.00510 -0.00027
K1 0.00078 0.00137 -0.00105
K2 -0.00069 -0.00061 0.00081
K3 0.00010 0.00104 0.00238
V1 -0.04053 0.02465 -0.00168
V2 -0.01123 0.00113 -0.00507
V3 0.00072 0.00021 -0.00108
V4 -0.00226 -0.00162 0.00254
V5 0.00076 0.00195 -0.00158
V6 -0.00069 -0.00098 -0.00039
V7 -0.00729 -0.00355 -0.00495
V8 -0.00101 -0.00058 -0.00123
Rb1 0.00128 0.00108 -0.00260
Ag1 0.04577 -0.04409 0.00858
Ag2 -0.00026 -0.00004 0.00070
Ag3 0.00108 0.00077 -0.00076
Au1 0.00009 0.00215 0.00106

Ag1 moved by 0.01101 0.01018 -0.00001
O1 -0.00007 0.00092 0.00085
O2 -0.00305 -0.00250 -0.00139
O3 0.00256 -0.00182 0.00068
O4 -0.00557 0.00009 0.00136
O5 -0.00254 0.00294 -0.00145
O6 0.00133 0.00307 0.00313
O7 -0.00517 0.00086 -0.00070
O8 -0.00170 0.01450 -0.00641
O9 0.00284 -0.01346 -0.00391
O10 0.00147 0.00101 0.00047
O11 -0.00272 0.00317 -0.00087
O12 0.00201 -0.00143 -0.00063
O13 0.00096 0.00159 0.00090
O14 -0.00096 -0.00141 -0.00002
O15 -0.00152 -0.00246 0.00028
O16 0.00141 0.00225 -0.00031
O17 -0.00272 0.00033 -0.00045
O18 0.00156 -0.00046 0.00054
O19 0.00086 0.00089 -0.00238
O20 -0.00057 -0.00019 -0.00038
O21 0.00347 0.00055 0.00152
O22 -0.00341 0.00038 0.00106
O23 -0.00241 0.00369 0.00017
O24 0.00236 -0.00428 -0.00056
K1 0.00097 0.00180 -0.00121
K2 -0.00048 -0.00060 0.00111
K3 -0.00103 0.00024 0.00123
V1 -0.00001 -0.00304 -0.00043
V2 0.00963 -0.00244 0.00827
V3 0.00412 0.00120 -0.00255
V4 0.03470 0.03086 0.00609
V5 0.00029 0.00069 -0.00046
V6 0.00142 -0.00126 -0.00061
V7 0.00516 -0.00260 0.00610
V8 -0.00129 0.00068 0.00007
Rb1 -0.00059 0.00163 -0.00346
Ag1 -0.03993 -0.03838 -0.00291
Ag2 -0.00057 -0.00005 0.00062
Ag3 -0.00095 0.00118 -0.00369
Au1 0.00016 0.00186 0.00032

Ag1 moved by -0.01101 -0.01018 0.00001
O1 0.00077 -0.00109 -0.00037
O2 -0.00259 -0.00093 0.00124
O3 0.00306 -0.00167 -0.00045
O4 0.00354 0.00345 -0.00318
O5 -0.00471 -0.00174 -0.00195
O6 0.00744 -0.00197 -0.00031
O7 -0.00346 0.00022 -0.00195
O8 0.00860 -0.01258 0.00633
O9 -0.00883 0.00318 0.00511
O10 0.00321 0.00366 0.00055
O11 -0.00195 0.00152 -0.00017
O12 0.00066 -0.00281 -0.00022
O13 0.00101 0.00191 0.00092
O14 -0.00049 0.00160 0.00222
O15 -0.00105 -0.00159 0.00060
O16 0.00356 0.00530 0.00042
O17 -0.00307 0.00018 -0.00007
O18 0.00247 -0.00057 -0.00027
O19 0.00058 -0.00070 0.00018
O20 -0.00020 0.00008 -0.00015
O21 0.00364 0.00056 0.00190
O22 -0.00074 -0.00140 -0.00151
O23 -0.00257 0.00391 -0.00027
O24 0.00228 -0.00485 -0.00051
K1 0.00014 -0.00310 -0.00057
K2 -0.00067 -0.00073 0.00067
K3 0.00104 -0.00011 -0.00122
V1 0.00315 0.00318 0.00173
V2 -0.01427 0.00238 -0.00536
V3 0.00048 -0.00111 -0.00023
V4 -0.03602 -0.02873 -0.00403
V5 0.00133 0.00170 -0.00173
V6 -0.00054 -0.00279 -0.00162
V7 -0.00587 -0.00133 -0.00386
V8 -0.00162 -0.00076 -0.00142
Rb1 0.00062 -0.00180 0.00352
Ag1 0.04059 0.03843 0.00205
Ag2 -0.00027 0.00014 0.00069
Ag3 0.00090 -0.00030 0.00361
Au1 -0.00018 0.00126 -0.00033

Ag1 moved by -0.00297 0.00000 0.01470
O1 -0.00243 0.00263 0.00556
O2 -0.00266 -0.00432 -0.00512
O3 0.00272 -0.00252 0.00281
O4 -0.00299 -0.00137 0.00517
O5 0.00003 0.00456 0.00206
O6 -0.00659 0.00289 0.00738
O7 -0.00111 0.00072 -0.00282
O8 0.00596 -0.00468 0.00527
O9 -0.00307 -0.00282 0.00319
O10 0.00185 0.00166 0.00034
O11 -0.00292 0.00468 -0.00075
O12 0.00093 -0.00394 0.00268
O13 0.00135 -0.00013 -0.00279
O14 -0.00111 0.00042 0.00295
O15 -0.00159 -0.00266 -0.00077
O16 0.00124 0.00168 -0.00093
O17 -0.00346 0.00032 -0.00149
O18 0.00403 -0.00049 -0.00098
O19 0.00130 0.00255 -0.00599
O20 0.00006 0.00139 -0.00353
O21 0.00345 0.00058 0.00070
O22 -0.01101 0.00065 0.00420
O23 -0.00287 0.00471 -0.00030
O24 0.00200 -0.00349 -0.00178
K1 0.00087 -0.00106 -0.00239
K2 -0.00042 -0.00077 0.00223
K3 -0.00093 0.00276 0.00281
V1 -0.00655 0.00230 -0.00855
V2 0.01838 -0.00113 0.00583
V3 -0.00152 0.00144 -0.00055
V4 -0.01066 -0.00063 -0.00816
V5 0.00066 0.00040 0.00418
V6 -0.00204 -0.00326 -0.00022
V7 0.01923 -0.00270 0.00755
V8 -0.00172 0.00088 0.00439
Rb1 -0.00074 -0.00456 0.00402
Ag1 0.00386 0.00413 -0.03297
Ag2 -0.00043 0.00004 0.00208
Ag3 -0.00139 -0.00285 0.00430
Au1 0.00030 0.00196 0.00039

Ag1 moved by 0.00297 0.00000 -0.01470
O1 0.00318 -0.00276 -0.00508
O2 -0.00298 0.00089 0.00496
O3 0.00290 -0.00097 -0.00254
O4 0.00104 0.00487 -0.00694
O5 -0.00729 -0.00337 -0.00556
O6 0.01547 -0.00174 -0.00401
O7 -0.00746 0.00037 0.00017
O8 0.00016 0.00548 -0.00472
O9 -0.00154 -0.00634 -0.00218
O10 0.00282 0.00303 0.00071
O11 -0.00175 0.00002 -0.00028
O12 0.00175 -0.00029 -0.00346
O13 0.00062 0.00364 0.00462
O14 -0.00031 -0.00027 -0.00083
O15 -0.00098 -0.00139 0.00165
O16 0.00375 0.00593 0.00102
O17 -0.00232 0.00019 0.00098
O18 -0.00002 -0.00054 0.00124
O19 0.00015 -0.00236 0.00378
O20 -0.00083 -0.00149 0.00299
O21 0.00365 0.00053 0.00272
O22 0.00674 -0.00173 -0.00527
O23 -0.00211 0.00288 0.00019
O24 0.00264 -0.00563 0.00070
K1 0.00028 -0.00030 0.00061
K2 -0.00072 -0.00057 -0.00045
K3 0.00095 -0.00270 -0.00285
V1 0.00958 -0.00222 0.00984
V2 -0.02276 0.00115 -0.00308
V3 0.00607 -0.00138 -0.00228
V4 0.00890 0.00311 0.01040
V5 0.00095 0.00199 -0.00637
V6 0.00293 -0.00077 -0.00194
V7 -0.02033 -0.00136 -0.00532
V8 -0.00119 -0.00096 -0.00573
Rb1 0.00073 0.00428 -0.00395
Ag1 -0.00339 -0.00427 0.03180
Ag2 -0.00041 0.00005 -0.00076
Ag3 0.00143 0.00382 -0.00437
Au1 -0.00030 0.00117 -0.00039

Ag3 moved by 0.01101 -0.01018 -0.00001
O1 0.00032 0.00044 0.00105
O2 -0.00305 -0.00148 -0.00011
O3 0.00287 -0.00169 0.00018
O4 -0.00107 0.00247 -0.00208
O5 -0.00448 -0.00003 -0.00095
O6 0.00420 0.00060 0.00117
O7 -0.00418 0.00044 -0.00151
O8 0.00208 -0.00124 0.00313
O9 -0.00288 -0.00559 0.00006
O10 0.00232 0.00205 0.00047
O11 -0.00244 0.00285 -0.00064
O12 0.00055 -0.00064 -0.00081
O13 0.00107 0.00086 -0.00048
O14 -0.00465 0.00145 0.00268
O15 -0.00126 -0.00201 0.00067
O16 0.00360 0.00357 -0.00032
O17 -0.00427 0.00006 0.00235
O18 -0.00215 -0.01892 -0.00653
O19 0.00005 -0.00069 -0.00080
O20 -0.00077 0.00120 -0.00106
O21 0.00286 0.00043 0.00231
O22 -0.00149 -0.00158 0.00031
O23 0.00256 0.01114 -0.00492
O24 0.00116 -0.00289 -0.00093
K1 0.00019 -0.00262 -0.00471
K2 -0.00214 -0.00162 0.00336
K3 0.00004 -0.00240 -0.00003
V1 0.00310 -0.00102 -0.00016
V2 -0.00228 -0.00070 0.00207
V3 0.00181 0.00074 -0.00072
V4 0.00858 0.00317 0.00852
V5 0.00736 0.00141 0.00470
V6 0.03777 -0.02960 0.00362
V7 0.00006 0.00106 -0.00030
V8 -0.00017 -0.00075 -0.00030
Rb1 0.00014 -0.00017 0.00017
Ag1 -0.00077 -0.00040 0.00033
Ag2 -0.00126 -0.00058 -0.00291
Ag3 -0.04330 0.04108 -0.00684
Au1 -0.00010 0.00157 -0.00004

Ag3 moved by -0.01101 0.01018 0.00001
O1 0.00042 -0.00051 -0.00048
O2 -0.00260 -0.00195 -0.00005
O3 0.00277 -0.00175 -0.00002
O4 -0.00090 0.00103 0.00026
O5 -0.00263 0.00115 -0.00248
O6 0.00442 0.00048 0.00148
O7 -0.00444 0.00064 -0.00114
O8 0.00384 0.00175 -0.00241
O9 -0.00175 -0.00354 0.00102
O10 0.00235 0.00263 0.00057
O11 -0.00223 0.00183 -0.00040
O12 0.00203 -0.00340 -0.00009
O13 0.00090 0.00264 0.00228
O14 0.00320 -0.00129 -0.00046
O15 -0.00130 -0.00204 0.00022
O16 0.00144 0.00423 0.00046
O17 -0.00167 0.00040 -0.00313
O18 0.00738 0.01620 0.00622
O19 0.00131 0.00093 -0.00142
O20 0.00000 -0.00133 0.00053
O21 0.00424 0.00067 0.00111
O22 -0.00266 0.00050 -0.00053
O23 -0.00890 -0.00233 0.00504
O24 0.00347 -0.00619 -0.00013
K1 0.00099 0.00130 0.00300
K2 0.00102 0.00026 -0.00158
K3 -0.00008 0.00249 0.00004
V1 -0.00018 0.00092 0.00151
V2 -0.00233 0.00074 0.00070
V3 0.00280 -0.00068 -0.00205
V4 -0.01032 -0.00069 -0.00623
V5 -0.00554 0.00086 -0.00687
V6 -0.03667 0.02584 -0.00595
V7 -0.00071 -0.00530 0.00247
V8 -0.00274 0.00069 -0.00105
Rb1 -0.00013 0.00001 -0.00017
Ag1 0.00161 0.00051 -0.00169
Ag2 0.00038 0.00067 0.00415
Ag3 0.04313 -0.03998 0.00722
Au1 0.00010 0.00156 0.00004

Ag3 moved by -0.00297 0.00000 0.01470
O1 -0.00008 0.00053 0.00266
O2 -0.00259 -0.00355 -0.00390
O3 0.00305 0.00010 -0.00373
O4 -0.00060 0.00420 -0.00554
O5 -0.00063 0.00054 -0.00304
O6 0.00371 0.00070 0.00029
O7 -0.00489 0.00039 -0.00236
O8 -0.00366 0.00006 0.01139
O9 -0.00339 -0.00687 -0.00046
O10 0.00218 0.00151 -0.00033
O11 -0.00248 0.00317 -0.00137
O12 0.00090 -0.00127 -0.00068
O13 0.00138 -0.00071 -0.00374
O14 -0.00299 0.00291 0.00644
O15 -0.00168 -0.00278 0.00019
O16 0.00131 0.00524 0.00248
O17 -0.00990 0.00041 0.00974
O18 0.00465 0.00514 0.00455
O19 -0.00158 -0.00273 0.00421
O20 -0.00083 -0.00060 0.00204
O21 0.00643 0.00058 0.00038
O22 0.00031 -0.00644 0.00421
O23 -0.00369 0.00246 0.00229
O24 0.00125 -0.00226 -0.00155
K1 -0.00055 0.00399 0.00316
K2 -0.00168 -0.00521 0.00486
K3 0.00031 0.00007 -0.00161
V1 -0.00171 -0.00157 0.00150
V2 -0.00222 -0.00085 0.00651
V3 0.00237 0.00091 0.00373
V4 0.01936 0.00147 0.00696
V5 0.02078 0.00095 0.00480
V6 -0.00840 -0.00010 -0.01049
V7 -0.00912 -0.00404 -0.00834
V8 -0.00459 0.00148 0.00021
Rb1 0.00021 -0.00008 0.00136
Ag1 -0.00125 -0.00321 0.00366
Ag2 -0.00204 0.00322 0.00492
Ag3 0.00222 0.00064 -0.04587
Au1 0.00013 0.00156 0.00049

Au1 moved by 0.01101 -0.01018 -0.00001
O1 0.00053 -0.00061 -0.00047
O2 -0.00198 0.00273 0.00455
O3 0.00252 -0.00618 0.00320
O4 0.00261 -0.00057 0.00047
O5 -0.00211 0.00013 -0.00144
O6 -0.00190 0.00539 0.00118
O7 -0.00290 0.00064 -0.00143
O8 0.00282 0.00061 0.00069
O9 -0.00281 -0.00414 0.00101
O10 0.13903 -0.02362 -0.00105
O11 0.11337 0.01459 -0.00487
O12 0.00097 -0.00322 -0.00196
O13 0.00160 -0.00009 -0.00153
O14 -0.00091 0.00025 0.00087
O15 -0.00194 -0.00188 -0.00045
O16 0.00243 0.00350 -0.00016
O17 -0.00266 -0.00018 0.00010
O18 0.00196 -0.00046 -0.00004
O19 0.00063 0.00004 -0.00129
O20 -0.00049 0.00075 -0.00113
O21 0.00134 0.00014 0.00206
O22 -0.00200 -0.00051 -0.00024
O23 -0.00257 0.00413 -0.00024
O24 0.00164 -0.00531 0.00066
K1 -0.00142 0.00018 -0.00093
K2 -0.00155 -0.00137 -0.00564
K3 0.00010 0.00005 0.00027
V1 0.00217 0.00489 0.00363
V2 0.01813 -0.05481 0.00543
V3 0.00192 0.02370 0.00051
V4 0.00031 -0.00076 0.00127
V5 0.00140 0.00360 -0.00157
V6 0.00033 -0.00248 -0.00040
V7 -0.00062 -0.00168 0.00171
V8 0.00698 -0.00495 0.00207
Rb1 0.00236 0.00036 -0.00025
Ag1 0.00060 -0.00027 -0.00066
Ag2 -0.00051 -0.00054 0.00114
Ag3 -0.00010 0.00044 0.00008
Au1 -0.27928 0.04748 -0.00515

Au1 moved by -0.01101 0.01018 0.00001
O1 0.00024 0.00051 0.00101
O2 -0.00378 -0.00601 -0.00456
O3 0.00307 0.00278 -0.00315
O4 -0.00457 0.00431 -0.00258
O5 -0.00495 0.00101 -0.00191
O6 0.01004 -0.00429 0.00131
O7 -0.00545 0.00053 -0.00116
O8 0.00295 -0.00010 -0.00018
O9 -0.00183 -0.00497 0.00006
O10 -0.12746 0.03056 0.00210
O11 -0.12770 -0.00981 0.00395
O12 0.00162 -0.00084 0.00108
O13 0.00023 0.00357 0.00344
O14 -0.00052 -0.00009 0.00129
O15 -0.00064 -0.00217 0.00132
O16 0.00255 0.00410 0.00025
O17 -0.00311 0.00069 -0.00063
O18 0.00209 -0.00058 0.00030
O19 0.00081 0.00014 -0.00090
O20 -0.00027 -0.00085 0.00058
O21 0.00571 0.00096 0.00143
O22 -0.00205 -0.00052 -0.00003
O23 -0.00241 0.00346 0.00015
O24 0.00301 -0.00382 -0.00173
K1 0.00257 -0.00154 -0.00085
K2 0.00042 0.00003 0.00752
K3 -0.00010 0.00007 -0.00027
V1 0.00068 -0.00500 -0.00230
V2 -0.02335 0.05523 -0.00252
V3 0.00290 -0.02382 -0.00338
V4 -0.00192 0.00311 0.00099
V5 0.00019 -0.00122 -0.00064
V6 0.00053 -0.00154 -0.00179
V7 -0.00024 -0.00236 0.00052
V8 -0.00974 0.00480 -0.00332
Rb1 -0.00236 -0.00048 0.00024
Ag1 0.00025 0.00035 -0.00064
Ag2 -0.00034 0.00061 0.00018
Ag3 0.00010 0.00043 -0.00008
Au1 0.28286 -0.04723 0.00490

Au1 moved by -0.00297 0.00000 0.01470
O1 0.00056 -0.00122 -0.00192
O2 -0.00422 -0.00042 0.00140
O3 0.00145 -0.00293 0.00142
O4 0.00058 -0.00163 0.00076
O5 -0.00856 0.00050 -0.00187
O6 0.00709 -0.00158 0.00092
O7 -0.00142 0.00273 -0.00166
O8 0.00401 0.00000 -0.00020
O9 -0.00237 -0.00490 0.00057
O10 -0.02946 0.00828 0.02268
O11 -0.03467 -0.00297 0.02119
O12 0.00034 -0.00037 -0.00044
O13 0.00246 0.00516 0.00270
O14 -0.00063 -0.00036 -0.00004
O15 -0.00226 -0.00373 0.00044
O16 0.00242 0.00325 -0.00032
O17 -0.00176 0.00050 -0.00071
O18 0.00194 -0.00047 -0.00032
O19 0.00081 0.00052 -0.00220
O20 -0.00021 0.00113 -0.00249
O21 -0.00164 0.00066 0.00151
O22 -0.00210 -0.00057 -0.00058
O23 -0.00257 0.00434 -0.00041
O24 0.00227 -0.00422 -0.00050
K1 -0.00212 -0.00582 0.01429
K2 -0.00343 0.00470 0.01676
K3 0.00010 0.00006 0.00051
V1 0.01050 0.00045 0.00259
V2 -0.00705 0.01112 0.00267
V3 -0.00240 -0.01158 -0.00025
V4 -0.00204 0.00174 0.00105
V5 -0.00043 0.00064 -0.00121
V6 0.00017 -0.00257 0.00075
V7 -0.00069 -0.00147 0.00294
V8 0.00786 -0.00056 0.00120
Rb1 -0.00060 -0.00006 -0.00019
Ag1 -0.00006 0.00098 -0.00042
Ag2 -0.00092 -0.00092 0.00088
Ag3 -0.00003 0.00044 0.00045
Au1 0.06907 0.00108 -0.08195
```

### The modes' shifts

Each relaxed mode's eigenvector was applied to the two cells' dynamical matrices, which gives its frequency in each to first order and keeps the modes paired. The bulk modulus from the two cells is 1.0335/0.02400 = 43.1 GPa. For the highest mode the slope is (982.33 − 981.48)/1.0335 = 0.83 cm⁻¹ per GPa, and its Grüneisen parameter, the modulus times the slope over the frequency, is 43.1 × 0.83/982.2 = 0.04. An error bar is half the difference between the slopes from squeezing and from stretching, so it holds both the noise and the curvature.

| cm⁻¹ | Symmetry | Squeezed | Stretched | Slope (cm⁻¹ per GPa) | Grüneisen parameter | Kinetic energy and motion |
| --- | --- | --- | --- | --- | --- | --- |
| 30.82 | B | 30.58 | 31.28 | -0.68 ± 0.24 | -0.95 | Ag 45%, O 21% |
| 33.14 | A | 32.71 | 33.65 | -0.92 ± 0.11 | -1.19 | Ag 61%, O 21% |
| 39.44 | B | 39.39 | 39.59 | -0.20 ± 0.09 | -0.22 | Ag 35%, O 21% |
| 40.99 | B | 43.61 | 38.66 | 4.78 ± 0.18 | 5.03 | Rb 44%, O 21%, V 17% |
| 46.02 | A | 46.39 | 45.91 | 0.47 ± 0.25 | 0.44 | Ag 29%, O 21%, K 19% |
| 52.43 | B | 52.74 | 52.46 | 0.28 ± 0.32 | 0.23 | K 37%, O 26%, Ag 17% |
| 55.60 | B | 56.09 | 55.23 | 0.83 ± 0.12 | 0.65 | Ag 33%, O 23%, Au 23% |
| 60.71 | B | 61.30 | 60.26 | 1.01 ± 0.12 | 0.72 | O 32%, Ag 28%, V 23% |
| 62.52 | A | 62.81 | 62.29 | 0.50 ± 0.04 | 0.35 | Ag 32%, Au 24%, O 17% |
| 63.46 | A | 63.56 | 63.42 | 0.14 ± 0.06 | 0.09 | Ag 67%, O 19% |
| 68.32 | A | 69.82 | 66.97 | 2.76 ± 0.10 | 1.74 | O 32%, V 29%, K 18% |
| 70.34 | B | 71.40 | 69.39 | 1.95 ± 0.08 | 1.19 | Au 37%, Ag 25%, O 17% |
| 72.72 | B | 73.18 | 72.31 | 0.85 ± 0.04 | 0.50 | Ag 56% |
| 76.06 | A | 76.84 | 75.35 | 1.44 ± 0.05 | 0.81 | V 45%, O 40% |
| 77.94 | A | 78.79 | 77.19 | 1.55 ± 0.07 | 0.86 | O 27%, Ag 26%, Rb 22% |
| 80.55 | B | 81.39 | 79.75 | 1.58 ± 0.01 | 0.85 | Ag 63% |
| 80.72 | A | 80.68 | 80.81 | -0.12 ± 0.06 | -0.07 | Ag 31%, O 29%, V 21% |
| 90.96 | A | 91.57 | 90.44 | 1.09 ± 0.08 | 0.52 | O 25%, K 24%, V 20% |
| 91.49 | B | 92.76 | 90.32 | 2.35 ± 0.05 | 1.11 | Rb 37%, O 18%, K 18% |
| 94.24 | B | 95.43 | 93.13 | 2.23 ± 0.04 | 1.02 | Rb 28%, Ag 20%, O 18% |
| 101.86 | A | 103.54 | 100.37 | 3.07 ± 0.11 | 1.30 | O 45%, V 21%, Ag 18% |
| 105.38 | B | 107.81 | 103.18 | 4.47 ± 0.13 | 1.83 | O 34%, K 32% |
| 113.96 | B | 116.28 | 111.78 | 4.36 ± 0.06 | 1.65 | K 36%, O 29%, V 18% |
| 115.44 | B | 118.79 | 112.25 | 6.33 ± 0.03 | 2.36 | K 48%, O 18%, V 16% |
| 116.89 | A | 119.03 | 115.07 | 3.84 ± 0.24 | 1.41 | O 53%, K 35% |
| 121.41 | A | 122.61 | 120.36 | 2.17 ± 0.10 | 0.77 | O 48%, V 30% |
| 127.70 | B | 130.36 | 125.26 | 4.94 ± 0.11 | 1.66 | O 49%, K 25%, V 19% |
| 132.85 | A | 136.01 | 129.97 | 5.85 ± 0.14 | 1.89 | O 57%, K 15% |
| 132.87 | B | 136.28 | 129.75 | 6.32 ± 0.16 | 2.05 | O 54%, K 28% |
| 141.05 | B | 144.47 | 137.90 | 6.36 ± 0.13 | 1.94 | O 45%, K 24% |
| 142.79 | A | 145.85 | 140.01 | 5.65 ± 0.16 | 1.70 | O 65%, K 18% |
| 147.77 | A | 151.69 | 144.05 | 7.40 ± 0.03 | 2.16 | K 33%, O 29%, Rb 16% |
| 149.32 | B | 152.74 | 146.12 | 6.40 ± 0.09 | 1.85 | K 40%, O 29% |
| 156.49 | B | 160.46 | 152.74 | 7.48 ± 0.06 | 2.06 | O 45%, V 22% |
| 160.89 | A | 163.85 | 158.17 | 5.49 ± 0.13 | 1.47 | O 46%, K 30%, V 15% |
| 165.22 | A | 169.04 | 161.55 | 7.24 ± 0.01 | 1.89 | O 45%, V 19%, K 17% |
| 166.26 | B | 170.20 | 162.53 | 7.43 ± 0.06 | 1.92 | O 52%, V 20% |
| 168.43 | A | 171.03 | 166.02 | 4.85 ± 0.10 | 1.24 | O 51%, V 24%, K 17% |
| 171.45 | B | 175.28 | 167.82 | 7.22 ± 0.06 | 1.81 | O 45%, K 25%, V 23% |
| 172.98 | B | 177.49 | 168.75 | 8.47 ± 0.11 | 2.11 | O 56%, K 20% |
| 174.44 | A | 178.85 | 170.31 | 8.27 ± 0.09 | 2.04 | O 54%, K 24% |
| 181.83 | A | 185.14 | 178.76 | 6.18 ± 0.12 | 1.46 | O 63%, K 18% |
| 191.63 | B | 196.48 | 187.09 | 9.09 ± 0.12 | 2.04 | O 72% |
| 193.74 | B | 198.10 | 189.65 | 8.18 ± 0.11 | 1.82 | O 60%, V 19% |
| 193.94 | A | 197.03 | 191.11 | 5.73 ± 0.13 | 1.27 | O 62%, V 22% |
| 197.39 | B | 200.42 | 194.63 | 5.60 ± 0.16 | 1.22 | O 60%, V 27% |
| 197.66 | A | 202.46 | 193.12 | 9.03 ± 0.07 | 1.97 | O 63%, K 16% |
| 207.60 | A | 209.07 | 206.31 | 2.67 ± 0.13 | 0.55 | O 73%, V 18% |
| 210.81 | A | 213.90 | 207.96 | 5.75 ± 0.12 | 1.17 | O 70%, K 16% |
| 214.12 | B | 216.02 | 212.37 | 3.54 ± 0.08 | 0.71 | O 65%, V 27% |
| 215.64 | B | 217.38 | 214.06 | 3.20 ± 0.09 | 0.64 | O 56%, V 34% |
| 218.36 | A | 219.92 | 216.94 | 2.88 ± 0.08 | 0.57 | O 66%, V 28% |
| 225.59 | A | 227.88 | 223.53 | 4.21 ± 0.14 | 0.80 | O 69%, V 19% |
| 226.86 | B | 228.28 | 225.63 | 2.57 ± 0.14 | 0.49 | O 76%, V 17% |
| 230.06 | B | 231.30 | 228.94 | 2.28 ± 0.08 | 0.43 | O 69%, V 24% |
| 230.70 | A | 232.70 | 228.86 | 3.72 ± 0.09 | 0.69 | O 87% |
| 235.29 | B | 237.34 | 233.49 | 3.72 ± 0.16 | 0.68 | O 78%, V 17% |
| 239.35 | B | 240.55 | 238.26 | 2.22 ± 0.07 | 0.40 | O 75%, V 19% |
| 241.41 | A | 242.86 | 240.16 | 2.61 ± 0.14 | 0.47 | O 69%, V 28% |
| 250.81 | A | 252.83 | 248.95 | 3.75 ± 0.08 | 0.64 | O 57%, V 35% |
| 255.37 | B | 256.53 | 254.36 | 2.10 ± 0.10 | 0.35 | O 91% |
| 272.68 | A | 274.06 | 271.46 | 2.51 ± 0.11 | 0.40 | O 83%, V 17% |
| 274.34 | B | 276.00 | 272.96 | 2.94 ± 0.21 | 0.46 | O 82%, V 16% |
| 282.60 | B | 283.80 | 281.56 | 2.17 ± 0.12 | 0.33 | O 85% |
| 286.95 | A | 288.73 | 285.35 | 3.28 ± 0.12 | 0.49 | O 89% |
| 288.39 | B | 289.70 | 287.30 | 2.32 ± 0.17 | 0.35 | O 89% |
| 301.26 | A | 302.86 | 299.98 | 2.79 ± 0.26 | 0.40 | O 84%, V 16% |
| 310.87 | B | 309.97 | 311.84 | -1.81 ± 0.11 | -0.25 | O 79%, V 20% |
| 321.74 | A | 321.28 | 322.30 | -0.99 ± 0.12 | -0.13 | O 80%, V 19% |
| 324.20 | B | 325.07 | 323.52 | 1.51 ± 0.16 | 0.20 | O 93% |
| 330.64 | B | 330.23 | 331.14 | -0.89 ± 0.10 | -0.12 | O 83%, V 17% |
| 331.90 | A | 331.29 | 332.64 | -1.31 ± 0.16 | -0.17 | O 84%, V 16% |
| 339.45 | B | 340.24 | 338.79 | 1.40 ± 0.10 | 0.18 | O 90% |
| 346.42 | A | 346.95 | 346.02 | 0.90 ± 0.12 | 0.11 | O 83%, V 17% |
| 350.22 | A | 352.11 | 348.48 | 3.51 ± 0.09 | 0.43 | O 94% |
| 350.92 | B | 352.62 | 349.37 | 3.15 ± 0.08 | 0.39 | O 93% |
| 353.67 | A | 355.24 | 352.27 | 2.88 ± 0.10 | 0.35 | O 90% |
| 355.61 | B | 355.82 | 355.52 | 0.29 ± 0.12 | 0.03 | O 80%, V 20% |
| 361.00 | A | 362.06 | 360.18 | 1.82 ± 0.19 | 0.22 | O 79%, V 20% |
| 364.85 | B | 366.69 | 363.19 | 3.38 ± 0.11 | 0.40 | O 86% |
| 373.90 | A | 375.97 | 371.97 | 3.87 ± 0.06 | 0.45 | O 91% |
| 376.37 | A | 378.50 | 374.38 | 3.99 ± 0.06 | 0.46 | O 86% |
| 378.81 | B | 380.85 | 376.90 | 3.82 ± 0.05 | 0.43 | O 90% |
| 481.93 | B | 484.03 | 479.84 | 4.05 ± 0.08 | 0.36 | O 73%, V 24% |
| 498.08 | A | 499.47 | 496.73 | 2.64 ± 0.03 | 0.23 | O 82%, V 18% |
| 510.95 | B | 512.96 | 508.95 | 3.88 ± 0.07 | 0.33 | O 64%, V 34% |
| 519.68 | A | 523.03 | 516.31 | 6.50 ± 0.16 | 0.54 | O 51%, V 49% |
| 530.29 | B | 533.77 | 526.79 | 6.75 ± 0.16 | 0.55 | O 54%, V 45% |
| 533.16 | A | 535.44 | 530.92 | 4.37 ± 0.06 | 0.35 | O 69%, V 31% |
| 540.75 | B | 540.62 | 540.87 | -0.23 ± 0.01 | -0.02 | O 71%, V 23% |
| 540.87 | A | 543.07 | 538.67 | 4.25 ± 0.09 | 0.34 | O 59%, V 41% |
| 544.62 | A | 545.79 | 543.40 | 2.31 ± 0.10 | 0.18 | V 55%, O 45% |
| 560.50 | B | 562.82 | 558.15 | 4.52 ± 0.14 | 0.35 | V 65%, O 35% |
| 671.77 | A | 674.56 | 668.68 | 5.69 ± 0.42 | 0.36 | O 79%, V 21%; stretches V–O |
| 672.88 | B | 675.73 | 669.73 | 5.81 ± 0.41 | 0.37 | O 80%, V 20%; stretches V–O |
| 751.08 | B | 752.84 | 749.07 | 3.65 ± 0.33 | 0.21 | O 74%, V 26%; stretches V–O |
| 760.97 | A | 761.91 | 759.75 | 2.09 ± 0.32 | 0.12 | O 77%, V 23%; stretches V–O |
| 793.78 | A | 794.05 | 793.24 | 0.78 ± 0.28 | 0.04 | O 72%, V 28%; stretches V–O |
| 807.59 | B | 809.30 | 805.71 | 3.48 ± 0.25 | 0.19 | O 73%, V 27%; stretches V–O |
| 819.13 | A | 821.11 | 816.96 | 4.02 ± 0.27 | 0.21 | O 78%, V 22%; stretches V–O |
| 826.38 | B | 827.91 | 824.58 | 3.22 ± 0.33 | 0.17 | O 78%, V 22%; stretches V–O |
| 836.55 | A | 837.40 | 835.35 | 1.98 ± 0.39 | 0.10 | O 83%, V 17%; stretches V–O |
| 839.23 | B | 840.11 | 838.05 | 1.99 ± 0.33 | 0.10 | O 82%, V 18%; stretches V–O |
| 907.39 | B | 910.15 | 904.51 | 5.46 ± 0.23 | 0.26 | O 78%, V 22%; stretches V–O |
| 907.95 | A | 910.19 | 905.63 | 4.41 ± 0.18 | 0.21 | O 77%, V 23%; stretches V–O |
| 911.35 | B | 913.75 | 908.86 | 4.73 ± 0.18 | 0.22 | O 71%, V 29%; stretches V–O |
| 915.01 | A | 916.87 | 913.02 | 3.73 ± 0.21 | 0.18 | O 73%, V 27%; stretches V–O |
| 924.31 | B | 925.11 | 923.24 | 1.81 ± 0.31 | 0.08 | O 78%, V 22%; stretches V–O |
| 926.05 | B | 927.36 | 924.74 | 2.53 ± 0.06 | 0.12 | O 70%, V 30%; stretches V–O |
| 926.40 | A | 926.77 | 925.74 | 1.00 ± 0.30 | 0.05 | O 79%, V 21%; stretches V–O |
| 932.06 | A | 933.99 | 930.13 | 3.73 ± 0.07 | 0.17 | O 70%, V 30%; stretches V–O |
| 936.82 | A | 937.60 | 935.81 | 1.73 ± 0.25 | 0.08 | O 79%, V 21%; stretches V–O |
| 942.52 | B | 943.47 | 941.30 | 2.11 ± 0.31 | 0.10 | O 76%, V 24%; stretches V–O |
| 944.77 | B | 945.90 | 943.58 | 2.24 ± 0.11 | 0.10 | O 82%, V 18%; stretches V–O |
| 948.67 | A | 949.90 | 947.30 | 2.52 ± 0.18 | 0.11 | O 79%, V 21%; stretches V–O |
| 965.09 | B | 964.95 | 964.54 | 0.40 ± 0.67 | 0.02 | O 75%, V 25%; stretches V–O |
| 982.21 | A | 982.33 | 981.48 | 0.83 ± 0.62 | 0.04 | O 76%, V 24%; stretches V–O |

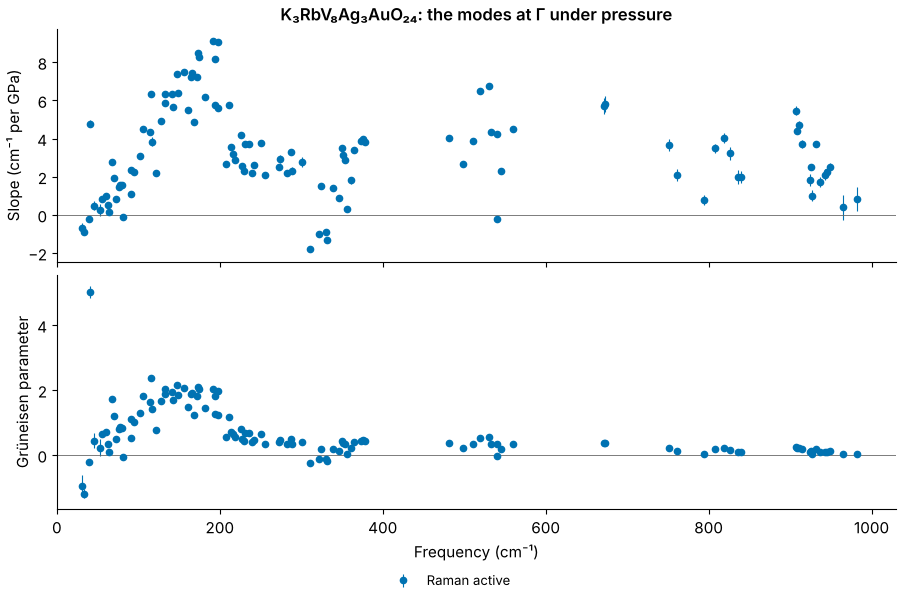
The slope with pressure (top) and the Grüneisen parameter (bottom) of each mode at Γ of ordering F1-1 (C2). An error bar is half the difference between the slopes from squeezing and from stretching.

The error bars are numerical, and rounded up. They leave out the functional's own error, which is usually the larger, and all effects of temperature.


```
Our DFT code, r²SCAN+rVV10, the forces in the squeezed cell: 40 atoms (C2 at rest), 3×3×2 k-points, 500 eV, 4 s (median of 121 runs) on one NVIDIA GB200 GPU
Our DFT code, r²SCAN+rVV10, the forces in the stretched cell: 40 atoms (C2 at rest), 3×3×2 k-points, 500 eV, 4 s (median of 121 runs) on one NVIDIA GB200 GPU
```

## Thermal expansion and heat capacity of polymorph F1

The phonons here are calculated in the learned interatomic potential that was used for the structure search.

A harmonic crystal doesn't expand. A real one does because its frequencies change with strain, so that straining it can lower the phonons' free energy at the cost of some elastic energy. Two routes are taken. The first expands to first order about the static structure, which gives every direction. The second finds the least of the free energy over several volumes, which also gives the bulk modulus against temperature, but it keeps the static shape of the cell at each volume. Neither includes the change of frequency that the phonons' own amplitudes bring.

Polymorph F1 is an ensemble of orderings. The values are for ordering F1-1 (C2, 40 atoms) and ordering F1-2 (C2, 40 atoms), which stand for 91% and 9% of its weight at 300 K, each for itself and for any uncalculated orderings that are assigned to it. Its values are their averages with those weights, scaled to add up to one, at every temperature, and a spread is their weighted standard deviation. Each is a periodic ordering, so disorder within a crystal isn't included.

### Ordering F1-1

The ordering (C2, 40 atoms) was taken from DFT and relaxed again in the learned potential, since phonons need a structure at rest in the forces that are used. Its volume went from 14.846 to 15.182 Å³ per atom, a change of 2.3%, and the furthest that an atom moved within the cell was 0.088 Å. The conventional cell is then a = 10.761, b = 9.954 and c = 11.530 Å, with α = 90.0°, β = 100.4° and γ = 90.0°.

The force constants come from moving each of the 40 atoms of the primitive cell by ±0.02 Å along three axes, in a supercell of 2880 atoms whose shortest repeat is 37.4 Å. On a mesh of 8×8×6 wave vectors, which avoids Γ, the frequencies reach 30.52 THz and average 10.47 THz. The lowest is 0.17 THz, so none on this mesh is imaginary.

The softest interpolated modes were calculated again in supercells that hold their wave vectors, which are given in the conventional cell's reciprocal axes.

| q | Atoms in the supercell | Lowest mode as interpolated (THz) | Calculated directly (THz) |
| --- | --- | --- | --- |
| (1/8, 1/8, 0) | 320 | 0.20i | 0.27 |

The mesh's modes are spread as follows, per atom of the crystal. Each mode is divided among the elements by their shares of its kinetic energy.

| Frequency (THz) | All | O | K | V | Rb | Ag | Au |
| --- | --- | --- | --- | --- | --- | --- | --- |
| 0.00 to 1.02 | 0.0543 | 0.0124 | 0.0031 | 0.0094 | 0.0029 | 0.0145 | 0.0121 |
| 1.02 to 2.03 | 0.2630 | 0.0599 | 0.0177 | 0.0406 | 0.0158 | 0.0958 | 0.0332 |
| 2.03 to 3.05 | 0.2921 | 0.0836 | 0.0357 | 0.0552 | 0.0317 | 0.0732 | 0.0126 |
| 3.05 to 4.07 | 0.2518 | 0.1034 | 0.0579 | 0.0460 | 0.0142 | 0.0228 | 0.0075 |
| 4.07 to 5.09 | 0.2484 | 0.1144 | 0.0727 | 0.0379 | 0.0085 | 0.0118 | 0.0031 |
| 5.09 to 6.10 | 0.1983 | 0.1272 | 0.0271 | 0.0364 | 0.0010 | 0.0049 | 0.0016 |
| 6.10 to 7.12 | 0.2372 | 0.1788 | 0.0075 | 0.0486 | 0.0004 | 0.0010 | 0.0008 |
| 7.12 to 8.14 | 0.1043 | 0.0845 | 0.0022 | 0.0168 | 0.0001 | 0.0003 | 0.0003 |
| 8.14 to 9.16 | 0.0857 | 0.0713 | 0.0001 | 0.0130 | 0.0002 | 0.0000 | 0.0011 |
| 9.16 to 10.17 | 0.1608 | 0.1326 | 0.0002 | 0.0278 | 0.0000 | 0.0001 | 0.0001 |
| 10.17 to 11.19 | 0.2292 | 0.1991 | 0.0005 | 0.0292 | 0.0000 | 0.0003 | 0.0000 |
| 11.19 to 12.21 | 0.0249 | 0.0218 | 0.0001 | 0.0030 | 0.0000 | 0.0001 | 0.0000 |
| 14.24 to 15.26 | 0.0671 | 0.0477 | 0.0000 | 0.0187 | 0.0000 | 0.0000 | 0.0006 |
| 15.26 to 16.28 | 0.1160 | 0.0642 | 0.0001 | 0.0512 | 0.0000 | 0.0000 | 0.0005 |
| 16.28 to 17.30 | 0.0669 | 0.0390 | 0.0000 | 0.0265 | 0.0000 | 0.0000 | 0.0014 |
| 18.31 to 19.33 | 0.0090 | 0.0072 | 0.0000 | 0.0018 | 0.0000 | 0.0000 | 0.0000 |
| 19.33 to 20.35 | 0.0250 | 0.0199 | 0.0000 | 0.0051 | 0.0000 | 0.0000 | 0.0000 |
| 20.35 to 21.37 | 0.0169 | 0.0133 | 0.0000 | 0.0036 | 0.0000 | 0.0000 | 0.0000 |
| 21.37 to 22.38 | 0.0206 | 0.0158 | 0.0000 | 0.0048 | 0.0000 | 0.0000 | 0.0000 |
| 22.38 to 23.40 | 0.0289 | 0.0216 | 0.0000 | 0.0073 | 0.0000 | 0.0000 | 0.0000 |
| 23.40 to 24.42 | 0.0426 | 0.0317 | 0.0000 | 0.0108 | 0.0000 | 0.0000 | 0.0000 |
| 24.42 to 25.44 | 0.0897 | 0.0711 | 0.0000 | 0.0186 | 0.0000 | 0.0000 | 0.0000 |
| 25.44 to 26.45 | 0.0172 | 0.0137 | 0.0000 | 0.0035 | 0.0000 | 0.0000 | 0.0000 |
| 26.45 to 27.47 | 0.0465 | 0.0324 | 0.0000 | 0.0140 | 0.0000 | 0.0000 | 0.0000 |
| 27.47 to 28.49 | 0.1730 | 0.1361 | 0.0000 | 0.0369 | 0.0000 | 0.0000 | 0.0000 |
| 28.49 to 29.51 | 0.0965 | 0.0727 | 0.0000 | 0.0238 | 0.0000 | 0.0000 | 0.0000 |
| 29.51 to 30.52 | 0.0341 | 0.0246 | 0.0000 | 0.0095 | 0.0000 | 0.0000 | 0.0000 |

#### Heat capacity and entropy

With x = hν/kT, a mode adds k·x²eˣ/(eˣ − 1)² to the heat capacity, k[x/(eˣ − 1) − ln(1 − e⁻ˣ)] to the entropy, and hν/2 + kT ln(1 − e⁻ˣ) to the free energy. These are averaged over the mesh, and given per atom. The mean square frequency is 188.44 THz², which corresponds to a Debye temperature of (h/k)·√(5⟨ν²⟩/3) = 851 K.

| T (K) | Free energy (meV) | Energy (meV) | Entropy (k) | Cv (k) | Cv (J/(g K)) |
| --- | --- | --- | --- | --- | --- |
| 0 | 64.97 | 64.97 | 0.0000 | 0.0000 | 0.0000 |
| 30 | 64.84 | 65.27 | 0.1682 | 0.3389 | 0.0744 |
| 40 | 64.64 | 65.64 | 0.2893 | 0.5096 | 0.1119 |
| 50 | 64.34 | 66.15 | 0.4205 | 0.6706 | 0.1472 |
| 75 | 63.06 | 67.98 | 0.7610 | 1.0193 | 0.2238 |
| 100 | 61.06 | 70.49 | 1.0935 | 1.2950 | 0.2843 |
| 125 | 58.37 | 73.52 | 1.4068 | 1.5121 | 0.3320 |
| 150 | 55.02 | 76.97 | 1.6984 | 1.6862 | 0.3702 |
| 200 | 46.55 | 84.84 | 2.2220 | 1.9519 | 0.4285 |
| 250 | 35.97 | 93.70 | 2.6798 | 2.1501 | 0.4720 |
| 300 | 23.53 | 103.31 | 3.0860 | 2.3041 | 0.5059 |
| 350 | 9.43 | 113.51 | 3.4506 | 2.4253 | 0.5325 |
| 400 | −6.16 | 124.17 | 3.7810 | 2.5209 | 0.5534 |
| 450 | −23.11 | 135.20 | 4.0824 | 2.5967 | 0.5701 |
| 500 | −41.30 | 146.52 | 4.3593 | 2.6573 | 0.5834 |
| 600 | −81.05 | 169.83 | 4.8521 | 2.7457 | 0.6028 |
| 700 | −124.74 | 193.76 | 5.2801 | 2.8051 | 0.6158 |
| 800 | −171.90 | 218.12 | 5.6575 | 2.8464 | 0.6249 |
| 900 | −222.13 | 242.79 | 5.9946 | 2.8762 | 0.6315 |
| 1000 | −275.12 | 267.67 | 6.2989 | 2.8983 | 0.6363 |

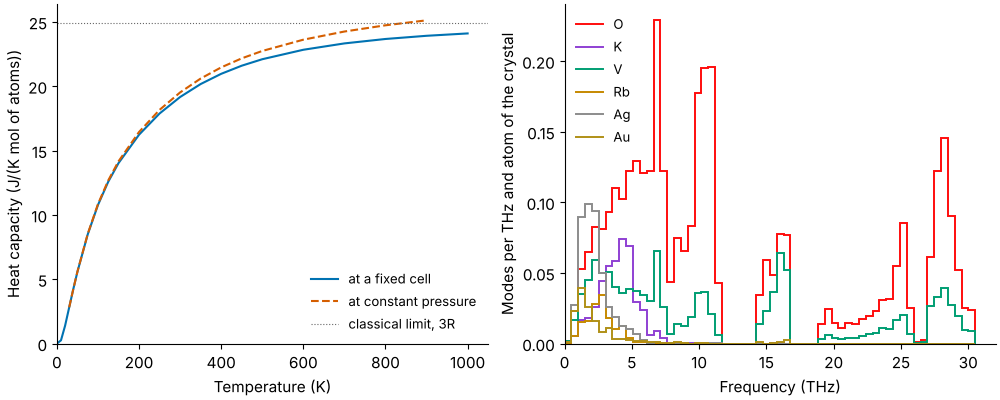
The lattice's heat capacity in ordering F1-1 (left), and the density of the phonons from which it comes, divided among the elements by their shares of each mode's kinetic energy (right). The curve at constant pressure ends before the strain from warming passes 1.7% in the mean or 3% in one direction.

#### Stiffness

The cell was strained by ±0.6% in each of the six Voigt directions, with shears as engineering strains, and its atoms were relaxed each time. x, y and z are the Cartesian axes in which the conventional cell's unit vectors are a = (1.000, 0.000, 0.000), b = (0.000, 1.000, 0.000), c = (−0.181, 0.000, 0.983). Stresses are in GPa, and positive in tension.

| Strain | xx | yy | zz | yz | xz | xy | Energy (meV/atom) | Largest shift (Å) |
| --- | --- | --- | --- | --- | --- | --- | --- | --- |
| +xx | 0.364 | 0.202 | 0.141 | 0.000 | 0.007 | 0.000 | 0.105 | 0.015 |
| −xx | −0.375 | −0.213 | −0.148 | 0.000 | −0.002 | 0.000 | 0.106 | 0.015 |
| +yy | 0.203 | 0.291 | 0.117 | 0.000 | 0.014 | 0.000 | 0.083 | 0.019 |
| −yy | −0.214 | −0.306 | −0.123 | 0.000 | −0.011 | 0.000 | 0.086 | 0.019 |
| +zz | 0.141 | 0.117 | 0.539 | 0.000 | −0.001 | 0.000 | 0.155 | 0.013 |
| −zz | −0.147 | −0.122 | −0.549 | 0.000 | −0.003 | 0.000 | 0.157 | 0.014 |
| +yz | 0.001 | 0.000 | −0.001 | 0.076 | 0.001 | −0.005 | 0.021 | 0.015 |
| −yz | 0.001 | 0.001 | −0.001 | −0.076 | 0.001 | 0.005 | 0.021 | 0.015 |
| +xz | 0.005 | 0.012 | −0.001 | 0.000 | 0.061 | 0.000 | 0.019 | 0.010 |
| −xz | −0.004 | −0.012 | −0.004 | 0.000 | −0.063 | 0.000 | 0.019 | 0.010 |
| +xy | −0.002 | −0.003 | −0.002 | −0.005 | 0.000 | 0.130 | 0.038 | 0.013 |
| −xy | −0.002 | −0.003 | −0.002 | 0.005 | 0.000 | −0.130 | 0.038 | 0.013 |

Each column of the stiffness is the difference between two such stresses over 0.012. So C₁₁ = (0.364 − (−0.375))/0.012 = 61.6 GPa. Making the matrix symmetric and giving it the relaxed structure's symmetry changes no entry by more than 0.1 GPa.

| C (GPa) | xx | yy | zz | yz | xz | xy |
| --- | --- | --- | --- | --- | --- | --- |
| xx | 61.6 | 34.7 | 24.1 | 0.0 | 0.8 | 0.0 |
| yy | 34.7 | 49.8 | 19.9 | 0.0 | 2.0 | 0.0 |
| zz | 24.1 | 19.9 | 90.6 | 0.0 | 0.2 | 0.0 |
| yz | 0.0 | 0.0 | 0.0 | 12.6 | 0.0 | −0.8 |
| xz | 0.8 | 2.0 | 0.2 | 0.0 | 10.4 | 0.0 |
| xy | 0.0 | 0.0 | 0.0 | −0.8 | 0.0 | 21.6 |

Its least eigenvalue is 10.2 GPa, so it resists every strain. Its inverse is the compliance S, and one over the sum of S's upper left nine entries is the static bulk modulus under even pressure, 38.5 GPa.

#### Grüneisen parameters

The force constants were calculated again in each of the twelve strained cells. A mode with eigenvector e and angular frequency ω then has γᵢ = −⟨e|∂D/∂εᵢ|e⟩/(2ω²) = −∂ln ω/∂εᵢ, where D is the dynamical matrix, and its volume parameter is the mean of γ along x, y and z. The optical modes at Γ are these. Each tensor is given the relaxed structure's symmetry, since a supercell can have less. Modes within 0.005 THz share their mean. No separate long-range electric term is added to the phonons, so the splitting of longitudinal from transverse optical modes is missing at Γ and rough near it.

| Mode | THz | Mostly | γ xx | γ yy | γ zz | γ volume |
| --- | --- | --- | --- | --- | --- | --- |
| 4 | 0.85 | Ag 48% | 2.03 | −0.67 | 1.18 | 0.85 |
| 5 | 0.91 | Ag 67% | −1.40 | −2.26 | −1.13 | −1.60 |
| 6 | 1.07 | Ag 33% | −2.45 | 0.03 | −0.29 | −0.90 |
| 7 | 1.11 | Rb 50% | 3.62 | 4.31 | 4.85 | 4.26 |
| 8 | 1.31 | Ag 30% | 0.58 | −0.04 | 0.72 | 0.42 |
| 9 | 1.48 | K 33% | 0.58 | 0.10 | 0.19 | 0.29 |
| 10 | 1.57 | Ag 30% | 0.25 | 1.04 | 0.94 | 0.74 |
| 11 | 1.67 | Ag 34% | 0.07 | 0.21 | 2.27 | 0.85 |
| 12 | 1.72 | Ag 75% | −0.37 | −0.61 | 2.81 | 0.61 |
| 13 | 1.80 | Ag 42% | 2.03 | −0.47 | 0.61 | 0.73 |
| 14 | 1.94 | Ag 58% | 0.78 | 1.10 | 2.42 | 1.44 |
| 15 | 1.94 | O 32% | 0.78 | 1.10 | 2.42 | 1.44 |
| 16 | 1.98 | Ag 60% | 0.51 | −0.04 | 1.64 | 0.71 |
| 17 | 2.15 | Ag 32% | 1.67 | 0.65 | 3.22 | 1.85 |
| 18 | 2.17 | O 40% | 0.89 | 0.09 | 1.72 | 0.90 |
| 19 | 2.22 | O 28% | 0.77 | 0.86 | 1.79 | 1.14 |
| 20 | 2.28 | O 31% | 0.96 | 0.17 | 0.78 | 0.64 |
| 21 | 2.57 | Rb 58% | 1.62 | 0.84 | 3.03 | 1.83 |
| 22 | 2.61 | O 28% | 0.43 | 0.15 | 0.64 | 0.41 |
| 23 | 2.68 | O 25% | 1.10 | 1.06 | 1.32 | 1.16 |
| 24 | 2.79 | O 47% | 1.38 | 1.18 | 2.27 | 1.61 |
| 25 | 2.98 | O 38% | 2.30 | 1.43 | 2.27 | 2.00 |
| 26 | 3.17 | K 68% | 1.69 | 1.94 | 3.37 | 2.33 |
| 27 | 3.23 | O 37% | 2.30 | 2.58 | 2.41 | 2.43 |
| 28 | 3.32 | O 58% | 1.93 | 2.49 | 1.17 | 1.86 |
| 29 | 3.52 | O 46% | 1.06 | 0.64 | 1.21 | 0.97 |
| 30 | 3.65 | O 60% | 1.66 | 2.47 | 0.73 | 1.62 |
| 31 | 3.66 | O 56% | 1.84 | 1.67 | 2.26 | 1.93 |
| 32 | 3.76 | O 42% | 2.20 | 2.76 | 1.52 | 2.16 |
| 33 | 3.94 | O 54% | 2.16 | 2.26 | 0.93 | 1.78 |
| 34 | 4.03 | O 67% | 1.85 | 2.11 | 1.23 | 1.73 |
| 35 | 4.22 | K 37% | 2.15 | 2.40 | 2.00 | 2.18 |
| 36 | 4.26 | O 34% | 1.51 | 2.73 | 1.71 | 1.98 |
| 37 | 4.37 | O 42% | 1.93 | 2.66 | 1.69 | 2.09 |
| 38 | 4.63 | O 38% | 2.55 | 2.80 | 1.15 | 2.17 |
| 39 | 4.69 | O 57% | 1.78 | 1.95 | 1.53 | 1.75 |
| 40 | 4.70 | O 43% | 2.57 | 2.29 | 1.20 | 2.02 |
| 41 | 4.83 | O 50% | 2.89 | 2.92 | 1.90 | 2.57 |
| 42 | 4.88 | O 37% | 1.64 | 2.67 | 1.27 | 1.86 |
| 43 | 4.92 | O 63% | 2.24 | 1.42 | 0.30 | 1.32 |
| 44 | 4.99 | K 46% | 2.17 | 2.03 | 0.96 | 1.72 |
| 45 | 5.32 | O 71% | 1.69 | 1.93 | 0.67 | 1.43 |
| 46 | 5.40 | O 67% | 1.91 | 2.74 | 1.18 | 1.94 |
| 47 | 5.50 | O 62% | 1.62 | 1.82 | 1.39 | 1.61 |
| 48 | 5.53 | O 59% | 2.21 | 2.09 | 1.16 | 1.82 |
| 49 | 5.66 | O 61% | 1.68 | 1.83 | 0.42 | 1.31 |
| 50 | 5.75 | O 59% | 0.83 | 1.25 | 0.46 | 0.84 |
| 51 | 6.09 | O 67% | 0.77 | 1.04 | 0.50 | 0.77 |
| 52 | 6.19 | O 73% | 0.68 | 1.08 | 0.50 | 0.75 |
| 53 | 6.25 | O 68% | 0.42 | 0.58 | 0.95 | 0.65 |
| 54 | 6.35 | O 60% | 0.69 | 0.74 | 0.21 | 0.55 |
| 55 | 6.39 | O 69% | 0.48 | 0.51 | 0.70 | 0.56 |
| 56 | 6.64 | O 76% | 0.56 | 0.74 | 0.41 | 0.57 |
| 57 | 6.66 | O 76% | 0.29 | 0.44 | 0.51 | 0.41 |
| 58 | 6.68 | O 88% | 1.12 | 0.63 | 0.27 | 0.67 |
| 59 | 6.78 | O 72% | 0.29 | 0.48 | 0.16 | 0.31 |
| 60 | 6.87 | O 84% | 0.56 | 0.53 | 0.61 | 0.57 |
| 61 | 7.02 | O 72% | 0.28 | 0.50 | 0.32 | 0.37 |
| 62 | 7.06 | O 68% | 0.18 | 0.36 | 0.55 | 0.37 |
| 63 | 7.42 | O 56% | 0.69 | 0.80 | 0.10 | 0.53 |
| 64 | 7.47 | O 90% | 0.31 | 0.41 | 0.65 | 0.46 |
| 65 | 8.03 | O 81% | 0.37 | 0.34 | 0.29 | 0.33 |
| 66 | 8.10 | O 81% | 0.40 | 0.50 | 0.38 | 0.43 |
| 67 | 8.25 | O 84% | 0.35 | 0.37 | 0.40 | 0.37 |
| 68 | 8.36 | O 87% | 0.37 | 0.54 | 0.62 | 0.51 |
| 69 | 8.51 | O 86% | 0.21 | 0.36 | 0.19 | 0.25 |
| 70 | 8.87 | O 82% | 0.30 | 0.56 | 0.14 | 0.33 |
| 71 | 9.29 | O 77% | 0.05 | 0.03 | −0.84 | −0.25 |
| 72 | 9.68 | O 91% | 0.07 | 0.09 | 0.32 | 0.16 |
| 73 | 9.68 | O 81% | 0.10 | 0.10 | −0.53 | −0.11 |
| 74 | 9.81 | O 82% | 0.02 | −0.04 | −0.48 | −0.17 |
| 75 | 9.88 | O 82% | 0.01 | −0.06 | −0.48 | −0.18 |
| 76 | 10.13 | O 88% | 0.29 | 0.25 | −0.05 | 0.16 |
| 77 | 10.23 | O 81% | 0.04 | 0.30 | −0.12 | 0.07 |
| 78 | 10.42 | O 94% | 0.46 | 0.42 | 0.17 | 0.35 |
| 79 | 10.47 | O 93% | 0.62 | 0.44 | 0.01 | 0.36 |
| 80 | 10.51 | O 90% | 0.30 | 0.33 | 0.41 | 0.35 |
| 81 | 10.59 | O 78% | 0.03 | 0.14 | −0.22 | −0.02 |
| 82 | 10.65 | O 79% | 0.25 | 0.27 | −0.10 | 0.14 |
| 83 | 10.81 | O 86% | 0.55 | 0.31 | 0.35 | 0.40 |
| 84 | 11.16 | O 91% | 0.70 | 0.46 | −0.07 | 0.36 |
| 85 | 11.25 | O 85% | 0.83 | 0.46 | −0.07 | 0.40 |
| 86 | 11.30 | O 90% | 0.75 | 0.48 | −0.03 | 0.40 |
| 87 | 14.37 | O 70% | 0.30 | 0.27 | 0.86 | 0.48 |
| 88 | 14.83 | O 79% | 0.45 | 0.13 | 0.52 | 0.37 |
| 89 | 15.27 | O 61% | 0.13 | 0.28 | 0.90 | 0.44 |
| 90 | 15.46 | O 51% | 0.30 | 0.38 | 1.00 | 0.56 |
| 91 | 15.77 | O 54% | 0.46 | 0.39 | 0.86 | 0.57 |
| 92 | 15.89 | O 64% | 0.28 | 0.22 | 0.79 | 0.43 |
| 93 | 16.15 | V 56% | 0.20 | 0.33 | 0.67 | 0.40 |
| 94 | 16.31 | O 68% | 0.20 | −0.09 | 0.25 | 0.12 |
| 95 | 16.36 | O 76% | 0.06 | −0.18 | 0.10 | −0.01 |
| 96 | 16.68 | V 63% | 0.30 | 0.24 | 0.57 | 0.37 |
| 97 | 19.20 | O 80% | 0.31 | 0.22 | 0.93 | 0.49 |
| 98 | 19.28 | O 80% | 0.41 | 0.21 | 0.94 | 0.52 |
| 99 | 22.46 | O 74% | 0.10 | 0.08 | 0.61 | 0.26 |
| 100 | 22.86 | O 77% | 0.04 | −0.07 | 0.65 | 0.21 |
| 101 | 24.02 | O 72% | −0.06 | 0.04 | 0.08 | 0.02 |
| 102 | 24.40 | O 73% | 0.08 | 0.13 | 0.31 | 0.17 |
| 103 | 24.81 | O 79% | 0.23 | 0.07 | 0.49 | 0.26 |
| 104 | 25.13 | O 78% | 0.03 | 0.01 | 0.59 | 0.21 |
| 105 | 25.39 | O 81% | 0.08 | 0.00 | 0.37 | 0.15 |
| 106 | 25.43 | O 83% | 0.02 | −0.02 | 0.33 | 0.11 |
| 107 | 27.41 | O 81% | 0.34 | 0.23 | 0.21 | 0.26 |
| 108 | 27.52 | O 79% | 0.30 | 0.20 | 0.15 | 0.22 |
| 109 | 27.59 | O 70% | 0.27 | 0.25 | 0.18 | 0.23 |
| 110 | 27.68 | O 72% | 0.32 | 0.15 | 0.12 | 0.20 |
| 111 | 27.90 | O 76% | 0.13 | 0.20 | 0.07 | 0.13 |
| 112 | 27.97 | O 77% | 0.17 | 0.10 | 0.08 | 0.12 |
| 113 | 28.00 | O 69% | 0.24 | 0.12 | 0.08 | 0.15 |
| 114 | 28.15 | O 70% | 0.27 | 0.16 | 0.13 | 0.19 |
| 115 | 28.31 | O 79% | 0.13 | 0.15 | 0.07 | 0.12 |
| 116 | 28.43 | O 82% | 0.26 | 0.14 | 0.09 | 0.16 |
| 117 | 28.53 | O 78% | 0.11 | 0.16 | 0.07 | 0.11 |
| 118 | 28.63 | O 79% | 0.25 | 0.13 | 0.09 | 0.16 |
| 119 | 29.10 | O 75% | 0.10 | 0.05 | −0.05 | 0.03 |
| 120 | 29.61 | O 75% | 0.18 | 0.01 | 0.00 | 0.06 |

Over the whole mesh, with the branches numbered by frequency at each wave vector:

| Branch | Range (THz) | Mean γ | Its standard deviation | Heat capacity at 300 K (k) | Mostly |
| --- | --- | --- | --- | --- | --- |
| 1 | 0.17 to 0.99 | 2.04 | 1.24 | 0.999 | Au 28% |
| 2 | 0.26 to 1.27 | 1.63 | 0.90 | 0.998 | Ag 32% |
| 3 | 0.45 to 1.34 | 1.59 | 0.66 | 0.997 | Ag 36% |
| 4 | 0.80 to 1.48 | 1.52 | 0.98 | 0.997 | Ag 38% |
| 5 | 0.92 to 1.50 | 1.32 | 0.77 | 0.997 | Ag 36% |
| 6 | 1.06 to 1.54 | 1.47 | 0.70 | 0.996 | Ag 36% |
| 7 | 1.09 to 1.65 | 1.65 | 0.77 | 0.996 | Ag 31% |
| 8 | 1.26 to 1.85 | 1.54 | 0.58 | 0.995 | Ag 32% |
| 9 | 1.45 to 1.99 | 1.39 | 0.55 | 0.994 | Ag 34% |
| 10 | 1.52 to 2.02 | 1.45 | 0.31 | 0.993 | Ag 33% |
| 11 | 1.65 to 2.19 | 1.43 | 0.32 | 0.993 | Ag 37% |
| 12 | 1.72 to 2.22 | 1.28 | 0.36 | 0.992 | Ag 44% |
| 13 | 1.81 to 2.28 | 1.36 | 0.36 | 0.991 | Ag 41% |
| 14 | 1.89 to 2.36 | 1.41 | 0.41 | 0.991 | Ag 38% |
| 15 | 1.92 to 2.45 | 1.56 | 0.39 | 0.990 | Ag 36% |
| 16 | 2.00 to 2.50 | 1.62 | 0.51 | 0.989 | Ag 34% |
| 17 | 2.11 to 2.57 | 1.59 | 0.48 | 0.988 | Ag 30% |
| 18 | 2.15 to 2.63 | 1.57 | 0.43 | 0.988 | Ag 29% |
| 19 | 2.23 to 2.74 | 1.57 | 0.34 | 0.987 | O 28% |
| 20 | 2.29 to 2.76 | 1.62 | 0.30 | 0.986 | O 28% |
| 21 | 2.47 to 2.80 | 1.70 | 0.28 | 0.985 | O 28% |
| 22 | 2.62 to 2.90 | 1.58 | 0.33 | 0.984 | O 31% |
| 23 | 2.66 to 2.97 | 1.61 | 0.27 | 0.983 | O 30% |
| 24 | 2.76 to 3.03 | 1.70 | 0.22 | 0.982 | O 33% |
| 25 | 2.97 to 3.17 | 1.84 | 0.22 | 0.980 | O 35% |
| 26 | 3.07 to 3.22 | 1.88 | 0.18 | 0.979 | O 33% |
| 27 | 3.14 to 3.34 | 1.95 | 0.30 | 0.978 | O 34% |
| 28 | 3.22 to 3.49 | 1.74 | 0.28 | 0.977 | O 39% |
| 29 | 3.30 to 3.68 | 1.77 | 0.29 | 0.975 | O 39% |
| 30 | 3.39 to 3.71 | 1.86 | 0.26 | 0.974 | O 42% |
| 31 | 3.48 to 3.84 | 1.94 | 0.17 | 0.972 | O 45% |
| 32 | 3.53 to 3.95 | 1.85 | 0.20 | 0.970 | O 45% |
| 33 | 3.69 to 4.14 | 1.74 | 0.16 | 0.968 | O 47% |
| 34 | 3.79 to 4.21 | 1.77 | 0.12 | 0.967 | O 48% |
| 35 | 3.92 to 4.24 | 1.80 | 0.18 | 0.965 | O 45% |
| 36 | 3.96 to 4.33 | 1.79 | 0.19 | 0.964 | O 43% |
| 37 | 4.10 to 4.48 | 1.78 | 0.18 | 0.962 | O 43% |
| 38 | 4.19 to 4.64 | 1.88 | 0.16 | 0.960 | O 42% |
| 39 | 4.29 to 4.69 | 1.88 | 0.17 | 0.958 | O 41% |
| 40 | 4.40 to 4.74 | 1.85 | 0.18 | 0.956 | O 43% |
| 41 | 4.49 to 4.83 | 1.90 | 0.21 | 0.955 | O 46% |
| 42 | 4.62 to 4.89 | 1.77 | 0.16 | 0.953 | O 50% |
| 43 | 4.65 to 5.03 | 1.66 | 0.18 | 0.951 | O 54% |
| 44 | 4.81 to 5.11 | 1.56 | 0.16 | 0.949 | O 49% |
| 45 | 4.89 to 5.34 | 1.52 | 0.15 | 0.946 | O 56% |
| 46 | 5.11 to 5.41 | 1.42 | 0.21 | 0.943 | O 62% |
| 47 | 5.18 to 5.49 | 1.34 | 0.33 | 0.941 | O 64% |
| 48 | 5.25 to 5.60 | 1.24 | 0.29 | 0.939 | O 65% |
| 49 | 5.33 to 5.78 | 1.35 | 0.20 | 0.936 | O 65% |
| 50 | 5.56 to 5.86 | 1.23 | 0.30 | 0.933 | O 64% |
| 51 | 5.66 to 6.09 | 1.06 | 0.33 | 0.930 | O 64% |
| 52 | 5.78 to 6.19 | 0.83 | 0.29 | 0.927 | O 68% |
| 53 | 5.94 to 6.29 | 0.55 | 0.31 | 0.924 | O 71% |
| 54 | 6.28 to 6.47 | 0.27 | 0.16 | 0.918 | O 78% |
| 55 | 6.35 to 6.59 | 0.31 | 0.15 | 0.915 | O 77% |
| 56 | 6.44 to 6.68 | 0.39 | 0.11 | 0.912 | O 79% |
| 57 | 6.60 to 6.76 | 0.42 | 0.08 | 0.910 | O 76% |
| 58 | 6.68 to 6.84 | 0.44 | 0.07 | 0.908 | O 76% |
| 59 | 6.72 to 6.91 | 0.45 | 0.07 | 0.906 | O 73% |
| 60 | 6.84 to 7.01 | 0.47 | 0.08 | 0.903 | O 73% |
| 61 | 6.96 to 7.06 | 0.41 | 0.07 | 0.901 | O 73% |
| 62 | 7.04 to 7.15 | 0.41 | 0.08 | 0.899 | O 73% |
| 63 | 7.13 to 7.41 | 0.52 | 0.07 | 0.896 | O 73% |
| 64 | 7.20 to 7.46 | 0.53 | 0.06 | 0.893 | O 80% |
| 65 | 7.35 to 7.95 | 0.44 | 0.05 | 0.885 | O 86% |
| 66 | 7.48 to 8.15 | 0.46 | 0.07 | 0.880 | O 87% |
| 67 | 8.28 to 8.60 | 0.29 | 0.08 | 0.860 | O 83% |
| 68 | 8.46 to 8.78 | 0.29 | 0.04 | 0.855 | O 84% |
| 69 | 8.55 to 9.28 | 0.30 | 0.07 | 0.847 | O 84% |
| 70 | 8.66 to 9.48 | 0.25 | 0.08 | 0.842 | O 83% |
| 71 | 9.33 to 9.60 | −0.05 | 0.18 | 0.829 | O 80% |
| 72 | 9.56 to 9.77 | −0.01 | 0.08 | 0.823 | O 82% |
| 73 | 9.69 to 9.90 | −0.02 | 0.08 | 0.818 | O 84% |
| 74 | 9.81 to 10.00 | −0.10 | 0.06 | 0.815 | O 82% |
| 75 | 9.87 to 10.10 | −0.02 | 0.11 | 0.812 | O 82% |
| 76 | 9.96 to 10.25 | 0.13 | 0.09 | 0.808 | O 84% |
| 77 | 10.18 to 10.31 | 0.04 | 0.05 | 0.803 | O 82% |
| 78 | 10.24 to 10.45 | 0.09 | 0.11 | 0.800 | O 84% |
| 79 | 10.31 to 10.54 | 0.11 | 0.09 | 0.798 | O 84% |
| 80 | 10.35 to 10.60 | 0.19 | 0.06 | 0.796 | O 84% |
| 81 | 10.52 to 10.87 | 0.40 | 0.08 | 0.787 | O 91% |
| 82 | 10.59 to 10.95 | 0.40 | 0.07 | 0.785 | O 90% |
| 83 | 10.71 to 10.99 | 0.46 | 0.04 | 0.780 | O 88% |
| 84 | 10.97 to 11.18 | 0.46 | 0.04 | 0.775 | O 91% |
| 85 | 11.03 to 11.28 | 0.45 | 0.03 | 0.772 | O 89% |
| 86 | 11.12 to 11.34 | 0.45 | 0.03 | 0.769 | O 87% |
| 87 | 14.35 to 14.46 | 0.47 | 0.02 | 0.654 | O 70% |
| 88 | 14.75 to 14.83 | 0.39 | 0.01 | 0.640 | O 78% |
| 89 | 15.10 to 15.35 | 0.53 | 0.02 | 0.625 | O 61% |
| 90 | 15.41 to 15.72 | 0.51 | 0.03 | 0.611 | O 54% |
| 91 | 15.68 to 15.82 | 0.49 | 0.05 | 0.604 | O 58% |
| 92 | 15.86 to 16.02 | 0.41 | 0.07 | 0.597 | O 56% |
| 93 | 16.13 to 16.28 | 0.33 | 0.06 | 0.589 | O 51% |
| 94 | 16.18 to 16.38 | 0.22 | 0.11 | 0.584 | O 63% |
| 95 | 16.37 to 16.47 | 0.09 | 0.03 | 0.580 | O 66% |
| 96 | 16.55 to 16.68 | 0.31 | 0.03 | 0.573 | V 54% |
| 97 | 19.12 to 20.67 | 0.42 | 0.05 | 0.461 | O 80% |
| 98 | 19.24 to 21.73 | 0.39 | 0.07 | 0.444 | O 79% |
| 99 | 21.25 to 23.62 | 0.25 | 0.03 | 0.386 | O 76% |
| 100 | 21.58 to 24.06 | 0.21 | 0.03 | 0.365 | O 76% |
| 101 | 23.07 to 24.57 | 0.17 | 0.03 | 0.340 | O 74% |
| 102 | 23.86 to 24.68 | 0.20 | 0.04 | 0.322 | O 76% |
| 103 | 24.10 to 25.05 | 0.17 | 0.06 | 0.313 | O 76% |
| 104 | 24.77 to 25.26 | 0.13 | 0.05 | 0.304 | O 80% |
| 105 | 24.99 to 25.78 | 0.12 | 0.05 | 0.299 | O 81% |
| 106 | 25.26 to 26.50 | 0.18 | 0.03 | 0.289 | O 80% |
| 107 | 26.89 to 27.41 | 0.23 | 0.02 | 0.250 | O 70% |
| 108 | 27.01 to 27.59 | 0.21 | 0.02 | 0.246 | O 72% |
| 109 | 27.09 to 27.70 | 0.19 | 0.01 | 0.244 | O 73% |
| 110 | 27.67 to 27.86 | 0.17 | 0.02 | 0.238 | O 80% |
| 111 | 27.73 to 27.89 | 0.15 | 0.01 | 0.237 | O 81% |
| 112 | 27.98 to 28.23 | 0.15 | 0.01 | 0.231 | O 79% |
| 113 | 28.04 to 28.31 | 0.14 | 0.01 | 0.228 | O 79% |
| 114 | 28.16 to 28.53 | 0.14 | 0.02 | 0.226 | O 77% |
| 115 | 28.29 to 28.57 | 0.15 | 0.01 | 0.223 | O 79% |
| 116 | 28.42 to 28.86 | 0.14 | 0.01 | 0.220 | O 76% |
| 117 | 28.53 to 28.96 | 0.15 | 0.01 | 0.217 | O 78% |
| 118 | 28.67 to 29.33 | 0.09 | 0.03 | 0.210 | O 73% |
| 119 | 29.11 to 29.73 | 0.07 | 0.02 | 0.203 | O 73% |
| 120 | 29.60 to 30.52 | 0.10 | 0.01 | 0.192 | O 72% |

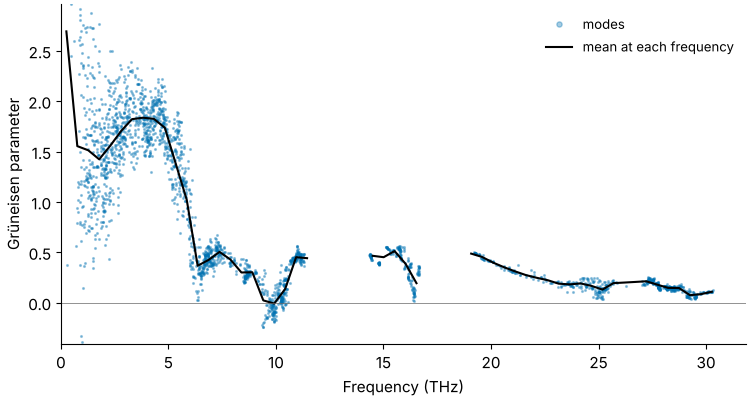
The volume Grüneisen parameters of 2,500 modes of ordering F1-1 picked at random from the mesh, of which 14 lie outside the plot. A positive one softens as the crystal swells. Modes with a negative one hold 3.7% of the heat capacity at 300 K.

#### Expansion to first order

Warming at a fixed cell builds up a thermal pressure, positive in compression, whose slope with temperature is Σ c·γᵢ/V over the modes, where c is a mode's heat capacity. Letting the cell yield turns that into α = S·Σ c·γ/V. At 300 K, Cv = 2.3041 k per atom and V = 15.182 Å³ per atom, so Cv/V = 2.0954 MPa/K.

| Direction | γ, weighted by heat capacity | Thermal pressure's slope (MPa/K) | α (10⁻⁶/K) |
| --- | --- | --- | --- |
| xx | 1.086 | 2.277 | 17.44 |
| yy | 1.052 | 2.205 | 26.80 |
| zz | 0.908 | 1.903 | 10.40 |
| yz | 0.000 | 0.000 | 0.00 |
| xz | 0.180 | 0.377 | 29.59 |
| xy | 0.000 | 0.000 | 0.00 |

The first three add up to a volume coefficient of 54.6×10⁻⁶/K, and the shears are engineering strains. The tensor's principal values are −1.3, 26.8, 29.1×10⁻⁶/K. Zero-point motion alone swells the static cell by 0.73% in volume. The heat capacity at constant pressure adds T·V·α·C·α, which is 0.0428 k per atom at 300 K.

| T (K) | γ = αBV/Cv | α along a (10⁻⁶/K) | along b | along c | α volume | Volume over the static one (%) | Cp (J/(K mol of atoms)) |
| --- | --- | --- | --- | --- | --- | --- | --- |
| 30 | 1.471 | 5.95 | 2.83 | 1.39 | 11.79 | 0.747 | 2.820 |
| 40 | 1.500 | 7.98 | 5.74 | 1.97 | 18.08 | 0.762 | 4.243 |
| 50 | 1.500 | 9.57 | 8.79 | 2.45 | 23.78 | 0.783 | 5.588 |
| 75 | 1.426 | 12.20 | 15.04 | 3.23 | 34.36 | 0.856 | 8.512 |
| 100 | 1.334 | 13.75 | 19.06 | 3.61 | 40.84 | 0.951 | 10.836 |
| 125 | 1.257 | 14.77 | 21.61 | 3.84 | 44.94 | 1.059 | 12.675 |
| 150 | 1.197 | 15.49 | 23.27 | 4.05 | 47.72 | 1.175 | 14.159 |
| 200 | 1.109 | 16.44 | 25.20 | 4.50 | 51.19 | 1.423 | 16.440 |
| 250 | 1.048 | 17.03 | 26.21 | 4.96 | 53.26 | 1.684 | 18.160 |
| 300 | 1.003 | 17.44 | 26.80 | 5.35 | 54.63 | 1.954 | 19.514 |
| 350 | 0.970 | 17.74 | 27.17 | 5.68 | 55.59 | 2.230 | 20.593 |
| 400 | 0.945 | 17.96 | 27.42 | 5.94 | 56.29 | 2.510 | 21.459 |
| 450 | 0.925 | 18.13 | 27.60 | 6.15 | 56.82 | 2.793 | 22.161 |
| 500 | 0.911 | 18.27 | 27.73 | 6.31 | 57.22 | 3.078 | 22.736 |
| 600 | 0.890 | 18.46 | 27.91 | 6.55 | 57.78 | 3.653 | 23.612 |
| 700 | 0.877 | 18.59 | 28.01 | 6.71 | 58.14 | 4.233 | 24.246 |
| 800 | 0.868 | 18.68 | 28.08 | 6.83 | 58.39 | 4.816 | 24.729 |
| 900 | 0.861 | 18.74 | 28.13 | 6.91 | 58.57 | 5.400 | 25.116 |

Under 30 K the mesh is too coarse for the few modes that count. By 1000 K the strain from warming has passed 1.7% in the mean or 3% in one direction, and a theory of first order gives no value.

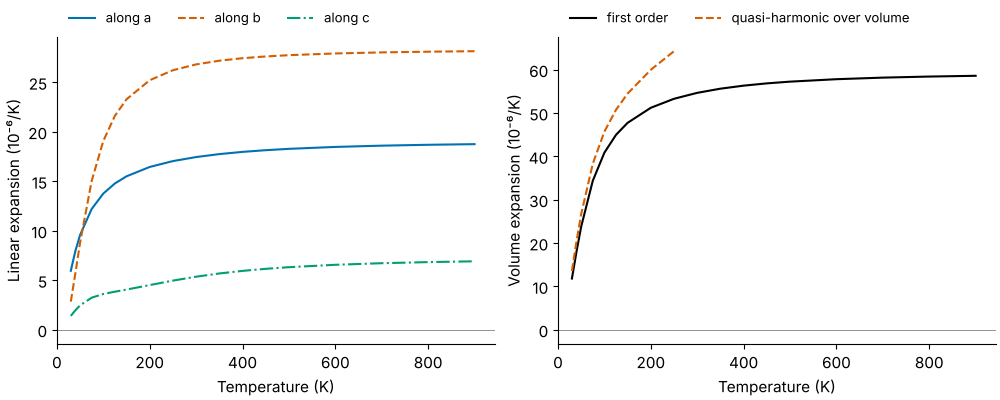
The coefficients of thermal expansion of ordering F1-1, along the conventional cell's axes to first order (left) and of its volume (right). The first-order curves end before the strain from warming passes 1.7% in the mean or 3% in one direction. The quasi-harmonic curve ends where its least free energy leaves the volumes in the fit, or at 1,000 K.

#### The quasi-harmonic approximation over volume

At each of these volumes the cell's shape and the atoms were relaxed in the static potential, and the phonons were calculated again. Energies are in meV per atom, the static one being measured from the static minimum.

| Change (%) | Volume (Å³/atom) | Static energy | Static pressure (GPa) | Lowest mode (THz) | Mean (THz) | Phonons' free energy at 0 K | 300 K | 600 K | 900 K | In the fit |
| --- | --- | --- | --- | --- | --- | --- | --- | --- | --- | --- |
| −3.5 | 14.651 | 2.43 | 1.523 | 0.22 | 10.631 | 65.95 | 25.97 | −76.51 | −215.44 | yes |
| −2.0 | 14.878 | 0.76 | 0.826 | 0.19 | 10.561 | 65.51 | 24.90 | −78.49 | −218.37 | yes |
| −1.0 | 15.030 | 0.19 | 0.398 | 0.18 | 10.516 | 65.23 | 24.20 | −79.78 | −220.27 | yes |
| 0.0 | 15.182 | 0.00 | 0.000 | 0.17 | 10.473 | 64.97 | 23.53 | −81.05 | −222.14 | yes |
| 1.0 | 15.334 | 0.18 | −0.370 | 0.14 | 10.429 | 64.69 | 22.75 | −82.51 | −224.31 | yes |
| 2.0 | 15.486 | 0.69 | −0.712 | 0.08 | 10.388 | 64.44 | 22.04 | −83.83 | −226.25 | yes |
| 3.5 | 15.713 | 2.04 | −1.175 | 0.02i | 10.332 | 64.09 | 21.08 | −85.64 | −228.94 | no |
| 5.0 | 15.941 | 4.00 | −1.576 | 0.11i | 10.277 | 63.75 | 20.00 | −87.68 | −231.96 | no |
| 7.0 | 16.245 | 7.42 | −2.016 | 0.17i | 10.210 | 63.34 | 18.57 | −90.42 | −236.02 | no |
| 9.5 | 16.624 | 12.69 | −2.402 | 0.22i | 10.137 | 62.89 | 16.60 | −94.23 | −241.68 | no |

Modes that are imaginary or under 0.1 THz are left out of the sums, and take their entropy with them. So the fit uses the longest run of volumes round the static one in which a real lowest mode keeps a third of its frequency, the share that is left out changes by under 0.05%, the cell relaxed, and the results lie on smooth curves.

The static energy is fitted by a third-order Birch–Murnaghan curve, which gives the calculated pressures within 0.01 GPa, and the phonons' free energy by a parabola, which misses it at 300 K by at most 0.034 meV per atom. Their sum F is least at the equilibrium volume. There B = V·∂²F/∂V², α = (∂s/∂V)/B with s the entropy, and Cp = Cv + T·V·B·α².

| T (K) | Volume (Å³/atom) | B (GPa) | α volume (10⁻⁶/K) | The same to first order | Cp (J/(K mol of atoms)) |
| --- | --- | --- | --- | --- | --- |
| 0 | 15.2952 | 37.4 | 0.0 | 0.0 | 0.000 |
| 50 | 15.3036 | 37.1 | 26.7 | 23.8 | 5.668 |
| 75 | 15.3161 | 36.7 | 38.3 | 34.4 | 8.591 |
| 100 | 15.3324 | 36.3 | 45.7 | 40.8 | 10.909 |
| 125 | 15.3510 | 35.9 | 50.7 | 44.9 | 12.744 |
| 150 | 15.3712 | 35.4 | 54.5 | 47.7 | 14.226 |
| 200 | 15.4153 | 34.5 | 60.0 | 51.2 | 16.514 |
| 250 | 15.4633 | 33.6 | 64.2 | 53.3 | 18.251 |

By 300 K the least free energy has left the volumes in the fit, and no value is given.

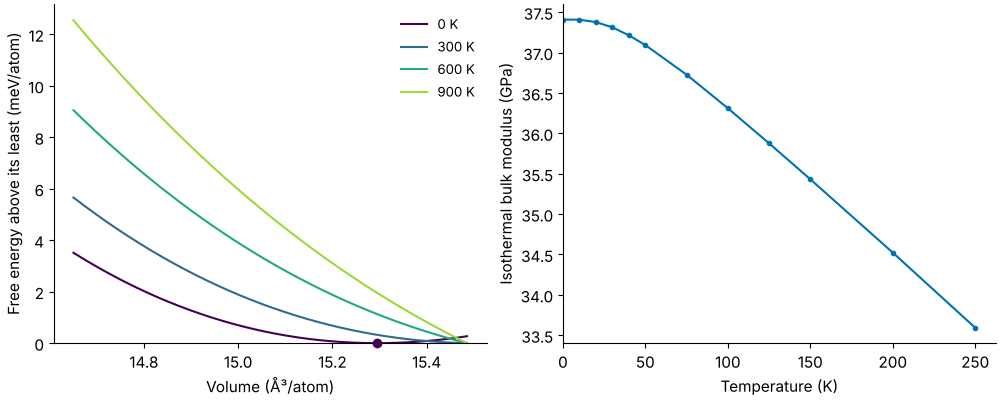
The fitted quasi-harmonic free energy of ordering F1-1 against volume, each curve measured from its own lowest value, with a dot on each minimum that lies inside the range (left). The bulk modulus is the curvature at the minimum (right).

#### Error bars

The first-order calculation was repeated with a supercell of 1120 atoms, a mesh of 6×6×4 and strains of ±1.0%. Its lowest mode is 0.03i THz. At 300 K the two runs give the following.

| Run | α along a (10⁻⁶/K) | along b | along c | α volume | γ = αBV/Cv | Static B (GPa) | Cp (J/(K mol of atoms)) | Entropy (J/(K mol of atoms)) |
| --- | --- | --- | --- | --- | --- | --- | --- | --- |
| Main | 17.44 | 26.80 | 5.35 | 54.63 | 1.00 | 38.47 | 19.51 | 25.66 |
| Repeated | 11.98 | 32.93 | 3.92 | 55.29 | 1.01 | 38.42 | 19.54 | 25.66 |

The route over volume ends at 250 K, so the two theories' difference there is carried to 300 K in proportion to the temperature.

The potential was tested against r²SCAN+rVV10 in a cell of 40 atoms of ordering F1-1, at rest and with every atom moved at random by about 0.06 Å along each axis, one way and then the opposite way. The part of the forces that changes sign is harmonic, and the part that keeps its sign is anharmonic.

| Part | DFT's rms force (eV/Å) | The potential's over DFT's, by least squares | Rms miss |
| --- | --- | --- | --- |
| Harmonic | 1.8150 | 1.01 | 2% |
| Anharmonic | 0.4825 | 1.00 | 2% |

Scaling each set of constants to match DFT gives a further row. The expansion goes as the cubic constants over the square of the harmonic ones, γ as their plain ratio, B as the harmonic ones, and the entropy as −1.5R times their logarithm.

| Value | Source | Arithmetic | Change |
| --- | --- | --- | --- |
| Volume expansion, first order (10⁻⁶/K) | supercell, mesh and strain | 55.29 − 54.63 | 0.66 |
| Volume expansion, first order (10⁻⁶/K) | the two theories | (64.24 − 53.26) × 300/250 | 13.18 |
| Volume expansion, first order (10⁻⁶/K) | the potential against DFT | 54.63 × (1.01²/1.00 − 1) | 1.10 |
| Grüneisen parameter, αBV/Cv | supercell, mesh and strain | 1.01 − 1.00 | 0.01 |
| Grüneisen parameter, αBV/Cv | the two theories | 13.18 × 0.0184, which is BV/Cv in 10⁶ K | 0.24 |
| Grüneisen parameter, αBV/Cv | the potential against DFT | 1.00 × (1.01/1.00 − 1) | 0.01 |
| Cp (J/(K mol of atoms)) | supercell, mesh and strain | 19.54 − 19.51 | 0.03 |
| Cp (J/(K mol of atoms)) | the expansion's bar | 2 × 13.24/57.22 × 0.36, which is Cp − Cv; 57.22 is the sum of the principal expansions without their signs | 0.17 |
| Vibrational entropy (J/(K mol of atoms)) | supercell, mesh and strain | 25.66 − 25.66 | 0.00 |
| Vibrational entropy (J/(K mol of atoms)) | the potential against DFT | 1.5R × ln 1.01 | 0.12 |
| Static bulk modulus (GPa) | supercell, mesh and strain | 38.42 − 38.47 | −0.05 |
| Static bulk modulus (GPa) | the potential against DFT | 38.47 × (1/1.01 − 1) | −0.38 |

A value's bar is the root of the sum of the squares of its changes, and at least one in the last place that is printed.

### Ordering F1-2

The ordering (C2, 40 atoms) was taken from DFT and relaxed again in the learned potential, since phonons need a structure at rest in the forces that are used. Its volume went from 14.838 to 15.185 Å³ per atom, a change of 2.3%, and the furthest that an atom moved within the cell was 0.075 Å. The conventional cell is then a = 10.778, b = 9.950 and c = 11.521 Å, with α = 90.0°, β = 100.5° and γ = 90.0°.

The force constants come from moving each of the 40 atoms of the primitive cell by ±0.02 Å along three axes, in a supercell of 2680 atoms whose shortest repeat is 36.8 Å. On a mesh of 8×8×6 wave vectors, which avoids Γ, the frequencies reach 30.40 THz and average 10.46 THz. The lowest is 0.12 THz, so none on this mesh is imaginary.

The softest interpolated modes were calculated again in supercells that hold their wave vectors, which are given in the conventional cell's reciprocal axes.

| q | Atoms in the supercell | Lowest mode as interpolated (THz) | Calculated directly (THz) |
| --- | --- | --- | --- |
| (0, 0, −1/5) | 200 | 0.19i | 0.26 |
| (1/8, 1/8, 1/8) | 320 | 0.25i | 0.33 |

The mesh's modes are spread as follows, per atom of the crystal. Each mode is divided among the elements by their shares of its kinetic energy.

| Frequency (THz) | All | O | K | V | Rb | Ag | Au |
| --- | --- | --- | --- | --- | --- | --- | --- |
| 0.00 to 1.01 | 0.0595 | 0.0136 | 0.0029 | 0.0099 | 0.0050 | 0.0159 | 0.0122 |
| 1.01 to 2.03 | 0.2611 | 0.0593 | 0.0182 | 0.0397 | 0.0150 | 0.0956 | 0.0332 |
| 2.03 to 3.04 | 0.2918 | 0.0864 | 0.0357 | 0.0570 | 0.0269 | 0.0731 | 0.0127 |
| 3.04 to 4.05 | 0.2561 | 0.1012 | 0.0632 | 0.0451 | 0.0176 | 0.0221 | 0.0069 |
| 4.05 to 5.07 | 0.2355 | 0.1055 | 0.0741 | 0.0361 | 0.0057 | 0.0109 | 0.0032 |
| 5.07 to 6.08 | 0.1977 | 0.1294 | 0.0218 | 0.0362 | 0.0031 | 0.0054 | 0.0018 |
| 6.08 to 7.09 | 0.2344 | 0.1774 | 0.0062 | 0.0480 | 0.0009 | 0.0010 | 0.0008 |
| 7.09 to 8.11 | 0.1120 | 0.0910 | 0.0016 | 0.0180 | 0.0006 | 0.0004 | 0.0004 |
| 8.11 to 9.12 | 0.0842 | 0.0687 | 0.0002 | 0.0141 | 0.0000 | 0.0000 | 0.0011 |
| 9.12 to 10.13 | 0.1556 | 0.1281 | 0.0002 | 0.0271 | 0.0000 | 0.0001 | 0.0001 |
| 10.13 to 11.15 | 0.2186 | 0.1895 | 0.0004 | 0.0284 | 0.0001 | 0.0003 | 0.0000 |
| 11.15 to 12.16 | 0.0435 | 0.0386 | 0.0001 | 0.0047 | 0.0000 | 0.0001 | 0.0000 |
| 14.19 to 15.20 | 0.0589 | 0.0412 | 0.0000 | 0.0171 | 0.0000 | 0.0000 | 0.0005 |
| 15.20 to 16.21 | 0.0911 | 0.0496 | 0.0000 | 0.0413 | 0.0000 | 0.0000 | 0.0001 |
| 16.21 to 17.23 | 0.1000 | 0.0604 | 0.0000 | 0.0377 | 0.0000 | 0.0000 | 0.0018 |
| 18.24 to 19.25 | 0.0062 | 0.0050 | 0.0000 | 0.0012 | 0.0000 | 0.0000 | 0.0000 |
| 19.25 to 20.27 | 0.0258 | 0.0206 | 0.0000 | 0.0052 | 0.0000 | 0.0000 | 0.0000 |
| 20.27 to 21.28 | 0.0178 | 0.0140 | 0.0000 | 0.0038 | 0.0000 | 0.0000 | 0.0000 |
| 21.28 to 22.29 | 0.0202 | 0.0156 | 0.0000 | 0.0046 | 0.0000 | 0.0000 | 0.0000 |
| 22.29 to 23.31 | 0.0290 | 0.0218 | 0.0000 | 0.0073 | 0.0000 | 0.0000 | 0.0000 |
| 23.31 to 24.32 | 0.0408 | 0.0304 | 0.0000 | 0.0103 | 0.0000 | 0.0000 | 0.0000 |
| 24.32 to 25.33 | 0.0888 | 0.0700 | 0.0000 | 0.0187 | 0.0000 | 0.0000 | 0.0000 |
| 25.33 to 26.35 | 0.0214 | 0.0172 | 0.0000 | 0.0042 | 0.0000 | 0.0000 | 0.0000 |
| 26.35 to 27.36 | 0.0296 | 0.0200 | 0.0000 | 0.0096 | 0.0000 | 0.0000 | 0.0000 |
| 27.36 to 28.37 | 0.1728 | 0.1347 | 0.0000 | 0.0380 | 0.0000 | 0.0000 | 0.0000 |
| 28.37 to 29.39 | 0.1099 | 0.0837 | 0.0000 | 0.0262 | 0.0000 | 0.0000 | 0.0000 |
| 29.39 to 30.40 | 0.0378 | 0.0272 | 0.0000 | 0.0106 | 0.0000 | 0.0000 | 0.0000 |

#### Heat capacity and entropy

With x = hν/kT, a mode adds k·x²eˣ/(eˣ − 1)² to the heat capacity, k[x/(eˣ − 1) − ln(1 − e⁻ˣ)] to the entropy, and hν/2 + kT ln(1 − e⁻ˣ) to the free energy. These are averaged over the mesh, and given per atom. The mean square frequency is 188.17 THz², which corresponds to a Debye temperature of (h/k)·√(5⟨ν²⟩/3) = 850 K.

| T (K) | Free energy (meV) | Energy (meV) | Entropy (k) | Cv (k) | Cv (J/(g K)) |
| --- | --- | --- | --- | --- | --- |
| 0 | 64.89 | 64.89 | 0.0000 | 0.0000 | 0.0000 |
| 30 | 64.75 | 65.20 | 0.1723 | 0.3421 | 0.0751 |
| 40 | 64.55 | 65.57 | 0.2944 | 0.5135 | 0.1127 |
| 50 | 64.24 | 66.08 | 0.4265 | 0.6749 | 0.1482 |
| 75 | 62.95 | 67.92 | 0.7687 | 1.0233 | 0.2247 |
| 100 | 60.94 | 70.43 | 1.1023 | 1.2982 | 0.2850 |
| 125 | 58.22 | 73.47 | 1.4162 | 1.5145 | 0.3325 |
| 150 | 54.85 | 76.93 | 1.7082 | 1.6880 | 0.3706 |
| 200 | 46.33 | 84.80 | 2.2321 | 1.9529 | 0.4288 |
| 250 | 35.71 | 93.66 | 2.6901 | 2.1508 | 0.4722 |
| 300 | 23.23 | 103.28 | 3.0964 | 2.3047 | 0.5060 |
| 350 | 9.09 | 113.48 | 3.4612 | 2.4258 | 0.5326 |
| 400 | −6.55 | 124.14 | 3.7916 | 2.5213 | 0.5535 |
| 450 | −23.55 | 135.18 | 4.0931 | 2.5971 | 0.5702 |
| 500 | −41.79 | 146.50 | 4.3700 | 2.6576 | 0.5835 |
| 600 | −81.62 | 169.81 | 4.8629 | 2.7459 | 0.6029 |
| 700 | −125.41 | 193.74 | 5.2909 | 2.8053 | 0.6159 |
| 800 | −172.66 | 218.11 | 5.6684 | 2.8466 | 0.6250 |
| 900 | −222.99 | 242.77 | 6.0055 | 2.8764 | 0.6315 |
| 1000 | −276.07 | 267.66 | 6.3097 | 2.8984 | 0.6363 |

#### Stiffness

The cell was strained by ±0.6% in each of the six Voigt directions, with shears as engineering strains, and its atoms were relaxed each time. x, y and z are the Cartesian axes in which the conventional cell's unit vectors are a = (0.735, 0.678, 0.000), b = (0.678, −0.735, 0.000), c = (−0.134, −0.124, −0.983). Stresses are in GPa, and positive in tension.

| Strain | xx | yy | zz | yz | xz | xy | Energy (meV/atom) | Largest shift (Å) |
| --- | --- | --- | --- | --- | --- | --- | --- | --- |
| +xx | 0.378 | 0.137 | 0.127 | −0.008 | −0.002 | 0.015 | 0.109 | 0.025 |
| −xx | −0.411 | −0.141 | −0.136 | 0.007 | 0.000 | −0.014 | 0.115 | 0.026 |
| +yy | 0.137 | 0.371 | 0.126 | −0.002 | −0.009 | 0.025 | 0.107 | 0.026 |
| −yy | −0.141 | −0.404 | −0.135 | 0.000 | 0.008 | −0.026 | 0.113 | 0.027 |
| +zz | 0.128 | 0.127 | 0.533 | 0.001 | 0.001 | 0.008 | 0.154 | 0.014 |
| −zz | −0.136 | −0.134 | −0.544 | 0.002 | 0.002 | −0.010 | 0.156 | 0.015 |
| +yz | −0.008 | −0.001 | −0.002 | 0.069 | −0.006 | 0.001 | 0.021 | 0.017 |
| −yz | 0.008 | 0.000 | 0.000 | −0.069 | 0.007 | −0.002 | 0.021 | 0.017 |
| +xz | −0.002 | −0.008 | −0.002 | −0.006 | 0.068 | 0.001 | 0.021 | 0.017 |
| −xz | 0.000 | 0.008 | −0.001 | 0.007 | −0.068 | −0.002 | 0.021 | 0.017 |
| +xy | 0.015 | 0.025 | 0.008 | 0.002 | 0.001 | 0.063 | 0.019 | 0.008 |
| −xy | −0.015 | −0.025 | −0.010 | −0.002 | −0.001 | −0.064 | 0.020 | 0.008 |

Each column of the stiffness is the difference between two such stresses over 0.012. So C₁₁ = (0.378 − (−0.411))/0.012 = 65.7 GPa. Making the matrix symmetric and giving it the relaxed structure's symmetry changes no entry by more than 0.1 GPa.

| C (GPa) | xx | yy | zz | yz | xz | xy |
| --- | --- | --- | --- | --- | --- | --- |
| xx | 65.7 | 23.1 | 22.0 | −1.3 | −0.2 | 2.5 |
| yy | 23.1 | 64.6 | 21.7 | −0.1 | −1.4 | 4.2 |
| zz | 22.0 | 21.7 | 89.8 | −0.1 | −0.1 | 1.5 |
| yz | −1.3 | −0.1 | −0.1 | 11.5 | −1.1 | 0.3 |
| xz | −0.2 | −1.4 | −0.1 | −1.1 | 11.3 | 0.2 |
| xy | 2.5 | 4.2 | 1.5 | 0.3 | 0.2 | 10.5 |

Its least eigenvalue is 9.8 GPa, so it resists every strain. Its inverse is the compliance S, and one over the sum of S's upper left nine entries is the static bulk modulus under even pressure, 37.7 GPa.

#### Grüneisen parameters

The force constants were calculated again in each of the twelve strained cells. A mode with eigenvector e and angular frequency ω then has γᵢ = −⟨e|∂D/∂εᵢ|e⟩/(2ω²) = −∂ln ω/∂εᵢ, where D is the dynamical matrix, and its volume parameter is the mean of γ along x, y and z. The optical modes at Γ are these. Each tensor is given the relaxed structure's symmetry, since a supercell can have less. Modes within 0.005 THz share their mean. No separate long-range electric term is added to the phonons, so the splitting of longitudinal from transverse optical modes is missing at Γ and rough near it.

| Mode | THz | Mostly | γ xx | γ yy | γ zz | γ volume |
| --- | --- | --- | --- | --- | --- | --- |
| 4 | 0.81 | Ag 44% | −2.19 | −2.00 | −0.15 | −1.45 |
| 5 | 0.90 | Ag 66% | −2.13 | −2.17 | −0.76 | −1.69 |
| 6 | 0.99 | Au 33% | −0.56 | −0.28 | 0.59 | −0.08 |
| 7 | 1.22 | K 31% | 2.09 | 2.41 | 5.20 | 3.24 |
| 8 | 1.31 | Ag 30% | −0.04 | −0.04 | 0.99 | 0.30 |
| 9 | 1.38 | Ag 44% | −1.57 | −1.42 | 0.10 | −0.96 |
| 10 | 1.61 | O 28% | 1.12 | 1.22 | 0.97 | 1.10 |
| 11 | 1.71 | Ag 72% | −0.52 | −0.58 | 2.59 | 0.49 |
| 12 | 1.73 | Ag 37% | 0.34 | 0.34 | 1.47 | 0.72 |
| 13 | 1.78 | Ag 35% | 0.82 | 0.65 | 0.39 | 0.62 |
| 14 | 1.89 | Ag 49% | 1.08 | 1.06 | 2.89 | 1.67 |
| 15 | 1.92 | O 31% | 1.42 | 1.44 | 2.77 | 1.88 |
| 16 | 1.96 | Ag 63% | 0.51 | 0.46 | 3.09 | 1.35 |
| 17 | 2.10 | Ag 43% | −0.04 | −0.16 | 0.92 | 0.24 |
| 18 | 2.13 | Ag 44% | 1.05 | 0.95 | 2.88 | 1.63 |
| 19 | 2.27 | V 49% | 1.01 | 1.09 | 2.65 | 1.58 |
| 20 | 2.43 | O 35% | 0.59 | 0.55 | 0.76 | 0.64 |
| 21 | 2.64 | O 26% | 0.83 | 0.81 | 0.74 | 0.79 |
| 22 | 2.66 | Rb 37% | 1.06 | 1.09 | 1.76 | 1.30 |
| 23 | 2.77 | O 39% | 1.18 | 1.16 | 2.40 | 1.58 |
| 24 | 2.77 | O 39% | 1.18 | 1.16 | 2.40 | 1.58 |
| 25 | 2.94 | O 31% | 1.79 | 1.83 | 2.82 | 2.15 |
| 26 | 3.11 | K 39% | 2.33 | 2.41 | 1.94 | 2.22 |
| 27 | 3.21 | K 52% | 2.17 | 2.13 | 4.61 | 2.97 |
| 28 | 3.29 | O 63% | 2.40 | 2.41 | 1.28 | 2.03 |
| 29 | 3.46 | O 36% | 0.74 | 0.71 | 1.22 | 0.89 |
| 30 | 3.55 | O 57% | 2.36 | 2.43 | 0.59 | 1.79 |
| 31 | 3.66 | O 48% | 1.77 | 1.75 | 2.13 | 1.88 |
| 32 | 3.76 | O 61% | 1.97 | 2.04 | 1.35 | 1.79 |
| 33 | 3.81 | O 45% | 2.60 | 2.69 | 0.72 | 2.00 |
| 34 | 4.05 | O 60% | 1.94 | 1.96 | 1.14 | 1.68 |
| 35 | 4.16 | K 36% | 2.56 | 2.68 | 2.12 | 2.46 |
| 36 | 4.22 | K 57% | 2.15 | 2.15 | 2.56 | 2.28 |
| 37 | 4.27 | K 38% | 2.02 | 2.08 | 1.85 | 1.99 |
| 38 | 4.39 | O 49% | 2.27 | 2.28 | 0.15 | 1.57 |
| 39 | 4.61 | K 47% | 2.71 | 2.79 | 1.63 | 2.38 |
| 40 | 4.67 | O 48% | 2.32 | 2.31 | 1.01 | 1.88 |
| 41 | 4.78 | O 65% | 2.31 | 2.23 | 0.27 | 1.60 |
| 42 | 4.81 | O 48% | 2.25 | 2.30 | 2.34 | 2.30 |
| 43 | 4.94 | O 44% | 2.77 | 2.81 | 1.30 | 2.30 |
| 44 | 4.99 | K 43% | 2.24 | 2.23 | 1.07 | 1.85 |
| 45 | 5.26 | O 72% | 1.56 | 1.58 | 0.41 | 1.19 |
| 46 | 5.46 | O 64% | 2.29 | 2.33 | 0.94 | 1.85 |
| 47 | 5.57 | O 67% | 1.60 | 1.61 | 1.33 | 1.51 |
| 48 | 5.62 | O 58% | 1.80 | 1.82 | 0.44 | 1.35 |
| 49 | 5.63 | O 64% | 1.88 | 1.87 | 1.01 | 1.58 |
| 50 | 5.73 | O 63% | 1.24 | 1.28 | 0.65 | 1.06 |
| 51 | 6.12 | O 80% | 0.86 | 0.88 | 0.49 | 0.74 |
| 52 | 6.12 | O 66% | 0.86 | 0.88 | 0.49 | 0.74 |
| 53 | 6.22 | O 67% | 0.57 | 0.58 | 0.82 | 0.66 |
| 54 | 6.31 | O 60% | 0.61 | 0.62 | 0.17 | 0.47 |
| 55 | 6.43 | O 69% | 0.38 | 0.38 | 0.85 | 0.54 |
| 56 | 6.59 | O 72% | 0.69 | 0.69 | 0.51 | 0.63 |
| 57 | 6.63 | O 80% | 0.16 | 0.18 | 0.42 | 0.25 |
| 58 | 6.67 | O 92% | 0.77 | 0.74 | 0.09 | 0.53 |
| 59 | 6.80 | O 70% | 0.52 | 0.54 | 0.42 | 0.50 |
| 60 | 6.83 | O 86% | 0.39 | 0.39 | 0.54 | 0.44 |
| 61 | 7.05 | O 73% | 0.25 | 0.27 | 0.41 | 0.31 |
| 62 | 7.05 | O 70% | 0.25 | 0.27 | 0.41 | 0.31 |
| 63 | 7.41 | O 58% | 0.66 | 0.67 | 0.13 | 0.49 |
| 64 | 7.49 | O 91% | 0.38 | 0.39 | 0.70 | 0.49 |
| 65 | 8.03 | O 80% | 0.34 | 0.35 | 0.33 | 0.34 |
| 66 | 8.11 | O 80% | 0.40 | 0.40 | 0.39 | 0.40 |
| 67 | 8.18 | O 80% | 0.35 | 0.34 | 0.17 | 0.29 |
| 68 | 8.36 | O 87% | 0.49 | 0.50 | 0.65 | 0.55 |
| 69 | 8.39 | O 87% | 0.20 | 0.20 | 0.38 | 0.26 |
| 70 | 8.77 | O 80% | 0.28 | 0.29 | 0.20 | 0.26 |
| 71 | 9.27 | O 77% | 0.00 | 0.00 | −0.83 | −0.28 |
| 72 | 9.69 | O 93% | 0.05 | 0.05 | 0.47 | 0.19 |
| 73 | 9.71 | O 77% | −0.03 | −0.03 | −0.63 | −0.23 |
| 74 | 9.74 | O 82% | −0.01 | −0.02 | −0.58 | −0.20 |
| 75 | 9.78 | O 85% | 0.11 | 0.10 | −0.40 | −0.06 |
| 76 | 10.14 | O 88% | 0.28 | 0.27 | −0.01 | 0.18 |
| 77 | 10.28 | O 82% | 0.14 | 0.16 | −0.14 | 0.05 |
| 78 | 10.40 | O 94% | 0.49 | 0.48 | 0.04 | 0.34 |
| 79 | 10.50 | O 93% | 0.51 | 0.50 | −0.04 | 0.32 |
| 80 | 10.53 | O 89% | 0.34 | 0.34 | 0.57 | 0.41 |
| 81 | 10.59 | O 79% | 0.20 | 0.21 | −0.19 | 0.07 |
| 82 | 10.61 | O 79% | 0.08 | 0.09 | −0.23 | −0.02 |
| 83 | 10.82 | O 85% | 0.44 | 0.42 | 0.26 | 0.37 |
| 84 | 11.17 | O 90% | 0.60 | 0.58 | −0.06 | 0.37 |
| 85 | 11.27 | O 91% | 0.63 | 0.61 | 0.00 | 0.41 |
| 86 | 11.30 | O 87% | 0.70 | 0.67 | −0.05 | 0.44 |
| 87 | 14.36 | O 69% | 0.27 | 0.27 | 0.88 | 0.48 |
| 88 | 14.81 | O 74% | 0.28 | 0.26 | 0.55 | 0.36 |
| 89 | 15.26 | O 60% | 0.20 | 0.21 | 0.91 | 0.44 |
| 90 | 15.51 | O 54% | 0.35 | 0.35 | 1.00 | 0.57 |
| 91 | 15.81 | O 53% | 0.45 | 0.44 | 0.90 | 0.60 |
| 92 | 15.88 | O 56% | 0.28 | 0.28 | 0.83 | 0.47 |
| 93 | 16.29 | V 58% | 0.32 | 0.33 | 0.77 | 0.47 |
| 94 | 16.41 | O 81% | 0.09 | 0.06 | 0.11 | 0.09 |
| 95 | 16.60 | O 78% | 0.00 | −0.01 | 0.03 | 0.01 |
| 96 | 16.71 | V 62% | 0.30 | 0.30 | 0.60 | 0.40 |
| 97 | 19.17 | O 80% | 0.26 | 0.25 | 0.92 | 0.48 |
| 98 | 19.24 | O 80% | 0.29 | 0.28 | 0.92 | 0.49 |
| 99 | 22.43 | O 74% | 0.07 | 0.07 | 0.61 | 0.25 |
| 100 | 22.84 | O 77% | −0.03 | −0.04 | 0.63 | 0.18 |
| 101 | 24.04 | O 73% | −0.03 | −0.02 | 0.10 | 0.02 |
| 102 | 24.32 | O 73% | 0.06 | 0.07 | 0.32 | 0.15 |
| 103 | 24.73 | O 78% | 0.10 | 0.09 | 0.46 | 0.22 |
| 104 | 25.15 | O 79% | 0.02 | 0.02 | 0.59 | 0.21 |
| 105 | 25.33 | O 81% | 0.01 | 0.01 | 0.33 | 0.12 |
| 106 | 25.39 | O 84% | 0.00 | 0.00 | 0.30 | 0.10 |
| 107 | 27.47 | O 80% | 0.24 | 0.23 | 0.18 | 0.22 |
| 108 | 27.48 | O 78% | 0.21 | 0.20 | 0.13 | 0.18 |
| 109 | 27.66 | O 74% | 0.28 | 0.28 | 0.14 | 0.23 |
| 110 | 27.68 | O 69% | 0.17 | 0.15 | 0.11 | 0.14 |
| 111 | 27.85 | O 74% | 0.15 | 0.15 | 0.10 | 0.13 |
| 112 | 27.86 | O 82% | 0.15 | 0.15 | 0.06 | 0.12 |
| 113 | 28.01 | O 69% | 0.19 | 0.18 | 0.10 | 0.15 |
| 114 | 28.13 | O 69% | 0.20 | 0.19 | 0.13 | 0.18 |
| 115 | 28.33 | O 78% | 0.15 | 0.15 | 0.08 | 0.13 |
| 116 | 28.41 | O 82% | 0.20 | 0.20 | 0.07 | 0.16 |
| 117 | 28.47 | O 78% | 0.13 | 0.13 | 0.07 | 0.11 |
| 118 | 28.60 | O 80% | 0.21 | 0.20 | 0.09 | 0.17 |
| 119 | 28.97 | O 75% | 0.10 | 0.10 | −0.05 | 0.05 |
| 120 | 29.56 | O 75% | 0.14 | 0.13 | 0.02 | 0.10 |

Over the whole mesh, with the branches numbered by frequency at each wave vector:

| Branch | Range (THz) | Mean γ | Its standard deviation | Heat capacity at 300 K (k) | Mostly |
| --- | --- | --- | --- | --- | --- |
| 1 | 0.12 to 0.98 | 1.40 | 1.98 | 0.999 | Ag 25% |
| 2 | 0.23 to 1.22 | 1.73 | 1.19 | 0.998 | Ag 27% |
| 3 | 0.46 to 1.31 | 1.51 | 0.96 | 0.998 | Ag 31% |
| 4 | 0.79 to 1.41 | 1.44 | 1.08 | 0.997 | Ag 34% |
| 5 | 0.90 to 1.49 | 1.26 | 0.67 | 0.997 | Ag 35% |
| 6 | 0.99 to 1.55 | 1.33 | 0.70 | 0.996 | Ag 35% |
| 7 | 1.13 to 1.63 | 1.51 | 0.59 | 0.996 | Ag 34% |
| 8 | 1.30 to 1.80 | 1.26 | 0.49 | 0.995 | Ag 31% |
| 9 | 1.39 to 1.97 | 1.35 | 0.43 | 0.994 | Ag 31% |
| 10 | 1.52 to 2.04 | 1.53 | 0.30 | 0.993 | Ag 37% |
| 11 | 1.65 to 2.14 | 1.46 | 0.33 | 0.993 | Ag 43% |
| 12 | 1.75 to 2.22 | 1.31 | 0.42 | 0.992 | Ag 43% |
| 13 | 1.80 to 2.29 | 1.43 | 0.40 | 0.991 | Ag 46% |
| 14 | 1.89 to 2.34 | 1.55 | 0.34 | 0.991 | Ag 40% |
| 15 | 1.92 to 2.43 | 1.57 | 0.37 | 0.990 | Ag 38% |
| 16 | 1.98 to 2.48 | 1.66 | 0.48 | 0.989 | Ag 37% |
| 17 | 2.06 to 2.57 | 1.63 | 0.53 | 0.989 | Ag 33% |
| 18 | 2.15 to 2.65 | 1.61 | 0.37 | 0.988 | Ag 29% |
| 19 | 2.24 to 2.70 | 1.69 | 0.32 | 0.987 | O 32% |
| 20 | 2.44 to 2.74 | 1.61 | 0.36 | 0.986 | O 33% |
| 21 | 2.55 to 2.83 | 1.63 | 0.30 | 0.985 | O 32% |
| 22 | 2.63 to 2.90 | 1.67 | 0.27 | 0.984 | O 32% |
| 23 | 2.70 to 2.97 | 1.65 | 0.30 | 0.983 | O 34% |
| 24 | 2.80 to 3.05 | 1.82 | 0.31 | 0.982 | O 33% |
| 25 | 2.93 to 3.15 | 1.94 | 0.31 | 0.981 | O 33% |
| 26 | 3.04 to 3.21 | 1.82 | 0.30 | 0.979 | O 34% |
| 27 | 3.12 to 3.30 | 1.88 | 0.38 | 0.978 | O 34% |
| 28 | 3.21 to 3.45 | 1.79 | 0.29 | 0.977 | O 41% |
| 29 | 3.29 to 3.59 | 1.82 | 0.38 | 0.975 | O 38% |
| 30 | 3.36 to 3.65 | 2.00 | 0.18 | 0.974 | O 39% |
| 31 | 3.50 to 3.81 | 1.97 | 0.21 | 0.973 | O 40% |
| 32 | 3.54 to 3.92 | 2.04 | 0.22 | 0.971 | O 38% |
| 33 | 3.58 to 4.05 | 1.95 | 0.27 | 0.970 | O 42% |
| 34 | 3.76 to 4.16 | 1.79 | 0.15 | 0.967 | O 49% |
| 35 | 3.88 to 4.23 | 1.82 | 0.30 | 0.966 | O 45% |
| 36 | 3.96 to 4.28 | 1.83 | 0.18 | 0.964 | O 39% |
| 37 | 4.03 to 4.32 | 1.90 | 0.16 | 0.963 | O 39% |
| 38 | 4.09 to 4.44 | 1.87 | 0.14 | 0.962 | O 40% |
| 39 | 4.15 to 4.62 | 1.94 | 0.18 | 0.960 | O 40% |
| 40 | 4.26 to 4.67 | 1.93 | 0.16 | 0.958 | O 43% |
| 41 | 4.40 to 4.79 | 1.97 | 0.19 | 0.956 | O 44% |
| 42 | 4.55 to 4.88 | 1.79 | 0.20 | 0.954 | O 50% |
| 43 | 4.60 to 5.03 | 1.72 | 0.15 | 0.951 | O 55% |
| 44 | 4.80 to 5.08 | 1.54 | 0.16 | 0.949 | O 53% |
| 45 | 4.90 to 5.29 | 1.39 | 0.17 | 0.946 | O 57% |
| 46 | 5.11 to 5.47 | 1.17 | 0.23 | 0.943 | O 64% |
| 47 | 5.20 to 5.53 | 1.33 | 0.24 | 0.941 | O 65% |
| 48 | 5.27 to 5.62 | 1.26 | 0.30 | 0.938 | O 65% |
| 49 | 5.40 to 5.79 | 1.49 | 0.21 | 0.936 | O 67% |
| 50 | 5.55 to 5.84 | 1.29 | 0.30 | 0.933 | O 67% |
| 51 | 5.65 to 6.08 | 1.09 | 0.35 | 0.930 | O 68% |
| 52 | 5.75 to 6.20 | 0.87 | 0.28 | 0.927 | O 68% |
| 53 | 5.97 to 6.28 | 0.50 | 0.20 | 0.924 | O 72% |
| 54 | 6.26 to 6.45 | 0.24 | 0.15 | 0.918 | O 77% |
| 55 | 6.36 to 6.56 | 0.28 | 0.12 | 0.916 | O 78% |
| 56 | 6.44 to 6.65 | 0.40 | 0.08 | 0.913 | O 79% |
| 57 | 6.56 to 6.77 | 0.41 | 0.07 | 0.910 | O 76% |
| 58 | 6.66 to 6.83 | 0.38 | 0.08 | 0.908 | O 79% |
| 59 | 6.72 to 6.91 | 0.44 | 0.09 | 0.906 | O 72% |
| 60 | 6.82 to 7.01 | 0.40 | 0.13 | 0.904 | O 73% |
| 61 | 6.97 to 7.06 | 0.36 | 0.08 | 0.901 | O 74% |
| 62 | 7.02 to 7.16 | 0.40 | 0.06 | 0.899 | O 74% |
| 63 | 7.10 to 7.40 | 0.48 | 0.04 | 0.896 | O 75% |
| 64 | 7.21 to 7.48 | 0.51 | 0.04 | 0.892 | O 81% |
| 65 | 7.33 to 7.94 | 0.46 | 0.06 | 0.885 | O 86% |
| 66 | 7.46 to 8.15 | 0.42 | 0.07 | 0.880 | O 87% |
| 67 | 8.28 to 8.50 | 0.21 | 0.09 | 0.863 | O 80% |
| 68 | 8.36 to 8.71 | 0.26 | 0.06 | 0.858 | O 82% |
| 69 | 8.50 to 9.29 | 0.30 | 0.09 | 0.848 | O 83% |
| 70 | 8.59 to 9.47 | 0.27 | 0.10 | 0.843 | O 82% |
| 71 | 9.30 to 9.61 | −0.07 | 0.17 | 0.829 | O 80% |
| 72 | 9.56 to 9.72 | −0.05 | 0.08 | 0.823 | O 82% |
| 73 | 9.70 to 9.86 | −0.08 | 0.06 | 0.819 | O 83% |
| 74 | 9.76 to 9.95 | −0.06 | 0.04 | 0.817 | O 82% |
| 75 | 9.78 to 10.10 | 0.03 | 0.10 | 0.814 | O 84% |
| 76 | 9.92 to 10.26 | 0.17 | 0.07 | 0.808 | O 85% |
| 77 | 10.18 to 10.33 | 0.06 | 0.05 | 0.803 | O 83% |
| 78 | 10.25 to 10.45 | 0.12 | 0.11 | 0.800 | O 84% |
| 79 | 10.32 to 10.52 | 0.11 | 0.07 | 0.798 | O 83% |
| 80 | 10.37 to 10.58 | 0.14 | 0.06 | 0.796 | O 84% |
| 81 | 10.51 to 10.81 | 0.34 | 0.06 | 0.788 | O 91% |
| 82 | 10.56 to 10.85 | 0.33 | 0.06 | 0.786 | O 90% |
| 83 | 10.74 to 11.07 | 0.47 | 0.04 | 0.779 | O 88% |
| 84 | 11.03 to 11.21 | 0.47 | 0.05 | 0.774 | O 91% |
| 85 | 11.10 to 11.27 | 0.49 | 0.05 | 0.772 | O 90% |
| 86 | 11.14 to 11.34 | 0.48 | 0.03 | 0.769 | O 87% |
| 87 | 14.34 to 14.45 | 0.46 | 0.01 | 0.655 | O 68% |
| 88 | 14.74 to 14.80 | 0.39 | 0.01 | 0.641 | O 74% |
| 89 | 15.13 to 15.36 | 0.53 | 0.03 | 0.624 | O 62% |
| 90 | 15.45 to 15.71 | 0.52 | 0.02 | 0.611 | O 56% |
| 91 | 15.71 to 15.85 | 0.53 | 0.03 | 0.602 | O 54% |
| 92 | 15.88 to 16.09 | 0.50 | 0.05 | 0.595 | V 50% |
| 93 | 16.24 to 16.38 | 0.37 | 0.05 | 0.585 | O 50% |
| 94 | 16.30 to 16.50 | 0.22 | 0.09 | 0.580 | O 69% |
| 95 | 16.52 to 16.67 | 0.15 | 0.08 | 0.574 | O 65% |
| 96 | 16.64 to 16.75 | 0.24 | 0.06 | 0.570 | O 57% |
| 97 | 19.14 to 20.63 | 0.41 | 0.05 | 0.462 | O 80% |
| 98 | 19.22 to 21.65 | 0.37 | 0.07 | 0.446 | O 79% |
| 99 | 21.22 to 23.63 | 0.23 | 0.03 | 0.387 | O 76% |
| 100 | 21.52 to 24.05 | 0.19 | 0.03 | 0.366 | O 76% |
| 101 | 23.07 to 24.54 | 0.16 | 0.03 | 0.341 | O 74% |
| 102 | 23.86 to 24.62 | 0.18 | 0.04 | 0.323 | O 76% |
| 103 | 24.00 to 25.05 | 0.15 | 0.05 | 0.314 | O 77% |
| 104 | 24.75 to 25.26 | 0.10 | 0.05 | 0.304 | O 80% |
| 105 | 25.01 to 25.75 | 0.09 | 0.04 | 0.299 | O 81% |
| 106 | 25.25 to 26.33 | 0.16 | 0.03 | 0.290 | O 81% |
| 107 | 26.92 to 27.46 | 0.18 | 0.02 | 0.249 | O 69% |
| 108 | 27.02 to 27.60 | 0.19 | 0.02 | 0.246 | O 70% |
| 109 | 27.09 to 27.72 | 0.17 | 0.02 | 0.244 | O 74% |
| 110 | 27.68 to 27.81 | 0.14 | 0.01 | 0.238 | O 84% |
| 111 | 27.74 to 27.87 | 0.18 | 0.02 | 0.237 | O 80% |
| 112 | 27.92 to 28.19 | 0.15 | 0.01 | 0.231 | O 78% |
| 113 | 28.03 to 28.26 | 0.14 | 0.01 | 0.229 | O 79% |
| 114 | 28.13 to 28.46 | 0.14 | 0.02 | 0.227 | O 77% |
| 115 | 28.29 to 28.55 | 0.15 | 0.01 | 0.224 | O 80% |
| 116 | 28.41 to 28.82 | 0.14 | 0.01 | 0.220 | O 76% |
| 117 | 28.47 to 28.97 | 0.15 | 0.01 | 0.217 | O 78% |
| 118 | 28.63 to 29.29 | 0.10 | 0.02 | 0.211 | O 73% |
| 119 | 28.98 to 29.67 | 0.08 | 0.02 | 0.205 | O 72% |
| 120 | 29.54 to 30.40 | 0.12 | 0.01 | 0.192 | O 72% |

#### Expansion to first order

Warming at a fixed cell builds up a thermal pressure, positive in compression, whose slope with temperature is Σ c·γᵢ/V over the modes, where c is a mode's heat capacity. Letting the cell yield turns that into α = S·Σ c·γ/V. At 300 K, Cv = 2.3047 k per atom and V = 15.185 Å³ per atom, so Cv/V = 2.0955 MPa/K.

| Direction | γ, weighted by heat capacity | Thermal pressure's slope (MPa/K) | α (10⁻⁶/K) |
| --- | --- | --- | --- |
| xx | 1.051 | 2.202 | 21.73 |
| yy | 1.061 | 2.224 | 23.99 |
| zz | 0.933 | 1.956 | 11.03 |
| yz | −0.177 | −0.372 | −32.14 |
| xz | −0.192 | −0.403 | −34.82 |
| xy | −0.068 | −0.142 | −28.19 |

The first three add up to a volume coefficient of 56.7×10⁻⁶/K, and the shears are engineering strains. The tensor's principal values are −13.8, 33.6, 37.0×10⁻⁶/K. Zero-point motion alone swells the static cell by 0.75% in volume. The heat capacity at constant pressure adds T·V·α·C·α, which is 0.0504 k per atom at 300 K.

| T (K) | γ = αBV/Cv | α along a (10⁻⁶/K) | along b | along c | α volume | Volume over the static one (%) | Cp (J/(K mol of atoms)) |
| --- | --- | --- | --- | --- | --- | --- | --- |
| 30 | 1.485 | 0.80 | 7.91 | 0.11 | 12.24 | 0.758 | 2.847 |
| 40 | 1.528 | 1.87 | 12.08 | 0.32 | 18.90 | 0.773 | 4.277 |
| 50 | 1.532 | 2.84 | 16.03 | 0.54 | 24.92 | 0.795 | 5.627 |
| 75 | 1.459 | 4.60 | 23.60 | 0.91 | 35.97 | 0.873 | 8.554 |
| 100 | 1.364 | 5.72 | 28.27 | 1.06 | 42.66 | 0.972 | 10.878 |
| 125 | 1.285 | 6.51 | 31.17 | 1.16 | 46.88 | 1.084 | 12.717 |
| 150 | 1.223 | 7.08 | 33.05 | 1.29 | 49.72 | 1.205 | 14.202 |
| 200 | 1.132 | 7.87 | 35.22 | 1.66 | 53.26 | 1.463 | 16.489 |
| 250 | 1.068 | 8.37 | 36.35 | 2.07 | 55.37 | 1.735 | 18.218 |
| 300 | 1.022 | 8.73 | 37.00 | 2.44 | 56.75 | 2.016 | 19.582 |
| 350 | 0.988 | 9.00 | 37.41 | 2.76 | 57.71 | 2.302 | 20.671 |
| 400 | 0.962 | 9.20 | 37.69 | 3.01 | 58.41 | 2.592 | 21.547 |
| 450 | 0.942 | 9.36 | 37.88 | 3.22 | 58.94 | 2.886 | 22.259 |
| 500 | 0.927 | 9.48 | 38.02 | 3.38 | 59.34 | 3.181 | 22.844 |
| 600 | 0.905 | 9.66 | 38.20 | 3.62 | 59.90 | 3.778 | 23.740 |
| 700 | 0.892 | 9.78 | 38.32 | 3.77 | 60.26 | 4.379 | 24.394 |
| 800 | 0.882 | 9.86 | 38.39 | 3.88 | 60.50 | 4.983 | 24.897 |

Under 30 K the mesh is too coarse for the few modes that count. By 900 K the strain from warming has passed 1.7% in the mean or 3% in one direction, and a theory of first order gives no value.

#### The quasi-harmonic approximation over volume

At each of these volumes the cell's shape and the atoms were relaxed in the static potential, and the phonons were calculated again. Energies are in meV per atom, the static one being measured from the static minimum.

| Change (%) | Volume (Å³/atom) | Static energy | Static pressure (GPa) | Lowest mode (THz) | Mean (THz) | Phonons' free energy at 0 K | 300 K | 600 K | 900 K | In the fit |
| --- | --- | --- | --- | --- | --- | --- | --- | --- | --- | --- |
| −3.5 | 14.653 | 2.37 | 1.488 | 0.10 | 10.619 | 65.88 | 25.79 | −76.83 | −215.90 | yes |
| −2.0 | 14.881 | 0.75 | 0.809 | 0.08 | 10.549 | 65.44 | 24.70 | −78.85 | −218.89 | yes |
| −1.0 | 15.033 | 0.18 | 0.391 | 0.08 | 10.504 | 65.16 | 23.97 | −80.22 | −220.91 | yes |
| 0.0 | 15.185 | 0.00 | 0.000 | 0.11 | 10.460 | 64.89 | 23.23 | −81.62 | −222.99 | yes |
| 1.0 | 15.337 | 0.17 | −0.364 | 0.12 | 10.417 | 64.62 | 22.51 | −82.97 | −224.99 | yes |
| 2.0 | 15.489 | 0.68 | −0.702 | 0.10 | 10.377 | 64.37 | 21.80 | −84.31 | −226.96 | yes |
| 3.5 | 15.716 | 2.01 | −1.160 | 0.07i | 10.318 | 64.01 | 20.72 | −86.33 | −229.96 | no |
| 5.0 | 15.944 | 3.95 | −1.559 | 0.11i | 10.263 | 63.66 | 19.62 | −88.41 | −233.04 | no |
| 7.0 | 16.248 | 7.34 | −1.997 | 0.18i | 10.195 | 63.24 | 18.08 | −91.37 | −237.44 | no |
| 9.5 | 16.627 | 12.57 | −2.382 | 0.35i | 10.121 | 62.79 | 16.01 | −95.33 | −243.29 | no |

Modes that are imaginary or under 0.1 THz are left out of the sums, and take their entropy with them. So the fit uses the longest run of volumes round the static one in which a real lowest mode keeps a third of its frequency, the share that is left out changes by under 0.05%, the cell relaxed, and the results lie on smooth curves.

The static energy is fitted by a third-order Birch–Murnaghan curve, which gives the calculated pressures within 0.01 GPa, and the phonons' free energy by a parabola, which misses it at 300 K by at most 0.011 meV per atom. Their sum F is least at the equilibrium volume. There B = V·∂²F/∂V², α = (∂s/∂V)/B with s the entropy, and Cp = Cv + T·V·B·α².

| T (K) | Volume (Å³/atom) | B (GPa) | α volume (10⁻⁶/K) | The same to first order | Cp (J/(K mol of atoms)) |
| --- | --- | --- | --- | --- | --- |
| 0 | 15.2988 | 37.0 | 0.0 | 0.0 | 0.000 |
| 50 | 15.3072 | 36.8 | 26.9 | 24.9 | 5.700 |
| 75 | 15.3199 | 36.5 | 38.6 | 36.0 | 8.622 |
| 100 | 15.3362 | 36.2 | 45.9 | 42.7 | 10.934 |
| 125 | 15.3548 | 35.8 | 50.6 | 46.9 | 12.762 |
| 150 | 15.3750 | 35.5 | 54.0 | 49.7 | 14.238 |
| 200 | 15.4185 | 34.8 | 58.8 | 53.3 | 16.515 |
| 250 | 15.4652 | 34.2 | 62.2 | 55.4 | 18.240 |

By 300 K the least free energy has left the volumes in the fit, and no value is given.

#### Error bars

The first-order calculation was repeated with a supercell of 1120 atoms, a mesh of 6×6×4 and strains of ±1.0%. Its lowest mode is 0.23 THz. At 300 K the two runs give the following.

| Run | α along a (10⁻⁶/K) | along b | along c | α volume | γ = αBV/Cv | Static B (GPa) | Cp (J/(K mol of atoms)) | Entropy (J/(K mol of atoms)) |
| --- | --- | --- | --- | --- | --- | --- | --- | --- |
| Main | 8.73 | 37.00 | 2.44 | 56.75 | 1.02 | 37.74 | 19.58 | 25.75 |
| Repeated | 10.56 | 35.47 | 3.36 | 56.86 | 1.02 | 37.75 | 19.56 | 25.75 |

The route over volume ends at 250 K, so the two theories' difference there is carried to 300 K in proportion to the temperature.

The potential was tested against r²SCAN+rVV10 in a cell of 40 atoms of ordering F1-2, at rest and with every atom moved at random by about 0.06 Å along each axis, one way and then the opposite way. The part of the forces that changes sign is harmonic, and the part that keeps its sign is anharmonic.

| Part | DFT's rms force (eV/Å) | The potential's over DFT's, by least squares | Rms miss |
| --- | --- | --- | --- |
| Harmonic | 1.7763 | 1.02 | 3% |
| Anharmonic | 0.4650 | 1.00 | 2% |

Scaling each set of constants to match DFT gives a further row. The expansion goes as the cubic constants over the square of the harmonic ones, γ as their plain ratio, B as the harmonic ones, and the entropy as −1.5R times their logarithm.

| Value | Source | Arithmetic | Change |
| --- | --- | --- | --- |
| Volume expansion, first order (10⁻⁶/K) | supercell, mesh and strain | 56.86 − 56.75 | 0.11 |
| Volume expansion, first order (10⁻⁶/K) | the two theories | (62.16 − 55.37) × 300/250 | 8.15 |
| Volume expansion, first order (10⁻⁶/K) | the potential against DFT | 56.75 × (1.02²/1.00 − 1) | 2.29 |
| Grüneisen parameter, αBV/Cv | supercell, mesh and strain | 1.02 − 1.02 | 0.00 |
| Grüneisen parameter, αBV/Cv | the two theories | 8.15 × 0.0180, which is BV/Cv in 10⁶ K | 0.15 |
| Grüneisen parameter, αBV/Cv | the potential against DFT | 1.02 × (1.02/1.00 − 1) | 0.02 |
| Cp (J/(K mol of atoms)) | supercell, mesh and strain | 19.56 − 19.58 | −0.02 |
| Cp (J/(K mol of atoms)) | the expansion's bar | 2 × 8.47/84.44 × 0.42, which is Cp − Cv; 84.44 is the sum of the principal expansions without their signs | 0.08 |
| Vibrational entropy (J/(K mol of atoms)) | supercell, mesh and strain | 25.75 − 25.75 | 0.00 |
| Vibrational entropy (J/(K mol of atoms)) | the potential against DFT | 1.5R × ln 1.02 | 0.25 |
| Static bulk modulus (GPa) | supercell, mesh and strain | 37.75 − 37.74 | 0.01 |
| Static bulk modulus (GPa) | the potential against DFT | 37.74 × (1/1.02 − 1) | −0.74 |

A value's bar is the root of the sum of the squares of its changes, and at least one in the last place that is printed.

### The polymorph's values

| At 300 K | Value | Error bar | The bar covers | Spread among orderings |
| --- | --- | --- | --- | --- |
| Volume expansion, first order (10⁻⁶/K) | 54.8 | ±12.8 | supercell, mesh and strain; the two theories; the potential against DFT | 0.6 |
| Grüneisen parameter, αBV/Cv | 1.00 | ±0.23 | supercell, mesh and strain; the two theories; the potential against DFT | 0.01 |
| Cp (J/(K mol of atoms)) | 19.52 | ±0.16 | supercell, mesh and strain; the expansion's bar | 0.02 |
| Vibrational entropy (J/(K mol of atoms)) | 25.67 | ±0.13 | supercell, mesh and strain; the potential against DFT | 0.02 |
| Static bulk modulus (GPa) | 38.4 | ±0.4 | supercell, mesh and strain; the potential against DFT | 0.2 |
| Cp (J/(g K)) | 0.515 | ±0.004 | supercell, mesh and strain; the expansion's bar | 0.001 |
| Debye temperature of the hot limit, from the mean square frequency (K) | 850 | not calculated | nothing | 0 |

The linear expansion of ordering F1-1 at 300 K, to first order and in 10⁻⁶/K, is:

| Run | Along a | Along b | Along c | Least principal value | Middle | Greatest |
| --- | --- | --- | --- | --- | --- | --- |
| Main | 17.4 | 26.8 | 5.4 | −1.3 | 26.8 | 29.1 |
| Repeated with other settings | 12.0 | 32.9 | 3.9 | −7.1 | 29.5 | 32.9 |

As a test, six supercells were drawn from the harmonic phonons' own distribution of displacements, with zero-point motion. This is the rms force that the harmonic constants miss in them, as a share of the whole, at the first of 100, 300 and 600 K where it passes 40%. The test's supercell is smaller than the phonons', and has harmonic constants of its own. A large share need not shift an element's mean frequency much.

| T (K) | All atoms of ordering F1-1 | O | K | V | Rb | Ag | Au |
| --- | --- | --- | --- | --- | --- | --- | --- |
| 300 | 28% | 30% | 37% | 24% | 36% | 56% | 20% |
| 600 | 42% | 45% | 54% | 35% | 45% | 66% | 30% |

| T (K) | All atoms of ordering F1-2 | O | K | V | Rb | Ag | Au |
| --- | --- | --- | --- | --- | --- | --- | --- |
| 300 | 30% | 32% | 35% | 26% | 32% | 52% | 24% |
| 600 | 42% | 45% | 53% | 34% | 40% | 68% | 30% |

Each error bar is the weighted mean of the orderings' own. No bar covers anharmonicity beyond the quasi-harmonic level or the functional's error. The test against DFT enters only as overall ratios of the forces in a fixed cell, and strains nothing, so the potential's error can be far over these bars, most of all in the bulk modulus. With the force constants interpolated between the supercell's own wave vectors, ordering F1-1 has imaginary modes down to 0.20i THz, which are left out of any sum that meets them. At q = (1/8, 1/8, 0) in the conventional cell's reciprocal axes, interpolation gives 0.20i THz, and a supercell that holds that wave vector gives 0.27 THz. So that mode is an artefact of the interpolation. With the force constants interpolated between the supercell's own wave vectors, ordering F1-2 has imaginary modes down to 0.25i THz, which are left out of any sum that meets them. At q = (1/8, 1/8, 1/8) in the conventional cell's reciprocal axes, interpolation gives 0.25i THz, and a supercell that holds that wave vector gives 0.33 THz. So that mode is an artefact of the interpolation. In ordering F1-1 42% of the rms force at 600 K isn't harmonic, so its values at that temperature and above are rough. For Ag in ordering F1-1 56% of the rms force isn't harmonic at 300 K, so that element's motion is rough from there. In ordering F1-2 42% of the rms force at 600 K isn't harmonic, so its values at that temperature and above are rough. For Ag in ordering F1-2 52% of the rms force isn't harmonic at 300 K, so that element's motion is rough from there. No separate long-range electric term is added to the phonons, so the splitting of longitudinal from transverse optical modes is missing at Γ and rough near it. Values above room temperature assume that the phase survives.

## Thermal conductivity of the lattice of polymorph F1

The phonons here are calculated in the learned interatomic potential that was used for the structure search.

Phonons carry heat in two ways. Each mode travels as a particle until it is scattered, which gives κ = Σ c·v·v·τ/V from its heat capacity c, group velocity v and lifetime τ. Where branches lie closer together than their widths, heat also passes between them like a wave. That second part, the coherence, comes from the terms of the Green–Kubo formula that join two different branches at one wave vector, each weighted by a Lorentzian of their difference in frequency with the sum of their widths. It is negligible in simple crystals, but its share grows with temperature, and it can dominate in large or soft cells. Both need the modes' widths, and so the cubic part of the energy.

Polymorph F1 is an ensemble of orderings. The values are for ordering F1-1 (C2, 40 atoms) and ordering F1-2 (C2, 40 atoms), which stand for 91% and 9% of its weight at 300 K, each for itself and for any uncalculated orderings that are assigned to it. Its values are their averages with those weights, scaled to add up to one, at every temperature, and a spread is their weighted standard deviation. Each is a periodic ordering, so disorder within a crystal isn't included.

### Ordering F1-1

The structure (40 atoms in the primitive cell) is at rest in the potential, and its harmonic constants come from a supercell of 2880 atoms.

#### How anharmonic it is

Six supercells were drawn at each temperature from the harmonic phonons' own distribution of displacements, with zero-point motion and without modes under 0.3 THz. The measure is the rms of the force that the harmonic constants miss, over the rms of the whole force. The test's supercell is smaller than the phonons', and has harmonic constants of its own. Perturbation theory is taken here to be rough where that passes 0.4.

| T (K) | All atoms | O | K | V | Rb | Ag | Au |
| --- | --- | --- | --- | --- | --- | --- | --- |
| 100 | 0.178 | 0.182 | 0.250 | 0.171 | 0.202 | 0.338 | 0.218 |
| 300 | 0.280 | 0.301 | 0.366 | 0.242 | 0.360 | 0.563 | 0.202 |
| 600 | 0.416 | 0.450 | 0.544 | 0.347 | 0.454 | 0.664 | 0.296 |

#### Third-order force constants

Each atom of the primitive cell was moved by ±0.03 Å along each axis, together with each atom within 5.62 Å of it, in a supercell of 160 atoms. That took 68,904 supercells. From the force F on a third atom, Φ = −[F(+,+) − F(+,−) − F(−,+) + F(−,−)]/(4h²), where h is the step. The constants were kept for the 43,972 ordered sets of three atoms, the first in the primitive cell, that all lie within that range of one another. They should not depend on the order of the three, and averaging over the orders changed them by 0.29%. They should also sum to zero over any one atom, since moving the whole crystal costs nothing. The cut-off breaks that rule slightly, and restoring it changed them by 0.71%.

#### Widths

A mode decays into two others, or merges with one, at a rate given by the golden rule, and its width is that rate over 2π. The sum runs over a mesh of 128 wave vectors, of which 46 are distinct, with tetrahedra for the conservation of energy. Natural isotopes add a width that doesn't depend on temperature. Widths here are full widths in THz, and a lifetime is τ = 1/(2π × width). These are the optical modes at Γ. The rule fails for a mode that is wider than its frequency, and overstates the isotopes' width in a flat branch. No separate long-range electric term is added to the phonons, so the splitting of longitudinal from transverse optical modes is missing at Γ and rough near it.

| Mode | THz | Width at 100 K | 300 K | 600 K | From isotopes | Lifetime at 300 K (ps) |
| --- | --- | --- | --- | --- | --- | --- |
| 4 | 0.85 | 0.0135 | 0.0452 | 0.0916 | 0.0000 | 3.52 |
| 5 | 0.91 | 0.0132 | 0.0444 | 0.0899 | 0.0000 | 3.58 |
| 6 | 1.07 | 0.0173 | 0.0583 | 0.1181 | 0.0000 | 2.73 |
| 7 | 1.11 | 0.0157 | 0.0543 | 0.1106 | 0.0000 | 2.93 |
| 8 | 1.31 | 0.0193 | 0.0664 | 0.1350 | 0.0000 | 2.39 |
| 9 | 1.48 | 0.0214 | 0.0745 | 0.1515 | 0.0001 | 2.13 |
| 10 | 1.57 | 0.0138 | 0.0477 | 0.0971 | 0.0000 | 3.33 |
| 11 | 1.67 | 0.0380 | 0.1303 | 0.2644 | 0.0001 | 1.22 |
| 12 | 1.72 | 0.0349 | 0.1186 | 0.2405 | 0.0002 | 1.34 |
| 13 | 1.80 | 0.0195 | 0.0645 | 0.1304 | 0.0001 | 2.47 |
| 14 | 1.94 | 0.0283 | 0.0957 | 0.1939 | 0.0003 | 1.66 |
| 15 | 1.94 | 0.0277 | 0.0968 | 0.1968 | 0.0001 | 1.64 |
| 16 | 1.98 | 0.0309 | 0.1047 | 0.2122 | 0.0003 | 1.52 |
| 17 | 2.15 | 0.0429 | 0.1456 | 0.2952 | 0.0002 | 1.09 |
| 18 | 2.17 | 0.0392 | 0.1321 | 0.2678 | 0.0001 | 1.20 |
| 19 | 2.22 | 0.0274 | 0.0904 | 0.1828 | 0.0001 | 1.76 |
| 20 | 2.28 | 0.0381 | 0.1281 | 0.2595 | 0.0001 | 1.24 |
| 21 | 2.57 | 0.0309 | 0.1061 | 0.2154 | 0.0013 | 1.48 |
| 22 | 2.61 | 0.0345 | 0.1137 | 0.2300 | 0.0001 | 1.40 |
| 23 | 2.68 | 0.0410 | 0.1343 | 0.2715 | 0.0003 | 1.18 |
| 24 | 2.79 | 0.0745 | 0.2475 | 0.5012 | 0.0001 | 0.643 |
| 25 | 2.98 | 0.0700 | 0.2328 | 0.4714 | 0.0003 | 0.683 |
| 26 | 3.17 | 0.0945 | 0.3080 | 0.6223 | 0.0017 | 0.514 |
| 27 | 3.23 | 0.0803 | 0.2600 | 0.5253 | 0.0003 | 0.612 |
| 28 | 3.32 | 0.0773 | 0.2564 | 0.5199 | 0.0003 | 0.620 |
| 29 | 3.52 | 0.0585 | 0.1901 | 0.3845 | 0.0000 | 0.837 |
| 30 | 3.65 | 0.1217 | 0.3823 | 0.7700 | 0.0002 | 0.416 |
| 31 | 3.66 | 0.0936 | 0.3014 | 0.6091 | 0.0002 | 0.528 |
| 32 | 3.76 | 0.1115 | 0.3536 | 0.7130 | 0.0004 | 0.450 |
| 33 | 3.94 | 0.1317 | 0.4133 | 0.8329 | 0.0004 | 0.385 |
| 34 | 4.03 | 0.1310 | 0.4162 | 0.8408 | 0.0003 | 0.382 |
| 35 | 4.22 | 0.1043 | 0.3312 | 0.6688 | 0.0012 | 0.479 |
| 36 | 4.26 | 0.0967 | 0.3055 | 0.6164 | 0.0008 | 0.520 |
| 37 | 4.37 | 0.1196 | 0.3702 | 0.7458 | 0.0009 | 0.429 |
| 38 | 4.63 | 0.1860 | 0.5607 | 1.1254 | 0.0008 | 0.283 |
| 39 | 4.69 | 0.1254 | 0.3900 | 0.7881 | 0.0006 | 0.407 |
| 40 | 4.70 | 0.1517 | 0.4617 | 0.9277 | 0.0011 | 0.344 |
| 41 | 4.83 | 0.1837 | 0.5629 | 1.1334 | 0.0006 | 0.282 |
| 42 | 4.88 | 0.1389 | 0.4218 | 0.8487 | 0.0004 | 0.377 |
| 43 | 4.92 | 0.1251 | 0.3820 | 0.7711 | 0.0002 | 0.416 |
| 44 | 4.99 | 0.1274 | 0.3913 | 0.7883 | 0.0025 | 0.404 |
| 45 | 5.32 | 0.1496 | 0.4547 | 0.9174 | 0.0004 | 0.350 |
| 46 | 5.40 | 0.1863 | 0.5658 | 1.1393 | 0.0006 | 0.281 |
| 47 | 5.50 | 0.1884 | 0.5671 | 1.1423 | 0.0003 | 0.281 |
| 48 | 5.53 | 0.1631 | 0.4931 | 0.9936 | 0.0007 | 0.322 |
| 49 | 5.66 | 0.1574 | 0.4722 | 0.9511 | 0.0004 | 0.337 |
| 50 | 5.75 | 0.1196 | 0.3544 | 0.7128 | 0.0003 | 0.449 |
| 51 | 6.09 | 0.1165 | 0.3444 | 0.6935 | 0.0005 | 0.461 |
| 52 | 6.19 | 0.1324 | 0.3991 | 0.8071 | 0.0002 | 0.399 |
| 53 | 6.25 | 0.1037 | 0.3195 | 0.6510 | 0.0001 | 0.498 |
| 54 | 6.35 | 0.0965 | 0.2819 | 0.5666 | 0.0003 | 0.564 |
| 55 | 6.39 | 0.0893 | 0.2617 | 0.5259 | 0.0004 | 0.607 |
| 56 | 6.64 | 0.1095 | 0.3178 | 0.6407 | 0.0012 | 0.499 |
| 57 | 6.66 | 0.1083 | 0.3122 | 0.6260 | 0.0016 | 0.507 |
| 58 | 6.68 | 0.1149 | 0.3458 | 0.6985 | 0.0004 | 0.460 |
| 59 | 6.78 | 0.0811 | 0.2347 | 0.4703 | 0.0005 | 0.677 |
| 60 | 6.87 | 0.0842 | 0.2407 | 0.4823 | 0.0008 | 0.659 |
| 61 | 7.02 | 0.0756 | 0.2151 | 0.4302 | 0.0019 | 0.733 |
| 62 | 7.06 | 0.0800 | 0.2247 | 0.4491 | 0.0005 | 0.707 |
| 63 | 7.42 | 0.0982 | 0.2751 | 0.5497 | 0.0000 | 0.579 |
| 64 | 7.47 | 0.0717 | 0.2090 | 0.4211 | 0.0003 | 0.760 |
| 65 | 8.03 | 0.0867 | 0.2443 | 0.4903 | 0.0002 | 0.651 |
| 66 | 8.10 | 0.0950 | 0.2646 | 0.5302 | 0.0002 | 0.601 |
| 67 | 8.25 | 0.0870 | 0.2387 | 0.4768 | 0.0000 | 0.667 |
| 68 | 8.36 | 0.1055 | 0.2894 | 0.5790 | 0.0002 | 0.550 |
| 69 | 8.51 | 0.0776 | 0.2110 | 0.4282 | 0.0023 | 0.746 |
| 70 | 8.87 | 0.0612 | 0.1660 | 0.3390 | 0.0006 | 0.955 |
| 71 | 9.29 | 0.0722 | 0.2145 | 0.4420 | 0.0002 | 0.741 |
| 72 | 9.68 | 0.0694 | 0.2002 | 0.4076 | 0.0018 | 0.788 |
| 73 | 9.68 | 0.0582 | 0.1689 | 0.3440 | 0.0014 | 0.935 |
| 74 | 9.81 | 0.0668 | 0.1845 | 0.3729 | 0.0012 | 0.857 |
| 75 | 9.88 | 0.0543 | 0.1598 | 0.3268 | 0.0018 | 0.985 |
| 76 | 10.13 | 0.0644 | 0.1734 | 0.3484 | 0.0008 | 0.914 |
| 77 | 10.23 | 0.0455 | 0.1391 | 0.2865 | 0.0025 | 1.12 |
| 78 | 10.42 | 0.1153 | 0.2821 | 0.5566 | 0.0012 | 0.562 |
| 79 | 10.47 | 0.1185 | 0.2729 | 0.5308 | 0.0009 | 0.581 |
| 80 | 10.51 | 0.0683 | 0.1772 | 0.3543 | 0.0007 | 0.895 |
| 81 | 10.59 | 0.0389 | 0.1263 | 0.2622 | 0.0002 | 1.26 |
| 82 | 10.65 | 0.0537 | 0.1684 | 0.3491 | 0.0003 | 0.943 |
| 83 | 10.81 | 0.0800 | 0.2032 | 0.4050 | 0.0023 | 0.775 |
| 84 | 11.16 | 0.1024 | 0.2350 | 0.4584 | 0.0032 | 0.668 |
| 85 | 11.26 | 0.0876 | 0.2070 | 0.4058 | 0.0033 | 0.757 |
| 86 | 11.30 | 0.1145 | 0.2630 | 0.5127 | 0.0008 | 0.603 |
| 87 | 14.37 | 0.1557 | 0.3731 | 0.7359 | 0.0027 | 0.424 |
| 88 | 14.83 | 0.1220 | 0.2775 | 0.5419 | 0.0000 | 0.573 |
| 89 | 15.27 | 0.1590 | 0.3315 | 0.6352 | 0.0017 | 0.478 |
| 90 | 15.46 | 0.1456 | 0.2959 | 0.5654 | 0.0007 | 0.537 |
| 91 | 15.77 | 0.1411 | 0.2864 | 0.5455 | 0.0029 | 0.550 |
| 92 | 15.89 | 0.1197 | 0.2361 | 0.4483 | 0.0015 | 0.670 |
| 93 | 16.15 | 0.1484 | 0.2874 | 0.5433 | 0.0088 | 0.537 |
| 94 | 16.31 | 0.1038 | 0.2324 | 0.4614 | 0.0129 | 0.649 |
| 95 | 16.36 | 0.0939 | 0.2376 | 0.4923 | 0.0025 | 0.663 |
| 96 | 16.68 | 0.1397 | 0.2835 | 0.5418 | 0.0000 | 0.561 |
| 97 | 19.20 | 0.0794 | 0.2308 | 0.4864 | 0.0006 | 0.688 |
| 98 | 19.28 | 0.0841 | 0.2509 | 0.5308 | 0.0019 | 0.630 |
| 99 | 22.46 | 0.0733 | 0.1534 | 0.2939 | 0.0020 | 1.02 |
| 100 | 22.86 | 0.0681 | 0.1553 | 0.3030 | 0.0011 | 1.02 |
| 101 | 24.02 | 0.0559 | 0.1375 | 0.2694 | 0.0020 | 1.14 |
| 102 | 24.40 | 0.0512 | 0.1081 | 0.2056 | 0.0052 | 1.40 |
| 103 | 24.81 | 0.0937 | 0.1716 | 0.3147 | 0.0037 | 0.908 |
| 104 | 25.13 | 0.1103 | 0.2051 | 0.3769 | 0.0089 | 0.744 |
| 105 | 25.39 | 0.0982 | 0.1758 | 0.3187 | 0.0062 | 0.874 |
| 106 | 25.43 | 0.1119 | 0.2005 | 0.3629 | 0.0079 | 0.764 |
| 107 | 27.41 | 0.0481 | 0.0883 | 0.1601 | 0.0084 | 1.65 |
| 108 | 27.52 | 0.0429 | 0.0782 | 0.1416 | 0.0173 | 1.67 |
| 109 | 27.59 | 0.0314 | 0.0678 | 0.1281 | 0.0091 | 2.07 |
| 110 | 27.68 | 0.0210 | 0.0457 | 0.0865 | 0.0058 | 3.09 |
| 111 | 27.90 | 0.0226 | 0.0464 | 0.0865 | 0.0006 | 3.39 |
| 112 | 27.97 | 0.0172 | 0.0358 | 0.0669 | 0.0005 | 4.38 |
| 113 | 28.00 | 0.0142 | 0.0328 | 0.0627 | 0.0017 | 4.62 |
| 114 | 28.15 | 0.0147 | 0.0311 | 0.0582 | 0.0150 | 3.45 |
| 115 | 28.31 | 0.0312 | 0.0559 | 0.1000 | 0.0186 | 2.14 |
| 116 | 28.43 | 0.0298 | 0.0549 | 0.0992 | 0.0126 | 2.36 |
| 117 | 28.53 | 0.0168 | 0.0340 | 0.0628 | 0.0080 | 3.79 |
| 118 | 28.63 | 0.0261 | 0.0560 | 0.1048 | 0.0078 | 2.49 |
| 119 | 29.10 | 0.0268 | 0.0514 | 0.0942 | 0.0176 | 2.31 |
| 120 | 29.61 | 0.0308 | 0.0514 | 0.0900 | 0.0020 | 2.98 |

Over the whole mesh at 300 K, with the branches numbered by frequency and the means weighted by heat capacity:

| Branch | Mean THz | Heat capacity (kJ/(m³ K)) | Mean speed (km/s) | Mean width (THz) | Particle conductivity (mW/(m K)) |
| --- | --- | --- | --- | --- | --- |
| 1 | 0.80 | 22.5 | 0.893 | 0.0437 | 65.3 |
| 2 | 0.96 | 22.5 | 0.983 | 0.0561 | 57.8 |
| 3 | 1.08 | 22.5 | 0.836 | 0.0675 | 30.1 |
| 4 | 1.17 | 22.7 | 0.727 | 0.0694 | 15.2 |
| 5 | 1.27 | 22.7 | 0.758 | 0.0705 | 17.0 |
| 6 | 1.36 | 22.6 | 0.616 | 0.0781 | 8.7 |
| 7 | 1.45 | 22.6 | 0.642 | 0.0765 | 9.7 |
| 8 | 1.57 | 22.6 | 0.640 | 0.0910 | 7.4 |
| 9 | 1.67 | 22.6 | 0.684 | 0.0974 | 7.9 |
| 10 | 1.76 | 22.6 | 0.622 | 0.1053 | 5.9 |
| 11 | 1.88 | 22.6 | 0.518 | 0.1209 | 3.9 |
| 12 | 1.96 | 22.5 | 0.568 | 0.1292 | 4.0 |
| 13 | 2.03 | 22.5 | 0.559 | 0.1285 | 3.7 |
| 14 | 2.09 | 22.5 | 0.570 | 0.1349 | 3.7 |
| 15 | 2.18 | 22.5 | 0.656 | 0.1469 | 4.7 |
| 16 | 2.26 | 22.5 | 0.635 | 0.1590 | 4.3 |
| 17 | 2.34 | 22.5 | 0.678 | 0.1665 | 4.6 |
| 18 | 2.40 | 22.5 | 0.617 | 0.1769 | 3.5 |
| 19 | 2.48 | 22.4 | 0.624 | 0.1719 | 3.6 |
| 20 | 2.56 | 22.4 | 0.600 | 0.1641 | 4.0 |
| 21 | 2.65 | 22.4 | 0.482 | 0.1726 | 2.3 |
| 22 | 2.74 | 22.4 | 0.363 | 0.1872 | 1.1 |
| 23 | 2.83 | 22.4 | 0.499 | 0.1790 | 2.2 |
| 24 | 2.94 | 22.3 | 0.448 | 0.2214 | 1.5 |
| 25 | 3.07 | 22.3 | 0.350 | 0.2511 | 0.8 |
| 26 | 3.14 | 22.3 | 0.403 | 0.2356 | 1.2 |
| 27 | 3.23 | 22.2 | 0.330 | 0.2688 | 0.7 |
| 28 | 3.34 | 22.2 | 0.430 | 0.2602 | 1.1 |
| 29 | 3.45 | 22.2 | 0.451 | 0.2726 | 1.2 |
| 30 | 3.55 | 22.1 | 0.495 | 0.3111 | 1.2 |
| 31 | 3.66 | 22.1 | 0.425 | 0.3335 | 0.8 |
| 32 | 3.77 | 22.1 | 0.569 | 0.3301 | 1.4 |
| 33 | 3.90 | 22.0 | 0.508 | 0.3273 | 1.2 |
| 34 | 3.99 | 22.0 | 0.467 | 0.3214 | 1.0 |
| 35 | 4.08 | 21.9 | 0.486 | 0.3119 | 1.1 |
| 36 | 4.16 | 21.9 | 0.479 | 0.3085 | 1.1 |
| 37 | 4.28 | 21.9 | 0.482 | 0.3221 | 1.0 |
| 38 | 4.39 | 21.8 | 0.536 | 0.3465 | 1.1 |
| 39 | 4.47 | 21.8 | 0.529 | 0.3382 | 1.1 |
| 40 | 4.59 | 21.7 | 0.436 | 0.3361 | 0.9 |
| 41 | 4.67 | 21.7 | 0.518 | 0.3695 | 1.1 |
| 42 | 4.76 | 21.7 | 0.460 | 0.3559 | 1.0 |
| 43 | 4.89 | 21.6 | 0.528 | 0.3565 | 1.3 |
| 44 | 4.98 | 21.6 | 0.397 | 0.3382 | 0.8 |
| 45 | 5.12 | 21.5 | 0.546 | 0.3789 | 1.2 |
| 46 | 5.24 | 21.4 | 0.498 | 0.3835 | 1.0 |
| 47 | 5.36 | 21.4 | 0.523 | 0.3990 | 1.1 |
| 48 | 5.47 | 21.3 | 0.571 | 0.3949 | 1.6 |
| 49 | 5.59 | 21.3 | 0.610 | 0.4203 | 1.7 |
| 50 | 5.71 | 21.2 | 0.850 | 0.3834 | 3.7 |
| 51 | 5.83 | 21.2 | 0.628 | 0.3626 | 2.1 |
| 52 | 5.99 | 21.1 | 0.582 | 0.3359 | 1.5 |
| 53 | 6.11 | 21.0 | 0.490 | 0.2967 | 1.2 |
| 54 | 6.37 | 20.9 | 0.412 | 0.2648 | 1.1 |
| 55 | 6.47 | 20.8 | 0.408 | 0.2593 | 0.9 |
| 56 | 6.59 | 20.7 | 0.376 | 0.2681 | 0.8 |
| 57 | 6.68 | 20.7 | 0.338 | 0.2695 | 0.7 |
| 58 | 6.76 | 20.6 | 0.318 | 0.2749 | 0.5 |
| 59 | 6.84 | 20.6 | 0.388 | 0.2715 | 1.0 |
| 60 | 6.93 | 20.5 | 0.322 | 0.2594 | 0.6 |
| 61 | 7.02 | 20.5 | 0.194 | 0.2548 | 0.2 |
| 62 | 7.10 | 20.4 | 0.221 | 0.2492 | 0.3 |
| 63 | 7.22 | 20.4 | 0.376 | 0.2812 | 0.8 |
| 64 | 7.32 | 20.3 | 0.358 | 0.2895 | 0.7 |
| 65 | 7.64 | 20.1 | 1.028 | 0.2777 | 5.5 |
| 66 | 7.80 | 20.0 | 1.208 | 0.3098 | 7.1 |
| 67 | 8.48 | 19.5 | 0.176 | 0.2152 | 0.2 |
| 68 | 8.61 | 19.5 | 0.376 | 0.2159 | 1.1 |
| 69 | 8.89 | 19.3 | 1.515 | 0.2101 | 16.2 |
| 70 | 9.05 | 19.1 | 1.740 | 0.2121 | 19.5 |
| 71 | 9.48 | 18.8 | 0.605 | 0.1946 | 2.7 |
| 72 | 9.66 | 18.7 | 0.409 | 0.1838 | 1.3 |
| 73 | 9.79 | 18.6 | 0.295 | 0.1849 | 0.6 |
| 74 | 9.90 | 18.5 | 0.275 | 0.1731 | 0.5 |
| 75 | 9.97 | 18.5 | 0.380 | 0.1602 | 1.1 |
| 76 | 10.12 | 18.4 | 0.431 | 0.1657 | 1.4 |
| 77 | 10.24 | 18.3 | 0.237 | 0.1639 | 0.4 |
| 78 | 10.34 | 18.2 | 0.299 | 0.1713 | 0.7 |
| 79 | 10.40 | 18.1 | 0.334 | 0.1707 | 0.8 |
| 80 | 10.46 | 18.1 | 0.426 | 0.1714 | 1.3 |
| 81 | 10.73 | 17.9 | 0.538 | 0.2171 | 1.5 |
| 82 | 10.79 | 17.8 | 0.540 | 0.2244 | 1.5 |
| 83 | 10.92 | 17.7 | 0.361 | 0.2274 | 0.7 |
| 84 | 11.07 | 17.6 | 0.284 | 0.2326 | 0.4 |
| 85 | 11.15 | 17.6 | 0.333 | 0.2288 | 0.6 |
| 86 | 11.23 | 17.5 | 0.325 | 0.2180 | 0.5 |
| 87 | 14.40 | 14.9 | 0.147 | 0.3594 | 0.1 |
| 88 | 14.78 | 14.6 | 0.084 | 0.2971 | 0.0 |
| 89 | 15.21 | 14.2 | 0.417 | 0.3535 | 0.5 |
| 90 | 15.56 | 13.9 | 0.586 | 0.3028 | 1.2 |
| 91 | 15.78 | 13.7 | 0.231 | 0.2749 | 0.2 |
| 92 | 15.95 | 13.6 | 0.312 | 0.2664 | 0.3 |
| 93 | 16.17 | 13.4 | 0.263 | 0.2810 | 0.2 |
| 94 | 16.29 | 13.3 | 0.275 | 0.2563 | 0.3 |
| 95 | 16.42 | 13.2 | 0.191 | 0.2670 | 0.1 |
| 96 | 16.62 | 13.0 | 0.188 | 0.2775 | 0.1 |
| 97 | 19.82 | 10.4 | 2.889 | 0.2452 | 26.1 |
| 98 | 20.20 | 10.1 | 4.685 | 0.2304 | 87.9 |
| 99 | 22.13 | 8.8 | 3.828 | 0.1921 | 54.3 |
| 100 | 22.76 | 8.3 | 3.584 | 0.1853 | 41.5 |
| 101 | 23.66 | 7.7 | 1.611 | 0.1438 | 17.6 |
| 102 | 24.31 | 7.3 | 1.176 | 0.1301 | 5.6 |
| 103 | 24.68 | 7.1 | 1.271 | 0.1919 | 6.0 |
| 104 | 25.01 | 6.9 | 0.671 | 0.2802 | 0.9 |
| 105 | 25.21 | 6.8 | 0.675 | 0.2256 | 1.1 |
| 106 | 25.58 | 6.6 | 1.548 | 0.2261 | 8.3 |
| 107 | 27.23 | 5.7 | 0.700 | 0.0853 | 2.5 |
| 108 | 27.39 | 5.6 | 0.767 | 0.0784 | 3.2 |
| 109 | 27.51 | 5.5 | 0.795 | 0.0759 | 3.1 |
| 110 | 27.76 | 5.4 | 0.324 | 0.0933 | 0.5 |
| 111 | 27.81 | 5.4 | 0.235 | 0.0881 | 0.3 |
| 112 | 28.10 | 5.2 | 0.336 | 0.0573 | 0.8 |
| 113 | 28.21 | 5.2 | 0.315 | 0.0652 | 0.6 |
| 114 | 28.33 | 5.1 | 0.329 | 0.0638 | 0.7 |
| 115 | 28.46 | 5.1 | 0.277 | 0.0696 | 0.5 |
| 116 | 28.63 | 5.0 | 0.485 | 0.0618 | 1.5 |
| 117 | 28.75 | 4.9 | 0.444 | 0.0673 | 0.9 |
| 118 | 29.12 | 4.8 | 0.940 | 0.0720 | 5.7 |
| 119 | 29.47 | 4.6 | 0.689 | 0.0825 | 2.1 |
| 120 | 30.07 | 4.4 | 1.239 | 0.0752 | 8.0 |

The heat capacity comes to 2.09 MJ/(m³ K), and the last column to 0.664 W/(m K). The mean mode moves at 0.59 km/s and has a width of 0.23 THz, against a mean spacing between branches of 30.52/120 = 0.25 THz. Weighted by the particle conductivity, the median speed is 2.13 km/s, the median lifetime 0.94 ps and the median mean free path 3.6 nm.

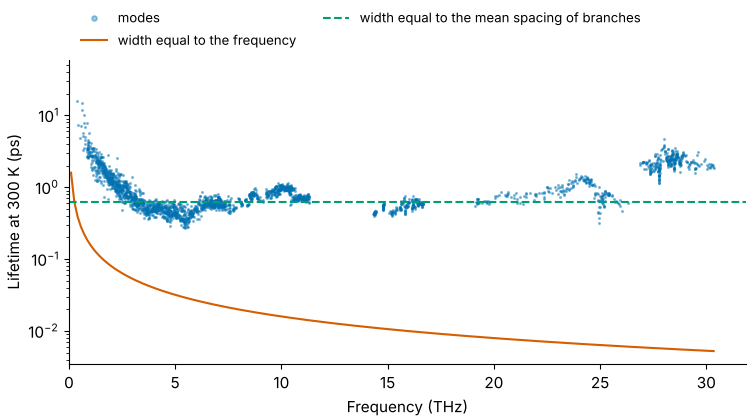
The lifetimes at 300 K of 2,500 modes of ordering F1-1, picked at random from the mesh's distinct wave vectors. Modes below the dashed line overlap their neighbours, as do some above it where branches crowd. Below the solid line a mode would hardly oscillate, and none of those drawn lies there.

#### The conductivity

Conductivities are in W/(m K). x, y and z are the Cartesian axes in which the conventional cell's unit vectors are a = (1.000, 0.000, 0.000), b = (0.000, 1.000, 0.000), c = (−0.181, 0.000, 0.983).

| T (K) | xx | yy | zz | yz | xz | xy | Mean as particles | Mean between branches | Mean in total | Width ÷ frequency, capped at 100%, mean by heat capacity |
| --- | --- | --- | --- | --- | --- | --- | --- | --- | --- | --- |
| 50 | 2.793 | 2.667 | 1.706 | 0.000 | 0.206 | 0.000 | 2.304 | 0.085 | 2.389 | 0.8% |
| 100 | 1.393 | 1.274 | 1.238 | 0.000 | 0.001 | 0.000 | 1.051 | 0.251 | 1.302 | 1.9% |
| 150 | 1.088 | 0.981 | 1.336 | 0.000 | −0.076 | 0.000 | 0.778 | 0.357 | 1.135 | 2.8% |
| 200 | 0.993 | 0.885 | 1.520 | 0.000 | −0.126 | 0.000 | 0.702 | 0.431 | 1.133 | 3.5% |
| 300 | 0.969 | 0.838 | 1.766 | 0.000 | −0.174 | 0.000 | 0.664 | 0.527 | 1.191 | 4.9% |
| 400 | 0.968 | 0.825 | 1.806 | 0.000 | −0.182 | 0.000 | 0.618 | 0.582 | 1.199 | 6.2% |
| 500 | 0.955 | 0.813 | 1.755 | 0.000 | −0.177 | 0.000 | 0.560 | 0.614 | 1.174 | 7.4% |
| 600 | 0.935 | 0.802 | 1.679 | 0.000 | −0.167 | 0.000 | 0.504 | 0.635 | 1.139 | 8.7% |
| 750 | 0.904 | 0.788 | 1.565 | 0.000 | −0.151 | 0.000 | 0.432 | 0.654 | 1.086 | 10.7% |
| 900 | 0.877 | 0.779 | 1.467 | 0.000 | −0.138 | 0.000 | 0.374 | 0.667 | 1.041 | 12.7% |

At 300 K the principal values are 0.838, 0.933 and 1.80, and the terms between branches give 44% of the mean. From 300 to 600 K the mean goes as T to the power −0.06, where particles with a classical heat capacity would give −1. The value at 50 K hangs on few modes, and is the least sure.

With the heat capacity C, the mean conductivity gives the diffusivity κ/C, which sets how fast a change of temperature spreads, and the effusivity √(κC), which sets how much heat a surface takes up.

| T (K) | κ (W/(m K)) | C (MJ/(m³ K)) | Diffusivity (mm²/s) | Effusivity (W √s/(m² K)) |
| --- | --- | --- | --- | --- |
| 100 | 1.30 | 1.18 | 1.11 | 1240 |
| 300 | 1.19 | 2.09 | 0.569 | 1580 |
| 600 | 1.14 | 2.50 | 0.456 | 1690 |

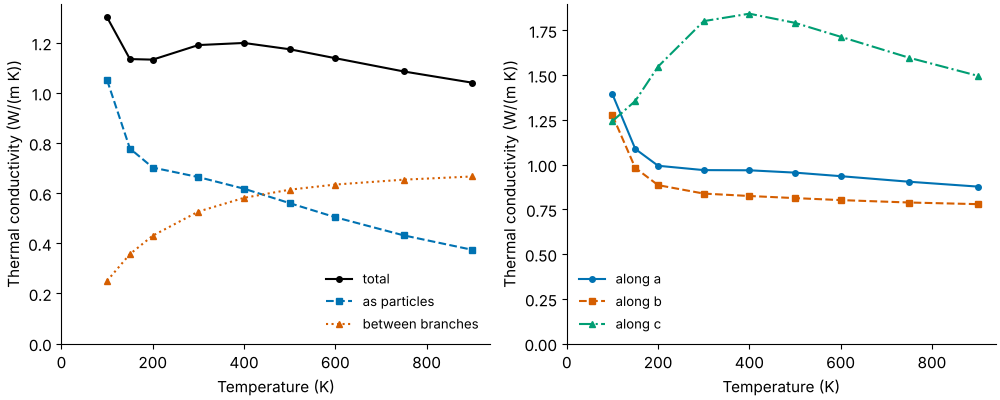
The lattice's thermal conductivity of ordering F1-1, from the first run (on a mesh, with Lorentzian lines), as the mean over directions with its two parts (left), and in total along the conventional cell's axes (right).

#### Which phonons carry it

| Frequency (THz) | Particle conductivity at 300 K (mW/(m K)) |
| --- | --- |
| 0.00 to 1.53 | 206.3 |
| 1.53 to 3.05 | 65.7 |
| 3.05 to 4.58 | 16.6 |
| 4.58 to 6.10 | 18.7 |
| 6.10 to 7.63 | 13.3 |
| 7.63 to 9.16 | 42.0 |
| 9.16 to 10.68 | 14.6 |
| 10.68 to 12.21 | 4.4 |
| 12.21 to 13.74 | 0.0 |
| 13.74 to 15.26 | 0.5 |
| 15.26 to 16.79 | 2.6 |
| 16.79 to 18.31 | 0.0 |
| 18.31 to 19.84 | 22.7 |
| 19.84 to 21.37 | 75.3 |
| 21.37 to 22.89 | 89.5 |
| 22.89 to 24.42 | 45.3 |
| 24.42 to 25.95 | 16.4 |
| 25.95 to 27.47 | 6.9 |
| 27.47 to 29.00 | 9.3 |
| 29.00 to 30.52 | 14.2 |

| Mean free path up to (nm) | Share of the particle conductivity |
| --- | --- |
| 0.24 | 1.5% |
| 0.48 | 7.0% |
| 0.96 | 15.7% |
| 1.9 | 30.0% |
| 3.9 | 52.9% |
| 7.7 | 70.6% |
| 15 | 83.9% |

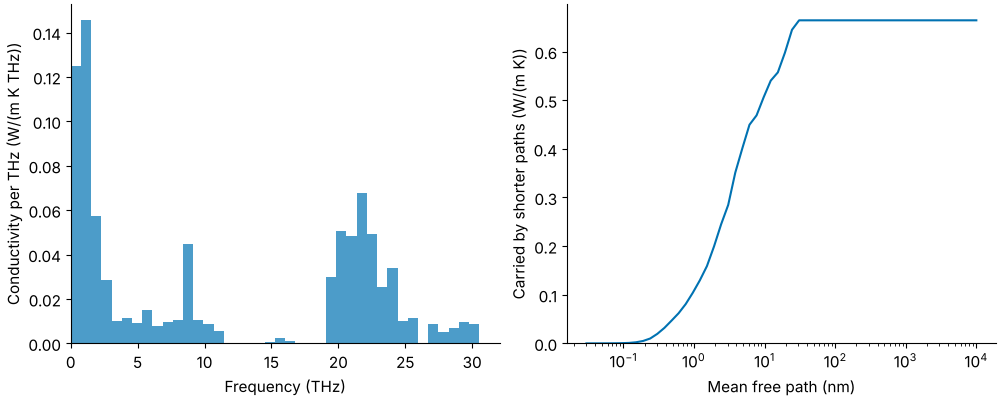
Which phonons of ordering F1-1 carry the particle part of the conductivity at 300 K, by frequency (left) and accumulated over mean free path (right). Half of it comes from under 8.8 THz, and half from paths shorter than 3.6 nm.

Walls a distance L apart add a rate of about v/L to each mode. This is the mean conductivity with them, taking the terms between branches as unchanged, beside that of an isotopically pure crystal.

| T (K) | Large crystal | L = 10 nm | L = 30 nm | L = 100 nm | L = 1,000 nm | No isotopes |
| --- | --- | --- | --- | --- | --- | --- |
| 100 | 1.30 | 0.728 | 0.922 | 1.11 | 1.27 | 1.30 |
| 300 | 1.19 | 0.983 | 1.09 | 1.15 | 1.19 | 1.20 |
| 600 | 1.14 | 1.03 | 1.09 | 1.12 | 1.14 | 1.15 |

#### Convergence

At 300 K, as means over directions in W/(m K):

| Run | Wave vectors | Range of the constants (Å) | As particles | Between branches | Total |
| --- | --- | --- | --- | --- | --- |
| Main | 128 | 5.62 | 0.664 | 0.527 | 1.191 |
| Coarser mesh | 54 | 5.62 | 0.625 | 0.493 | 1.118 |
| Coarser mesh and shorter range | 54 | 4.60 | 0.571 | 0.499 | 1.070 |

The bar below also uses the test against r²SCAN+rVV10 that was made for the thermal expansion, in which the potential's harmonic forces were 1.01 times DFT's, and its anharmonic ones 1.00 times.

The runs' differences give an error bar on the mean at 300 K. Where the finer mesh gives more, what a mesh misses is taken to go as its spacing. The particle part goes as the harmonic constants to the power 3.5, over the square of the cubic ones, and the coherence roughly as the root of the harmonic ones. Scaling each set to match DFT's forces gives the last two rows.

| Source | Arithmetic | Change (W/(m K)) |
| --- | --- | --- |
| Mesh, carried on to an endless one | (1.191 − 1.118)/(∛(128/54) − 1) | 0.219 |
| Range of the constants | 1.070 − 1.118 | −0.048 |
| The potential against DFT, in the particle part | 0.664 × (1.00²/1.01^3.5 − 1) | −0.023 |
| The potential against DFT, in the coherence | 0.527 × (1/√1.01 − 1) | −0.003 |

The root of the sum of their squares is 0.225 W/(m K).

A finite mesh misses the longest sound waves, and relaxation times treat collisions that keep the crystal momentum as if they resisted the flow. Both tend to make the value too low, and leaving out four-phonon scattering and defects makes it too high.

### Ordering F1-2

The structure (40 atoms in the primitive cell) is at rest in the potential, and its harmonic constants come from a supercell of 2680 atoms.

#### How anharmonic it is

Six supercells were drawn at each temperature from the harmonic phonons' own distribution of displacements, with zero-point motion and without modes under 0.3 THz. The measure is the rms of the force that the harmonic constants miss, over the rms of the whole force. The test's supercell is smaller than the phonons', and has harmonic constants of its own. Perturbation theory is taken here to be rough where that passes 0.4.

| T (K) | All atoms | O | K | V | Rb | Ag | Au |
| --- | --- | --- | --- | --- | --- | --- | --- |
| 100 | 0.186 | 0.192 | 0.228 | 0.177 | 0.219 | 0.308 | 0.199 |
| 300 | 0.296 | 0.324 | 0.347 | 0.257 | 0.318 | 0.521 | 0.237 |
| 600 | 0.416 | 0.451 | 0.529 | 0.342 | 0.402 | 0.680 | 0.304 |

#### Third-order force constants

Each atom of the primitive cell was moved by ±0.03 Å along each axis, together with each atom within 5.33 Å of it, in a supercell of 160 atoms. That took 60,768 supercells. From the force F on a third atom, Φ = −[F(+,+) − F(+,−) − F(−,+) + F(−,−)]/(4h²), where h is the step. The constants were kept for the 34,012 ordered sets of three atoms, the first in the primitive cell, that all lie within that range of one another. They should not depend on the order of the three, and averaging over the orders changed them by 0.30%. They should also sum to zero over any one atom, since moving the whole crystal costs nothing. The cut-off breaks that rule slightly, and restoring it changed them by 0.76%.

#### Widths

A mode decays into two others, or merges with one, at a rate given by the golden rule, and its width is that rate over 2π. The sum runs over a mesh of 128 wave vectors, of which 46 are distinct, with tetrahedra for the conservation of energy. Natural isotopes add a width that doesn't depend on temperature. Widths here are full widths in THz, and a lifetime is τ = 1/(2π × width). These are the optical modes at Γ. The rule fails for a mode that is wider than its frequency, and overstates the isotopes' width in a flat branch. No separate long-range electric term is added to the phonons, so the splitting of longitudinal from transverse optical modes is missing at Γ and rough near it.

| Mode | THz | Width at 100 K | 300 K | 600 K | From isotopes | Lifetime at 300 K (ps) |
| --- | --- | --- | --- | --- | --- | --- |
| 4 | 0.81 | 0.0169 | 0.0561 | 0.1136 | 0.0000 | 2.84 |
| 5 | 0.90 | 0.0134 | 0.0454 | 0.0921 | 0.0000 | 3.50 |
| 6 | 0.99 | 0.0143 | 0.0484 | 0.0981 | 0.0000 | 3.29 |
| 7 | 1.22 | 0.0233 | 0.0810 | 0.1646 | 0.0000 | 1.97 |
| 8 | 1.31 | 0.0209 | 0.0712 | 0.1446 | 0.0000 | 2.23 |
| 9 | 1.38 | 0.0182 | 0.0627 | 0.1274 | 0.0001 | 2.54 |
| 10 | 1.61 | 0.0215 | 0.0731 | 0.1483 | 0.0000 | 2.18 |
| 11 | 1.71 | 0.0332 | 0.1118 | 0.2265 | 0.0003 | 1.42 |
| 12 | 1.73 | 0.0386 | 0.1292 | 0.2615 | 0.0001 | 1.23 |
| 13 | 1.78 | 0.0340 | 0.1086 | 0.2188 | 0.0000 | 1.46 |
| 14 | 1.89 | 0.0332 | 0.1112 | 0.2251 | 0.0003 | 1.43 |
| 15 | 1.92 | 0.0364 | 0.1244 | 0.2524 | 0.0001 | 1.28 |
| 16 | 1.96 | 0.0440 | 0.1475 | 0.2986 | 0.0003 | 1.08 |
| 17 | 2.10 | 0.0408 | 0.1347 | 0.2722 | 0.0002 | 1.18 |
| 18 | 2.13 | 0.0443 | 0.1500 | 0.3040 | 0.0002 | 1.06 |
| 19 | 2.27 | 0.0486 | 0.1615 | 0.3268 | 0.0000 | 0.985 |
| 20 | 2.43 | 0.0392 | 0.1241 | 0.2499 | 0.0001 | 1.28 |
| 21 | 2.64 | 0.0326 | 0.1040 | 0.2097 | 0.0001 | 1.53 |
| 22 | 2.66 | 0.0536 | 0.1744 | 0.3522 | 0.0003 | 0.911 |
| 23 | 2.77 | 0.0614 | 0.2049 | 0.4152 | 0.0002 | 0.776 |
| 24 | 2.77 | 0.0686 | 0.2269 | 0.4593 | 0.0002 | 0.701 |
| 25 | 2.94 | 0.0680 | 0.2235 | 0.4521 | 0.0002 | 0.712 |
| 26 | 3.11 | 0.1026 | 0.3273 | 0.6597 | 0.0007 | 0.485 |
| 27 | 3.21 | 0.0897 | 0.2890 | 0.5834 | 0.0024 | 0.546 |
| 28 | 3.29 | 0.0927 | 0.3024 | 0.6118 | 0.0002 | 0.526 |
| 29 | 3.46 | 0.0644 | 0.2099 | 0.4248 | 0.0003 | 0.757 |
| 30 | 3.55 | 0.1321 | 0.4141 | 0.8336 | 0.0003 | 0.384 |
| 31 | 3.66 | 0.0836 | 0.2664 | 0.5377 | 0.0003 | 0.597 |
| 32 | 3.76 | 0.1113 | 0.3574 | 0.7220 | 0.0004 | 0.445 |
| 33 | 3.81 | 0.1498 | 0.4654 | 0.9364 | 0.0002 | 0.342 |
| 34 | 4.05 | 0.1423 | 0.4467 | 0.9009 | 0.0004 | 0.356 |
| 35 | 4.16 | 0.1383 | 0.4309 | 0.8676 | 0.0009 | 0.369 |
| 36 | 4.22 | 0.1132 | 0.3601 | 0.7270 | 0.0026 | 0.439 |
| 37 | 4.27 | 0.0925 | 0.2882 | 0.5807 | 0.0012 | 0.550 |
| 38 | 4.39 | 0.1704 | 0.5176 | 1.0393 | 0.0003 | 0.307 |
| 39 | 4.61 | 0.1883 | 0.5721 | 1.1497 | 0.0016 | 0.277 |
| 40 | 4.67 | 0.1443 | 0.4360 | 0.8758 | 0.0003 | 0.365 |
| 41 | 4.78 | 0.1827 | 0.5473 | 1.0988 | 0.0001 | 0.291 |
| 42 | 4.81 | 0.1308 | 0.4086 | 0.8252 | 0.0004 | 0.389 |
| 43 | 4.94 | 0.2212 | 0.6641 | 1.3340 | 0.0018 | 0.239 |
| 44 | 4.99 | 0.1594 | 0.4821 | 0.9688 | 0.0021 | 0.329 |
| 45 | 5.26 | 0.1717 | 0.5174 | 1.0428 | 0.0003 | 0.307 |
| 46 | 5.46 | 0.1983 | 0.6030 | 1.2153 | 0.0005 | 0.264 |
| 47 | 5.57 | 0.1575 | 0.4862 | 0.9838 | 0.0003 | 0.327 |
| 48 | 5.62 | 0.1770 | 0.5296 | 1.0660 | 0.0005 | 0.300 |
| 49 | 5.63 | 0.1719 | 0.5123 | 1.0303 | 0.0004 | 0.310 |
| 50 | 5.73 | 0.1287 | 0.3889 | 0.7834 | 0.0003 | 0.409 |
| 51 | 6.12 | 0.1233 | 0.3779 | 0.7700 | 0.0003 | 0.421 |
| 52 | 6.12 | 0.1522 | 0.4534 | 0.9141 | 0.0004 | 0.351 |
| 53 | 6.22 | 0.1024 | 0.3059 | 0.6181 | 0.0001 | 0.520 |
| 54 | 6.31 | 0.0741 | 0.2254 | 0.4568 | 0.0003 | 0.705 |
| 55 | 6.43 | 0.0854 | 0.2547 | 0.5145 | 0.0005 | 0.624 |
| 56 | 6.59 | 0.1071 | 0.3072 | 0.6157 | 0.0006 | 0.517 |
| 57 | 6.63 | 0.0970 | 0.2789 | 0.5592 | 0.0015 | 0.568 |
| 58 | 6.67 | 0.1142 | 0.3324 | 0.6681 | 0.0005 | 0.478 |
| 59 | 6.80 | 0.0998 | 0.2856 | 0.5714 | 0.0007 | 0.556 |
| 60 | 6.83 | 0.0807 | 0.2314 | 0.4636 | 0.0009 | 0.685 |
| 61 | 7.05 | 0.0754 | 0.2218 | 0.4460 | 0.0001 | 0.717 |
| 62 | 7.05 | 0.0636 | 0.1818 | 0.3645 | 0.0001 | 0.875 |
| 63 | 7.41 | 0.0816 | 0.2333 | 0.4680 | 0.0002 | 0.682 |
| 64 | 7.49 | 0.0895 | 0.2562 | 0.5136 | 0.0005 | 0.620 |
| 65 | 8.03 | 0.0848 | 0.2378 | 0.4777 | 0.0002 | 0.669 |
| 66 | 8.11 | 0.0940 | 0.2631 | 0.5287 | 0.0001 | 0.605 |
| 67 | 8.18 | 0.0915 | 0.2492 | 0.4995 | 0.0000 | 0.639 |
| 68 | 8.36 | 0.0988 | 0.2737 | 0.5482 | 0.0003 | 0.581 |
| 69 | 8.39 | 0.0914 | 0.2457 | 0.4953 | 0.0012 | 0.645 |
| 70 | 8.77 | 0.0948 | 0.2438 | 0.4905 | 0.0004 | 0.652 |
| 71 | 9.27 | 0.0712 | 0.2185 | 0.4517 | 0.0003 | 0.727 |
| 72 | 9.69 | 0.0667 | 0.1953 | 0.3990 | 0.0015 | 0.809 |
| 73 | 9.71 | 0.0516 | 0.1604 | 0.3316 | 0.0006 | 0.989 |
| 74 | 9.74 | 0.0598 | 0.1618 | 0.3256 | 0.0013 | 0.976 |
| 75 | 9.78 | 0.0572 | 0.1495 | 0.2983 | 0.0016 | 1.05 |
| 76 | 10.14 | 0.0625 | 0.1690 | 0.3392 | 0.0006 | 0.939 |
| 77 | 10.28 | 0.0460 | 0.1394 | 0.2865 | 0.0033 | 1.11 |
| 78 | 10.40 | 0.1053 | 0.2560 | 0.5043 | 0.0014 | 0.619 |
| 79 | 10.50 | 0.1022 | 0.2384 | 0.4645 | 0.0010 | 0.665 |
| 80 | 10.53 | 0.0625 | 0.1735 | 0.3508 | 0.0004 | 0.915 |
| 81 | 10.59 | 0.0588 | 0.1855 | 0.3841 | 0.0002 | 0.857 |
| 82 | 10.61 | 0.0391 | 0.1206 | 0.2488 | 0.0004 | 1.32 |
| 83 | 10.82 | 0.0697 | 0.1766 | 0.3519 | 0.0021 | 0.890 |
| 84 | 11.17 | 0.1135 | 0.2628 | 0.5132 | 0.0054 | 0.593 |
| 85 | 11.27 | 0.1117 | 0.2578 | 0.5031 | 0.0019 | 0.613 |
| 86 | 11.30 | 0.0881 | 0.2035 | 0.3971 | 0.0044 | 0.766 |
| 87 | 14.36 | 0.1670 | 0.3984 | 0.7856 | 0.0029 | 0.397 |
| 88 | 14.81 | 0.1106 | 0.2586 | 0.5078 | 0.0001 | 0.615 |
| 89 | 15.26 | 0.1556 | 0.3294 | 0.6334 | 0.0024 | 0.480 |
| 90 | 15.51 | 0.1427 | 0.2927 | 0.5603 | 0.0013 | 0.541 |
| 91 | 15.81 | 0.1515 | 0.3086 | 0.5881 | 0.0045 | 0.508 |
| 92 | 15.88 | 0.1388 | 0.2756 | 0.5230 | 0.0003 | 0.577 |
| 93 | 16.29 | 0.1578 | 0.3044 | 0.5746 | 0.0063 | 0.512 |
| 94 | 16.41 | 0.0769 | 0.1930 | 0.3966 | 0.0253 | 0.729 |
| 95 | 16.60 | 0.0799 | 0.2204 | 0.4680 | 0.0299 | 0.636 |
| 96 | 16.71 | 0.1698 | 0.3375 | 0.6411 | 0.0060 | 0.463 |
| 97 | 19.17 | 0.0863 | 0.2312 | 0.4774 | 0.0009 | 0.686 |
| 98 | 19.24 | 0.0871 | 0.2469 | 0.5162 | 0.0019 | 0.640 |
| 99 | 22.43 | 0.0711 | 0.1496 | 0.2871 | 0.0019 | 1.05 |
| 100 | 22.84 | 0.0838 | 0.1791 | 0.3437 | 0.0012 | 0.883 |
| 101 | 24.04 | 0.0716 | 0.1628 | 0.3141 | 0.0017 | 0.968 |
| 102 | 24.32 | 0.0457 | 0.1074 | 0.2093 | 0.0049 | 1.42 |
| 103 | 24.73 | 0.0571 | 0.1207 | 0.2295 | 0.0060 | 1.26 |
| 104 | 25.15 | 0.1289 | 0.2382 | 0.4369 | 0.0152 | 0.628 |
| 105 | 25.33 | 0.1145 | 0.2016 | 0.3636 | 0.0033 | 0.777 |
| 106 | 25.39 | 0.1141 | 0.2119 | 0.3879 | 0.0086 | 0.722 |
| 107 | 27.47 | 0.0422 | 0.0772 | 0.1398 | 0.0126 | 1.77 |
| 108 | 27.48 | 0.0444 | 0.0846 | 0.1551 | 0.0161 | 1.58 |
| 109 | 27.66 | 0.0323 | 0.0691 | 0.1302 | 0.0027 | 2.22 |
| 110 | 27.68 | 0.0206 | 0.0513 | 0.0998 | 0.0003 | 3.09 |
| 111 | 27.85 | 0.0220 | 0.0459 | 0.0859 | 0.0030 | 3.26 |
| 112 | 27.86 | 0.0355 | 0.0692 | 0.1277 | 0.0015 | 2.25 |
| 113 | 28.01 | 0.0145 | 0.0322 | 0.0612 | 0.0063 | 4.13 |
| 114 | 28.13 | 0.0190 | 0.0428 | 0.0809 | 0.0163 | 2.70 |
| 115 | 28.33 | 0.0315 | 0.0586 | 0.1059 | 0.0102 | 2.32 |
| 116 | 28.41 | 0.0303 | 0.0580 | 0.1057 | 0.0117 | 2.28 |
| 117 | 28.47 | 0.0248 | 0.0552 | 0.1040 | 0.0198 | 2.12 |
| 118 | 28.60 | 0.0283 | 0.0602 | 0.1123 | 0.0071 | 2.37 |
| 119 | 28.97 | 0.0288 | 0.0525 | 0.0948 | 0.0084 | 2.61 |
| 120 | 29.56 | 0.0333 | 0.0575 | 0.1016 | 0.0013 | 2.71 |

Over the whole mesh at 300 K, with the branches numbered by frequency and the means weighted by heat capacity:

| Branch | Mean THz | Heat capacity (kJ/(m³ K)) | Mean speed (km/s) | Mean width (THz) | Particle conductivity (mW/(m K)) |
| --- | --- | --- | --- | --- | --- |
| 1 | 0.78 | 22.2 | 0.971 | 0.0559 | 50.0 |
| 2 | 0.92 | 22.5 | 0.968 | 0.0676 | 56.0 |
| 3 | 1.05 | 22.5 | 0.799 | 0.0778 | 23.5 |
| 4 | 1.14 | 22.7 | 0.678 | 0.0786 | 12.5 |
| 5 | 1.25 | 22.7 | 0.739 | 0.0745 | 16.1 |
| 6 | 1.34 | 22.6 | 0.659 | 0.0820 | 10.6 |
| 7 | 1.44 | 22.6 | 0.630 | 0.0918 | 8.0 |
| 8 | 1.55 | 22.6 | 0.626 | 0.0999 | 6.2 |
| 9 | 1.65 | 22.6 | 0.639 | 0.1052 | 5.7 |
| 10 | 1.75 | 22.6 | 0.583 | 0.1089 | 5.1 |
| 11 | 1.86 | 22.6 | 0.511 | 0.1348 | 3.3 |
| 12 | 1.94 | 22.5 | 0.484 | 0.1376 | 2.8 |
| 13 | 2.02 | 22.5 | 0.623 | 0.1465 | 3.9 |
| 14 | 2.11 | 22.5 | 0.588 | 0.1559 | 3.5 |
| 15 | 2.17 | 22.5 | 0.681 | 0.1604 | 4.2 |
| 16 | 2.24 | 22.5 | 0.684 | 0.1787 | 4.2 |
| 17 | 2.31 | 22.5 | 0.662 | 0.1903 | 3.6 |
| 18 | 2.39 | 22.5 | 0.710 | 0.1828 | 4.1 |
| 19 | 2.49 | 22.4 | 0.649 | 0.1862 | 4.0 |
| 20 | 2.61 | 22.4 | 0.413 | 0.1961 | 1.6 |
| 21 | 2.71 | 22.4 | 0.392 | 0.2001 | 1.3 |
| 22 | 2.79 | 22.4 | 0.381 | 0.2128 | 1.2 |
| 23 | 2.87 | 22.3 | 0.410 | 0.2188 | 1.3 |
| 24 | 2.96 | 22.3 | 0.415 | 0.2462 | 1.2 |
| 25 | 3.04 | 22.3 | 0.339 | 0.2561 | 0.8 |
| 26 | 3.13 | 22.3 | 0.343 | 0.2454 | 0.8 |
| 27 | 3.21 | 22.2 | 0.362 | 0.2558 | 0.8 |
| 28 | 3.31 | 22.2 | 0.324 | 0.2741 | 0.6 |
| 29 | 3.42 | 22.2 | 0.477 | 0.3059 | 1.0 |
| 30 | 3.51 | 22.1 | 0.454 | 0.3290 | 1.0 |
| 31 | 3.61 | 22.1 | 0.475 | 0.3277 | 0.9 |
| 32 | 3.72 | 22.1 | 0.510 | 0.3185 | 1.2 |
| 33 | 3.82 | 22.0 | 0.532 | 0.3432 | 1.2 |
| 34 | 3.94 | 22.0 | 0.480 | 0.3355 | 1.0 |
| 35 | 4.03 | 22.0 | 0.516 | 0.3366 | 1.1 |
| 36 | 4.13 | 21.9 | 0.426 | 0.3263 | 0.8 |
| 37 | 4.21 | 21.9 | 0.439 | 0.3414 | 0.9 |
| 38 | 4.29 | 21.9 | 0.429 | 0.3584 | 0.8 |
| 39 | 4.40 | 21.8 | 0.556 | 0.3683 | 1.2 |
| 40 | 4.50 | 21.8 | 0.560 | 0.3751 | 1.4 |
| 41 | 4.60 | 21.7 | 0.498 | 0.4068 | 0.9 |
| 42 | 4.71 | 21.7 | 0.507 | 0.3942 | 0.9 |
| 43 | 4.84 | 21.6 | 0.555 | 0.4071 | 1.1 |
| 44 | 4.97 | 21.6 | 0.361 | 0.3844 | 0.5 |
| 45 | 5.13 | 21.5 | 0.459 | 0.3865 | 0.9 |
| 46 | 5.25 | 21.4 | 0.563 | 0.3826 | 1.4 |
| 47 | 5.37 | 21.4 | 0.571 | 0.4244 | 1.3 |
| 48 | 5.48 | 21.3 | 0.644 | 0.4285 | 1.8 |
| 49 | 5.60 | 21.3 | 0.609 | 0.4587 | 1.6 |
| 50 | 5.71 | 21.2 | 0.730 | 0.4156 | 2.5 |
| 51 | 5.83 | 21.2 | 0.689 | 0.3824 | 2.5 |
| 52 | 5.98 | 21.1 | 0.749 | 0.3473 | 2.5 |
| 53 | 6.13 | 21.0 | 0.404 | 0.2959 | 0.8 |
| 54 | 6.35 | 20.9 | 0.365 | 0.2655 | 0.8 |
| 55 | 6.45 | 20.8 | 0.381 | 0.2731 | 0.7 |
| 56 | 6.57 | 20.7 | 0.325 | 0.2760 | 0.6 |
| 57 | 6.67 | 20.7 | 0.363 | 0.2694 | 0.8 |
| 58 | 6.75 | 20.6 | 0.295 | 0.2620 | 0.5 |
| 59 | 6.83 | 20.6 | 0.427 | 0.2785 | 1.0 |
| 60 | 6.92 | 20.5 | 0.340 | 0.2555 | 0.6 |
| 61 | 7.02 | 20.5 | 0.208 | 0.2437 | 0.3 |
| 62 | 7.10 | 20.4 | 0.260 | 0.2396 | 0.4 |
| 63 | 7.23 | 20.4 | 0.399 | 0.2673 | 0.8 |
| 64 | 7.35 | 20.3 | 0.349 | 0.2759 | 0.8 |
| 65 | 7.63 | 20.1 | 1.130 | 0.2920 | 6.9 |
| 66 | 7.78 | 20.0 | 1.307 | 0.3119 | 8.0 |
| 67 | 8.36 | 19.6 | 0.266 | 0.2373 | 0.4 |
| 68 | 8.55 | 19.5 | 0.447 | 0.2427 | 1.5 |
| 69 | 8.86 | 19.3 | 1.789 | 0.2110 | 22.5 |
| 70 | 9.03 | 19.2 | 1.741 | 0.2092 | 21.8 |
| 71 | 9.47 | 18.8 | 0.659 | 0.1902 | 3.1 |
| 72 | 9.64 | 18.7 | 0.348 | 0.1802 | 0.9 |
| 73 | 9.76 | 18.6 | 0.276 | 0.1766 | 0.6 |
| 74 | 9.84 | 18.6 | 0.293 | 0.1716 | 0.6 |
| 75 | 9.92 | 18.5 | 0.437 | 0.1618 | 1.4 |
| 76 | 10.12 | 18.4 | 0.491 | 0.1691 | 1.7 |
| 77 | 10.26 | 18.2 | 0.231 | 0.1724 | 0.4 |
| 78 | 10.34 | 18.2 | 0.311 | 0.1738 | 0.7 |
| 79 | 10.41 | 18.1 | 0.318 | 0.1670 | 0.7 |
| 80 | 10.46 | 18.1 | 0.267 | 0.1576 | 0.6 |
| 81 | 10.70 | 17.9 | 0.401 | 0.2138 | 1.0 |
| 82 | 10.75 | 17.9 | 0.394 | 0.2115 | 0.9 |
| 83 | 10.96 | 17.7 | 0.405 | 0.2118 | 0.9 |
| 84 | 11.10 | 17.6 | 0.283 | 0.2391 | 0.4 |
| 85 | 11.16 | 17.5 | 0.217 | 0.2444 | 0.2 |
| 86 | 11.24 | 17.5 | 0.316 | 0.2244 | 0.5 |
| 87 | 14.39 | 14.9 | 0.152 | 0.3373 | 0.1 |
| 88 | 14.76 | 14.6 | 0.090 | 0.2840 | 0.0 |
| 89 | 15.23 | 14.2 | 0.349 | 0.3447 | 0.4 |
| 90 | 15.57 | 13.9 | 0.455 | 0.3343 | 0.7 |
| 91 | 15.81 | 13.7 | 0.179 | 0.2929 | 0.1 |
| 92 | 15.99 | 13.5 | 0.350 | 0.2848 | 0.4 |
| 93 | 16.28 | 13.3 | 0.269 | 0.2936 | 0.2 |
| 94 | 16.40 | 13.2 | 0.276 | 0.2549 | 0.3 |
| 95 | 16.58 | 13.0 | 0.245 | 0.2635 | 0.2 |
| 96 | 16.70 | 12.9 | 0.161 | 0.2797 | 0.1 |
| 97 | 19.78 | 10.5 | 2.637 | 0.2339 | 23.7 |
| 98 | 20.18 | 10.2 | 4.076 | 0.2292 | 70.3 |
| 99 | 22.09 | 8.8 | 4.040 | 0.1990 | 55.3 |
| 100 | 22.73 | 8.3 | 3.761 | 0.1878 | 53.9 |
| 101 | 23.64 | 7.8 | 1.443 | 0.1490 | 7.5 |
| 102 | 24.27 | 7.4 | 1.066 | 0.1304 | 4.5 |
| 103 | 24.63 | 7.1 | 1.381 | 0.1686 | 7.9 |
| 104 | 25.00 | 6.9 | 0.708 | 0.3016 | 1.1 |
| 105 | 25.18 | 6.8 | 0.564 | 0.2801 | 0.7 |
| 106 | 25.56 | 6.6 | 1.516 | 0.2335 | 7.5 |
| 107 | 27.26 | 5.7 | 0.682 | 0.0858 | 2.2 |
| 108 | 27.40 | 5.6 | 0.805 | 0.0796 | 3.2 |
| 109 | 27.49 | 5.5 | 0.738 | 0.0807 | 2.6 |
| 110 | 27.75 | 5.4 | 0.188 | 0.0937 | 0.2 |
| 111 | 27.81 | 5.4 | 0.306 | 0.0891 | 0.6 |
| 112 | 28.06 | 5.3 | 0.363 | 0.0604 | 0.9 |
| 113 | 28.18 | 5.2 | 0.283 | 0.0699 | 0.4 |
| 114 | 28.29 | 5.2 | 0.315 | 0.0705 | 0.5 |
| 115 | 28.43 | 5.1 | 0.298 | 0.0725 | 0.5 |
| 116 | 28.61 | 5.0 | 0.497 | 0.0673 | 1.3 |
| 117 | 28.74 | 4.9 | 0.457 | 0.0750 | 1.0 |
| 118 | 29.04 | 4.8 | 0.940 | 0.0750 | 4.7 |
| 119 | 29.38 | 4.7 | 0.753 | 0.0855 | 2.3 |
| 120 | 30.02 | 4.4 | 1.194 | 0.0776 | 7.1 |

The heat capacity comes to 2.09 MJ/(m³ K), and the last column to 0.613 W/(m K). The mean mode moves at 0.58 km/s and has a width of 0.24 THz, against a mean spacing between branches of 30.40/120 = 0.25 THz. Weighted by the particle conductivity, the median speed is 2.24 km/s, the median lifetime 0.90 ps and the median mean free path 3.3 nm.

#### The conductivity

Conductivities are in W/(m K). x, y and z are the Cartesian axes in which the conventional cell's unit vectors are a = (0.735, 0.678, 0.000), b = (0.678, −0.735, 0.000), c = (−0.134, −0.124, −0.983).

| T (K) | xx | yy | zz | yz | xz | xy | Mean as particles | Mean between branches | Mean in total | Width ÷ frequency, capped at 100%, mean by heat capacity |
| --- | --- | --- | --- | --- | --- | --- | --- | --- | --- | --- |
| 50 | 2.242 | 2.216 | 1.742 | 0.019 | 0.021 | 0.163 | 1.983 | 0.084 | 2.067 | 0.9% |
| 100 | 1.141 | 1.126 | 1.238 | 0.057 | 0.062 | 0.095 | 0.927 | 0.241 | 1.168 | 2.1% |
| 150 | 0.912 | 0.901 | 1.321 | 0.085 | 0.092 | 0.071 | 0.703 | 0.342 | 1.044 | 3.0% |
| 200 | 0.847 | 0.837 | 1.485 | 0.106 | 0.115 | 0.062 | 0.642 | 0.414 | 1.056 | 3.8% |
| 300 | 0.839 | 0.829 | 1.717 | 0.128 | 0.139 | 0.061 | 0.613 | 0.515 | 1.128 | 5.2% |
| 400 | 0.845 | 0.835 | 1.760 | 0.130 | 0.141 | 0.062 | 0.572 | 0.574 | 1.147 | 6.6% |
| 500 | 0.840 | 0.831 | 1.716 | 0.125 | 0.135 | 0.059 | 0.519 | 0.610 | 1.129 | 8.0% |
| 600 | 0.831 | 0.822 | 1.645 | 0.117 | 0.127 | 0.054 | 0.467 | 0.632 | 1.100 | 9.4% |
| 750 | 0.816 | 0.808 | 1.537 | 0.105 | 0.114 | 0.046 | 0.400 | 0.653 | 1.054 | 11.5% |
| 900 | 0.803 | 0.796 | 1.443 | 0.096 | 0.103 | 0.038 | 0.347 | 0.667 | 1.014 | 13.6% |

At 300 K the principal values are 0.772, 0.854 and 1.76, and the terms between branches give 46% of the mean. From 300 to 600 K the mean goes as T to the power −0.04, where particles with a classical heat capacity would give −1. The value at 50 K hangs on few modes, and is the least sure.

With the heat capacity C, the mean conductivity gives the diffusivity κ/C, which sets how fast a change of temperature spreads, and the effusivity √(κC), which sets how much heat a surface takes up.

| T (K) | κ (W/(m K)) | C (MJ/(m³ K)) | Diffusivity (mm²/s) | Effusivity (W √s/(m² K)) |
| --- | --- | --- | --- | --- |
| 100 | 1.17 | 1.18 | 0.990 | 1170 |
| 300 | 1.13 | 2.09 | 0.539 | 1540 |
| 600 | 1.10 | 2.50 | 0.441 | 1660 |

#### Which phonons carry it

| Frequency (THz) | Particle conductivity at 300 K (mW/(m K)) |
| --- | --- |
| 0.00 to 1.52 | 178.7 |
| 1.52 to 3.04 | 55.6 |
| 3.04 to 4.56 | 15.0 |
| 4.56 to 6.09 | 17.8 |
| 6.09 to 7.61 | 14.1 |
| 7.61 to 9.13 | 50.4 |
| 9.13 to 10.65 | 16.0 |
| 10.65 to 12.17 | 3.5 |
| 12.17 to 13.69 | 0.0 |
| 13.69 to 15.22 | 0.3 |
| 15.22 to 16.74 | 2.2 |
| 16.74 to 18.26 | 0.0 |
| 18.26 to 19.78 | 16.8 |
| 19.78 to 21.30 | 75.4 |
| 21.30 to 22.82 | 75.7 |
| 22.82 to 24.35 | 47.4 |
| 24.35 to 25.87 | 16.9 |
| 25.87 to 27.39 | 5.3 |
| 27.39 to 28.91 | 10.2 |
| 28.91 to 30.43 | 12.2 |

| Mean free path up to (nm) | Share of the particle conductivity |
| --- | --- |
| 0.24 | 1.8% |
| 0.48 | 7.9% |
| 0.96 | 16.5% |
| 1.9 | 29.4% |
| 3.9 | 54.8% |
| 7.7 | 75.1% |
| 15 | 87.6% |
| 31 | 98.8% |

Walls a distance L apart add a rate of about v/L to each mode. This is the mean conductivity with them, taking the terms between branches as unchanged, beside that of an isotopically pure crystal.

| T (K) | Large crystal | L = 10 nm | L = 30 nm | L = 100 nm | L = 1,000 nm | No isotopes |
| --- | --- | --- | --- | --- | --- | --- |
| 100 | 1.17 | 0.687 | 0.858 | 1.01 | 1.15 | 1.17 |
| 300 | 1.13 | 0.948 | 1.04 | 1.10 | 1.12 | 1.14 |
| 600 | 1.10 | 1.01 | 1.06 | 1.09 | 1.10 | 1.11 |

#### Convergence

At 300 K, as means over directions in W/(m K):

| Run | Wave vectors | Range of the constants (Å) | As particles | Between branches | Total |
| --- | --- | --- | --- | --- | --- |
| Main | 128 | 5.33 | 0.613 | 0.515 | 1.128 |
| Coarser mesh | 54 | 5.33 | 0.635 | 0.476 | 1.111 |
| Coarser mesh and shorter range | 54 | 4.37 | 0.555 | 0.482 | 1.037 |

The bar below also uses the test against r²SCAN+rVV10 that was made for the thermal expansion, in which the potential's harmonic forces were 1.02 times DFT's, and its anharmonic ones 1.00 times.

The runs' differences give an error bar on the mean at 300 K. Where the finer mesh gives more, what a mesh misses is taken to go as its spacing. The particle part goes as the harmonic constants to the power 3.5, over the square of the cubic ones, and the coherence roughly as the root of the harmonic ones. Scaling each set to match DFT's forces gives the last two rows.

| Source | Arithmetic | Change (W/(m K)) |
| --- | --- | --- |
| Mesh, carried on to an endless one | (1.128 − 1.111)/(∛(128/54) − 1) | 0.051 |
| Range of the constants | 1.037 − 1.111 | −0.074 |
| The potential against DFT, in the particle part | 0.613 × (1.00²/1.02^3.5 − 1) | −0.041 |
| The potential against DFT, in the coherence | 0.515 × (1/√1.02 − 1) | −0.005 |

The root of the sum of their squares is 0.099 W/(m K).

A finite mesh misses the longest sound waves, and relaxation times treat collisions that keep the crystal momentum as if they resisted the flow. Both tend to make the value too low, and leaving out four-phonon scattering and defects makes it too high.

### The polymorph's values

| T (K) | Mean over directions (W/(m K)) | Share from coherence between branches | Spread among orderings |
| --- | --- | --- | --- |
| 100 | 1.29 | 19% | 0.038 |
| 200 | 1.13 | 38% | 0.022 |
| 300 | 1.19 | 44% | 0.018 |
| 600 | 1.14 | 56% | 0.011 |
| 900 | 1.04 | 64% | 0.0077 |

At 300 K the mean is 1.19 ± 0.21 W/(m K). That bar is the mean's alone, and covers the mesh and the range of the third-order constants, and the potential's difference from DFT. It doesn't cover the harmonic supercell's size, four-phonon scattering, the shift of frequencies with temperature or defects, which may matter more.

At 300 K ordering F1-1 conducts 0.969, 0.838 and 1.80 W/(m K) along its conventional axes a, b and c. Half of its particle part comes from mean free paths under 3.6 nm, and grains of 30 nm would bring the average over the orderings down to 1.08 W/(m K).

The error bar is the weighted mean of the orderings' own, which are 0.225 for ordering F1-1 and 0.099 for ordering F1-2. With the force constants interpolated between the supercell's own wave vectors, ordering F1-1 has imaginary modes down to 0.20i THz, which are left out of any sum that meets them. At q = (1/8, 1/8, 0) in the conventional cell's reciprocal axes, interpolation gives 0.20i THz, and a supercell that holds that wave vector gives 0.27 THz. So that mode is an artefact of the interpolation. With the force constants interpolated between the supercell's own wave vectors, ordering F1-2 has imaginary modes down to 0.25i THz, which are left out of any sum that meets them. At q = (1/8, 1/8, 1/8) in the conventional cell's reciprocal axes, interpolation gives 0.25i THz, and a supercell that holds that wave vector gives 0.33 THz. So that mode is an artefact of the interpolation. In ordering F1-1 42% of the rms force at 600 K isn't harmonic, so its values at that temperature and above are rough. For Ag in ordering F1-1 56% of the rms force isn't harmonic at 300 K, so that element's motion is rough from there. In ordering F1-2 42% of the rms force at 600 K isn't harmonic, so its values at that temperature and above are rough. For Ag in ordering F1-2 52% of the rms force isn't harmonic at 300 K, so that element's motion is rough from there. No separate long-range electric term is added to the phonons, so the splitting of longitudinal from transverse optical modes is missing at Γ and rough near it. The values are for a perfect crystal, and assume that the phase survives at each temperature.



## Powder patterns and thermal motion of polymorph F1

DFT here is VASP in r²SCAN+rVV10.

The phonons here are calculated in the learned interatomic potential that was used for the structure search.

A powder pattern is how a laboratory would recognise the phase. The lines' places follow from the cell by Bragg's law, λ = 2d sin θ, and their strengths from the structure factor F = Σ f·exp(−2π² g·U·g)·exp(2πi g·r), summed over the atoms. Here g is the reciprocal vector of length 1/d, r an atom's place, U its tensor of mean square displacements, and f its scattering strength. For X-rays f starts at the atomic number and falls with sin θ/λ, and for neutrons it's a fixed length, which doesn't grow with the atomic number. Both come from standard tables for neutral, natural atoms. The wavelength is set to λ = 1.5406 Å (copper Kα₁) throughout.

Polymorph F1 is an ensemble of orderings. Patterns were simulated for ordering F1-1 (C2, 40 atoms) and ordering F1-2 (C2, 40 atoms), which stand for 91% and 9% of its weight at 300 K, each for itself and for any uncalculated orderings that are assigned to it. The drawn pattern is their sum with those weights. Each is a periodic ordering, so disorder within a crystal isn't included.

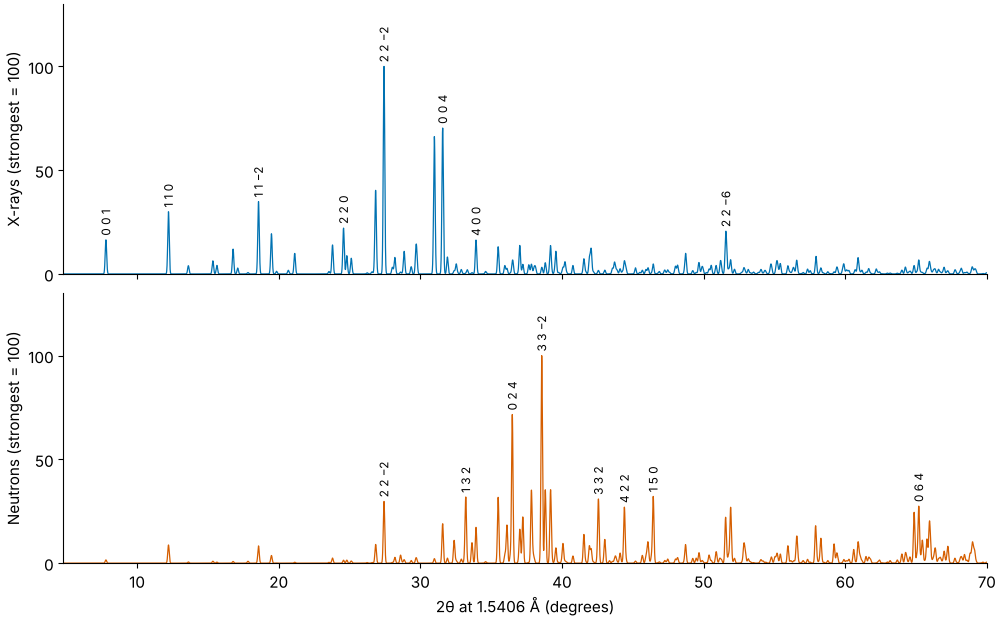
The calculated powder pattern of ordering F1-1 and ordering F1-2, added by their weights as separate crystallites, for X-rays (top) and neutrons (bottom). Lines are given a full width of 0.12°, and some strong peaks are labelled, in the conventional cell of ordering F1-1, by the reflection that adds the most at their top.

### Ordering F1-1

DFT's static cell, in C2, has a = 10.691, b = 9.851 and c = 11.504 Å, with α = 90.0°, β = 101.4° and γ = 90.0°. The thermal strain comes from the learned potential's phonons in twelve strained cells. To first order it is the elastic compliance times Σ E·γ/V, where E is a mode's energy with its zero-point part, γ its Grüneisen tensor and V the volume. At 300 K that gives 0.63%, 0.90% and 0.30% along a, b and c. The cell then has a = 10.758, b = 9.939 and c = 11.538 Å, with α = 90.0°, β = 101.0° and γ = 90.0°, which is 2.0% larger in volume. The fractional coordinates are left as DFT's.

#### Thermal motion

An atom of mass m has U = Σ E·e·e*/(m·ω²), averaged over the mesh's wave vectors and summed over the branches, where E is a mode's energy with its zero-point part and e the atom's part of its eigenvector. These come from the learned potential's harmonic phonons, on a mesh of 8×8×6. A finite mesh misses a little of the longest waves' motion. At 300 K the distinct sites have the following, in Å², with B = 8π²U for the mean.

| Element and Wyckoff letter | x | y | z | Least U | Middle | Greatest | Mean U | B |
| --- | --- | --- | --- | --- | --- | --- | --- | --- |
| O c | 0.6451 | 0.9888 | 0.6321 | 0.0100 | 0.0174 | 0.0250 | 0.0174 | 1.38 |
| O c | 0.3473 | 0.9931 | 0.1160 | 0.0103 | 0.0168 | 0.0213 | 0.0162 | 1.28 |
| O c | 0.3360 | 0.9801 | 0.8623 | 0.0101 | 0.0168 | 0.0202 | 0.0157 | 1.24 |
| O c | 0.8590 | 0.0979 | 0.7809 | 0.0138 | 0.0220 | 0.0279 | 0.0212 | 1.68 |
| O c | 0.1239 | 0.9225 | 0.9568 | 0.0132 | 0.0250 | 0.0270 | 0.0217 | 1.72 |
| O c | 0.1204 | 0.0776 | 0.7016 | 0.0131 | 0.0204 | 0.0274 | 0.0203 | 1.60 |
| O c | 0.3265 | 0.2410 | 0.7649 | 0.0131 | 0.0237 | 0.0377 | 0.0248 | 1.96 |
| O c | 0.6886 | 0.7353 | 0.9983 | 0.0147 | 0.0242 | 0.0295 | 0.0228 | 1.80 |
| O c | 0.6333 | 0.2350 | 0.7437 | 0.0138 | 0.0301 | 0.0447 | 0.0295 | 2.33 |
| O c | 0.3434 | 0.0143 | 0.6147 | 0.0099 | 0.0177 | 0.0232 | 0.0169 | 1.34 |
| O c | 0.6557 | 0.7587 | 0.4876 | 0.0143 | 0.0245 | 0.0445 | 0.0278 | 2.19 |
| O c | 0.1306 | 0.9128 | 0.4511 | 0.0143 | 0.0214 | 0.0268 | 0.0208 | 1.64 |
| K c | 0.5002 | 0.8046 | 0.7329 | 0.0149 | 0.0167 | 0.0301 | 0.0206 | 1.62 |
| K b | 0.5000 | 0.1984 | 0.5000 | 0.0150 | 0.0205 | 0.0335 | 0.0230 | 1.81 |
| V c | 0.7034 | 0.0857 | 0.7647 | 0.0102 | 0.0125 | 0.0151 | 0.0126 | 0.99 |
| V c | 0.2772 | 0.9052 | 0.9829 | 0.0098 | 0.0120 | 0.0151 | 0.0123 | 0.97 |
| V c | 0.2778 | 0.0844 | 0.7341 | 0.0091 | 0.0120 | 0.0125 | 0.0112 | 0.89 |
| V c | 0.2883 | 0.9133 | 0.4841 | 0.0095 | 0.0130 | 0.0147 | 0.0124 | 0.98 |
| Rb a | 0.5000 | 0.1858 | 0.0000 | 0.0137 | 0.0163 | 0.0278 | 0.0193 | 1.52 |
| Ag c | 0.4854 | 0.4096 | 0.7609 | 0.0162 | 0.0187 | 0.0333 | 0.0227 | 1.79 |
| Ag b | 0.5000 | 0.5894 | 0.5000 | 0.0175 | 0.0179 | 0.0283 | 0.0212 | 1.68 |
| Au a | 0.5000 | 0.7220 | 0.0000 | 0.0130 | 0.0145 | 0.0236 | 0.0171 | 1.35 |

| T (K) | Mean U of O | Mean U of K | Mean U of V | Mean U of Rb | Mean U of Ag | Mean U of Au |
| --- | --- | --- | --- | --- | --- | --- |
| 0 | 0.0048 | 0.0039 | 0.0020 | 0.0026 | 0.0026 | 0.0016 |
| 100 | 0.0086 | 0.0080 | 0.0045 | 0.0068 | 0.0077 | 0.0059 |
| 200 | 0.0148 | 0.0145 | 0.0083 | 0.0130 | 0.0149 | 0.0114 |
| 300 | 0.0213 | 0.0214 | 0.0121 | 0.0193 | 0.0222 | 0.0171 |
| 400 | 0.0279 | 0.0283 | 0.0160 | 0.0256 | 0.0296 | 0.0227 |
| 600 | 0.0414 | 0.0422 | 0.0239 | 0.0384 | 0.0443 | 0.0340 |
| 900 | 0.0617 | 0.0632 | 0.0357 | 0.0575 | 0.0663 | 0.0510 |

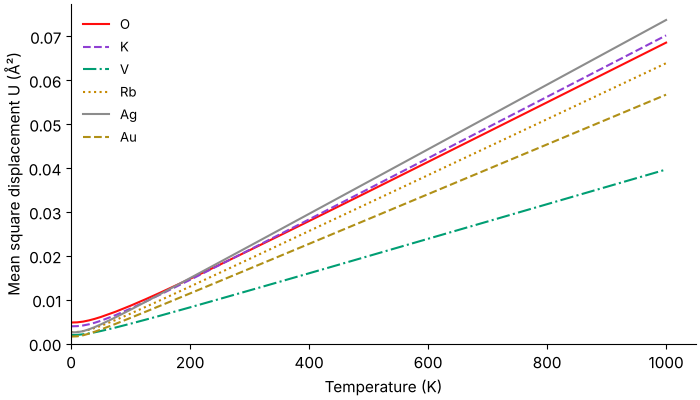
The harmonic mean square displacement along one direction in ordering F1-1, averaged over directions and over each element's atoms. What remains at 0 K is zero-point motion.

#### The strongest X-ray line, worked through

For 2 2 −2, d = 3.2485 Å, so 2θ = 27.43° and sin θ/λ = 0.1539 per Å. Each element's sum is over its atoms in the calculated cell of 40, and holds their phases and thermal factors.

| Element | f (electrons) | Sum, real part | Imaginary part |
| --- | --- | --- | --- |
| O | 6.41 | 0.428 | 2.838 |
| K | 15.13 | 0.689 | 1.764 |
| V | 18.52 | 0.158 | 5.582 |
| Rb | 31.49 | −0.664 | 0.693 |
| Ag | 40.93 | −0.348 | 2.509 |
| Au | 71.07 | −0.909 | 0.334 |

Adding f times each sum gives |F| = 308.1 electrons. The line's strength is |F|² times the number of equivalent reflections, 4, times the Lorentz and polarisation factor (1 + cos²2θ)/(sin²θ·cos θ) = 32.7. Neutrons have the same form without the factor 1 + cos²2θ.

#### Lines

From 2θ = 3.1° to 70°, 214 distinct reflections reach 1% of the strongest for X-rays or for neutrons. These are the 150 strongest. Reflections that overlap are listed apart.

| h k l | d (Å) | 2θ (°) | Equivalents | X-ray F (electrons) | X-ray strength (strongest = 100) | Neutron F (fm) | Neutron strength (strongest = 100) |
| --- | --- | --- | --- | --- | --- | --- | --- |
| 0 0 1 | 11.3253 | 7.80 | 2 | 50.5 | 17.6 | 4.3 | 2.0 |
| 1 1 0 | 7.2377 | 12.22 | 4 | 72.8 | 29.6 | 10.7 | 10.2 |
| 1 1 −1 | 6.4970 | 13.62 | 4 | 26.8 | 3.2 | 3.1 | 0.7 |
| 1 1 1 | 5.7657 | 15.36 | 4 | 40.7 | 5.8 | 4.4 | 1.1 |
| 0 0 2 | 5.6627 | 15.64 | 2 | 49.1 | 4.1 | 4.6 | 0.6 |
| 2 0 0 | 5.2801 | 16.78 | 2 | 90.3 | 12.0 | 6.4 | 1.0 |
| 2 0 −1 | 5.1796 | 17.11 | 2 | 46.7 | 3.1 | 0.5 | 0.0 |
| 1 1 −2 | 4.7736 | 18.57 | 4 | 121.4 | 35.0 | 16.0 | 10.0 |
| 0 2 1 | 4.5508 | 19.49 | 4 | 97.0 | 20.3 | 11.4 | 4.6 |
| 1 1 2 | 4.2009 | 21.13 | 4 | 73.7 | 9.9 | 4.2 | 0.5 |
| 0 2 2 | 3.7352 | 23.80 | 4 | 98.8 | 13.9 | 11.0 | 2.9 |
| 2 2 0 | 3.6189 | 24.58 | 4 | 128.5 | 21.9 | 8.6 | 1.7 |
| 2 2 −1 | 3.5860 | 24.81 | 4 | 83.9 | 9.2 | 8.9 | 1.8 |
| 1 1 −3 | 3.5428 | 25.12 | 4 | 70.5 | 6.3 | 7.2 | 1.1 |
| 2 2 1 | 3.3233 | 26.80 | 4 | 82.6 | 7.6 | 5.9 | 0.7 |
| 3 1 0 | 3.3181 | 26.85 | 4 | 178.4 | 35.1 | 23.2 | 10.3 |
| 2 2 −2 | 3.2485 | 27.43 | 4 | 308.1 | 100.0 | 44.0 | 35.4 |
| 1 1 3 | 3.1807 | 28.03 | 4 | 52.9 | 2.8 | 3.5 | 0.2 |
| 1 3 0 | 3.1612 | 28.21 | 4 | 91.7 | 8.3 | 14.1 | 3.5 |
| 3 1 −2 | 3.1183 | 28.60 | 4 | 31.6 | 1.0 | 17.0 | 4.9 |
| 1 3 −1 | 3.0909 | 28.86 | 4 | 107.6 | 11.0 | 10.7 | 1.9 |
| 3 1 1 | 3.0400 | 29.36 | 4 | 61.4 | 3.4 | 9.9 | 1.6 |
| 0 2 3 | 3.0061 | 29.69 | 4 | 102.7 | 9.4 | 12.2 | 2.3 |
| 1 3 1 | 3.0007 | 29.75 | 4 | 91.1 | 7.4 | 9.1 | 1.3 |
| 2 2 2 | 2.8828 | 31.00 | 4 | 288.6 | 67.6 | 13.5 | 2.7 |
| 0 0 4 | 2.8313 | 31.57 | 2 | 390.0 | 59.3 | 56.1 | 22.1 |
| 1 3 −2 | 2.8300 | 31.59 | 4 | 118.0 | 10.9 | 4.9 | 0.3 |
| 2 2 −3 | 2.8022 | 31.91 | 4 | 106.5 | 8.6 | 14.9 | 3.1 |
| 1 1 −4 | 2.7623 | 32.38 | 4 | 45.6 | 1.5 | 31.6 | 13.4 |
| 3 1 −3 | 2.7499 | 32.53 | 4 | 84.2 | 5.2 | 10.5 | 1.5 |
| 2 0 −4 | 2.7211 | 32.89 | 2 | 79.9 | 2.3 | 19.5 | 2.5 |
| 1 3 2 | 2.6954 | 33.21 | 4 | 19.4 | 0.3 | 55.8 | 39.8 |
| 3 1 2 | 2.6614 | 33.65 | 4 | 30.8 | 0.6 | 30.6 | 11.7 |
| 4 0 0 | 2.6400 | 33.93 | 2 | 223.1 | 16.6 | 58.4 | 20.9 |
| 1 1 4 | 2.5269 | 35.50 | 4 | 146.8 | 13.0 | 57.6 | 37.5 |
| 1 3 −3 | 2.4949 | 35.97 | 4 | 79.5 | 3.7 | 17.8 | 3.5 |
| 0 4 0 | 2.4848 | 36.12 | 2 | 98.7 | 2.8 | 65.4 | 23.4 |
| 4 0 1 | 2.4689 | 36.36 | 2 | 41.1 | 0.5 | 29.3 | 4.6 |
| 0 2 4 | 2.4601 | 36.49 | 4 | 82.7 | 3.9 | 88.6 | 84.2 |
| 2 2 3 | 2.4566 | 36.55 | 4 | 83.3 | 3.9 | 3.1 | 0.1 |
| 0 4 1 | 2.4271 | 37.01 | 4 | 117.3 | 7.6 | 30.2 | 9.5 |
| 3 3 −1 | 2.4252 | 37.04 | 4 | 113.5 | 7.1 | 32.5 | 11.1 |
| 3 3 0 | 2.4126 | 37.24 | 4 | 93.4 | 4.7 | 51.1 | 27.0 |
| 2 2 −4 | 2.3868 | 37.66 | 4 | 91.3 | 4.4 | 1.7 | 0.0 |
| 3 1 −4 | 2.3754 | 37.84 | 4 | 98.1 | 5.1 | 67.1 | 45.3 |
| 4 2 −1 | 2.3637 | 38.04 | 4 | 70.8 | 2.6 | 14.1 | 2.0 |
| 1 3 3 | 2.3582 | 38.13 | 4 | 77.2 | 3.1 | 1.6 | 0.0 |
| 3 3 −2 | 2.3324 | 38.57 | 4 | 55.8 | 1.6 | 101.5 | 100.0 |
| 4 2 0 | 2.3315 | 38.58 | 4 | 55.9 | 1.6 | 44.3 | 19.1 |
| 2 0 4 | 2.3176 | 38.83 | 2 | 148.2 | 5.5 | 93.9 | 42.2 |
| 4 2 −2 | 2.2966 | 39.19 | 4 | 151.8 | 11.2 | 66.4 | 41.5 |
| 0 4 2 | 2.2754 | 39.57 | 4 | 156.3 | 11.6 | 31.7 | 9.3 |
| 2 4 0 | 2.2483 | 40.07 | 4 | 82.7 | 3.2 | 35.9 | 11.7 |
| 2 4 −1 | 2.2404 | 40.22 | 4 | 110.2 | 5.6 | 10.8 | 1.0 |
| 4 2 1 | 2.2111 | 40.78 | 4 | 98.1 | 4.3 | 22.3 | 4.4 |
| 2 4 1 | 2.1718 | 41.55 | 4 | 100.4 | 4.3 | 13.3 | 1.5 |
| 1 3 −4 | 2.1717 | 41.55 | 4 | 88.4 | 3.3 | 42.1 | 15.1 |
| 4 2 −3 | 2.1527 | 41.93 | 4 | 118.4 | 5.9 | 35.4 | 10.4 |
| 2 4 −2 | 2.1505 | 41.98 | 4 | 89.1 | 3.3 | 3.3 | 0.1 |
| 4 0 −4 | 2.1462 | 42.07 | 2 | 241.7 | 12.1 | 44.3 | 8.1 |
| 3 3 2 | 2.1216 | 42.58 | 4 | 65.9 | 1.8 | 68.5 | 38.2 |
| 2 2 4 | 2.1004 | 43.03 | 4 | 67.4 | 1.8 | 41.3 | 13.6 |
| 0 4 3 | 2.0756 | 43.57 | 4 | 86.7 | 2.9 | 11.8 | 1.1 |
| 5 1 −2 | 2.0693 | 43.71 | 4 | 122.0 | 5.7 | 15.0 | 1.7 |
| 5 1 0 | 2.0659 | 43.78 | 4 | 58.9 | 1.3 | 21.0 | 3.4 |
| 1 3 4 | 2.0516 | 44.11 | 4 | 81.5 | 2.5 | 27.1 | 5.6 |
| 4 2 2 | 2.0382 | 44.41 | 4 | 125.3 | 5.8 | 64.8 | 31.7 |
| 2 4 2 | 2.0337 | 44.52 | 4 | 91.7 | 3.1 | 17.6 | 2.3 |
| 2 4 −3 | 2.0047 | 45.19 | 4 | 92.2 | 3.0 | 12.6 | 1.2 |
| 3 1 4 | 1.9845 | 45.68 | 4 | 72.8 | 1.8 | 25.1 | 4.6 |
| 5 1 −3 | 1.9743 | 45.93 | 4 | 82.5 | 2.3 | 21.7 | 3.3 |
| 4 2 −4 | 1.9703 | 46.03 | 4 | 12.6 | 0.1 | 29.0 | 6.0 |
| 3 3 −4 | 1.9680 | 46.09 | 4 | 68.6 | 1.6 | 30.3 | 6.5 |
| 1 5 0 | 1.9536 | 46.45 | 4 | 124.3 | 5.1 | 76.7 | 41.2 |
| 1 5 1 | 1.9138 | 47.47 | 4 | 81.5 | 2.1 | 19.4 | 2.5 |
| 1 3 −5 | 1.8932 | 48.02 | 4 | 103.9 | 3.3 | 18.0 | 2.1 |
| 1 1 −6 | 1.8878 | 48.16 | 4 | 114.7 | 4.0 | 22.3 | 3.3 |
| 0 4 4 | 1.8676 | 48.72 | 4 | 102.8 | 3.2 | 17.8 | 2.1 |
| 1 5 −2 | 1.8672 | 48.73 | 4 | 129.3 | 5.0 | 36.7 | 8.7 |
| 2 4 3 | 1.8661 | 48.76 | 4 | 100.8 | 3.0 | 11.9 | 0.9 |
| 4 2 3 | 1.8491 | 49.24 | 4 | 76.0 | 1.7 | 21.3 | 2.9 |
| 5 1 −4 | 1.8407 | 49.48 | 4 | 51.9 | 0.8 | 22.3 | 3.1 |
| 5 1 2 | 1.8336 | 49.68 | 4 | 117.9 | 4.0 | 29.3 | 5.4 |
| 1 5 2 | 1.8270 | 49.88 | 4 | 97.3 | 2.7 | 14.4 | 1.3 |
| 4 4 −1 | 1.8244 | 49.95 | 4 | 92.4 | 2.4 | 11.3 | 0.8 |
| 4 4 0 | 1.8094 | 50.39 | 4 | 92.6 | 2.4 | 27.9 | 4.7 |
| 5 3 −1 | 1.8045 | 50.54 | 4 | 122.4 | 4.1 | 16.0 | 1.6 |
| 1 3 5 | 1.7933 | 50.88 | 4 | 94.3 | 2.4 | 17.2 | 1.8 |
| 4 4 −2 | 1.7930 | 50.89 | 4 | 68.0 | 1.2 | 22.7 | 3.1 |
| 3 1 −6 | 1.7846 | 51.14 | 4 | 24.9 | 0.2 | 21.4 | 2.7 |
| 5 3 −2 | 1.7831 | 51.19 | 4 | 140.2 | 5.2 | 6.7 | 0.3 |
| 2 2 −6 | 1.7714 | 51.55 | 4 | 208.9 | 11.4 | 63.5 | 23.6 |
| 1 1 6 | 1.7707 | 51.57 | 4 | 47.9 | 0.6 | 20.3 | 2.4 |
| 4 0 4 | 1.7696 | 51.61 | 2 | 269.5 | 9.5 | 12.0 | 0.4 |
| 0 2 6 | 1.7646 | 51.77 | 4 | 88.0 | 2.0 | 27.3 | 4.3 |
| 6 0 0 | 1.7600 | 51.91 | 2 | 207.9 | 5.6 | 105.6 | 32.3 |
| 4 4 1 | 1.7514 | 52.18 | 4 | 97.1 | 2.4 | 22.5 | 2.9 |
| 3 5 0 | 1.7309 | 52.85 | 4 | 106.9 | 2.8 | 43.1 | 10.4 |
| 3 3 4 | 1.7280 | 52.95 | 4 | 67.7 | 1.1 | 32.3 | 5.9 |
| 6 2 −2 | 1.6756 | 54.74 | 4 | 122.9 | 3.5 | 11.2 | 0.7 |
| 0 4 5 | 1.6740 | 54.80 | 4 | 105.0 | 2.5 | 25.0 | 3.3 |
| 4 2 4 | 1.6671 | 55.04 | 4 | 17.1 | 0.1 | 25.8 | 3.5 |
| 2 4 −5 | 1.6648 | 55.12 | 4 | 104.8 | 2.5 | 13.7 | 1.0 |
| 1 3 −6 | 1.6630 | 55.19 | 4 | 135.2 | 4.1 | 29.3 | 4.5 |
| 0 6 0 | 1.6566 | 55.42 | 2 | 217.6 | 5.3 | 46.5 | 5.6 |
| 6 0 −4 | 1.6420 | 55.95 | 2 | 195.0 | 4.1 | 64.8 | 10.8 |
| 5 3 2 | 1.6256 | 56.57 | 4 | 156.8 | 5.2 | 47.3 | 11.3 |
| 4 4 −4 | 1.6242 | 56.62 | 4 | 62.4 | 0.8 | 31.5 | 5.0 |
| 4 2 −6 | 1.6055 | 57.34 | 4 | 111.2 | 2.5 | 21.9 | 2.4 |
| 3 3 −6 | 1.5912 | 57.91 | 4 | 24.1 | 0.1 | 66.4 | 21.5 |
| 2 2 6 | 1.5904 | 57.94 | 4 | 191.7 | 7.4 | 14.4 | 1.0 |
| 1 5 4 | 1.5820 | 58.28 | 4 | 118.3 | 2.8 | 47.9 | 11.1 |
| 1 3 6 | 1.5813 | 58.30 | 4 | 19.4 | 0.1 | 29.7 | 4.3 |
| 6 2 −4 | 1.5591 | 59.21 | 4 | 75.8 | 1.1 | 50.4 | 12.0 |
| 2 2 −7 | 1.5548 | 59.40 | 4 | 98.2 | 1.8 | 25.6 | 3.1 |
| 3 5 −4 | 1.5427 | 59.91 | 4 | 153.4 | 4.4 | 21.1 | 2.1 |
| 2 4 5 | 1.5345 | 60.26 | 4 | 95.8 | 1.7 | 22.8 | 2.4 |
| 3 1 6 | 1.5267 | 60.60 | 4 | 27.9 | 0.1 | 41.8 | 7.9 |
| 6 2 2 | 1.5200 | 60.90 | 4 | 171.0 | 5.3 | 37.6 | 6.4 |
| 5 3 3 | 1.5190 | 60.94 | 4 | 114.4 | 2.3 | 36.6 | 6.0 |
| 0 6 3 | 1.5169 | 61.03 | 4 | 72.0 | 0.9 | 23.8 | 2.5 |
| 2 4 −6 | 1.5073 | 61.47 | 4 | 62.5 | 0.7 | 29.0 | 3.7 |
| 4 2 5 | 1.5028 | 61.67 | 4 | 74.8 | 1.0 | 24.6 | 2.7 |
| 7 1 0 | 1.4915 | 62.19 | 4 | 119.8 | 2.5 | 4.5 | 0.1 |
| 6 4 −1 | 1.4534 | 64.01 | 4 | 96.9 | 1.5 | 32.5 | 4.4 |
| 4 2 −7 | 1.4486 | 64.25 | 4 | 92.6 | 1.4 | 27.2 | 3.1 |
| 6 4 −2 | 1.4470 | 64.33 | 4 | 58.8 | 0.6 | 24.4 | 2.5 |
| 3 5 −5 | 1.4423 | 64.57 | 4 | 51.7 | 0.4 | 26.2 | 2.8 |
| 6 4 0 | 1.4362 | 64.87 | 4 | 68.5 | 0.7 | 51.4 | 10.9 |
| 7 1 −4 | 1.4362 | 64.87 | 4 | 147.5 | 3.4 | 68.8 | 19.5 |
| 0 6 4 | 1.4298 | 65.20 | 4 | 211.8 | 6.9 | 91.0 | 33.9 |
| 6 2 3 | 1.4271 | 65.33 | 4 | 74.6 | 0.9 | 26.6 | 2.9 |
| 1 1 −8 | 1.4249 | 65.45 | 4 | 68.9 | 0.7 | 58.1 | 13.7 |
| 3 5 4 | 1.4187 | 65.77 | 4 | 123.6 | 2.3 | 60.5 | 14.8 |
| 0 0 8 | 1.4157 | 65.93 | 2 | 240.8 | 4.4 | 78.0 | 12.2 |
| 2 6 −4 | 1.4150 | 65.97 | 4 | 54.6 | 0.5 | 48.1 | 9.3 |
| 5 3 −6 | 1.4141 | 66.01 | 4 | 89.0 | 1.2 | 35.4 | 5.0 |
| 5 3 4 | 1.4087 | 66.30 | 4 | 70.7 | 0.7 | 24.9 | 2.5 |
| 1 7 0 | 1.4072 | 66.38 | 4 | 76.4 | 0.9 | 39.5 | 6.2 |
| 3 1 −8 | 1.3960 | 66.98 | 4 | 133.6 | 2.6 | 31.6 | 3.9 |
| 4 6 −2 | 1.3955 | 67.01 | 4 | 74.6 | 0.8 | 29.4 | 3.4 |
| 2 4 6 | 1.3910 | 67.25 | 4 | 60.6 | 0.5 | 40.2 | 6.3 |
| 7 3 −2 | 1.3908 | 67.26 | 4 | 70.8 | 0.7 | 28.9 | 3.3 |
| 1 5 −6 | 1.3821 | 67.75 | 4 | 102.3 | 1.5 | 26.6 | 2.7 |
| 1 7 −2 | 1.3739 | 68.20 | 4 | 130.0 | 2.4 | 23.8 | 2.2 |
| 7 1 −5 | 1.3703 | 68.41 | 4 | 39.1 | 0.2 | 26.8 | 2.8 |
| 5 5 −4 | 1.3633 | 68.81 | 4 | 31.9 | 0.1 | 36.8 | 5.1 |
| 5 5 2 | 1.3604 | 68.98 | 4 | 115.5 | 1.8 | 47.4 | 8.5 |
| 4 2 6 | 1.3592 | 69.05 | 4 | 76.1 | 0.8 | 39.2 | 5.8 |
| 1 7 2 | 1.3576 | 69.14 | 4 | 118.4 | 1.9 | 43.1 | 7.0 |

### Ordering F1-2

DFT's static cell, in C2, has a = 10.699, b = 9.846 and c = 11.499 Å, with α = 90.0°, β = 101.5° and γ = 90.0°. The thermal strain comes from the learned potential's phonons in twelve strained cells. To first order it is the elastic compliance times Σ E·γ/V, where E is a mode's energy with its zero-point part, γ its Grüneisen tensor and V the volume. At 300 K that gives 0.36%, 1.21% and 0.21% along a, b and c. The cell then has a = 10.737, b = 9.966 and c = 11.522 Å, with α = 90.0°, β = 100.8° and γ = 90.0°, which is 2.0% larger in volume. The fractional coordinates are left as DFT's.

#### Thermal motion

An atom of mass m has U = Σ E·e·e*/(m·ω²), averaged over the mesh's wave vectors and summed over the branches, where E is a mode's energy with its zero-point part and e the atom's part of its eigenvector. These come from the learned potential's harmonic phonons, on a mesh of 8×8×6. A finite mesh misses a little of the longest waves' motion. At 300 K the distinct sites have the following, in Å², with B = 8π²U for the mean.

| Element and Wyckoff letter | x | y | z | Least U | Middle | Greatest | Mean U | B |
| --- | --- | --- | --- | --- | --- | --- | --- | --- |
| O c | 0.8559 | 0.4922 | 0.8661 | 0.0105 | 0.0176 | 0.0236 | 0.0172 | 1.36 |
| O c | 0.1499 | 0.4938 | 0.3853 | 0.0108 | 0.0174 | 0.0247 | 0.0176 | 1.39 |
| O c | 0.1655 | 0.4798 | 0.6364 | 0.0106 | 0.0179 | 0.0241 | 0.0175 | 1.38 |
| O c | 0.6407 | 0.5969 | 0.7156 | 0.0149 | 0.0218 | 0.0283 | 0.0217 | 1.71 |
| O c | 0.3764 | 0.4163 | 0.5383 | 0.0141 | 0.0241 | 0.0315 | 0.0232 | 1.84 |
| O c | 0.3785 | 0.5853 | 0.7965 | 0.0140 | 0.0216 | 0.0290 | 0.0215 | 1.70 |
| O c | 0.1662 | 0.7414 | 0.7297 | 0.0140 | 0.0276 | 0.0427 | 0.0281 | 2.22 |
| O c | 0.8127 | 0.2329 | 0.5044 | 0.0170 | 0.0257 | 0.0306 | 0.0245 | 1.93 |
| O c | 0.8626 | 0.7387 | 0.7506 | 0.0152 | 0.0256 | 0.0480 | 0.0296 | 2.34 |
| O c | 0.1574 | 0.5168 | 0.8839 | 0.0103 | 0.0186 | 0.0234 | 0.0174 | 1.38 |
| O c | 0.8349 | 0.2635 | 0.0100 | 0.0153 | 0.0252 | 0.0496 | 0.0300 | 2.37 |
| O c | 0.3698 | 0.4304 | 0.0542 | 0.0153 | 0.0225 | 0.0292 | 0.0224 | 1.77 |
| K c | 0.0056 | 0.3078 | 0.7669 | 0.0156 | 0.0173 | 0.0298 | 0.0209 | 1.65 |
| K b | 0.9997 | 0.6838 | 0.5002 | 0.0187 | 0.0212 | 0.0362 | 0.0254 | 2.00 |
| V c | 0.7964 | 0.5873 | 0.7322 | 0.0104 | 0.0138 | 0.0160 | 0.0134 | 1.06 |
| V c | 0.2228 | 0.4024 | 0.5159 | 0.0100 | 0.0131 | 0.0169 | 0.0133 | 1.05 |
| V c | 0.2209 | 0.5873 | 0.7631 | 0.0098 | 0.0130 | 0.0137 | 0.0122 | 0.96 |
| V c | 0.2130 | 0.4213 | 0.0176 | 0.0101 | 0.0143 | 0.0157 | 0.0134 | 1.05 |
| Rb a | 0.0000 | 0.7087 | 0.0000 | 0.0141 | 0.0169 | 0.0363 | 0.0224 | 1.77 |
| Ag c | 0.0116 | 0.9133 | 0.7354 | 0.0170 | 0.0199 | 0.0347 | 0.0239 | 1.89 |
| Ag a | 0.9997 | 0.1036 | 0.0001 | 0.0190 | 0.0205 | 0.0286 | 0.0227 | 1.79 |
| Au b | 0.9999 | 0.2202 | 0.5001 | 0.0131 | 0.0158 | 0.0250 | 0.0180 | 1.42 |

| T (K) | Mean U of O | Mean U of K | Mean U of V | Mean U of Rb | Mean U of Ag | Mean U of Au |
| --- | --- | --- | --- | --- | --- | --- |
| 0 | 0.0048 | 0.0040 | 0.0020 | 0.0027 | 0.0026 | 0.0016 |
| 100 | 0.0091 | 0.0083 | 0.0049 | 0.0079 | 0.0082 | 0.0062 |
| 200 | 0.0156 | 0.0152 | 0.0089 | 0.0151 | 0.0158 | 0.0120 |
| 300 | 0.0226 | 0.0224 | 0.0131 | 0.0224 | 0.0235 | 0.0180 |
| 400 | 0.0297 | 0.0297 | 0.0173 | 0.0298 | 0.0313 | 0.0239 |
| 600 | 0.0440 | 0.0443 | 0.0258 | 0.0446 | 0.0468 | 0.0359 |
| 900 | 0.0657 | 0.0663 | 0.0386 | 0.0668 | 0.0702 | 0.0537 |

#### The strongest X-ray line, worked through

For 2 2 −2, d = 3.2458 Å, so 2θ = 27.46° and sin θ/λ = 0.1540 per Å. Each element's sum is over its atoms in the calculated cell of 40, and holds their phases and thermal factors.

| Element | f (electrons) | Sum, real part | Imaginary part |
| --- | --- | --- | --- |
| O | 6.40 | 2.788 | −0.437 |
| K | 15.12 | 1.958 | −0.798 |
| V | 18.52 | 5.537 | −0.022 |
| Rb | 31.48 | 0.475 | 0.824 |
| Ag | 40.92 | 2.520 | 0.557 |
| Au | 71.06 | 0.359 | 0.897 |

Adding f times each sum gives |F| = 309.2 electrons. The line's strength is |F|² times the number of equivalent reflections, 4, times the Lorentz and polarisation factor (1 + cos²2θ)/(sin²θ·cos θ) = 32.7. Neutrons have the same form without the factor 1 + cos²2θ.

#### Lines

From 2θ = 3.1° to 70°, 210 distinct reflections reach 1% of the strongest for X-rays or for neutrons. These are the 150 strongest. Reflections that overlap are listed apart.

| h k l | d (Å) | 2θ (°) | Equivalents | X-ray F (electrons) | X-ray strength (strongest = 100) | Neutron F (fm) | Neutron strength (strongest = 100) |
| --- | --- | --- | --- | --- | --- | --- | --- |
| 0 0 1 | 11.3184 | 7.80 | 2 | 21.3 | 3.1 | 0.5 | 0.0 |
| 1 1 0 | 7.2441 | 12.21 | 4 | 76.0 | 32.2 | 11.3 | 11.5 |
| 1 1 −1 | 6.4915 | 13.63 | 4 | 50.8 | 11.5 | 3.3 | 0.8 |
| 1 1 1 | 5.7741 | 15.33 | 4 | 57.9 | 11.7 | 4.6 | 1.2 |
| 0 0 2 | 5.6592 | 15.65 | 2 | 49.8 | 4.2 | 4.7 | 0.6 |
| 2 0 0 | 5.2737 | 16.80 | 2 | 89.7 | 11.7 | 5.9 | 0.8 |
| 1 1 −2 | 4.7664 | 18.60 | 4 | 120.4 | 34.2 | 15.6 | 9.5 |
| 0 2 1 | 4.5606 | 19.45 | 4 | 73.2 | 11.5 | 8.8 | 2.8 |
| 1 1 2 | 4.2054 | 21.11 | 4 | 73.3 | 9.8 | 3.7 | 0.4 |
| 0 2 2 | 3.7400 | 23.77 | 4 | 106.6 | 16.1 | 11.8 | 3.4 |
| 2 2 0 | 3.6220 | 24.56 | 4 | 133.2 | 23.5 | 9.1 | 1.9 |
| 2 2 −1 | 3.5859 | 24.81 | 4 | 58.4 | 4.4 | 7.7 | 1.3 |
| 1 1 −3 | 3.5374 | 25.15 | 4 | 89.1 | 10.0 | 9.8 | 2.1 |
| 3 1 −1 | 3.3450 | 26.63 | 4 | 57.5 | 3.7 | 9.7 | 1.8 |
| 3 1 0 | 3.3156 | 26.87 | 4 | 181.4 | 36.0 | 23.4 | 10.5 |
| 2 2 −2 | 3.2458 | 27.46 | 4 | 309.2 | 100.0 | 43.6 | 35.0 |
| 1 1 3 | 3.1830 | 28.01 | 4 | 81.7 | 6.7 | 11.2 | 2.2 |
| 1 3 0 | 3.1686 | 28.14 | 4 | 86.4 | 7.4 | 14.8 | 3.8 |
| 3 1 −2 | 3.1100 | 28.68 | 4 | 29.7 | 0.8 | 17.2 | 5.0 |
| 1 3 −1 | 3.0967 | 28.81 | 4 | 128.3 | 15.5 | 16.7 | 4.7 |
| 3 1 1 | 3.0405 | 29.35 | 4 | 63.7 | 3.7 | 6.8 | 0.8 |
| 0 2 3 | 3.0080 | 29.68 | 4 | 75.8 | 5.1 | 3.7 | 0.2 |
| 1 3 1 | 3.0078 | 29.68 | 4 | 112.9 | 11.3 | 13.8 | 3.0 |
| 2 2 2 | 2.8871 | 30.95 | 4 | 290.4 | 68.3 | 12.8 | 2.4 |
| 1 3 −2 | 2.8333 | 31.55 | 4 | 127.5 | 12.6 | 5.2 | 0.4 |
| 0 0 4 | 2.8296 | 31.59 | 2 | 386.4 | 57.8 | 54.9 | 21.4 |
| 2 2 −3 | 2.7985 | 31.95 | 4 | 68.2 | 3.5 | 8.2 | 0.9 |
| 1 1 −4 | 2.7584 | 32.43 | 4 | 46.6 | 1.6 | 31.3 | 13.2 |
| 3 1 −3 | 2.7418 | 32.63 | 4 | 91.0 | 6.0 | 8.0 | 0.8 |
| 2 0 −4 | 2.7138 | 32.98 | 2 | 78.8 | 2.2 | 19.7 | 2.5 |
| 1 3 2 | 2.7009 | 33.14 | 4 | 36.2 | 0.9 | 54.4 | 38.3 |
| 3 1 2 | 2.6633 | 33.62 | 4 | 31.4 | 0.7 | 31.5 | 12.5 |
| 4 0 0 | 2.6368 | 33.97 | 2 | 223.6 | 16.6 | 58.0 | 20.8 |
| 1 1 4 | 2.5280 | 35.48 | 4 | 148.8 | 13.3 | 58.1 | 38.5 |
| 1 3 −3 | 2.4963 | 35.95 | 4 | 92.8 | 5.0 | 22.1 | 5.4 |
| 0 4 0 | 2.4914 | 36.02 | 2 | 109.9 | 3.5 | 66.8 | 24.8 |
| 0 2 4 | 2.4607 | 36.49 | 4 | 89.0 | 4.5 | 89.2 | 86.2 |
| 0 4 1 | 2.4332 | 36.91 | 4 | 75.7 | 3.2 | 22.5 | 5.4 |
| 3 3 −1 | 2.4260 | 37.03 | 4 | 127.5 | 8.9 | 36.6 | 14.1 |
| 3 3 0 | 2.4147 | 37.21 | 4 | 82.2 | 3.7 | 47.4 | 23.5 |
| 2 2 −4 | 2.3832 | 37.72 | 4 | 97.8 | 5.0 | 2.7 | 0.1 |
| 3 1 −4 | 2.3684 | 37.96 | 4 | 99.8 | 5.2 | 66.0 | 44.0 |
| 1 3 3 | 2.3620 | 38.07 | 4 | 93.7 | 4.5 | 14.3 | 2.1 |
| 3 3 −2 | 2.3316 | 38.58 | 4 | 67.4 | 2.3 | 101.0 | 100.0 |
| 4 2 0 | 2.3307 | 38.60 | 4 | 60.5 | 1.8 | 45.7 | 20.4 |
| 2 0 4 | 2.3192 | 38.80 | 2 | 145.0 | 5.2 | 92.9 | 41.8 |
| 3 3 1 | 2.3020 | 39.10 | 4 | 90.9 | 4.0 | 10.4 | 1.0 |
| 3 1 3 | 2.2977 | 39.17 | 4 | 79.3 | 3.0 | 19.7 | 3.7 |
| 4 2 −2 | 2.2927 | 39.27 | 4 | 157.0 | 11.9 | 67.2 | 42.8 |
| 0 4 2 | 2.2803 | 39.49 | 4 | 163.1 | 12.7 | 33.8 | 10.7 |
| 2 4 0 | 2.2528 | 39.99 | 4 | 92.0 | 3.9 | 35.6 | 11.6 |
| 2 4 −1 | 2.2440 | 40.15 | 4 | 89.1 | 3.6 | 3.7 | 0.1 |
| 2 4 1 | 2.1764 | 41.46 | 4 | 83.6 | 3.0 | 7.2 | 0.4 |
| 1 3 −4 | 2.1719 | 41.55 | 4 | 75.9 | 2.4 | 38.9 | 13.0 |
| 2 4 −2 | 2.1529 | 41.93 | 4 | 77.5 | 2.5 | 1.5 | 0.0 |
| 4 2 −3 | 2.1479 | 42.03 | 4 | 87.2 | 3.1 | 27.1 | 6.2 |
| 4 0 −4 | 2.1389 | 42.22 | 2 | 240.6 | 11.9 | 45.8 | 8.8 |
| 3 3 2 | 2.1247 | 42.51 | 4 | 76.1 | 2.3 | 70.2 | 40.6 |
| 2 2 4 | 2.1027 | 42.98 | 4 | 71.9 | 2.0 | 41.3 | 13.8 |
| 5 1 −2 | 2.0643 | 43.82 | 4 | 123.2 | 5.7 | 16.8 | 2.2 |
| 5 1 0 | 2.0638 | 43.83 | 4 | 56.9 | 1.2 | 22.1 | 3.8 |
| 1 3 4 | 2.0541 | 44.05 | 4 | 70.5 | 1.8 | 24.4 | 4.6 |
| 3 1 −5 | 2.0450 | 44.26 | 4 | 49.3 | 0.9 | 17.2 | 2.3 |
| 4 2 2 | 2.0397 | 44.38 | 4 | 132.3 | 6.4 | 65.7 | 33.0 |
| 2 4 2 | 2.0379 | 44.42 | 4 | 83.1 | 2.5 | 18.9 | 2.7 |
| 2 4 −3 | 2.0059 | 45.16 | 4 | 82.4 | 2.4 | 13.1 | 1.3 |
| 3 1 4 | 1.9863 | 45.64 | 4 | 75.2 | 1.9 | 24.3 | 4.3 |
| 5 1 −3 | 1.9686 | 46.07 | 4 | 93.5 | 2.9 | 22.1 | 3.5 |
| 3 3 −4 | 1.9656 | 46.14 | 4 | 67.9 | 1.5 | 31.5 | 7.1 |
| 4 2 −4 | 1.9655 | 46.15 | 4 | 19.1 | 0.1 | 26.7 | 5.1 |
| 1 5 0 | 1.9585 | 46.32 | 4 | 115.3 | 4.4 | 74.8 | 39.7 |
| 1 5 −1 | 1.9412 | 46.76 | 4 | 94.1 | 2.9 | 15.8 | 1.7 |
| 3 3 3 | 1.9247 | 47.18 | 4 | 84.1 | 2.3 | 11.1 | 0.9 |
| 1 5 1 | 1.9187 | 47.34 | 4 | 109.7 | 3.8 | 25.6 | 4.5 |
| 1 3 −5 | 1.8928 | 48.03 | 4 | 130.1 | 5.2 | 22.7 | 3.4 |
| 1 1 −6 | 1.8855 | 48.23 | 4 | 110.9 | 3.7 | 20.7 | 2.8 |
| 1 5 −2 | 1.8709 | 48.63 | 4 | 108.9 | 3.5 | 32.2 | 6.8 |
| 0 4 4 | 1.8700 | 48.65 | 4 | 106.7 | 3.4 | 17.9 | 2.1 |
| 5 1 −4 | 1.8349 | 49.65 | 4 | 55.4 | 0.9 | 24.5 | 3.8 |
| 5 1 2 | 1.8339 | 49.67 | 4 | 121.4 | 4.2 | 31.5 | 6.2 |
| 4 4 0 | 1.8110 | 50.34 | 4 | 100.2 | 2.8 | 28.0 | 4.8 |
| 5 3 −1 | 1.8035 | 50.57 | 4 | 131.2 | 4.7 | 17.9 | 2.0 |
| 1 3 5 | 1.7949 | 50.83 | 4 | 115.3 | 3.6 | 23.2 | 3.3 |
| 4 4 −2 | 1.7930 | 50.89 | 4 | 68.7 | 1.3 | 22.9 | 3.2 |
| 5 3 −2 | 1.7811 | 51.25 | 4 | 145.0 | 5.6 | 8.2 | 0.4 |
| 3 1 −6 | 1.7801 | 51.28 | 4 | 23.3 | 0.1 | 20.2 | 2.4 |
| 4 0 4 | 1.7709 | 51.57 | 2 | 268.6 | 9.4 | 11.0 | 0.4 |
| 1 1 6 | 1.7709 | 51.57 | 4 | 45.3 | 0.5 | 19.7 | 2.3 |
| 2 2 −6 | 1.7687 | 51.64 | 4 | 205.0 | 10.9 | 61.5 | 22.3 |
| 3 3 −5 | 1.7686 | 51.64 | 4 | 109.4 | 3.1 | 20.6 | 2.5 |
| 0 2 6 | 1.7643 | 51.78 | 4 | 91.9 | 2.2 | 28.4 | 4.8 |
| 1 5 −3 | 1.7634 | 51.80 | 4 | 108.6 | 3.0 | 18.8 | 2.1 |
| 6 0 0 | 1.7579 | 51.98 | 2 | 208.2 | 5.5 | 106.4 | 33.1 |
| 4 4 1 | 1.7535 | 52.12 | 4 | 71.1 | 1.3 | 20.9 | 2.6 |
| 3 5 0 | 1.7340 | 52.75 | 4 | 96.6 | 2.3 | 41.8 | 10.0 |
| 3 3 4 | 1.7304 | 52.87 | 4 | 65.1 | 1.0 | 33.9 | 6.6 |
| 1 5 3 | 1.7142 | 53.41 | 4 | 101.4 | 2.5 | 15.8 | 1.4 |
| 2 4 4 | 1.6977 | 53.97 | 4 | 100.4 | 2.4 | 19.6 | 2.1 |
| 3 5 1 | 1.6908 | 54.20 | 4 | 103.2 | 2.5 | 2.4 | 0.0 |
| 0 4 5 | 1.6755 | 54.74 | 4 | 74.5 | 1.3 | 22.1 | 2.6 |
| 6 2 −2 | 1.6725 | 54.85 | 4 | 125.8 | 3.6 | 9.8 | 0.5 |
| 4 2 4 | 1.6688 | 54.98 | 4 | 14.5 | 0.0 | 25.8 | 3.5 |
| 1 3 −6 | 1.6624 | 55.21 | 4 | 137.8 | 4.2 | 30.6 | 5.0 |
| 0 6 0 | 1.6609 | 55.26 | 2 | 208.0 | 4.8 | 45.6 | 5.5 |
| 6 0 −4 | 1.6367 | 56.15 | 2 | 192.7 | 4.0 | 64.6 | 10.8 |
| 3 5 −3 | 1.6337 | 56.26 | 4 | 120.1 | 3.1 | 11.5 | 0.7 |
| 5 3 2 | 1.6268 | 56.52 | 4 | 162.3 | 5.6 | 47.2 | 11.4 |
| 4 4 −4 | 1.6229 | 56.67 | 4 | 68.4 | 1.0 | 33.2 | 5.6 |
| 3 5 2 | 1.6167 | 56.91 | 4 | 54.4 | 0.6 | 21.0 | 2.2 |
| 4 2 −6 | 1.6014 | 57.50 | 4 | 110.2 | 2.5 | 21.8 | 2.4 |
| 2 2 6 | 1.5915 | 57.90 | 4 | 190.6 | 7.3 | 15.2 | 1.1 |
| 3 3 −6 | 1.5888 | 58.00 | 4 | 32.1 | 0.2 | 64.3 | 20.3 |
| 1 5 4 | 1.5849 | 58.16 | 4 | 108.7 | 2.3 | 46.9 | 10.7 |
| 1 3 6 | 1.5824 | 58.26 | 4 | 28.1 | 0.2 | 28.3 | 3.9 |
| 3 1 −7 | 1.5662 | 58.92 | 4 | 90.1 | 1.6 | 22.2 | 2.4 |
| 6 2 −4 | 1.5550 | 59.39 | 4 | 77.8 | 1.1 | 49.6 | 11.6 |
| 3 5 −4 | 1.5432 | 59.89 | 4 | 140.6 | 3.7 | 19.0 | 1.7 |
| 3 1 6 | 1.5279 | 60.55 | 4 | 26.3 | 0.1 | 43.1 | 8.5 |
| 5 3 −5 | 1.5212 | 60.85 | 4 | 123.1 | 2.7 | 14.5 | 1.0 |
| 5 3 3 | 1.5205 | 60.88 | 4 | 111.3 | 2.2 | 33.5 | 5.1 |
| 6 2 2 | 1.5203 | 60.89 | 4 | 176.0 | 5.5 | 39.0 | 6.9 |
| 0 6 3 | 1.5202 | 60.89 | 4 | 76.7 | 1.1 | 26.0 | 3.1 |
| 2 4 −6 | 1.5067 | 61.49 | 4 | 50.4 | 0.4 | 27.5 | 3.4 |
| 2 6 2 | 1.5039 | 61.62 | 4 | 51.1 | 0.5 | 22.5 | 2.3 |
| 7 1 0 | 1.4899 | 62.27 | 4 | 123.7 | 2.6 | 7.1 | 0.2 |
| 6 4 −1 | 1.4530 | 64.03 | 4 | 71.7 | 0.8 | 23.9 | 2.4 |
| 6 4 −2 | 1.4459 | 64.38 | 4 | 62.0 | 0.6 | 26.4 | 2.9 |
| 3 5 −5 | 1.4422 | 64.57 | 4 | 69.8 | 0.8 | 26.6 | 3.0 |
| 6 4 0 | 1.4364 | 64.86 | 4 | 74.5 | 0.9 | 52.9 | 11.7 |
| 0 6 4 | 1.4325 | 65.06 | 4 | 201.5 | 6.3 | 88.3 | 32.3 |
| 7 1 −4 | 1.4320 | 65.09 | 4 | 145.7 | 3.3 | 67.0 | 18.6 |
| 1 1 −8 | 1.4234 | 65.53 | 4 | 72.2 | 0.8 | 58.2 | 13.9 |
| 3 5 4 | 1.4213 | 65.64 | 4 | 112.4 | 1.9 | 57.8 | 13.7 |
| 2 6 −4 | 1.4166 | 65.88 | 4 | 50.8 | 0.4 | 45.5 | 8.4 |
| 0 0 8 | 1.4148 | 65.98 | 2 | 233.8 | 4.1 | 75.7 | 11.6 |
| 5 5 −3 | 1.4147 | 65.98 | 4 | 102.4 | 1.6 | 31.4 | 4.0 |
| 1 7 0 | 1.4109 | 66.18 | 4 | 61.4 | 0.6 | 35.9 | 5.2 |
| 5 3 −6 | 1.4109 | 66.18 | 4 | 90.5 | 1.2 | 33.4 | 4.5 |
| 5 3 4 | 1.4102 | 66.22 | 4 | 70.0 | 0.7 | 25.5 | 2.6 |
| 5 1 −7 | 1.4036 | 66.57 | 4 | 89.7 | 1.2 | 25.6 | 2.6 |
| 4 4 −6 | 1.3992 | 66.80 | 4 | 59.6 | 0.5 | 25.3 | 2.6 |
| 4 6 −2 | 1.3969 | 66.93 | 4 | 73.6 | 0.8 | 29.6 | 3.5 |
| 3 1 −8 | 1.3930 | 67.14 | 4 | 129.9 | 2.4 | 30.8 | 3.7 |
| 2 4 6 | 1.3926 | 67.16 | 4 | 52.7 | 0.4 | 41.9 | 7.0 |
| 7 3 −2 | 1.3889 | 67.37 | 4 | 65.5 | 0.6 | 25.8 | 2.6 |
| 7 1 −5 | 1.3659 | 68.66 | 4 | 47.9 | 0.3 | 24.8 | 2.4 |
| 5 5 −4 | 1.3625 | 68.85 | 4 | 14.3 | 0.0 | 34.5 | 4.6 |
| 5 5 2 | 1.3622 | 68.87 | 4 | 98.4 | 1.3 | 43.3 | 7.2 |
| 1 7 2 | 1.3611 | 68.94 | 4 | 100.1 | 1.4 | 38.8 | 5.7 |
| 4 2 6 | 1.3605 | 68.97 | 4 | 80.3 | 0.9 | 39.3 | 5.9 |

### Limits

As a test, six supercells were drawn from the harmonic phonons' own distribution of displacements, with zero-point motion. This is the rms force that the harmonic constants miss in them, as a share of the whole, at the first of 100, 300 and 600 K where it passes 40%. The test's supercell is smaller than the phonons', and has harmonic constants of its own. A large share need not shift an element's mean frequency much.

| T (K) | All atoms of ordering F1-1 | O | K | V | Rb | Ag | Au |
| --- | --- | --- | --- | --- | --- | --- | --- |
| 300 | 28% | 30% | 37% | 24% | 36% | 56% | 20% |
| 600 | 42% | 45% | 54% | 35% | 45% | 66% | 30% |

| T (K) | All atoms of ordering F1-2 | O | K | V | Rb | Ag | Au |
| --- | --- | --- | --- | --- | --- | --- | --- |
| 300 | 30% | 32% | 35% | 26% | 32% | 52% | 24% |
| 600 | 42% | 45% | 53% | 34% | 40% | 68% | 30% |

Texture, absorption, anomalous scattering and diffuse scattering are left out. Each ordering is periodic, so lines that come only from its order would be weaker, broader or absent in a disordered sample. With the force constants interpolated between the supercell's own wave vectors, ordering F1-1 has imaginary modes down to 0.20i THz, which are left out of any sum that meets them. At q = (1/8, 1/8, 0) in the conventional cell's reciprocal axes, interpolation gives 0.20i THz, and a supercell that holds that wave vector gives 0.27 THz. So that mode is an artefact of the interpolation. With the force constants interpolated between the supercell's own wave vectors, ordering F1-2 has imaginary modes down to 0.25i THz, which are left out of any sum that meets them. At q = (1/8, 1/8, 1/8) in the conventional cell's reciprocal axes, interpolation gives 0.25i THz, and a supercell that holds that wave vector gives 0.33 THz. So that mode is an artefact of the interpolation. In ordering F1-1 42% of the rms force at 600 K isn't harmonic, so its values at that temperature and above are rough. For Ag in ordering F1-1 56% of the rms force isn't harmonic at 300 K, so that element's motion is rough from there. In ordering F1-2 42% of the rms force at 600 K isn't harmonic, so its values at that temperature and above are rough. For Ag in ordering F1-2 52% of the rms force isn't harmonic at 300 K, so that element's motion is rough from there. No separate long-range electric term is added to the phonons, so the splitting of longitudinal from transverse optical modes is missing at Γ and rough near it.

## Optical properties of K3RbV8Ag3AuO24 in polymorph F1

Values are for ordering F1-1 (C2) alone. It stands for 91% of this polymorph's weight at 300 K, which includes any orderings that have no DFT of their own.

#### Set-up

The cell has 40 atoms, and these vectors in Å, which fix the axes x, y and z and all fractional coordinates: a₁ = (5.3454, -4.9254, -0.0462); a₂ = (5.3454, 4.9254, -0.0462); a₃ = (-2.1762, 0.0000, 11.2966). The ground state is that of r²SCAN+rVV10 in VASP, at 600 eV on a 3×3×2 mesh, with 360 valence electrons.

```
       N       E                     dE             d eps       ncg     rms          rms(c)
DAV:   1    -0.594399767918E+03   -0.59440E+03   -0.65110E+01  6960   0.134E+02    0.139E+02
DAV:   2    -0.925857164089E+03   -0.33146E+03   -0.16574E+03  6405   0.782E+02    0.188E+02
DAV:   3    -0.694949373631E+03    0.23091E+03   -0.66417E+02  6825   0.194E+02    0.825E+01
DAV:   4    -0.578232995000E+03    0.11672E+03   -0.11526E+02  6765   0.918E+01    0.568E+01
DAV:   5    -0.508602200550E+03    0.69631E+02   -0.14881E+02  6600   0.108E+02    0.284E+01
DAV:   6    -0.500345648647E+03    0.82566E+01   -0.54751E+01  6840   0.569E+01    0.169E+01
DAV:   7    -0.499830984514E+03    0.51466E+00   -0.12436E+01  6960   0.373E+01    0.118E+01
DAV:   8    -0.500070143137E+03   -0.23916E+00   -0.42737E+00  6735   0.248E+01    0.104E+01
DAV:   9    -0.499327887226E+03    0.74226E+00   -0.27868E+00  6705   0.278E+01    0.441E+00
DAV:  10    -0.499211207628E+03    0.11668E+00   -0.62151E-01  6960   0.727E+00    0.239E+00
DAV:  11    -0.499207567105E+03    0.36405E-02   -0.13990E-01  7200   0.498E+00    0.234E+00
DAV:  12    -0.499109670807E+03    0.97896E-01   -0.17273E-01  6600   0.579E+00    0.926E-01
DAV:  13    -0.499118087952E+03   -0.84171E-02   -0.12453E-01  6540   0.314E+00    0.104E+00
DAV:  14    -0.499111281290E+03    0.68067E-02   -0.13790E-02  7035   0.120E+00    0.634E-01
DAV:  15    -0.499107352373E+03    0.39289E-02   -0.98863E-03  6795   0.138E+00    0.281E-01
DAV:  16    -0.499107617365E+03   -0.26499E-03   -0.36945E-03  7005   0.773E-01    0.222E-01
DAV:  17    -0.499107591884E+03    0.25482E-04   -0.13096E-03  7140   0.246E-01    0.177E-01
DAV:  18    -0.499107246392E+03    0.34549E-03   -0.12531E-03  6765   0.487E-01    0.846E-02
DAV:  19    -0.499107304235E+03   -0.57843E-04   -0.46867E-04  6765   0.122E-01    0.931E-02
DAV:  20    -0.499107247615E+03    0.56620E-04   -0.51571E-05  4080   0.940E-02    0.511E-02
DAV:  21    -0.499107233620E+03    0.13996E-04   -0.45853E-05  3705   0.627E-02    0.185E-02
DAV:  22    -0.499107232482E+03    0.11381E-05   -0.17930E-05  3135   0.414E-02
   1 F= -.49910723E+03 E0= -.49910723E+03  d E =-.125643E-14
```

Its density was then held while many empty bands were found on other meshes. ε₂ is the sum of the squared dipoles of all the vertical transitions at each energy, integrated by tetrahedra, and ε₁ follows from it by the Kramers–Kronig relation. This treats electrons and holes as independent, so it has no excitons, no local fields and no transitions that need a phonon. These are the optical run's main settings.

```
ENCUT = 600
NBANDS = 354
ISMEAR = -5
SIGMA = 0.03
METAGGA = R2SCAN
LUSE_VDW = True
BPARAM = 11.95
CPARAM = 0.0093
ICHARG = 11
LOPTICS = True
OMEGAMAX = 120
NEDOS = 12001
CSHIFT = 1e-06
```

#### Convergence

On the 3×3×2 mesh VASP's real part begins with the static tensor:

```
  frequency dependent      REAL DIELECTRIC FUNCTION (independent particle, no local field effects) density-density
     E(ev)        X           Y           Z          XY          YZ          ZX
    0.000000    5.448877    5.000794    4.153226    0.000000   -0.000000    0.472684
```

On the 4×4×3 mesh VASP's real part begins with the static tensor:

```
  frequency dependent      REAL DIELECTRIC FUNCTION (independent particle, no local field effects) density-density
     E(ev)        X           Y           Z          XY          YZ          ZX
    0.000000    5.482872    5.012368    4.162988    0.000000   -0.000000    0.482350
```

| Mesh | Distinct points | Bands | Complete to (eV) | Least direct gap (eV) | ε₁(0) along x | Along y | Along z | Mean |
| --- | --- | --- | --- | --- | --- | --- | --- | --- |
| 3×3×2 | 8 | 360 | 23.42 | 2.006 | 5.449 | 5.001 | 4.153 | 4.868 |
| 4×4×3 | 17 | 360 | 23.44 | 2.006 | 5.483 | 5.012 | 4.163 | 4.886 |

A run is complete up to its top band's lowest level, measured from the valence top. VASP rounds the number of bands up to suit its processors, so two meshes can have unlike numbers. The finer mesh is the one used from here on. As a check, the static limit was also summed directly from the dipoles at the mesh's points, as ε = 1 + (8π e²/V) Σ w r²/ΔE, where r² is the squared dipole as a mean over x, y and z, with e² = 14.400 eV Å, V = 593.85 Å³ and w each point's weight with its spins. That gives 4.862, against 4.886 from VASP. Up to 21 eV, where both runs are complete, this sum is 4.673 on the coarser mesh and 4.672 on the finer. The table shows how this sum and the oscillator strengths build up with the transitions' energy.

| Up to (eV) | ε₁(0) so far | Electrons' worth of strength |
| --- | --- | --- |
| 3 | 1.431 | 1.20 |
| 4 | 1.888 | 3.59 |
| 5 | 2.485 | 8.83 |
| 6 | 3.015 | 15.57 |
| 7 | 3.325 | 21.20 |
| 8 | 3.652 | 29.17 |
| 9 | 3.946 | 38.20 |
| 10 | 4.112 | 44.55 |
| 12 | 4.264 | 52.39 |
| 14 | 4.389 | 61.46 |
| 16 | 4.481 | 70.33 |
| 18 | 4.556 | 79.62 |
| 20 | 4.632 | 91.40 |
| 22 | 4.715 | 107.22 |
| 24 | 4.783 | 122.63 |
| 26 | 4.814 | 130.95 |
| 28 | 4.827 | 135.06 |
| 30 | 4.831 | 136.43 |
| all | 4.862 | 162.72 |

A complete set of bands would give about the cell's 360 electrons, so 197 are missing, all in transitions above 23.44 eV. One electron's strength at the energy ΔE adds (4π e² ħ²/mV)/ΔE² = 2.32 eV²/ΔE² to the static permittivity. So the permittivity here is too low, by at most 197 × 2.32/23.44² = 0.83, and by less as far as those transitions lie higher.

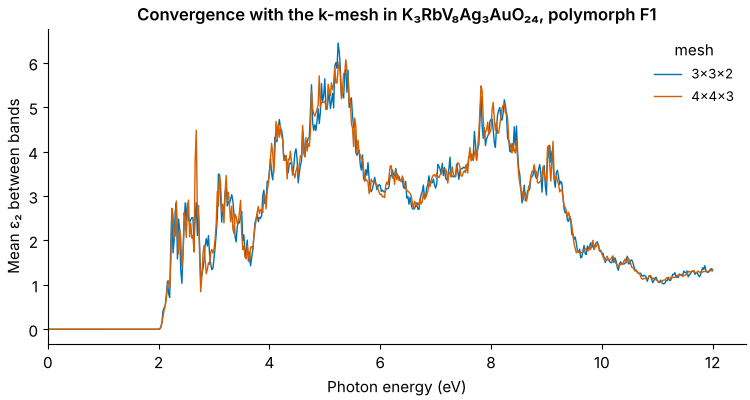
The mean ε₂ of transitions between bands on each k-mesh, as calculated, with no shift and no further smoothing.

#### The gap

The band edges were sought on the finer mesh and in a further run at the held density, at Γ and at the band edges' own points. These are VASP's levels in eV round the gap, where the edges and the least direct gap lie.

```
 k-point     2 :       0.0000    0.0000    0.5000
  band No.  band energies     occupation
    179       2.5469      2.00000
    180       2.5622      2.00000
    181       4.6222      0.00000
    182       4.6579      0.00000
 k-point     1 :       0.0000    0.0000    0.0000
  band No.  band energies     occupation
    179       2.5531      2.00000
    180       2.5599      2.00000
    181       4.5654      0.00000
    182       4.7317      0.00000
```

So r²SCAN+rVV10 has the valence top at (0, 0, 0.5) and the conduction bottom at Γ, and its gap is 4.5654 − 2.5622 = 2.003 eV. The least direct gap is 2.006 eV, at Γ.

A semilocal functional tends to make gaps too narrow, so the levels were calculated again in the hybrid HSE06. A gap needs fewer k-points than a spectrum does. It was run at 500 eV on a 3×3×2 mesh, with the band edges' own points added at no weight where the mesh lacks them. r²SCAN was run first with the same settings and no rVV10, to give the starting orbitals and a gap to compare with.

```
 k-point     5 :       0.0000    0.0000    0.5000
  band No.  band energies     occupation
    179       2.5576      2.00000
    180       2.5731      2.00000
    181       4.6422      0.00000
    182       4.6769      0.00000
 k-point     1 :       0.0000    0.0000    0.0000
  band No.  band energies     occupation
    179       2.5639      2.00000
    180       2.5706      2.00000
    181       4.5865      0.00000
    182       4.7512      0.00000
```

Its gap is 4.5865 − 2.5731 = 2.013 eV, and its least direct gap among these few points 2.016 eV. The hybrid then took these settings and cycles.

```
ENCUT = 500
NBANDS = 225
GGA = PE
LHFCALC = True
HFSCREEN = 0.20787
PRECFOCK = Fast
```

```
       N       E                     dE             d eps       ncg     rms          rms(c)
DAV:   1    -0.365096375027E+03   -0.36510E+03   -0.53725E+00  6525   0.289E+01    0.820E+00
DAV:   2    -0.364574331886E+03    0.52204E+00   -0.97470E-01  6825   0.124E+01    0.534E+00
DAV:   3    -0.364696836313E+03   -0.12250E+00   -0.35513E-01  7200   0.579E+00    0.493E+00
DAV:   4    -0.364644368697E+03    0.52468E-01   -0.90029E-02  6795   0.335E+00    0.354E+00
DAV:   5    -0.364656271702E+03   -0.11903E-01   -0.52788E-02  6120   0.142E+00    0.270E+00
DAV:   6    -0.364652509633E+03    0.37621E-02   -0.69715E-03  4875   0.126E+00    0.212E+00
DAV:   7    -0.364652901743E+03   -0.39211E-03   -0.11972E-03  3240   0.586E-01
   1 F= -.36465290E+03 E0= -.36465290E+03  d E =-.251839E-35
```

These are its levels at every point that was run.

```
 k-point     1 :       0.0000    0.0000    0.0000
  band No.  band energies     occupation
    179       1.8479      2.00000
    180       1.8596      2.00000
    181       5.0385      0.00000
    182       5.1925      0.00000
 k-point     2 :       0.3333    0.0000    0.0000
  band No.  band energies     occupation
    179       1.7371      2.00000
    180       1.8138      2.00000
    181       5.0597      0.00000
    182       5.1790      0.00000
 k-point     3 :       0.3333    0.3333    0.0000
  band No.  band energies     occupation
    179       1.6868      2.00000
    180       1.7235      2.00000
    181       5.0800      0.00000
    182       5.1173      0.00000
 k-point     4 :      -0.3333    0.3333    0.0000
  band No.  band energies     occupation
    179       1.7194      2.00000
    180       1.7215      2.00000
    181       5.0901      0.00000
    182       5.1455      0.00000
 k-point     5 :       0.0000    0.0000    0.5000
  band No.  band energies     occupation
    179       1.8440      2.00000
    180       1.8609      2.00000
    181       5.1010      0.00000
    182       5.1240      0.00000
 k-point     6 :       0.3333    0.0000    0.5000
  band No.  band energies     occupation
    179       1.7331      2.00000
    180       1.8175      2.00000
    181       5.0689      0.00000
    182       5.1463      0.00000
 k-point     7 :       0.3333    0.3333    0.5000
  band No.  band energies     occupation
    179       1.7026      2.00000
    180       1.7183      2.00000
    181       5.0348      0.00000
    182       5.1185      0.00000
 k-point     8 :      -0.3333    0.3333    0.5000
  band No.  band energies     occupation
    179       1.6983      2.00000
    180       1.7359      2.00000
    181       5.0582      0.00000
    182       5.1001      0.00000
```

The valence top lies at (0, 0, 0.5) and the conduction bottom at (0.333, 0.333, 0.5), so the gap is 5.0348 − 1.8609 = 3.174 eV. Among these points the least direct gap is 3.179 eV, at Γ. At the same settings the hybrid thus changes the gap by +1.161 eV. Those settings, with no rVV10, a lower cutoff and fewer points, take the gap from r²SCAN+rVV10's 2.003 to 2.013 eV, which no error bar here covers. Against the gap of the spectrum's own bands, HSE06's lies 3.1739 − 2.0032 = 1.1707 eV higher. Moving all their empty levels up by that puts their least direct gap at 2.006 + 1.171 = 3.18 eV.

For an error bar both were run again on a 2×2×1 mesh. First r²SCAN, then HSE06:

```
 k-point     4 :       0.0000    0.0000    0.5000
  band No.  band energies     occupation
    179       2.5554      2.00000
    180       2.5709      2.00000
    181       4.6431      0.00000
    182       4.6774      0.00000
 k-point     1 :       0.0000    0.0000    0.0000
  band No.  band energies     occupation
    179       2.5617      2.00000
    180       2.5684      2.00000
    181       4.5872      0.00000
    182       4.7518      0.00000
```

```
 k-point     4 :       0.0000    0.0000    0.5000
  band No.  band energies     occupation
    179       1.8438      2.00000
    180       1.8608      2.00000
    181       5.1010      0.00000
    182       5.1230      0.00000
 k-point     1 :       0.0000    0.0000    0.0000
  band No.  band energies     occupation
    179       1.8472      2.00000
    180       1.8589      2.00000
    181       5.0405      0.00000
    182       5.1928      0.00000
```

Here the gaps are 4.5872 − 2.5709 = 2.016 eV and 5.0405 − 1.8608 = 3.180 eV, so the hybrid's change is +1.163 eV. HSE06's gaps on the two meshes differ by |3.1739 − 3.1797| = 0.0058 eV.

Heavy atoms' orbitals make up part of the band edges, so r²SCAN was also run with spinors and spin–orbit coupling, self-consistently on a 2×2×1 mesh with the band edges' own points added. These are the edges without the coupling, and then with it, where each level holds one electron.

```
 k-point     4 :       0.0000    0.0000    0.5000
  band No.  band energies     occupation
    179       2.4734      2.00000
    180       2.4889      2.00000
    181       4.5587      0.00000
    182       4.5927      0.00000
 k-point     1 :       0.0000    0.0000    0.0000
  band No.  band energies     occupation
    179       2.4797      2.00000
    180       2.4864      2.00000
    181       4.5028      0.00000
    182       4.6672      0.00000
```

```
 k-point     4 :       0.0000    0.0000    0.5000
  band No.  band energies     occupation
    357       2.5060      1.00000
    358       2.5060      1.00000
    359       2.5213      1.00000
    360       2.5213      1.00000
    361       4.5584      0.00000
    362       4.5585      0.00000
    363       4.5940      0.00000
    364       4.5940      0.00000
 k-point     1 :       0.0000    0.0000    0.0000
  band No.  band energies     occupation
    357       2.5112      1.00000
    358       2.5112      1.00000
    359       2.5197      1.00000
    360       2.5197      1.00000
    361       4.5028      0.00000
    362       4.5028      0.00000
    363       4.6679      0.00000
    364       4.6679      0.00000
```

The gap goes from 4.5028 − 2.4889 = 2.014 eV to 4.5028 − 2.5213 = 1.981 eV, a change of -0.032 eV. Added to HSE06's gap, that gives 3.14 eV. The spectrum below leaves the coupling out.

#### Which transitions are allowed

A transition's oscillator strength along an axis is f = ΔE |r|² / (ħ²/2m), with r the dipole between its two states, read from VASP's file WAVEDER. It is added up over degenerate levels, for one spin. ħ²/2m is 3.810 eV Å². Here and below, physical constants are CODATA's. V1 is the highest filled band and C1 the lowest empty one. Here a transition counts as allowed if f reaches 0.05 along some axis, as forbidden if it stays under 0.001, and as weak in between. These are the lowest at the points of the further run, among those from at most the 11 highest filled bands to at most the 7 lowest empty ones, with r²SCAN+rVV10's own energies.

At Γ:

| ΔE (eV) | From | To | r² along x, y, z (Å²) | f along x | f along y | f along z | Kind |
| --- | --- | --- | --- | --- | --- | --- | --- |
| 2.006 | V1 (Ag d 63% and O p 25%) | C1 (V d 81% and O p 12%) | 0.0000, 0.0006, 0.0000 | 0.0000 | 0.0003 | 0.0000 | forbidden |
| 2.012 | V2 (Ag d 64% and O p 25%) | C1 (V d 81% and O p 12%) | 0.0013, 0.0000, 0.0104 | 0.0007 | 0.0000 | 0.0055 | weak |
| 2.120 | V3 (Ag d 64%, O p 22% and V d 10%) | C1 (V d 81% and O p 12%) | 0.0000, 0.0000, 0.0213 | 0.0000 | 0.0000 | 0.0119 | weak |
| 2.172 | V1 (Ag d 63% and O p 25%) | C2 (V d 76% and O p 18%) | 0.0000, 0.1442, 0.0000 | 0.0000 | 0.0822 | 0.0000 | allowed |
| 2.179 | V2 (Ag d 64% and O p 25%) | C2 (V d 76% and O p 18%) | 0.0095, 0.0000, 0.0030 | 0.0054 | 0.0000 | 0.0017 | weak |
| 2.235 | V1 (Ag d 63% and O p 25%) | C3 (V d 78% and O p 18%) | 0.0013, 0.0000, 0.0144 | 0.0008 | 0.0000 | 0.0084 | weak |
| 2.242 | V2 (Ag d 64% and O p 25%) | C3 (V d 78% and O p 18%) | 0.0000, 0.0226, 0.0000 | 0.0000 | 0.0133 | 0.0000 | weak |
| 2.282 | V1 (Ag d 63% and O p 25%) | C4 (V d 75% and O p 20%) | 0.1681, 0.0000, 0.0000 | 0.1007 | 0.0000 | 0.0000 | allowed |
| 2.286 | V3 (Ag d 64%, O p 22% and V d 10%) | C2 (V d 76% and O p 18%) | 0.0212, 0.0000, 0.0115 | 0.0127 | 0.0000 | 0.0069 | weak |
| 2.288 | V2 (Ag d 64% and O p 25%) | C4 (V d 75% and O p 20%) | 0.0000, 0.0050, 0.0000 | 0.0000 | 0.0030 | 0.0000 | weak |
| 2.309 | V1 (Ag d 63% and O p 25%) | C5 (V d 75% and O p 19%) | 0.0000, 0.0326, 0.0000 | 0.0000 | 0.0198 | 0.0000 | weak |
| 2.313 | V4 (Ag d 69% and O p 19%) | C1 (V d 81% and O p 12%) | 0.0000, 0.0817, 0.0000 | 0.0000 | 0.0496 | 0.0000 | weak |

At (0, 0, 0.5):

| ΔE (eV) | From | To | r² along x, y, z (Å²) | f along x | f along y | f along z | Kind |
| --- | --- | --- | --- | --- | --- | --- | --- |
| 2.060 | V1 (Ag d 63% and O p 26%) | C1 (V d 77% and O p 16%) | 0.0000, 0.0351, 0.0000 | 0.0000 | 0.0190 | 0.0000 | weak |
| 2.075 | V2 (Ag d 63% and O p 24%) | C1 (V d 77% and O p 16%) | 0.0000, 0.0000, 0.0018 | 0.0000 | 0.0000 | 0.0010 | forbidden |
| 2.096 | V1 (Ag d 63% and O p 26%) | C2 (V d 79% and O p 16%) | 0.0267, 0.0000, 0.0063 | 0.0147 | 0.0000 | 0.0035 | weak |
| 2.111 | V2 (Ag d 63% and O p 24%) | C2 (V d 79% and O p 16%) | 0.0000, 0.0363, 0.0000 | 0.0000 | 0.0201 | 0.0000 | weak |
| 2.172 | V3 (Ag d 64% and O p 23%) | C1 (V d 77% and O p 16%) | 0.0000, 0.0131, 0.0000 | 0.0000 | 0.0075 | 0.0000 | weak |
| 2.207 | V3 (Ag d 64% and O p 23%) | C2 (V d 79% and O p 16%) | 0.0100, 0.0000, 0.0097 | 0.0058 | 0.0000 | 0.0056 | weak |
| 2.215 | V1 (Ag d 63% and O p 26%) | C3 (V d 75% and O p 19%) | 0.0000, 0.1413, 0.0000 | 0.0000 | 0.0822 | 0.0000 | allowed |
| 2.231 | V2 (Ag d 63% and O p 24%) | C3 (V d 75% and O p 19%) | 0.0220, 0.0000, 0.0037 | 0.0129 | 0.0000 | 0.0022 | weak |
| 2.253 | V1 (Ag d 63% and O p 26%) | C4 (V d 75% and O p 19%) | 0.0264, 0.0000, 0.0006 | 0.0156 | 0.0000 | 0.0003 | weak |
| 2.268 | V2 (Ag d 63% and O p 24%) | C4 (V d 75% and O p 19%) | 0.0000, 0.1032, 0.0000 | 0.0000 | 0.0614 | 0.0000 | allowed |
| 2.327 | V3 (Ag d 64% and O p 23%) | C3 (V d 75% and O p 19%) | 0.0000, 0.0107, 0.0000 | 0.0000 | 0.0065 | 0.0000 | weak |
| 2.364 | V3 (Ag d 64% and O p 23%) | C4 (V d 75% and O p 19%) | 0.0090, 0.0000, 0.0169 | 0.0056 | 0.0000 | 0.0105 | weak |

The lowest transition, at Γ, goes from Ag d 63% and O p 25% to V d 81% and O p 12%. It is forbidden. The lowest allowed one at the points listed lies 0.166 eV higher, at Γ.

#### The spectrum

These are rows of VASP's imaginary part, every 0.1 eV and then every 0.5, on the 4×4×3 mesh, from just under the gap, before any shift.

```
  frequency dependent IMAGINARY DIELECTRIC FUNCTION (independent particle, no local field effects) density-density
     E(ev)      X         Y         Z        XY        YZ        ZX
    1.800000    0.000000    0.000000    0.000000    0.000000    0.000000    0.000000
    1.900000    0.000000    0.000000    0.000000    0.000000    0.000000    0.000000
    2.000000    0.000000    0.000000    0.000000    0.000000    0.000000    0.000000
    2.100000    0.966365    0.250545    0.120547    0.000000    0.000000    0.180334
    2.200000    1.646189    0.697276    0.249448    0.000000   -0.000000    0.340731
    2.300000    1.994061    3.598919    0.636592    0.000000   -0.000000    0.249543
    2.400000    1.501934    4.194291    0.738638    0.000000   -0.000000    0.586688
    2.500000    3.389616    1.499944    0.984930    0.000000    0.000000    1.170109
    2.600000    4.030833    0.814816    1.022352    0.000000    0.000000    1.328025
    2.700000    5.386311    0.919213    0.970414    0.000000    0.000000    1.711772
    2.800000    2.893119    1.298607    0.864498    0.000000    0.000000    1.032031
    2.900000    1.740784    1.533703    1.210826    0.000000   -0.000000    0.431730
    3.000000    2.673770    1.527295    1.140006    0.000000   -0.000000    0.794963
    3.100000    4.746909    1.917730    3.732527    0.000000    0.000000    2.824773
    3.200000    3.476982    2.300954    3.063968    0.000000   -0.000000    0.690813
    3.300000    3.096977    1.591352    1.694565    0.000000   -0.000000    0.891083
    3.400000    3.068057    2.129526    2.417080    0.000000   -0.000000    1.185805
    3.500000    2.649890    1.851455    1.784433    0.000000   -0.000000    0.807628
    3.600000    2.257380    2.242853    1.427705    0.000000   -0.000000    0.566554
    3.700000    2.450528    2.027333    0.915240    0.000000   -0.000000    0.368354
    3.800000    3.997755    2.991820    1.641699    0.000000   -0.000000    0.740696
    3.900000    3.602481    3.790255    1.535419    0.000000   -0.000000    0.096950
    4.000000    4.187438    3.511945    3.221953    0.000000   -0.000000    0.009681
    4.100000    4.127420    4.939334    3.325532    0.000000   -0.000000   -0.036774
    4.200000    4.522500    4.314145    5.050356    0.000000   -0.000000   -0.333041
    4.300000    3.199998    4.261185    4.616142    0.000000   -0.000000   -0.494140
    4.400000    2.973960    4.322481    3.747050    0.000000   -0.000000   -0.093717
    4.500000    2.754755    4.975114    3.390767    0.000000   -0.000000    0.186485
    4.600000    4.534698    5.879329    4.250163    0.000000   -0.000000    1.264491
    4.700000    3.705369    5.103473    3.646432    0.000000   -0.000000    0.905549
    4.800000    3.639718    6.584764    4.806559    0.000000   -0.000000    0.663919
    4.900000    4.971848    6.820601    5.871726    0.000000   -0.000000    0.769194
    5.000000    4.612645    7.379724    3.737290    0.000000   -0.000000    0.318942
    5.100000    5.078699    6.560988    3.883347    0.000000   -0.000000   -0.077176
    5.200000    5.323276    7.712228    3.385005    0.000000   -0.000000   -0.111231
    5.300000    4.905506    7.181200    3.230413    0.000000   -0.000000    0.142120
    5.400000    5.905799    7.914217    3.411391    0.000000   -0.000000    0.768668
    5.500000    5.178180    5.618313    3.160008    0.000000   -0.000000    0.444501
    5.600000    5.762534    4.607293    3.095768    0.000000   -0.000000    0.513727
    5.700000    4.470618    3.867201    2.551026    0.000000   -0.000000    0.237573
    5.800000    3.699059    3.234250    2.130001    0.000000   -0.000000    0.163170
    5.900000    4.500535    3.394270    2.219570    0.000000   -0.000000    0.332134
    6.000000    3.773424    3.313383    2.074945    0.000000   -0.000000    0.208688
    6.100000    4.307901    3.381386    2.066492    0.000000   -0.000000    0.194768
    6.200000    5.556802    3.450223    1.993432    0.000000   -0.000000    0.295205
    6.300000    4.474414    3.160729    1.994746    0.000000   -0.000000    0.256038
    6.400000    4.541060    3.310506    2.398423    0.000000   -0.000000    0.232513
    6.500000    4.150114    2.561879    2.459465    0.000000   -0.000000    0.290772
    6.600000    3.509852    2.420539    2.109995    0.000000   -0.000000    0.221352
    6.700000    3.661574    2.447909    2.212730    0.000000   -0.000000    0.457930
    6.800000    4.087108    2.662893    2.012127    0.000000   -0.000000    0.566536
    6.900000    4.124035    2.947953    2.430546    0.000000   -0.000000    0.502059
    7.000000    4.431096    3.446839    2.268554    0.000000   -0.000000    0.511222
    7.100000    4.685197    3.555352    2.250129    0.000000   -0.000000    0.771862
    7.200000    4.835507    3.280699    2.379684    0.000000   -0.000000    0.728879
    7.300000    5.067334    3.381357    2.459181    0.000000   -0.000000    0.526364
    7.400000    5.181067    3.390194    2.639212    0.000000   -0.000000    0.542716
    7.500000    4.834131    3.350886    2.407910    0.000000   -0.000000    0.625824
    7.600000    5.667528    3.321657    2.584012    0.000000   -0.000000    0.480931
    7.700000    5.488198    3.197826    3.267705    0.000000   -0.000000    0.150743
    7.800000    5.880080    3.788137    5.007129    0.000000   -0.000000   -0.177753
    7.900000    5.031988    3.630703    4.997919    0.000000   -0.000000   -0.245834
    8.000000    4.913364    3.624548    4.937266    0.000000   -0.000000    0.121353
    8.100000    5.354649    4.315375    4.343896    0.000000   -0.000000   -0.214276
    8.200000    5.488159    3.882263    5.478732    0.000000   -0.000000   -0.007339
    8.300000    5.346282    4.153837    4.962603    0.000000   -0.000000    0.154574
    8.400000    5.576698    3.635252    3.494100    0.000000   -0.000000   -0.037034
    8.500000    4.865878    3.086221    2.648259    0.000000   -0.000000    0.373802
    8.600000    4.235327    2.954365    2.508183    0.000000   -0.000000    0.379922
    8.700000    3.888510    3.471211    2.434313    0.000000   -0.000000    0.270967
    8.800000    4.101880    3.124367    3.002235    0.000000   -0.000000    0.133046
    8.900000    3.826260    3.539096    2.573131    0.000000   -0.000000    0.230906
    9.000000    3.404668    3.384957    3.060466    0.000000   -0.000000   -0.057165
    9.100000    3.426083    4.002434    3.677469    0.000000   -0.000000   -0.235558
    9.200000    2.814157    3.204101    3.998529    0.000000   -0.000000   -0.155556
    9.300000    2.484620    2.875671    3.433158    0.000000   -0.000000   -0.271584
    9.400000    2.516207    2.550255    3.085184    0.000000   -0.000000   -0.313709
    9.500000    2.074206    1.753379    1.911434    0.000000   -0.000000   -0.227030
    9.600000    1.955807    1.842281    1.428730    0.000000   -0.000000   -0.100191
    9.700000    1.907022    1.893156    1.565424    0.000000   -0.000000   -0.176779
    9.800000    2.018994    1.791047    1.419172    0.000000   -0.000000   -0.166946
    9.900000    2.014816    2.004858    1.373133    0.000000   -0.000000   -0.200597
   10.000000    1.950210    1.817160    1.306772    0.000000   -0.000000   -0.213018
   10.100000    1.944586    1.603793    1.396483    0.000000   -0.000000   -0.053047
   10.200000    1.692454    1.760243    1.545317    0.000000   -0.000000   -0.027495
   10.300000    1.643692    1.295006    1.320959    0.000000   -0.000000    0.024135
   10.400000    1.909072    1.380319    1.287948    0.000000   -0.000000   -0.094535
   10.500000    1.814601    1.468600    1.394962    0.000000   -0.000000   -0.089507
   10.600000    1.506384    1.268219    1.223736    0.000000   -0.000000    0.001713
   10.700000    1.262195    1.167248    1.162477    0.000000   -0.000000   -0.084525
   10.800000    1.116675    1.265751    1.018461    0.000000   -0.000000   -0.096662
   10.900000    1.241967    1.192604    1.062752    0.000000   -0.000000   -0.099395
   11.000000    1.155354    1.160071    1.026638    0.000000   -0.000000   -0.067568
   11.100000    1.033203    1.175578    1.082594    0.000000   -0.000000   -0.075370
   11.200000    1.104169    1.152069    1.156832    0.000000   -0.000000   -0.074852
   11.300000    1.153896    1.173058    1.137346    0.000000   -0.000000   -0.062441
   11.400000    1.185164    1.252444    1.352807    0.000000   -0.000000    0.061677
   11.500000    1.153829    1.251458    1.253496    0.000000   -0.000000   -0.051390
   11.600000    1.198024    1.259484    1.334379    0.000000   -0.000000    0.002819
   11.700000    1.199632    1.307637    1.363891    0.000000   -0.000000   -0.029261
   11.800000    1.248954    1.450089    1.161050    0.000000   -0.000000   -0.018516
   11.900000    1.137946    1.412701    1.365198    0.000000   -0.000000    0.026292
   12.000000    1.148099    1.442408    1.458699    0.000000   -0.000000    0.000306
   12.500000    1.294460    1.581823    1.565096    0.000000   -0.000000   -0.086143
   13.000000    1.219406    1.344677    1.472517    0.000000   -0.000000   -0.055336
   13.500000    1.163225    1.287016    1.341236    0.000000   -0.000000   -0.051699
   14.000000    0.991700    1.155305    1.104755    0.000000   -0.000000    0.024912
   14.500000    0.963998    1.025345    1.181679    0.000000   -0.000000    0.082292
   15.000000    0.972315    1.383577    1.247288    0.000000   -0.000000    0.073525
   15.500000    0.931336    1.104401    1.217147    0.000000   -0.000000    0.058753
   16.000000    0.820011    1.003021    1.133686    0.000000   -0.000000    0.016000
   16.500000    0.837947    0.997796    1.078593    0.000000   -0.000000    0.029580
   17.000000    0.833411    0.992696    1.007248    0.000000   -0.000000   -0.035578
   17.500000    0.995913    1.067775    1.218044    0.000000   -0.000000   -0.074449
   18.000000    1.124121    1.014614    1.245765    0.000000   -0.000000   -0.126163
   18.500000    1.281238    1.058068    1.169687    0.000000   -0.000000   -0.097253
   19.000000    1.099304    1.046093    1.156997    0.000000   -0.000000   -0.054561
   19.500000    1.020439    1.014117    1.161212    0.000000   -0.000000   -0.001666
   20.000000    1.289841    1.255480    1.495254    0.000000   -0.000000   -0.042243
   20.500000    1.215795    1.132026    1.145368    0.000000   -0.000000   -0.058215
   21.000000    1.602225    1.421622    1.391747    0.000000   -0.000000   -0.153376
   21.500000    1.489788    1.568528    1.690326    0.000000   -0.000000   -0.125053
   22.000000    1.362663    1.305413    1.417376    0.000000   -0.000000    0.124482
   22.500000    1.160129    1.295641    1.324805    0.000000   -0.000000    0.122224
   23.000000    1.033143    1.729186    1.409471    0.000000   -0.000000    0.045840
```

Every transition under 30 eV was moved up by the 1.171 eV that brings the gap to HSE06's, with its dipole kept, and ε₁ was found again. That takes the mean static permittivity from 4.89 to 4.21, with principal values from 3.55 to 4.78.

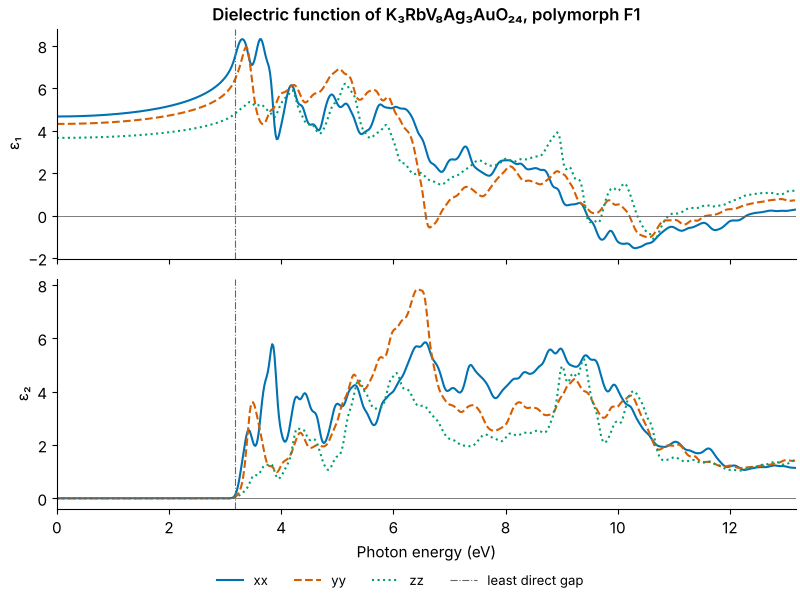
The real (top) and imaginary (bottom) diagonal parts of the dielectric tensor from independent transitions in r²SCAN+rVV10, moved up by 1.17 eV to HSE06's gap, smoothed by 0.05 eV.

The table gives the tensor that results, in the axes above, each value as a mean over 0.02 eV. The complex index is n + ik = √ε, the absorption coefficient is α = 4πk/λ, and the reflectance face on is |(√ε − 1)/(√ε + 1)|². In the table n, k and α are those of the mean of the tensor's diagonal, and R is the mean over its three principal polarisations.

| Energy (eV) | ε₁ xx | ε₁ yy | ε₁ zz | ε₁ xz | ε₂ xx | ε₂ yy | ε₂ zz | ε₂ xz | n | k | α (1/µm) | R (%) |
| --- | --- | --- | --- | --- | --- | --- | --- | --- | --- | --- | --- | --- |
| 0.0 | 4.67 | 4.32 | 3.66 | 0.36 | 0.00 | 0.00 | 0.00 | 0.00 | 2.053 | 0.000 | 0.00 | 11.8 |
| 0.5 | 4.69 | 4.34 | 3.67 | 0.36 | 0.00 | 0.00 | 0.00 | 0.00 | 2.058 | 0.000 | 0.00 | 11.9 |
| 1.0 | 4.77 | 4.40 | 3.72 | 0.38 | 0.00 | 0.00 | 0.00 | 0.00 | 2.073 | 0.000 | 0.00 | 12.1 |
| 1.5 | 4.91 | 4.52 | 3.80 | 0.40 | 0.00 | 0.00 | 0.00 | 0.00 | 2.100 | 0.000 | 0.00 | 12.5 |
| 2.0 | 5.15 | 4.71 | 3.92 | 0.45 | 0.00 | 0.00 | 0.00 | 0.00 | 2.144 | 0.000 | 0.00 | 13.1 |
| 2.2 | 5.29 | 4.82 | 3.99 | 0.48 | 0.00 | 0.00 | 0.00 | 0.00 | 2.168 | 0.000 | 0.00 | 13.5 |
| 2.3 | 5.37 | 4.88 | 4.03 | 0.50 | 0.00 | 0.00 | 0.00 | 0.00 | 2.182 | 0.000 | 0.00 | 13.7 |
| 2.4 | 5.46 | 4.95 | 4.08 | 0.52 | 0.00 | 0.00 | 0.00 | 0.00 | 2.198 | 0.000 | 0.00 | 13.9 |
| 2.5 | 5.57 | 5.03 | 4.13 | 0.54 | 0.00 | 0.00 | 0.00 | 0.00 | 2.216 | 0.000 | 0.00 | 14.2 |
| 2.6 | 5.69 | 5.13 | 4.18 | 0.57 | 0.00 | 0.00 | 0.00 | 0.00 | 2.236 | 0.000 | 0.00 | 14.5 |
| 2.7 | 5.83 | 5.24 | 4.25 | 0.60 | 0.00 | 0.00 | 0.00 | 0.00 | 2.259 | 0.000 | 0.00 | 14.8 |
| 2.8 | 6.00 | 5.37 | 4.32 | 0.64 | 0.00 | 0.00 | 0.00 | 0.00 | 2.287 | 0.000 | 0.00 | 15.2 |
| 2.9 | 6.21 | 5.52 | 4.41 | 0.69 | 0.00 | 0.00 | 0.00 | 0.00 | 2.320 | 0.000 | 0.00 | 15.6 |
| 3.0 | 6.49 | 5.73 | 4.51 | 0.75 | 0.00 | 0.00 | 0.00 | 0.00 | 2.361 | 0.000 | 0.00 | 16.2 |
| 3.1 | 6.88 | 6.02 | 4.64 | 0.84 | 0.00 | 0.00 | 0.00 | 0.00 | 2.418 | 0.000 | 0.00 | 17.0 |
| 3.2 | 7.65 | 6.53 | 4.87 | 1.01 | 0.03 | 0.03 | 0.02 | 0.01 | 2.520 | 0.005 | 0.18 | 18.3 |
| 3.3 | 8.49 | 7.33 | 5.08 | 1.19 | 1.34 | 0.34 | 0.16 | 0.28 | 2.642 | 0.117 | 3.90 | 20.0 |
| 3.4 | 8.44 | 8.85 | 5.32 | 1.17 | 3.34 | 2.46 | 0.35 | 0.52 | 2.770 | 0.370 | 12.76 | 22.3 |
| 3.5 | 6.85 | 5.34 | 5.24 | 1.32 | 2.06 | 4.20 | 1.21 | 0.48 | 2.463 | 0.506 | 17.96 | 19.8 |
| 3.6 | 8.82 | 4.33 | 5.28 | 1.61 | 1.68 | 2.29 | 0.63 | 0.55 | 2.498 | 0.307 | 11.20 | 18.6 |
| 3.7 | 7.87 | 4.22 | 5.14 | 1.21 | 5.06 | 1.84 | 1.50 | 1.77 | 2.463 | 0.568 | 21.30 | 19.2 |
| 3.8 | 7.62 | 5.22 | 5.07 | 1.26 | 3.71 | 1.06 | 1.04 | 1.41 | 2.474 | 0.391 | 15.06 | 18.6 |
| 3.9 | 2.11 | 4.94 | 4.35 | -1.00 | 5.29 | 0.88 | 0.60 | 1.29 | 2.027 | 0.557 | 22.00 | 18.7 |
| 4.0 | 4.05 | 5.78 | 5.18 | -0.24 | 2.87 | 1.42 | 0.94 | 1.04 | 2.269 | 0.384 | 15.58 | 17.1 |
| 4.1 | 5.84 | 5.85 | 5.62 | 0.35 | 2.03 | 1.34 | 1.38 | 0.42 | 2.424 | 0.327 | 13.58 | 18.1 |
| 4.2 | 6.45 | 6.34 | 6.36 | 1.13 | 3.37 | 1.59 | 1.63 | 1.23 | 2.563 | 0.428 | 18.24 | 20.3 |
| 4.3 | 4.56 | 6.21 | 4.50 | -0.95 | 3.78 | 2.63 | 2.53 | 1.57 | 2.344 | 0.635 | 27.69 | 20.2 |
| 4.4 | 5.12 | 5.24 | 4.40 | 0.00 | 4.33 | 2.54 | 2.75 | 1.40 | 2.323 | 0.690 | 30.78 | 19.5 |
| 4.5 | 3.92 | 5.46 | 4.30 | -0.49 | 3.69 | 1.96 | 1.97 | 1.06 | 2.212 | 0.573 | 26.15 | 17.8 |
| 4.6 | 4.54 | 5.77 | 4.12 | -0.48 | 3.07 | 1.92 | 2.21 | 1.26 | 2.257 | 0.532 | 24.79 | 17.8 |
| 4.7 | 3.87 | 5.78 | 3.78 | -0.86 | 1.94 | 1.98 | 1.58 | 0.60 | 2.158 | 0.425 | 20.24 | 15.4 |
| 4.8 | 5.21 | 6.16 | 4.20 | -0.72 | 1.92 | 1.85 | 1.06 | 0.38 | 2.305 | 0.349 | 16.97 | 16.4 |
| 4.9 | 5.92 | 6.77 | 5.25 | -0.25 | 2.89 | 2.50 | 1.16 | 0.53 | 2.485 | 0.440 | 21.83 | 19.5 |
| 5.0 | 5.10 | 6.85 | 5.31 | -0.85 | 3.71 | 2.58 | 1.65 | 0.49 | 2.458 | 0.538 | 27.28 | 20.1 |
| 5.1 | 4.91 | 6.59 | 6.15 | -0.56 | 3.35 | 3.70 | 1.58 | 0.16 | 2.493 | 0.577 | 29.82 | 20.7 |
| 5.2 | 5.22 | 6.81 | 5.99 | -0.70 | 4.38 | 4.22 | 3.43 | -0.37 | 2.572 | 0.780 | 41.08 | 23.0 |
| 5.3 | 4.72 | 5.67 | 5.99 | -0.49 | 4.34 | 5.26 | 3.87 | -0.15 | 2.503 | 0.897 | 48.17 | 23.5 |
| 5.4 | 3.64 | 5.44 | 4.18 | 0.20 | 3.82 | 4.19 | 4.94 | -0.08 | 2.302 | 0.937 | 51.28 | 21.9 |
| 5.5 | 4.13 | 5.73 | 4.01 | 0.23 | 3.26 | 3.73 | 3.79 | -0.26 | 2.289 | 0.785 | 43.77 | 20.0 |
| 5.6 | 4.10 | 5.82 | 3.50 | 0.57 | 2.73 | 4.44 | 3.34 | 0.09 | 2.254 | 0.778 | 44.15 | 19.3 |
| 5.7 | 4.97 | 6.03 | 3.95 | 0.63 | 2.63 | 4.84 | 3.33 | 0.29 | 2.359 | 0.763 | 44.07 | 20.3 |
| 5.8 | 5.09 | 5.14 | 3.98 | 0.26 | 3.64 | 5.11 | 3.01 | 0.75 | 2.333 | 0.840 | 49.40 | 20.8 |
| 5.9 | 5.20 | 5.89 | 4.72 | 0.05 | 3.69 | 5.32 | 3.78 | 0.80 | 2.454 | 0.868 | 51.93 | 22.5 |
| 6.0 | 5.02 | 5.02 | 3.56 | -0.47 | 3.91 | 6.52 | 4.08 | 0.58 | 2.363 | 1.023 | 62.23 | 23.5 |
| 6.1 | 4.94 | 4.74 | 2.15 | -0.42 | 4.37 | 6.25 | 4.55 | 0.33 | 2.275 | 1.111 | 68.68 | 24.4 |
| 6.2 | 5.06 | 4.03 | 2.67 | -0.34 | 4.63 | 6.30 | 4.08 | 0.30 | 2.267 | 1.103 | 69.34 | 23.9 |
| 6.3 | 4.68 | 3.90 | 2.12 | 0.02 | 5.28 | 7.23 | 3.92 | -0.16 | 2.248 | 1.219 | 77.81 | 25.1 |
| 6.4 | 4.31 | 2.97 | 2.09 | 0.25 | 5.95 | 7.77 | 3.37 | 0.15 | 2.193 | 1.298 | 84.21 | 25.6 |
| 6.5 | 3.96 | 1.81 | 2.14 | 0.52 | 5.76 | 7.39 | 3.52 | 0.69 | 2.096 | 1.326 | 87.35 | 25.7 |
| 6.6 | 2.88 | -1.01 | 1.75 | -0.19 | 6.03 | 6.78 | 3.38 | 0.84 | 1.835 | 1.471 | 98.37 | 28.2 |
| 6.7 | 2.72 | -0.16 | 1.74 | -0.15 | 4.99 | 5.26 | 3.00 | 0.54 | 1.742 | 1.267 | 86.01 | 24.1 |
| 6.8 | 2.07 | -0.15 | 1.57 | -0.23 | 4.79 | 4.20 | 2.86 | 0.60 | 1.625 | 1.215 | 83.74 | 22.9 |
| 6.9 | 1.97 | 0.40 | 1.57 | -0.39 | 3.95 | 3.78 | 2.35 | 0.22 | 1.569 | 1.071 | 74.88 | 19.3 |
| 7.0 | 2.81 | 0.89 | 1.80 | -0.08 | 4.08 | 3.49 | 2.19 | 0.33 | 1.668 | 0.975 | 69.20 | 17.6 |
| 7.1 | 2.56 | 0.93 | 1.82 | -0.18 | 4.18 | 3.45 | 2.16 | 0.31 | 1.655 | 0.986 | 70.92 | 17.6 |
| 7.2 | 2.89 | 1.10 | 1.98 | -0.17 | 3.94 | 3.16 | 1.96 | 0.21 | 1.674 | 0.901 | 65.76 | 16.2 |
| 7.3 | 3.40 | 1.39 | 2.15 | -0.01 | 4.50 | 3.40 | 1.97 | 0.30 | 1.779 | 0.924 | 68.36 | 17.1 |
| 7.4 | 2.16 | 1.35 | 2.35 | -0.12 | 4.97 | 3.43 | 1.89 | 0.19 | 1.718 | 0.999 | 74.89 | 18.0 |
| 7.5 | 2.12 | 1.05 | 2.58 | -0.10 | 4.73 | 3.34 | 2.15 | 0.17 | 1.706 | 0.998 | 75.88 | 18.4 |
| 7.6 | 1.98 | 0.75 | 2.52 | 0.01 | 4.51 | 2.98 | 2.41 | 0.16 | 1.656 | 0.996 | 76.74 | 18.3 |
| 7.7 | 1.84 | 1.20 | 2.37 | 0.03 | 4.31 | 2.61 | 2.31 | 0.44 | 1.638 | 0.938 | 73.24 | 16.5 |
| 7.8 | 2.14 | 1.57 | 2.41 | 0.03 | 3.75 | 2.60 | 2.23 | 0.22 | 1.666 | 0.858 | 67.86 | 15.1 |
| 7.9 | 2.60 | 1.86 | 2.38 | 0.09 | 3.93 | 2.65 | 2.09 | 0.58 | 1.726 | 0.837 | 67.04 | 14.9 |
| 8.0 | 2.61 | 2.10 | 2.78 | -0.10 | 4.09 | 2.64 | 2.24 | 0.45 | 1.788 | 0.837 | 67.83 | 15.6 |
| 8.1 | 2.67 | 2.39 | 2.56 | -0.07 | 4.35 | 3.30 | 2.52 | 0.44 | 1.841 | 0.921 | 75.58 | 17.3 |
| 8.2 | 2.31 | 2.03 | 2.58 | -0.01 | 4.51 | 3.56 | 2.36 | 0.62 | 1.800 | 0.966 | 80.31 | 17.9 |
| 8.3 | 2.45 | 1.62 | 2.74 | -0.25 | 4.78 | 3.55 | 2.52 | 0.74 | 1.809 | 1.000 | 84.15 | 18.8 |
| 8.4 | 2.06 | 1.82 | 2.69 | -0.39 | 4.53 | 3.25 | 2.42 | 0.66 | 1.765 | 0.962 | 81.91 | 17.9 |
| 8.5 | 2.03 | 1.57 | 2.76 | -0.38 | 4.67 | 3.29 | 2.49 | 0.39 | 1.760 | 0.989 | 85.18 | 18.4 |
| 8.6 | 2.04 | 1.36 | 2.72 | -0.33 | 5.09 | 3.38 | 2.60 | 0.52 | 1.769 | 1.044 | 90.97 | 19.4 |
| 8.7 | 2.30 | 1.53 | 2.98 | -0.57 | 5.23 | 3.03 | 2.41 | 0.56 | 1.801 | 0.987 | 87.01 | 18.6 |
| 8.8 | 1.46 | 1.72 | 3.53 | -0.68 | 5.84 | 3.13 | 2.89 | 0.46 | 1.841 | 1.074 | 95.77 | 20.8 |
| 8.9 | 1.21 | 2.25 | 3.60 | -0.60 | 5.15 | 3.22 | 3.45 | 0.01 | 1.863 | 1.057 | 95.38 | 20.8 |
| 9.0 | 0.70 | 1.91 | 2.97 | -0.49 | 5.93 | 3.91 | 6.45 | -0.33 | 1.949 | 1.393 | 127.08 | 26.8 |
| 9.1 | 0.39 | 1.94 | 2.22 | -0.17 | 5.14 | 4.83 | 3.73 | 0.15 | 1.779 | 1.284 | 118.41 | 24.4 |
| 9.2 | 0.42 | 1.78 | 1.91 | -0.54 | 5.09 | 4.59 | 5.39 | 0.07 | 1.813 | 1.385 | 129.19 | 26.6 |
| 9.3 | 0.44 | 0.74 | 1.80 | -0.24 | 4.74 | 4.20 | 4.32 | -0.18 | 1.662 | 1.330 | 125.33 | 25.2 |
| 9.4 | 0.34 | 0.52 | 0.81 | -0.12 | 5.36 | 3.84 | 5.99 | 0.20 | 1.681 | 1.506 | 143.52 | 28.7 |
| 9.5 | -0.21 | 0.08 | -0.59 | -0.34 | 5.07 | 3.82 | 3.79 | 0.23 | 1.413 | 1.497 | 144.10 | 29.9 |
| 9.6 | -0.49 | 0.09 | -0.05 | -0.10 | 5.20 | 3.43 | 3.39 | 0.14 | 1.388 | 1.442 | 140.31 | 28.3 |
| 9.7 | -1.23 | 0.30 | -0.35 | -0.17 | 4.56 | 3.03 | 2.07 | 0.34 | 1.188 | 1.355 | 133.25 | 27.8 |
| 9.8 | -1.08 | 0.67 | 0.84 | -0.40 | 3.87 | 3.01 | 2.07 | 0.31 | 1.251 | 1.192 | 118.44 | 22.6 |
| 9.9 | -0.46 | 0.60 | 1.32 | -0.49 | 4.31 | 3.69 | 2.52 | 0.32 | 1.419 | 1.235 | 123.93 | 23.1 |
| 10.0 | -1.34 | 0.61 | 0.79 | -0.54 | 4.08 | 3.31 | 2.92 | 0.14 | 1.314 | 1.307 | 132.49 | 25.9 |
| 10.1 | -1.38 | 0.27 | 1.85 | -0.73 | 3.72 | 3.92 | 3.02 | 0.11 | 1.379 | 1.287 | 131.77 | 26.8 |
| 10.2 | -1.16 | 0.13 | 1.22 | -0.58 | 3.58 | 4.18 | 4.59 | -0.25 | 1.445 | 1.424 | 147.21 | 29.6 |
| 10.3 | -1.59 | -0.67 | -0.15 | -0.26 | 3.06 | 3.86 | 4.62 | -0.35 | 1.251 | 1.538 | 160.59 | 34.1 |
| 10.4 | -1.48 | -0.90 | -0.34 | -0.44 | 2.81 | 3.20 | 3.55 | -0.09 | 1.097 | 1.453 | 153.11 | 33.4 |
| 10.5 | -1.26 | -1.00 | -0.88 | -0.27 | 2.41 | 2.81 | 3.05 | -0.23 | 0.974 | 1.413 | 150.40 | 34.5 |
| 10.6 | -1.36 | -1.04 | -0.88 | -0.36 | 2.19 | 2.25 | 3.11 | -0.42 | 0.909 | 1.385 | 148.81 | 36.0 |
| 10.7 | -1.03 | -0.60 | -1.06 | -0.07 | 1.90 | 1.80 | 1.61 | -0.14 | 0.738 | 1.202 | 130.35 | 34.2 |
| 10.8 | -0.80 | -0.18 | -0.39 | -0.20 | 1.98 | 1.83 | 1.39 | -0.05 | 0.817 | 1.060 | 116.06 | 26.2 |
| 10.9 | -0.56 | -0.26 | -0.06 | -0.22 | 1.98 | 1.98 | 1.44 | -0.07 | 0.875 | 1.028 | 113.62 | 23.4 |
| 11.0 | -0.50 | -0.25 | 0.17 | -0.25 | 2.21 | 2.01 | 1.65 | -0.26 | 0.941 | 1.039 | 115.88 | 22.3 |
| 11.1 | -0.73 | -0.31 | 0.16 | -0.16 | 2.10 | 2.20 | 1.43 | -0.23 | 0.905 | 1.055 | 118.74 | 23.4 |
| 11.2 | -0.74 | -0.48 | 0.29 | 0.00 | 1.75 | 1.81 | 1.28 | -0.10 | 0.817 | 0.988 | 112.18 | 23.4 |
| 11.3 | -0.59 | -0.24 | 0.38 | -0.09 | 1.80 | 1.49 | 1.38 | -0.08 | 0.841 | 0.927 | 106.16 | 21.0 |
| 11.4 | -0.45 | -0.37 | 0.29 | -0.11 | 1.65 | 1.65 | 1.37 | -0.05 | 0.835 | 0.933 | 107.82 | 21.4 |
| 11.5 | -0.33 | -0.07 | 0.44 | -0.15 | 1.66 | 1.34 | 1.35 | -0.02 | 0.856 | 0.847 | 98.69 | 18.1 |
| 11.6 | -0.42 | -0.03 | 0.55 | -0.18 | 1.87 | 1.38 | 1.37 | -0.12 | 0.887 | 0.869 | 102.18 | 18.2 |
| 11.7 | -0.72 | -0.01 | 0.39 | -0.13 | 1.72 | 1.32 | 1.29 | -0.08 | 0.817 | 0.884 | 104.83 | 20.1 |
| 11.8 | -0.66 | 0.08 | 0.51 | -0.13 | 1.45 | 1.22 | 1.26 | -0.14 | 0.801 | 0.817 | 97.69 | 19.1 |
| 11.9 | -0.51 | 0.24 | 0.51 | -0.11 | 1.17 | 1.14 | 1.09 | -0.10 | 0.780 | 0.726 | 87.60 | 17.1 |
| 12.0 | -0.21 | 0.31 | 0.69 | -0.07 | 1.19 | 1.22 | 1.03 | -0.08 | 0.848 | 0.675 | 82.14 | 13.5 |
| 12.1 | -0.22 | 0.31 | 0.75 | -0.06 | 1.24 | 1.14 | 1.05 | -0.09 | 0.852 | 0.670 | 82.20 | 13.4 |
| 12.2 | -0.20 | 0.43 | 0.85 | -0.05 | 1.07 | 1.13 | 1.02 | -0.06 | 0.864 | 0.621 | 76.78 | 12.5 |
| 12.3 | 0.03 | 0.50 | 0.98 | -0.05 | 1.05 | 1.17 | 1.11 | -0.05 | 0.929 | 0.598 | 74.49 | 10.4 |
| 12.4 | 0.11 | 0.60 | 1.00 | -0.05 | 1.11 | 1.16 | 1.17 | -0.10 | 0.960 | 0.596 | 74.94 | 9.7 |
| 12.5 | 0.15 | 0.64 | 1.07 | 0.01 | 1.16 | 1.21 | 1.18 | -0.04 | 0.990 | 0.598 | 75.78 | 9.5 |
| 12.6 | 0.16 | 0.64 | 1.01 | -0.06 | 1.16 | 1.22 | 1.28 | -0.01 | 0.991 | 0.615 | 78.54 | 9.8 |
| 12.7 | 0.25 | 0.72 | 1.13 | -0.01 | 1.17 | 1.26 | 1.28 | -0.01 | 1.029 | 0.600 | 77.22 | 9.1 |
| 12.8 | 0.22 | 0.75 | 1.04 | -0.06 | 1.27 | 1.31 | 1.35 | 0.04 | 1.035 | 0.632 | 82.02 | 9.7 |
| 12.9 | 0.24 | 0.81 | 0.96 | -0.06 | 1.19 | 1.33 | 1.37 | -0.02 | 1.032 | 0.629 | 82.23 | 9.6 |
| 13.0 | 0.19 | 0.72 | 1.14 | -0.07 | 1.20 | 1.47 | 1.21 | -0.02 | 1.036 | 0.624 | 82.22 | 9.8 |
| 13.1 | 0.27 | 0.69 | 1.16 | -0.08 | 1.15 | 1.39 | 1.39 | 0.04 | 1.049 | 0.625 | 83.05 | 9.6 |
| 13.5 | 0.37 | 0.66 | 1.12 | -0.11 | 1.10 | 1.47 | 1.47 | 0.03 | 1.058 | 0.636 | 87.03 | 9.5 |
| 14.0 | 0.43 | 0.60 | 0.79 | -0.06 | 1.21 | 1.38 | 1.51 | 0.04 | 1.025 | 0.666 | 94.54 | 10.0 |
| 14.5 | 0.43 | 0.61 | 0.81 | -0.03 | 1.16 | 1.30 | 1.32 | -0.06 | 1.005 | 0.627 | 92.11 | 9.1 |
| 15.0 | 0.46 | 0.66 | 0.82 | 0.02 | 1.03 | 1.22 | 1.19 | 0.00 | 0.992 | 0.579 | 88.09 | 8.0 |
| 15.5 | 0.50 | 0.65 | 0.84 | -0.01 | 0.98 | 1.12 | 1.29 | 0.03 | 0.993 | 0.569 | 89.44 | 7.7 |
| 16.0 | 0.59 | 0.80 | 0.84 | -0.08 | 0.91 | 1.19 | 1.18 | 0.03 | 1.016 | 0.538 | 87.21 | 6.8 |
| 16.5 | 0.60 | 0.62 | 0.94 | -0.08 | 0.94 | 1.17 | 1.16 | 0.08 | 1.006 | 0.542 | 90.59 | 7.0 |
| 17.0 | 0.71 | 0.61 | 0.82 | -0.07 | 0.83 | 1.03 | 1.12 | 0.01 | 0.984 | 0.505 | 87.01 | 6.2 |
| 17.5 | 0.76 | 0.69 | 0.89 | -0.07 | 0.83 | 0.99 | 1.03 | -0.02 | 1.003 | 0.476 | 84.38 | 5.4 |
| 18.0 | 0.82 | 0.69 | 0.84 | -0.12 | 0.87 | 0.91 | 1.02 | -0.02 | 1.001 | 0.466 | 84.96 | 5.2 |
| 18.5 | 0.97 | 0.79 | 1.09 | -0.09 | 0.93 | 0.98 | 1.12 | -0.01 | 1.082 | 0.466 | 87.45 | 5.0 |
| 19.0 | 0.98 | 0.75 | 0.92 | -0.11 | 0.96 | 1.00 | 1.15 | -0.07 | 1.060 | 0.489 | 94.23 | 5.5 |
| 19.5 | 1.19 | 0.90 | 0.91 | -0.09 | 1.06 | 1.08 | 1.13 | -0.11 | 1.113 | 0.489 | 96.69 | 5.4 |
| 20.0 | 0.62 | 0.76 | 0.87 | 0.00 | 1.28 | 0.99 | 1.25 | -0.08 | 1.034 | 0.567 | 114.99 | 7.3 |
| 20.5 | 0.71 | 0.92 | 0.86 | 0.08 | 1.07 | 1.11 | 1.50 | -0.07 | 1.076 | 0.570 | 118.45 | 7.2 |
| 21.0 | 0.92 | 0.96 | 1.06 | 0.03 | 1.11 | 1.05 | 1.24 | -0.02 | 1.114 | 0.510 | 108.45 | 5.8 |
| 21.5 | 0.78 | 0.65 | 0.69 | 0.00 | 1.24 | 1.28 | 1.23 | -0.14 | 1.035 | 0.605 | 131.87 | 8.2 |
| 22.0 | 0.65 | 0.87 | 0.75 | -0.07 | 1.60 | 1.23 | 1.58 | -0.01 | 1.097 | 0.670 | 149.44 | 9.5 |
| 22.5 | 0.27 | 0.54 | 0.55 | 0.16 | 1.61 | 1.39 | 1.37 | -0.16 | 0.995 | 0.732 | 167.01 | 11.9 |
| 23.0 | 0.16 | 0.39 | 0.44 | 0.21 | 1.35 | 1.39 | 1.37 | 0.05 | 0.933 | 0.735 | 171.43 | 13.2 |
| 23.5 | 0.18 | 0.56 | 0.35 | 0.12 | 1.14 | 1.18 | 1.27 | 0.08 | 0.897 | 0.666 | 158.60 | 11.7 |
| 24.0 | 0.00 | 0.37 | 0.06 | -0.04 | 1.21 | 1.53 | 1.30 | 0.09 | 0.865 | 0.779 | 189.40 | 15.7 |
| 24.5 | 0.04 | 0.00 | -0.21 | -0.10 | 1.10 | 1.48 | 1.27 | 0.02 | 0.784 | 0.819 | 203.31 | 18.8 |

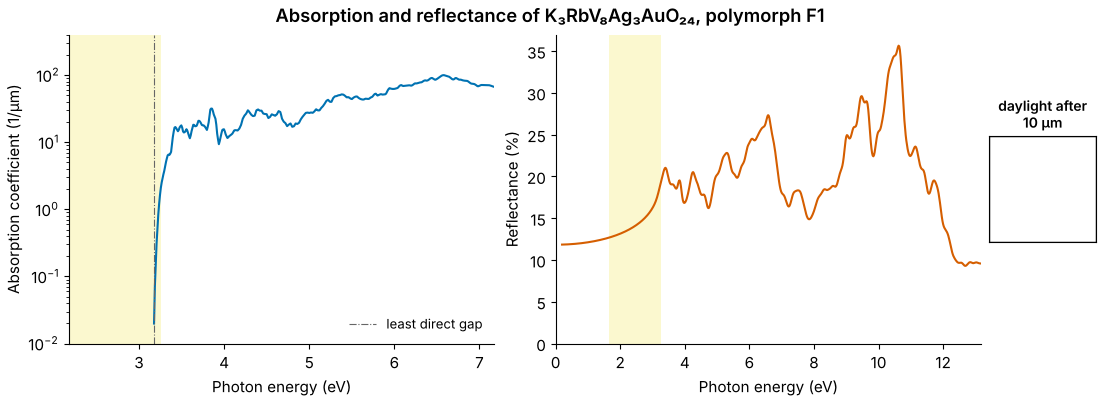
The absorption coefficient of the mean permittivity (left), and the reflectance face on as a mean over polarisations, smoothed by 0.05 eV (middle), moved up by 1.17 eV to HSE06's gap. Yellow marks the visible range. The square is the colour of daylight after 10 µm of the crystal, with no loss to reflection.

Daylight that has passed 10 µm of the crystal has the CIELAB coordinates L* 100, a* 0, b* 0, which is colourless. With no shift it has L* 37, a* 82, b* 64, which is dark red. Daylight and the eye are the CIE's standards, D65 and the observer of 1931. Excitons, which are left out, absorb below the gap, and so could colour it.

These are the most prominent peaks of the mean ε₂ between bands below 13 eV, after smoothing by 0.1 eV. The shares are those of the transitions within 0.25 eV of each, by the shells on which they start and end.

| Energy (eV) | ε₂ | Largest shares |
| --- | --- | --- |
| 3.78 | 2.42 | Ag d → V d 50%, O p → V d 17% and Ag d → O p 11% |
| 4.36 | 2.81 | Ag d → V d 43%, O p → V d 19% and Ag d → O p 10% |
| 6.44 | 5.61 | O p → V d 39%, Ag d → V d 19% and O p → O p 11% |
| 9.34 | 4.70 | O p → V d 41%, O p → O p 16% and V d → V d 11% |

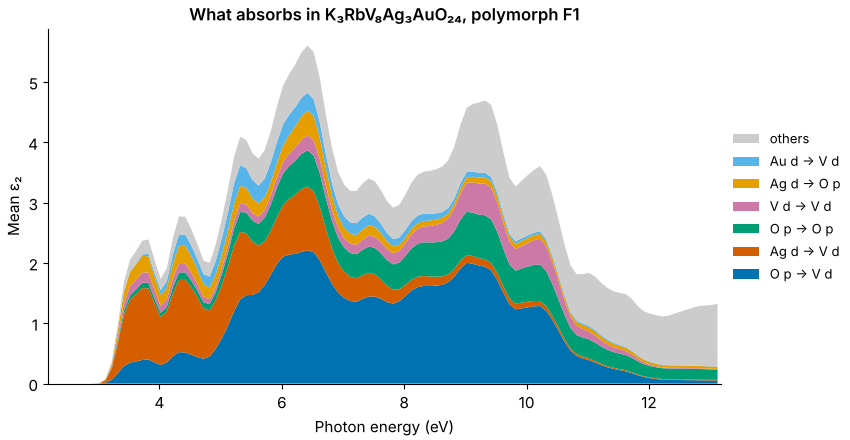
The mean ε₂, moved up by 1.17 eV to HSE06's gap, smoothed by 0.1 eV and split by the shells on which its transitions start and end. The shares are those at the coarser mesh's points, by the states' weights in the atoms' spheres.

#### Energy loss and films

A fast electron loses energy in proportion to −Im(1/ε), which peaks at a plasmon, where ε₁ passes through zero. A peak at which ε₁ stays far from zero comes from transitions between bands, and the main plasmon can lie above the range shown. Local fields, which are left out, move such peaks, and transitions above 30 eV count here only by their static part. The curve is highest near the end of its range, and isn't reliable there, since local fields can damp such a rise strongly and the calculated bands are running out.

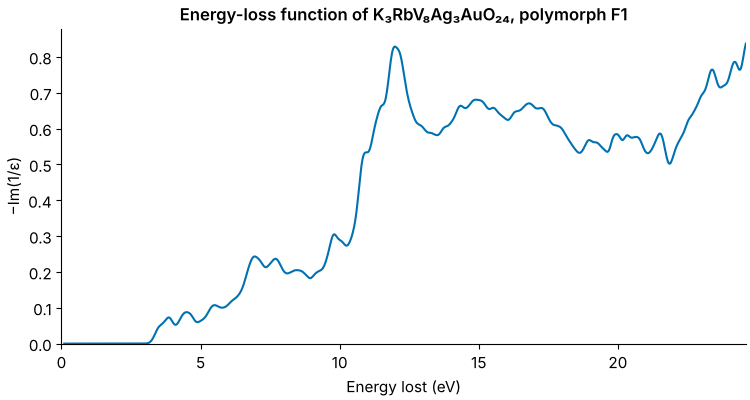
The loss function of the mean permittivity, as fast electrons would see it at small angles, moved up by 1.17 eV to HSE06's gap, smoothed by 0.1 eV.

| Peak (eV) | −Im(1/ε) | ε₁ there | ε₂ there |
| --- | --- | --- | --- |
| 11.98 | 0.83 | 0.22 | 1.13 |
| 14.90 | 0.68 | 0.60 | 1.14 |

A free-standing film of thickness d passes the share |(1 − r²) e^(iδ) / (1 − r² e^(2iδ))|² of the light, with r = (√ε − 1)/(√ε + 1) and δ = 2π √ε d/λ. The table gives it in %, for the mean permittivity.

| Wavelength (nm) | 50 nm | 200 nm | 1000 nm |
| --- | --- | --- | --- |
| 193 | 0.9 | 0.0 | 0.0 |
| 248 | 19.0 | 0.3 | 0.0 |
| 355 | 27.7 | 2.0 | 0.0 |
| 405 | 52.7 | 55.3 | 77.9 |
| 486 | 56.3 | 83.3 | 84.5 |
| 589 | 62.6 | 58.6 | 66.2 |
| 656 | 66.5 | 68.8 | 59.1 |
| 1064 | 82.5 | 79.6 | 95.2 |
| 1550 | 90.6 | 61.8 | 67.9 |
| 2500 | 96.1 | 68.7 | 66.8 |

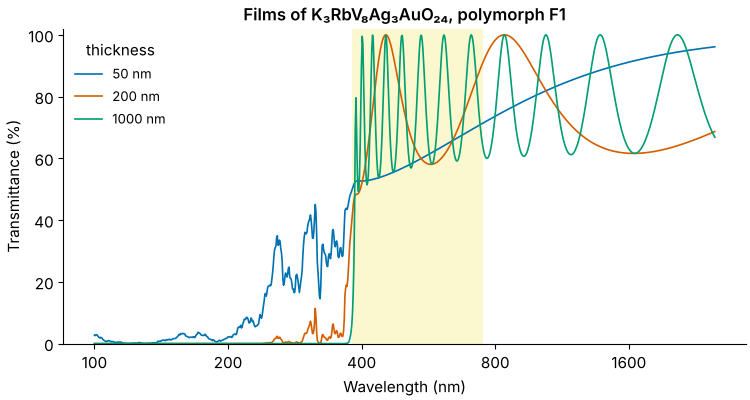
The transmittance of free-standing films of fine grains, with their interference fringes, moved up by 1.17 eV to HSE06's gap. Yellow marks the visible range.

#### Refractive index

Under the gap the principal indices are the roots of the tensor's eigenvalues, and the birefringence is the greatest less the least. The lattice's part, which lowers the index in the infrared, is left out.

| Wavelength (nm) | Least | Middle | Greatest | Mean | Birefringence |
| --- | --- | --- | --- | --- | --- |
| 405 | 2.078 | 2.427 | 2.641 | 2.382 | 0.563 |
| 486 | 1.993 | 2.254 | 2.411 | 2.219 | 0.418 |
| 589 | 1.951 | 2.183 | 2.318 | 2.151 | 0.368 |
| 656 | 1.936 | 2.158 | 2.288 | 2.127 | 0.352 |
| 1064 | 1.901 | 2.105 | 2.221 | 2.076 | 0.319 |
| 1550 | 1.891 | 2.090 | 2.202 | 2.061 | 0.311 |
| 2500 | 1.886 | 2.082 | 2.192 | 2.054 | 0.306 |
| 5000 | 1.884 | 2.079 | 2.188 | 2.050 | 0.304 |

The Abbe number is (n₅₈₉ − 1)/(n₄₈₆ − n₆₅₆) = 1.1505/0.09201 = 13. Infrared phonons and excitons, which are missing, would both lower it.

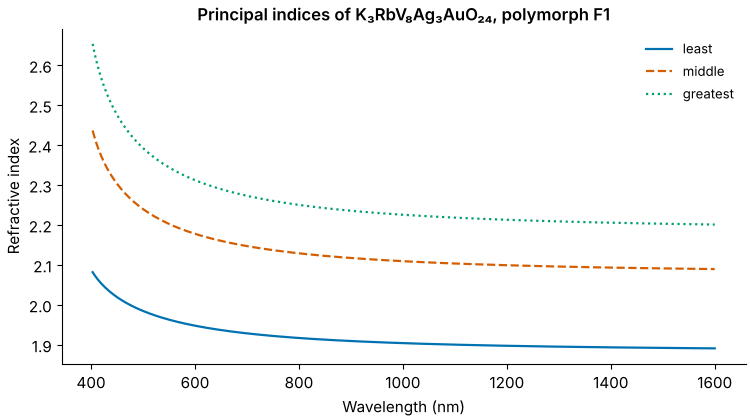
The three principal refractive indices where the crystal doesn't absorb by direct transitions, moved up by 1.17 eV to HSE06's gap. The lattice's part is left out.

Up to 2.38 eV the mean permittivity fits Sellmeier's form n² = 2.6419 + 1.5726 λ²/(λ² − 0.07506), with λ in µm, and misses by 4.6e-04 as a root mean square. From it come the group index, n − λ dn/dλ, and the dispersion of the group velocity, λ³/(2πc²) d²n/dλ². The lattice's part, which turns the dispersion negative in the infrared, is left out.

| Wavelength (nm) | Index | Group index | Dispersion (fs²/mm) |
| --- | --- | --- | --- |
| 589 | 2.156 | 2.413 | 1068 |
| 656 | 2.132 | 2.321 | 824 |
| 1064 | 2.080 | 2.137 | 353 |
| 1550 | 2.065 | 2.091 | 217 |
| 2500 | 2.058 | 2.067 | 127 |

#### Excitons

The gap is indirect, so this is the exciton between the two band edges, and not the one that light makes directly. The band structure's run gave the edges' curvatures along x, y and z, as inverse masses in units of the free electron's: 0.283, 0.189, 0.021 for holes and 0.063, 0.000, 0.241 for electrons. Their means are 0.164 and 0.101, so the reduced mass is μ = 1/(0.164 + 0.101) = 3.764. With the electronic permittivity ε = 4.21, the hydrogen model binds an exciton by 13.606 eV × μ/ε² = 2884 meV, at a radius of 0.529 Å × ε/μ = 0.6 Å. That radius is under 8 Å, the least at which the model is trusted here, so the number only says that the exciton is tightly bound.

#### As a solar absorber

A film of thickness d with a mirror behind it absorbs the share 1 − exp(−2αd) of each energy in the standard spectrum AM1.5G (ASTM G173, 1000 W/m²), which gives its short-circuit current J. Its dark current is taken as the emission of a perfect absorber with its gap of 3.1739 eV, without spin–orbit coupling, at 300 K: J₀ = 2πq (kT)³ (x² + 2x + 2) exp(−x)/(h³c²) = 2.01e-47 mA/cm², with q the electron's charge and x the gap over kT. So a weak edge lowers the current, and isn't allowed to raise the open-circuit voltage, V = kT ln(J/J₀ + 1)/q. The efficiency is the greatest power on the diode's curve, J × V × the fill factor, over the sunlight's. All the sunlight above the gap would give 1.1 mA/cm² and 3.0%, which is Shockley and Queisser's limit. Defects, reflection and transport are left out.

| Thickness (nm) | J (mA/cm²) | Share of the light above the gap (%) | V (V) | Fill factor | Efficiency (%) |
| --- | --- | --- | --- | --- | --- |
| 50 | 0.63 | 56 | 2.768 | 0.947 | 1.7 |
| 100 | 0.81 | 72 | 2.774 | 0.948 | 2.1 |
| 200 | 0.92 | 81 | 2.778 | 0.948 | 2.4 |
| 500 | 1.00 | 89 | 2.780 | 0.948 | 2.6 |
| 1000 | 1.04 | 92 | 2.781 | 0.948 | 2.7 |
| 2000 | 1.06 | 94 | 2.781 | 0.948 | 2.8 |
| 5000 | 1.09 | 96 | 2.782 | 0.948 | 2.9 |

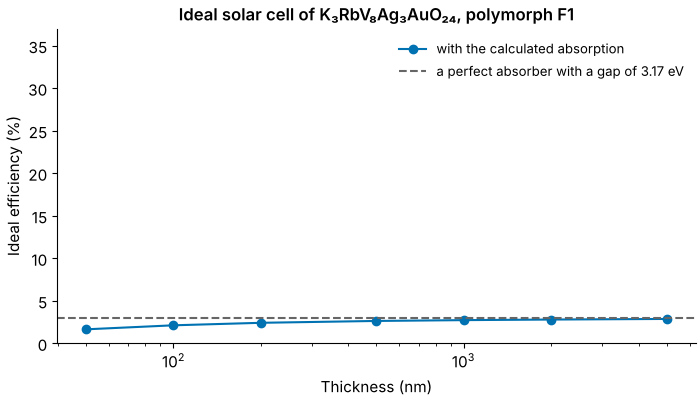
An ideal solar cell's efficiency against the film's thickness, with two passes of the light and a perfect absorber's dark current.

#### Error bars

Each value was found again from the coarser mesh's spectrum, and with the gap raised by its own error bar. Its error bar is the root of the sum of the two changes' squares. That covers the sampling of the Brillouin zone alone. The last column has each value with r²SCAN+rVV10's own gap, and so shows how much it hangs on the functional. Neither covers excitons, local fields or the lattice's motion.

|  | Finer mesh | Coarser mesh | Gap raised by its error bar | ± | With no shift |
| --- | --- | --- | --- | --- | --- |
| Mean electronic permittivity after the shift | 4.214 | 4.200 | 4.211 | 0.014 | 4.886 |
| Least principal permittivity | 3.546 | 3.541 | 3.544 | 0.005 | 4.006 |
| Greatest principal permittivity | 4.780 | 4.753 | 4.777 | 0.028 | 5.640 |
| Mean index at 589 nm | 2.1505 | 2.1466 | 2.1495 | 0.0040 | – |
| Birefringence at 589 nm without local fields | 0.3677 | 0.3614 | 0.3671 | 0.0064 | – |
| Abbe number | 12.5 | 12.6 | 12.6 | 0.1 | – |
| Energy at which absorption first reaches 1 per µm (eV) | 3.231 | 3.227 | 3.237 | 0.007 | 2.075 |
| Absorption 0.5 eV above the least direct gap (1/µm) | 17.57 | 19.85 | 16.79 | 2.41 | 11.21 |
| Absorption 1 eV above the least direct gap (1/µm) | 15.83 | 14.06 | 15.75 | 1.78 | 11.09 |
| Ideal solar efficiency of a 500 nm film (%) | 2.64 | 2.65 | 2.60 | 0.04 | 20.49 |
| Ideal solar efficiency of a 2 µm film (%) | 2.80 | 2.80 | 2.76 | 0.04 | 21.59 |
| Solar limit of a perfect absorber with the same gap (%) | 2.98 | 2.98 | 2.94 | 0.04 | 22.77 |
| Reflectance at 589 nm (%) | 13.32 | 13.27 | 13.31 | 0.06 | 20.34 |

The error bar of HSE06's gaps is the 0.0058 eV between its two meshes, and covers the mesh alone.

#### Limits

The shift rests on HSE06. Another hybrid can give another gap, which the error bars don't cover.

The exciton's radius is too small for the hydrogen model, so its binding is only a rough size.

Local fields differ between the axes, so they can change the birefringence by far more than its error bar here. A self-consistent response to a field includes them, and this spectrum doesn't.



Further known sources of error: the limited number of empty bands.

## The gap against temperature of K3RbV8Ag3AuO24 in polymorph F1

Structure: F1-1 (C2), 40 atoms, which stands for 91% of the polymorph's weight at 300 K; these results are for that ordering alone

Atoms move even at 0 K, and that moves the band edges. The shift is found here by freezing the motion. In a supercell every phonon is given its root mean square amplitude at a temperature, with a random sign, and DFT gives the levels of that one arrangement. Each pattern of signs is calculated forward and reversed, which cancels every term that is odd in the displacements, and several patterns show how much is left of the cross terms between modes. The same signs serve at every temperature. Freezing the atoms is sound between levels that lie far more than a phonon's energy apart, and is rough for closer ones.

The levels are from VASP with r²SCAN+rVV10 at a cutoff of 500 eV. The density is summed at the one wave vector (¼, ¼, ¼) of the supercell, which can split degenerate levels a little, and the wave vectors of the band edges are added with no weight. The weighted point alone sets the Fermi level, so the occupations that VASP prints at the others mean nothing, and the edges are found by counting bands. Only differences from the same supercell at rest are used. A single edge's shift is measured from the cell's mean electrostatic potential, and only the gap's is free of that reference.

### The supercells and their phonons

A displaced supercell samples only the phonons whose waves fit it, so it should be wide in every direction. Among the multiples of the cell of its size, the roundest was taken, and a smaller one to show how much the size matters.

| Supercell | Atoms | Rows, in the cell's vectors | Lengths (Å) | Volume (Å³) |
| --- | --- | --- | --- | --- |
| Main | 160 | 1 1 1; 2 0 0; 0 2 0 | 14.07, 14.54, 14.54 | 2375 |
| Small | 80 | 1 −1 0; 1 1 0; 0 0 1 | 9.85, 10.69, 11.50 | 1188 |

The phonons come from PET-MAD, a potential learned from r²SCAN, which is the one meant here unless another is named, by displacements of 0.02 Å at DFT's lattice. Its atoms were first relaxed, and moved by at most 0.068 Å. The modes are then laid on DFT's own positions. The main supercell has 477 modes besides the translations, all real. Their frequencies in THz are:

```
0.94 0.94 0.97 0.99 1.00 1.02 1.03 1.12 1.13 1.18 1.20 1.20 1.35 1.35 1.36 1.39
1.41 1.43 1.45 1.46 1.53 1.57 1.58 1.58 1.59 1.69 1.69 1.73 1.74 1.76 1.77 1.85
1.86 1.88 1.89 1.89 1.90 1.93 1.95 2.00 2.01 2.01 2.03 2.09 2.10 2.11 2.11 2.15
2.21 2.24 2.24 2.29 2.33 2.35 2.35 2.35 2.37 2.38 2.39 2.40 2.47 2.48 2.49 2.52
2.52 2.58 2.60 2.66 2.68 2.70 2.71 2.73 2.74 2.76 2.79 2.79 2.79 2.84 2.84 2.85
2.86 2.87 2.87 2.92 2.94 2.95 2.99 3.01 3.03 3.08 3.10 3.11 3.11 3.11 3.17 3.18
3.19 3.29 3.30 3.31 3.33 3.33 3.37 3.40 3.41 3.42 3.43 3.47 3.48 3.48 3.53 3.56
3.56 3.63 3.67 3.68 3.71 3.74 3.79 3.81 3.83 3.84 3.87 3.91 3.91 3.96 3.99 3.99
4.00 4.06 4.08 4.09 4.10 4.13 4.17 4.18 4.18 4.24 4.29 4.33 4.33 4.35 4.36 4.37
4.39 4.42 4.45 4.47 4.48 4.57 4.58 4.63 4.65 4.66 4.67 4.69 4.71 4.72 4.79 4.80
4.82 4.83 4.85 4.86 4.87 4.89 4.89 4.92 4.96 4.97 4.98 5.01 5.07 5.11 5.13 5.13
5.19 5.20 5.26 5.37 5.41 5.41 5.42 5.46 5.47 5.48 5.52 5.61 5.63 5.64 5.64 5.66
5.67 5.72 5.78 5.80 5.81 5.88 5.92 5.92 6.03 6.05 6.07 6.07 6.08 6.13 6.13 6.20
6.23 6.28 6.32 6.34 6.41 6.42 6.45 6.47 6.51 6.52 6.59 6.61 6.62 6.63 6.64 6.71
6.72 6.78 6.79 6.80 6.81 6.82 6.84 6.85 6.86 6.86 6.86 6.89 6.89 6.91 6.93 6.95
6.97 7.02 7.03 7.06 7.09 7.15 7.20 7.20 7.27 7.29 7.32 7.33 7.38 7.40 7.40 7.63
7.63 7.83 7.92 7.94 7.99 8.18 8.22 8.31 8.40 8.43 8.46 8.46 8.47 8.59 8.62 8.71
8.83 8.98 9.00 9.04 9.06 9.09 9.09 9.23 9.26 9.30 9.31 9.36 9.44 9.49 9.56 9.57
9.60 9.61 9.62 9.65 9.79 9.81 9.81 9.82 9.83 9.85 9.85 10.01 10.02 10.04 10.06 10.10
10.11 10.12 10.14 10.16 10.18 10.18 10.20 10.24 10.25 10.28 10.30 10.34 10.38 10.41 10.50 10.60
10.62 10.63 10.64 10.70 10.72 10.74 10.79 10.79 10.81 10.83 10.85 10.85 10.87 10.91 10.92 10.93
10.94 10.95 11.08 11.09 11.14 14.11 14.12 14.12 14.15 14.51 14.51 14.51 14.57 14.80 14.80 14.93
15.00 15.00 15.13 15.28 15.28 15.46 15.47 15.48 15.48 15.54 15.59 15.60 15.63 15.78 15.80 15.83
15.90 15.91 15.91 15.97 15.98 16.01 16.05 16.07 16.09 16.18 16.22 16.25 16.25 19.06 19.08 19.11
19.13 20.41 20.43 20.56 20.57 20.75 20.77 20.79 20.80 21.82 21.95 22.01 22.33 22.58 22.74 22.99
23.02 23.02 23.14 23.45 23.51 23.51 23.62 23.62 23.63 23.80 23.81 23.87 23.95 24.19 24.20 24.23
24.37 24.39 24.40 24.45 24.68 25.96 26.18 26.28 26.37 26.39 26.54 26.57 26.65 26.67 26.68 26.77
26.77 26.80 26.86 26.89 26.89 26.94 26.95 26.97 26.98 27.07 27.19 27.21 27.28 27.28 27.36 27.37
27.43 27.46 27.48 27.52 27.55 27.57 27.66 27.73 27.77 27.85 27.86 27.88 27.92 28.05 28.06 28.06
28.16 28.25 28.50 28.52 28.54 28.66 28.72 28.93 28.98 29.06 29.43 29.43 30.07
```

A mode of angular frequency ω has the mean square amplitude σ² = (ħ/2ω) coth(ħω/2kT), in coordinates weighted by the square root of the mass. Summed over the modes, that gives each element's root mean square displacement along one axis, in pm:

| T (K) | O | K | V | Rb | Ag | Au |
| --- | --- | --- | --- | --- | --- | --- |
| 0 | 6.7 | 6.2 | 4.2 | 4.8 | 4.7 | 3.7 |
| 75 | 7.7 | 7.5 | 5.2 | 6.3 | 6.8 | 5.7 |
| 150 | 9.5 | 9.7 | 6.7 | 8.5 | 9.2 | 7.8 |
| 300 | 12.7 | 13.3 | 9.2 | 11.8 | 12.9 | 11.0 |
| 600 | 17.6 | 18.7 | 12.8 | 16.6 | 18.2 | 15.5 |

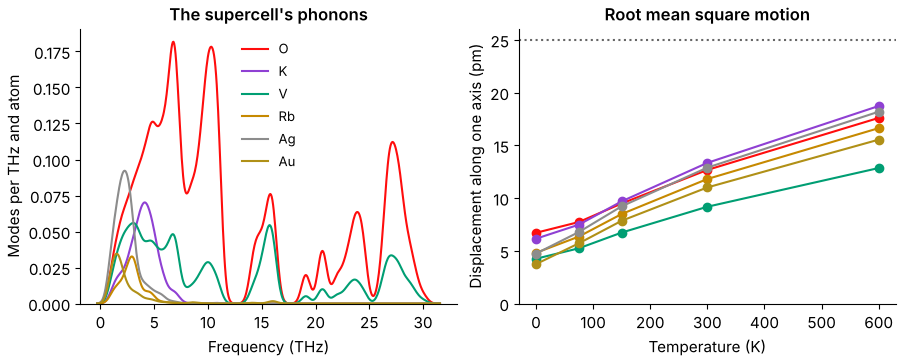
The phonons from which the supercell of 160 atoms is displaced, divided among the elements by their shares of each mode's kinetic energy (left), and each element's harmonic motion (right). Temperatures at which any element passes the dotted line aren't used.

Harmonic motion is taken as a guide only up to 25 pm, and the supercells are displaced as at 0, 300 and 600 K.

### The main supercell, of 160 atoms

At rest its 1440 electrons fill 720 bands. VASP's settings, its cycles and its levels round the gap were:

```
ENCUT = 500
EDIFF = 4.8e-05
NBANDS = 864
ISMEAR = 0
SIGMA = 0.02
METAGGA = R2SCAN
LUSE_VDW = True
BPARAM = 11.95
CPARAM = 0.0093
ISYM = -1
```

```
       N       E                     dE             d eps       ncg     rms          rms(c)
DAV:   1    -0.199887432276E+04   -0.19989E+04   -0.44446E+01  9390   0.279E+01    0.184E+01
DAV:   2    -0.199794833974E+04    0.92598E+00   -0.13175E+01  9780   0.319E+01    0.193E+01
DAV:   3    -0.199552411014E+04    0.24242E+01   -0.40888E+00  9945   0.174E+01    0.127E+01
DAV:   4    -0.199552358524E+04    0.52490E-03   -0.11922E+00 10185   0.462E+00    0.786E+00
DAV:   5    -0.199557297714E+04   -0.49392E-01   -0.42821E-01  9510   0.415E+00    0.200E+00
DAV:   6    -0.199553619451E+04    0.36783E-01   -0.15470E-01 10005   0.344E+00    0.134E+00
DAV:   7    -0.199552591877E+04    0.10276E-01   -0.51334E-02 10395   0.131E+00    0.377E-01
DAV:   8    -0.199552705303E+04   -0.11343E-02   -0.17358E-02 10440   0.502E-01    0.465E-01
DAV:   9    -0.199552730153E+04   -0.24850E-03   -0.49561E-03 10440   0.276E-01    0.269E-01
DAV:  10    -0.199552749256E+04   -0.19103E-03   -0.20451E-03 10170   0.210E-01    0.244E-01
DAV:  11    -0.199552745962E+04    0.32934E-04   -0.11242E-03 10050   0.173E-01    0.127E-01
DAV:  12    -0.199552743253E+04    0.27092E-04   -0.50365E-04  7395   0.101E-01    0.669E-02
DAV:  13    -0.199552746316E+04   -0.30632E-04   -0.27675E-04  6345   0.769E-02
   1 F= -.19955275E+04 E0= -.19955275E+04  d E =-.985133-161
```

```
 k-point     2 :      -0.5000    0.0000    0.0000
  band No.  band energies     occupation
    715       2.4178      2.00000
    716       2.4518      2.00000
    717       2.5116      2.00000
    718       2.5117      2.00000
    719       2.5479      2.00000
    720       2.5633      2.00000
    721       4.5761      0.00000
    722       4.6009      0.00000
    723       4.6010      0.00000
    724       4.6122      0.00000
    725       4.6248      0.00000
    726       4.6604      0.00000
 k-point     3 :       0.0000    0.0000    0.0000
  band No.  band energies     occupation
    715       2.4158      2.00000
    716       2.4465      2.00000
    717       2.5150      2.00000
    718       2.5150      2.00000
    719       2.5540      2.00000
    720       2.5609      2.00000
    721       4.5680      0.00000
    722       4.6060      0.00000
    723       4.6060      0.00000
    724       4.6285      0.00000
    725       4.6425      0.00000
    726       4.6670      0.00000
```
The first 16 valence levels, from the gap outwards: 2.5633 2.5479 2.5117 2.5116 2.4518 2.4178 2.4178 2.3906 2.3763 2.3510 2.3509 2.3043 2.2885 2.2784 2.2783 2.2559
The first 7 conduction levels, from the gap outwards: 4.5680 4.6060 4.6060 4.6285 4.6425 4.6670 4.6671

In the supercell's zone the valence edge lies at (−0.5, 0, 0), and the conduction edge at Γ. The gap at rest is 4.5680 − 2.5633 = 2.0047 eV, the energy is −1995.5275 eV, and the root mean square force 0.007 eV/Å.

Vibrations mix levels that are closer than a phonon's energy, which here reaches 124 meV. So each edge is followed as the mean of a group of levels, cut off at the widest spacing that starts within 100 meV of the edge and ends beyond 35 meV. That is the mean of 4 levels within 0.052 eV for the valence edge, at 2.5336 eV, and the mean of 7 levels within 0.099 eV for the conduction edge, at 4.6264 eV. Their separation at rest is 2.0928 eV, and its change is taken as the gap's shift.

#### Main supercell at 0 K

Pattern 1, forward: 13 cycles, energy −1990.2641 eV, root mean square force 0.979 eV/Å.

```
 k-point     2 :      -0.5000    0.0000    0.0000
  band No.  band energies     occupation
    715       2.4314      2.00000
    716       2.4799      2.00000
    717       2.4968      2.00000
    718       2.5915      2.00000
    719       2.6460      2.00000
    720       2.6973      2.00000
    721       4.4216      0.00000
    722       4.4471      0.00000
    723       4.4689      0.00000
    724       4.5031      0.00000
    725       4.5618      0.00000
    726       4.5742      0.00000
 k-point     3 :       0.0000    0.0000    0.0000
  band No.  band energies     occupation
    715       2.4317      2.00000
    716       2.4801      2.00000
    717       2.4992      2.00000
    718       2.5890      2.00000
    719       2.6462      2.00000
    720       2.6985      2.00000
    721       4.4131      0.00000
    722       4.4578      0.00000
    723       4.4732      0.00000
    724       4.4972      0.00000
    725       4.5566      0.00000
    726       4.5932      0.00000
```
The first 16 valence levels, from the gap outwards: 2.6973 2.6460 2.5915 2.4968 2.4799 2.4314 2.4117 2.3489 2.3035 2.2694 2.2597 2.2453 2.2108 2.1854 2.1803 2.1471
The first 7 conduction levels, from the gap outwards: 4.4131 4.4578 4.4732 4.4972 4.5566 4.5932 4.6024

Pattern 1, reversed: 13 cycles, energy −1990.1573 eV, root mean square force 0.985 eV/Å.

```
 k-point     2 :      -0.5000    0.0000    0.0000
  band No.  band energies     occupation
    715       2.5512      2.00000
    716       2.5961      2.00000
    717       2.6335      2.00000
    718       2.6581      2.00000
    719       2.6770      2.00000
    720       2.8476      2.00000
    721       4.3873      0.00000
    722       4.4197      0.00000
    723       4.4403      0.00000
    724       4.4658      0.00000
    725       4.4885      0.00000
    726       4.5392      0.00000
 k-point     3 :       0.0000    0.0000    0.0000
  band No.  band energies     occupation
    715       2.5510      2.00000
    716       2.6026      2.00000
    717       2.6336      2.00000
    718       2.6607      2.00000
    719       2.6770      2.00000
    720       2.8482      2.00000
    721       4.3812      0.00000
    722       4.4235      0.00000
    723       4.4510      0.00000
    724       4.4663      0.00000
    725       4.4918      0.00000
    726       4.5266      0.00000
```
The first 16 valence levels, from the gap outwards: 2.8476 2.6770 2.6581 2.6335 2.5961 2.5512 2.5298 2.4931 2.4683 2.4289 2.3620 2.3202 2.2868 2.2617 2.2502 2.2233
The first 7 conduction levels, from the gap outwards: 4.3812 4.4235 4.4510 4.4663 4.4918 4.5266 4.5547

Pattern 2, forward: 13 cycles, energy −1990.2237 eV, root mean square force 0.967 eV/Å.

```
 k-point     2 :      -0.5000    0.0000    0.0000
  band No.  band energies     occupation
    715       2.5158      2.00000
    716       2.5430      2.00000
    717       2.5558      2.00000
    718       2.5763      2.00000
    719       2.6516      2.00000
    720       2.7896      2.00000
    721       4.3766      0.00000
    722       4.4189      0.00000
    723       4.4325      0.00000
    724       4.5029      0.00000
    725       4.5235      0.00000
    726       4.5539      0.00000
 k-point     3 :       0.0000    0.0000    0.0000
  band No.  band energies     occupation
    715       2.5206      2.00000
    716       2.5453      2.00000
    717       2.5557      2.00000
    718       2.5804      2.00000
    719       2.6519      2.00000
    720       2.7897      2.00000
    721       4.3736      0.00000
    722       4.4270      0.00000
    723       4.4416      0.00000
    724       4.4886      0.00000
    725       4.5059      0.00000
    726       4.5488      0.00000
```
The first 16 valence levels, from the gap outwards: 2.7896 2.6516 2.5763 2.5558 2.5430 2.5158 2.4824 2.4538 2.4368 2.4314 2.4176 2.3792 2.3664 2.3102 2.2973 2.2259
The first 7 conduction levels, from the gap outwards: 4.3736 4.4270 4.4416 4.4886 4.5059 4.5488 4.5858

Pattern 2, reversed: 13 cycles, energy −1990.2048 eV, root mean square force 0.980 eV/Å.

```
 k-point     2 :      -0.5000    0.0000    0.0000
  band No.  band energies     occupation
    715       2.4883      2.00000
    716       2.5071      2.00000
    717       2.5407      2.00000
    718       2.5634      2.00000
    719       2.6904      2.00000
    720       2.7908      2.00000
    721       4.3799      0.00000
    722       4.4274      0.00000
    723       4.5303      0.00000
    724       4.5485      0.00000
    725       4.5837      0.00000
    726       4.6189      0.00000
 k-point     3 :       0.0000    0.0000    0.0000
  band No.  band energies     occupation
    715       2.4891      2.00000
    716       2.5138      2.00000
    717       2.5414      2.00000
    718       2.5668      2.00000
    719       2.6917      2.00000
    720       2.7890      2.00000
    721       4.3814      0.00000
    722       4.4264      0.00000
    723       4.5315      0.00000
    724       4.5562      0.00000
    725       4.5894      0.00000
    726       4.6091      0.00000
```
The first 16 valence levels, from the gap outwards: 2.7908 2.6904 2.5634 2.5407 2.5071 2.4883 2.4676 2.4168 2.4093 2.3824 2.3101 2.2940 2.2710 2.2494 2.2363 2.2066
The first 7 conduction levels, from the gap outwards: 4.3814 4.4264 4.5315 4.5562 4.5894 4.6091 4.6659

Pattern 3, forward: 13 cycles, energy −1990.2092 eV, root mean square force 0.969 eV/Å.

```
 k-point     2 :      -0.5000    0.0000    0.0000
  band No.  band energies     occupation
    715       2.4690      2.00000
    716       2.5217      2.00000
    717       2.5362      2.00000
    718       2.5818      2.00000
    719       2.6322      2.00000
    720       2.7575      2.00000
    721       4.4688      0.00000
    722       4.4734      0.00000
    723       4.5070      0.00000
    724       4.5344      0.00000
    725       4.5882      0.00000
    726       4.6295      0.00000
 k-point     3 :       0.0000    0.0000    0.0000
  band No.  band energies     occupation
    715       2.4710      2.00000
    716       2.5229      2.00000
    717       2.5394      2.00000
    718       2.5864      2.00000
    719       2.6331      2.00000
    720       2.7568      2.00000
    721       4.4711      0.00000
    722       4.4802      0.00000
    723       4.4949      0.00000
    724       4.5422      0.00000
    725       4.5836      0.00000
    726       4.6247      0.00000
```
The first 16 valence levels, from the gap outwards: 2.7575 2.6322 2.5818 2.5362 2.5217 2.4690 2.4630 2.4201 2.4083 2.3631 2.3524 2.3107 2.2813 2.2610 2.2414 2.2114
The first 7 conduction levels, from the gap outwards: 4.4711 4.4802 4.4949 4.5422 4.5836 4.6247 4.6723

Pattern 3, reversed: 14 cycles, energy −1990.2679 eV, root mean square force 0.922 eV/Å.

```
 k-point     2 :      -0.5000    0.0000    0.0000
  band No.  band energies     occupation
    715       2.5117      2.00000
    716       2.5512      2.00000
    717       2.6122      2.00000
    718       2.6447      2.00000
    719       2.6721      2.00000
    720       2.8546      2.00000
    721       4.3480      0.00000
    722       4.3952      0.00000
    723       4.4304      0.00000
    724       4.4803      0.00000
    725       4.5156      0.00000
    726       4.5421      0.00000
 k-point     3 :       0.0000    0.0000    0.0000
  band No.  band energies     occupation
    715       2.5211      2.00000
    716       2.5460      2.00000
    717       2.6108      2.00000
    718       2.6484      2.00000
    719       2.6754      2.00000
    720       2.8550      2.00000
    721       4.3473      0.00000
    722       4.3998      0.00000
    723       4.4274      0.00000
    724       4.4751      0.00000
    725       4.5125      0.00000
    726       4.5294      0.00000
```
The first 16 valence levels, from the gap outwards: 2.8546 2.6721 2.6447 2.6122 2.5512 2.5117 2.4938 2.4313 2.3851 2.3684 2.3569 2.3107 2.2768 2.2294 2.2154 2.1763
The first 7 conduction levels, from the gap outwards: 4.3473 4.3998 4.4274 4.4751 4.5125 4.5294 4.5451

| Pattern | Separation, forward (eV) | Reversed (eV) | Their mean (eV) | Less that at rest (meV) | Valence edge's shift (meV) | Conduction edge's shift (meV) |
| --- | --- | --- | --- | --- | --- | --- |
| 1 | 1.9055 | 1.7667 | 1.8361 | −256.8 | +122.3 | −134.4 |
| 2 | 1.8383 | 1.8908 | 1.8645 | −228.3 | +111.2 | −117.1 |
| 3 | 1.9258 | 1.7665 | 1.8461 | −246.7 | +127.8 | −118.9 |

The mean shift of the gap is −243.9 meV, with a standard error of 8.3 meV over the 3 patterns.

#### Main supercell at 300 K

Pattern 1, forward: 13 cycles, energy −1986.8464 eV, root mean square force 1.013 eV/Å.

```
 k-point     2 :      -0.5000    0.0000    0.0000
  band No.  band energies     occupation
    715       2.4054      2.00000
    716       2.4262      2.00000
    717       2.4873      2.00000
    718       2.5841      2.00000
    719       2.6878      2.00000
    720       2.7387      2.00000
    721       4.3796      0.00000
    722       4.4240      0.00000
    723       4.4470      0.00000
    724       4.4622      0.00000
    725       4.5050      0.00000
    726       4.5267      0.00000
 k-point     3 :       0.0000    0.0000    0.0000
  band No.  band energies     occupation
    715       2.4089      2.00000
    716       2.4261      2.00000
    717       2.4878      2.00000
    718       2.5818      2.00000
    719       2.6881      2.00000
    720       2.7387      2.00000
    721       4.3724      0.00000
    722       4.4189      0.00000
    723       4.4694      0.00000
    724       4.4708      0.00000
    725       4.4965      0.00000
    726       4.5317      0.00000
```
The first 16 valence levels, from the gap outwards: 2.7387 2.6878 2.5841 2.4873 2.4262 2.4054 2.3681 2.3447 2.3182 2.2725 2.2205 2.2116 2.1912 2.1682 2.1588 2.1489
The first 7 conduction levels, from the gap outwards: 4.3724 4.4189 4.4694 4.4708 4.4965 4.5317 4.5547

Pattern 1, reversed: 14 cycles, energy −1986.9399 eV, root mean square force 1.035 eV/Å.

```
 k-point     2 :      -0.5000    0.0000    0.0000
  band No.  band energies     occupation
    715       2.5486      2.00000
    716       2.6020      2.00000
    717       2.6384      2.00000
    718       2.6763      2.00000
    719       2.6954      2.00000
    720       2.8813      2.00000
    721       4.2791      0.00000
    722       4.3614      0.00000
    723       4.3783      0.00000
    724       4.4473      0.00000
    725       4.4677      0.00000
    726       4.5078      0.00000
 k-point     3 :       0.0000    0.0000    0.0000
  band No.  band energies     occupation
    715       2.5485      2.00000
    716       2.6047      2.00000
    717       2.6364      2.00000
    718       2.6797      2.00000
    719       2.6996      2.00000
    720       2.8819      2.00000
    721       4.2759      0.00000
    722       4.3682      0.00000
    723       4.3837      0.00000
    724       4.4422      0.00000
    725       4.4647      0.00000
    726       4.5019      0.00000
```
The first 16 valence levels, from the gap outwards: 2.8813 2.6954 2.6763 2.6384 2.6020 2.5486 2.5228 2.5172 2.4733 2.4561 2.3240 2.2917 2.2532 2.2394 2.2265 2.2212
The first 7 conduction levels, from the gap outwards: 4.2759 4.3682 4.3837 4.4422 4.4647 4.5019 4.5263

Pattern 2, forward: 14 cycles, energy −1987.0339 eV, root mean square force 1.016 eV/Å.

```
 k-point     2 :      -0.5000    0.0000    0.0000
  band No.  band energies     occupation
    715       2.4902      2.00000
    716       2.5055      2.00000
    717       2.5576      2.00000
    718       2.5784      2.00000
    719       2.6302      2.00000
    720       2.7922      2.00000
    721       4.2885      0.00000
    722       4.3757      0.00000
    723       4.3853      0.00000
    724       4.4374      0.00000
    725       4.4913      0.00000
    726       4.5262      0.00000
 k-point     3 :       0.0000    0.0000    0.0000
  band No.  band energies     occupation
    715       2.4886      2.00000
    716       2.5132      2.00000
    717       2.5605      2.00000
    718       2.5781      2.00000
    719       2.6299      2.00000
    720       2.7927      2.00000
    721       4.2851      0.00000
    722       4.3771      0.00000
    723       4.4000      0.00000
    724       4.4203      0.00000
    725       4.4905      0.00000
    726       4.5153      0.00000
```
The first 16 valence levels, from the gap outwards: 2.7922 2.6302 2.5784 2.5576 2.5055 2.4902 2.4738 2.4543 2.4288 2.4113 2.3837 2.3272 2.2950 2.2824 2.2697 2.2084
The first 7 conduction levels, from the gap outwards: 4.2851 4.3771 4.4000 4.4203 4.4905 4.5153 4.5363

Pattern 2, reversed: 13 cycles, energy −1986.8891 eV, root mean square force 1.007 eV/Å.

```
 k-point     2 :      -0.5000    0.0000    0.0000
  band No.  band energies     occupation
    715       2.5107      2.00000
    716       2.5368      2.00000
    717       2.5881      2.00000
    718       2.6230      2.00000
    719       2.7182      2.00000
    720       2.8099      2.00000
    721       4.3392      0.00000
    722       4.4063      0.00000
    723       4.4564      0.00000
    724       4.4786      0.00000
    725       4.5434      0.00000
    726       4.5788      0.00000
 k-point     3 :       0.0000    0.0000    0.0000
  band No.  band energies     occupation
    715       2.5037      2.00000
    716       2.5389      2.00000
    717       2.5920      2.00000
    718       2.6289      2.00000
    719       2.7195      2.00000
    720       2.8077      2.00000
    721       4.3408      0.00000
    722       4.4090      0.00000
    723       4.4541      0.00000
    724       4.4852      0.00000
    725       4.5456      0.00000
    726       4.5829      0.00000
```
The first 16 valence levels, from the gap outwards: 2.8099 2.7182 2.6230 2.5881 2.5368 2.5107 2.4812 2.4368 2.3858 2.3681 2.3118 2.2735 2.2276 2.2132 2.2006 2.1849
The first 7 conduction levels, from the gap outwards: 4.3408 4.4090 4.4541 4.4852 4.5456 4.5829 4.6252

Pattern 3, forward: 13 cycles, energy −1986.9913 eV, root mean square force 0.986 eV/Å.

```
 k-point     2 :      -0.5000    0.0000    0.0000
  band No.  band energies     occupation
    715       2.4798      2.00000
    716       2.5327      2.00000
    717       2.5837      2.00000
    718       2.6152      2.00000
    719       2.6359      2.00000
    720       2.7981      2.00000
    721       4.3774      0.00000
    722       4.4154      0.00000
    723       4.4413      0.00000
    724       4.4919      0.00000
    725       4.5158      0.00000
    726       4.5794      0.00000
 k-point     3 :       0.0000    0.0000    0.0000
  band No.  band energies     occupation
    715       2.4771      2.00000
    716       2.5258      2.00000
    717       2.5920      2.00000
    718       2.6127      2.00000
    719       2.6384      2.00000
    720       2.7971      2.00000
    721       4.3856      0.00000
    722       4.4108      0.00000
    723       4.4451      0.00000
    724       4.4833      0.00000
    725       4.5165      0.00000
    726       4.5753      0.00000
```
The first 16 valence levels, from the gap outwards: 2.7981 2.6359 2.6152 2.5837 2.5327 2.4798 2.4302 2.4093 2.3790 2.3323 2.3256 2.3232 2.2849 2.2557 2.2277 2.1790
The first 7 conduction levels, from the gap outwards: 4.3856 4.4108 4.4451 4.4833 4.5165 4.5753 4.6095

Pattern 3, reversed: 14 cycles, energy −1986.8749 eV, root mean square force 0.983 eV/Å.

```
 k-point     2 :      -0.5000    0.0000    0.0000
  band No.  band energies     occupation
    715       2.5034      2.00000
    716       2.5159      2.00000
    717       2.5492      2.00000
    718       2.6250      2.00000
    719       2.6716      2.00000
    720       2.8875      2.00000
    721       4.2946      0.00000
    722       4.3057      0.00000
    723       4.3517      0.00000
    724       4.3697      0.00000
    725       4.4146      0.00000
    726       4.4748      0.00000
 k-point     3 :       0.0000    0.0000    0.0000
  band No.  band energies     occupation
    715       2.4994      2.00000
    716       2.5201      2.00000
    717       2.5509      2.00000
    718       2.6221      2.00000
    719       2.6762      2.00000
    720       2.8883      2.00000
    721       4.2960      0.00000
    722       4.3093      0.00000
    723       4.3429      0.00000
    724       4.3644      0.00000
    725       4.4080      0.00000
    726       4.4685      0.00000
```
The first 16 valence levels, from the gap outwards: 2.8875 2.6716 2.6250 2.5492 2.5159 2.5034 2.4319 2.4079 2.3848 2.3605 2.2809 2.2749 2.2480 2.1424 2.1285 2.0790
The first 7 conduction levels, from the gap outwards: 4.2960 4.3093 4.3429 4.3644 4.4080 4.4685 4.4881

| Pattern | Separation, forward (eV) | Reversed (eV) | Their mean (eV) | Less that at rest (meV) | Valence edge's shift (meV) | Conduction edge's shift (meV) |
| --- | --- | --- | --- | --- | --- | --- |
| 1 | 1.8490 | 1.7004 | 1.7747 | −318.1 | +140.0 | −178.1 |
| 2 | 1.7925 | 1.8070 | 1.7998 | −293.1 | +128.6 | −164.5 |
| 3 | 1.8312 | 1.6991 | 1.7652 | −327.6 | +137.2 | −190.5 |

The mean shift of the gap is −312.9 meV, with a standard error of 10.3 meV over the 3 patterns.

#### Main supercell at 600 K

Pattern 2, forward: 14 cycles, energy −1981.1601 eV, root mean square force 1.198 eV/Å.

```
 k-point     2 :      -0.5000    0.0000    0.0000
  band No.  band energies     occupation
    715       2.5186      2.00000
    716       2.5453      2.00000
    717       2.5672      2.00000
    718       2.5926      2.00000
    719       2.6838      2.00000
    720       2.8103      2.00000
    721       4.1804      0.00000
    722       4.2925      0.00000
    723       4.3138      0.00000
    724       4.3475      0.00000
    725       4.4176      0.00000
    726       4.4611      0.00000
 k-point     3 :       0.0000    0.0000    0.0000
  band No.  band energies     occupation
    715       2.5234      2.00000
    716       2.5420      2.00000
    717       2.5655      2.00000
    718       2.6038      2.00000
    719       2.6840      2.00000
    720       2.8100      2.00000
    721       4.1753      0.00000
    722       4.2943      0.00000
    723       4.3287      0.00000
    724       4.3321      0.00000
    725       4.4137      0.00000
    726       4.4568      0.00000
```
The first 16 valence levels, from the gap outwards: 2.8103 2.6838 2.5926 2.5672 2.5453 2.5186 2.5013 2.4633 2.4507 2.4053 2.3907 2.3809 2.2655 2.2342 2.2055 2.1798
The first 7 conduction levels, from the gap outwards: 4.1753 4.2943 4.3287 4.3321 4.4137 4.4568 4.4683

Pattern 2, reversed: 14 cycles, energy −1980.6257 eV, root mean square force 1.175 eV/Å.

```
 k-point     2 :      -0.5000    0.0000    0.0000
  band No.  band energies     occupation
    715       2.5347      2.00000
    716       2.5615      2.00000
    717       2.6461      2.00000
    718       2.7033      2.00000
    719       2.7470      2.00000
    720       2.8608      2.00000
    721       4.2341      0.00000
    722       4.3148      0.00000
    723       4.3431      0.00000
    724       4.3713      0.00000
    725       4.4603      0.00000
    726       4.5232      0.00000
 k-point     3 :       0.0000    0.0000    0.0000
  band No.  band energies     occupation
    715       2.5295      2.00000
    716       2.5595      2.00000
    717       2.6489      2.00000
    718       2.7074      2.00000
    719       2.7498      2.00000
    720       2.8583      2.00000
    721       4.2363      0.00000
    722       4.3214      0.00000
    723       4.3377      0.00000
    724       4.3731      0.00000
    725       4.4621      0.00000
    726       4.5333      0.00000
```
The first 16 valence levels, from the gap outwards: 2.8608 2.7470 2.7033 2.6461 2.5615 2.5347 2.5167 2.4499 2.3953 2.3799 2.2909 2.2708 2.2229 2.2065 2.1434 2.1323
The first 7 conduction levels, from the gap outwards: 4.2363 4.3214 4.3377 4.3731 4.4621 4.5333 4.5594

Pattern 3, forward: 14 cycles, energy −1980.7520 eV, root mean square force 1.159 eV/Å.

```
 k-point     2 :      -0.5000    0.0000    0.0000
  band No.  band energies     occupation
    715       2.4943      2.00000
    716       2.5665      2.00000
    717       2.5922      2.00000
    718       2.6710      2.00000
    719       2.6786      2.00000
    720       2.8859      2.00000
    721       4.2497      0.00000
    722       4.3022      0.00000
    723       4.3467      0.00000
    724       4.3952      0.00000
    725       4.4532      0.00000
    726       4.4932      0.00000
 k-point     3 :       0.0000    0.0000    0.0000
  band No.  band energies     occupation
    715       2.4940      2.00000
    716       2.5600      2.00000
    717       2.5961      2.00000
    718       2.6716      2.00000
    719       2.6785      2.00000
    720       2.8853      2.00000
    721       4.2560      0.00000
    722       4.2994      0.00000
    723       4.3517      0.00000
    724       4.3877      0.00000
    725       4.4517      0.00000
    726       4.4962      0.00000
```
The first 16 valence levels, from the gap outwards: 2.8859 2.6786 2.6710 2.5922 2.5665 2.4943 2.4355 2.3905 2.3875 2.3270 2.2971 2.2941 2.2813 2.2400 2.1999 2.1405
The first 7 conduction levels, from the gap outwards: 4.2560 4.2994 4.3517 4.3877 4.4517 4.4962 4.5197

Pattern 3, reversed: 15 cycles, energy −1980.6351 eV, root mean square force 1.163 eV/Å.

```
 k-point     2 :      -0.5000    0.0000    0.0000
  band No.  band energies     occupation
    715       2.4473      2.00000
    716       2.4875      2.00000
    717       2.5201      2.00000
    718       2.6398      2.00000
    719       2.6812      2.00000
    720       2.8603      2.00000
    721       4.1427      0.00000
    722       4.1859      0.00000
    723       4.2222      0.00000
    724       4.2435      0.00000
    725       4.2893      0.00000
    726       4.3805      0.00000
 k-point     3 :       0.0000    0.0000    0.0000
  band No.  band energies     occupation
    715       2.4443      2.00000
    716       2.4907      2.00000
    717       2.5235      2.00000
    718       2.6345      2.00000
    719       2.6858      2.00000
    720       2.8614      2.00000
    721       4.1406      0.00000
    722       4.1929      0.00000
    723       4.2133      0.00000
    724       4.2442      0.00000
    725       4.2728      0.00000
    726       4.3851      0.00000
```
The first 16 valence levels, from the gap outwards: 2.8603 2.6812 2.6398 2.5201 2.4875 2.4473 2.4249 2.3948 2.3691 2.3308 2.2447 2.2314 2.2175 2.0767 2.0629 2.0265
The first 7 conduction levels, from the gap outwards: 4.1406 4.1929 4.2133 4.2442 4.2728 4.3851 4.4097

| Pattern | Separation, forward (eV) | Reversed (eV) | Their mean (eV) | Less that at rest (meV) | Valence edge's shift (meV) | Conduction edge's shift (meV) |
| --- | --- | --- | --- | --- | --- | --- |
| 2 | 1.6893 | 1.6640 | 1.6766 | −416.2 | +167.8 | −248.4 |
| 3 | 1.6877 | 1.5902 | 1.6389 | −453.9 | +157.5 | −296.4 |

The mean shift of the gap is −435.0 meV, with a standard error of 18.9 meV over the 2 patterns.

Pattern 1 at 600 K isn't used, since a run didn't finish.

### The small supercell, of 80 atoms

At rest its 720 electrons fill 360 bands. VASP's settings, its cycles and its levels round the gap were:

```
ENCUT = 500
EDIFF = 2.4e-05
NBANDS = 432
ISMEAR = 0
SIGMA = 0.02
METAGGA = R2SCAN
LUSE_VDW = True
BPARAM = 11.95
CPARAM = 0.0093
ISYM = -1
```

```
       N       E                     dE             d eps       ncg     rms          rms(c)
DAV:   1    -0.100098837890E+04   -0.10010E+04   -0.28762E+01  4830   0.351E+01    0.195E+01
DAV:   2    -0.999697960182E+03    0.12904E+01   -0.10574E+01  4860   0.416E+01    0.174E+01
DAV:   3    -0.997904626077E+03    0.17933E+01   -0.40823E+00  4870   0.249E+01    0.120E+01
DAV:   4    -0.997793291915E+03    0.11133E+00   -0.13139E+00  5030   0.813E+00    0.534E+00
DAV:   5    -0.997812236689E+03   -0.18945E-01   -0.44636E-01  4790   0.603E+00    0.212E+00
DAV:   6    -0.997783147923E+03    0.29089E-01   -0.11924E-01  4850   0.428E+00    0.737E-01
DAV:   7    -0.997777436111E+03    0.57118E-02   -0.34449E-02  5180   0.157E+00    0.246E-01
DAV:   8    -0.997778414647E+03   -0.97854E-03   -0.12464E-02  5220   0.586E-01    0.292E-01
DAV:   9    -0.997778625008E+03   -0.21036E-03   -0.31979E-03  5210   0.333E-01    0.178E-01
DAV:  10    -0.997778743492E+03   -0.11848E-03   -0.13139E-03  5160   0.253E-01    0.115E-01
DAV:  11    -0.997778739780E+03    0.37125E-05   -0.66558E-04  4950   0.178E-01    0.581E-02
DAV:  12    -0.997778747860E+03   -0.80807E-05   -0.31253E-04  3860   0.107E-01    0.226E-02
DAV:  13    -0.997778769352E+03   -0.21492E-04   -0.15702E-04  3320   0.746E-02
   1 F= -.99777877E+03 E0= -.99777877E+03  d E =-.404418E-13
```

```
 k-point     2 :       0.0000    0.0000   -0.5000
  band No.  band energies     occupation
    355       2.3038      2.00000
    356       2.3762      2.00000
    357       2.3905      2.00000
    358       2.4511      2.00000
    359       2.5479      2.00000
    360       2.5632      2.00000
    361       4.5760      0.00000
    362       4.6124      0.00000
    363       4.6250      0.00000
    364       4.6601      0.00000
    365       4.7209      0.00000
    366       4.7781      0.00000
 k-point     3 :       0.0000    0.0000    0.0000
  band No.  band energies     occupation
    355       2.2954      2.00000
    356       2.3733      2.00000
    357       2.4025      2.00000
    358       2.4458      2.00000
    359       2.5539      2.00000
    360       2.5610      2.00000
    361       4.5680      0.00000
    362       4.6285      0.00000
    363       4.6428      0.00000
    364       4.7344      0.00000
    365       4.7417      0.00000
    366       4.7498      0.00000
```
The first 8 valence levels, from the gap outwards: 2.5632 2.5479 2.4511 2.3905 2.3762 2.3038 2.2880 2.2551

In the supercell's zone the valence edge lies at (0, 0, −0.5), and the conduction edge at Γ. The gap at rest is 4.5680 − 2.5632 = 2.0048 eV, the energy is −997.7788 eV, and the root mean square force 0.008 eV/Å.

Vibrations mix levels that are closer than a phonon's energy, which here reaches 124 meV. So each edge is followed as the mean of a group of levels, cut off at the widest spacing that starts within 100 meV of the edge and ends beyond 35 meV. That is the mean of 2 levels within 0.015 eV for the valence edge, at 2.5556 eV, and the mean of 3 levels within 0.075 eV for the conduction edge, at 4.6131 eV. Their separation at rest is 2.0575 eV, and its change is taken as the gap's shift.

#### Small supercell at 300 K

Pattern 1, forward: 14 cycles, energy −993.5197 eV, root mean square force 0.979 eV/Å.

```
 k-point     2 :       0.0000    0.0000   -0.5000
  band No.  band energies     occupation
    355       2.2826      2.00000
    356       2.3134      2.00000
    357       2.3817      2.00000
    358       2.5024      2.00000
    359       2.6016      2.00000
    360       2.7219      2.00000
    361       4.2941      0.00000
    362       4.3820      0.00000
    363       4.4958      0.00000
    364       4.5183      0.00000
    365       4.6070      0.00000
    366       4.6514      0.00000
 k-point     3 :       0.0000    0.0000    0.0000
  band No.  band energies     occupation
    355       2.2751      2.00000
    356       2.3274      2.00000
    357       2.3762      2.00000
    358       2.5010      2.00000
    359       2.6057      2.00000
    360       2.7192      2.00000
    361       4.2924      0.00000
    362       4.3727      0.00000
    363       4.5261      0.00000
    364       4.5631      0.00000
    365       4.6142      0.00000
    366       4.6688      0.00000
```
The first 8 valence levels, from the gap outwards: 2.7219 2.6016 2.5024 2.3817 2.3134 2.2826 2.2450 2.2083

Pattern 1, reversed: 13 cycles, energy −993.4922 eV, root mean square force 1.030 eV/Å.

```
 k-point     2 :       0.0000    0.0000   -0.5000
  band No.  band energies     occupation
    355       2.2657      2.00000
    356       2.2978      2.00000
    357       2.3606      2.00000
    358       2.4220      2.00000
    359       2.4710      2.00000
    360       2.6898      2.00000
    361       4.4557      0.00000
    362       4.5088      0.00000
    363       4.5413      0.00000
    364       4.5889      0.00000
    365       4.6057      0.00000
    366       4.6467      0.00000
 k-point     3 :       0.0000    0.0000    0.0000
  band No.  band energies     occupation
    355       2.2660      2.00000
    356       2.2982      2.00000
    357       2.3623      2.00000
    358       2.4181      2.00000
    359       2.4690      2.00000
    360       2.6919      2.00000
    361       4.4282      0.00000
    362       4.5174      0.00000
    363       4.5533      0.00000
    364       4.6071      0.00000
    365       4.6339      0.00000
    366       4.6436      0.00000
```
The first 8 valence levels, from the gap outwards: 2.6898 2.4710 2.4220 2.3606 2.2978 2.2657 2.2300 2.1261

Pattern 2, forward: 14 cycles, energy −993.2856 eV, root mean square force 1.113 eV/Å.

```
 k-point     2 :       0.0000    0.0000   -0.5000
  band No.  band energies     occupation
    355       2.3661      2.00000
    356       2.4004      2.00000
    357       2.4764      2.00000
    358       2.5317      2.00000
    359       2.5547      2.00000
    360       2.6680      2.00000
    361       4.4296      0.00000
    362       4.4706      0.00000
    363       4.4977      0.00000
    364       4.5705      0.00000
    365       4.6108      0.00000
    366       4.6705      0.00000
 k-point     3 :       0.0000    0.0000    0.0000
  band No.  band energies     occupation
    355       2.3664      2.00000
    356       2.4014      2.00000
    357       2.4727      2.00000
    358       2.5297      2.00000
    359       2.5511      2.00000
    360       2.6751      2.00000
    361       4.4324      0.00000
    362       4.4647      0.00000
    363       4.5151      0.00000
    364       4.5590      0.00000
    365       4.6349      0.00000
    366       4.6831      0.00000
```
The first 8 valence levels, from the gap outwards: 2.6680 2.5547 2.5317 2.4764 2.4004 2.3661 2.3071 2.2089

Pattern 2, reversed: 14 cycles, energy −993.5452 eV, root mean square force 0.942 eV/Å.

```
 k-point     2 :       0.0000    0.0000   -0.5000
  band No.  band energies     occupation
    355       2.2504      2.00000
    356       2.3567      2.00000
    357       2.3988      2.00000
    358       2.4448      2.00000
    359       2.5895      2.00000
    360       2.7147      2.00000
    361       4.4074      0.00000
    362       4.4870      0.00000
    363       4.5418      0.00000
    364       4.6073      0.00000
    365       4.6474      0.00000
    366       4.6812      0.00000
 k-point     3 :       0.0000    0.0000    0.0000
  band No.  band energies     occupation
    355       2.2420      2.00000
    356       2.3544      2.00000
    357       2.4037      2.00000
    358       2.4466      2.00000
    359       2.5895      2.00000
    360       2.7128      2.00000
    361       4.3945      0.00000
    362       4.5097      0.00000
    363       4.5570      0.00000
    364       4.6147      0.00000
    365       4.6522      0.00000
    366       4.6935      0.00000
```
The first 8 valence levels, from the gap outwards: 2.7147 2.5895 2.4448 2.3988 2.3567 2.2504 2.2327 2.1377

| Pattern | Separation, forward (eV) | Reversed (eV) | Their mean (eV) | Less that at rest (meV) | Valence edge's shift (meV) | Conduction edge's shift (meV) |
| --- | --- | --- | --- | --- | --- | --- |
| 1 | 1.7353 | 1.9192 | 1.8273 | −230.3 | +65.5 | −164.8 |
| 2 | 1.8594 | 1.8350 | 1.8472 | −210.4 | +76.2 | −134.2 |

The mean shift of the gap is −220.3 meV, with a standard error of 10.0 meV over the 2 patterns.

### Wider groups of levels

Displacements also make the edge's levels repel those a little further out. That narrows the gap in the real crystal too, but a supercell holds only a few of those levels, and one that happens to lie close can push far too hard. In a flat band the outermost level is also just that of the site which the displacements favour most. The mean of a wider group, cut off at the widest spacing between 0.15 and 0.35 eV from the edge, has none of these effects among its own levels, real or not, though it keeps those with deeper ones, and may take in other bands that move differently. Its difference from the edge's own shift is counted as an error. In the main supercell the wide groups have 16 and 7 of the valence and conduction levels, whose means lie 2.2329 eV apart at rest. In the small supercell the wide groups have 8 and 3 of the valence and conduction levels, whose means lie 2.2161 eV apart at rest.

| Supercell | T (K) | Pattern | Separation, forward (eV) | Reversed (eV) | Their mean less that at rest (meV) |
| --- | --- | --- | --- | --- | --- |
| Main | 0 | 1 | 2.1443 | 1.9965 | −162.5 |
| Main | 0 | 2 | 2.0170 | 2.1106 | −169.1 |
| Main | 0 | 3 | 2.1270 | 2.0192 | −159.8 |
| Main | 300 | 1 | 2.1152 | 1.9503 | −200.2 |
| Main | 300 | 2 | 1.9890 | 2.0624 | −207.2 |
| Main | 300 | 3 | 2.0649 | 1.9767 | −212.1 |
| Main | 600 | 2 | 1.9031 | 1.9620 | −300.4 |
| Main | 600 | 3 | 1.9645 | 1.8895 | −305.9 |
| Small | 300 | 1 | 1.9900 | 2.1418 | −150.3 |
| Small | 300 | 2 | 2.0316 | 2.0964 | −152.1 |

### The amplitudes against DFT's forces

The displaced supercells also test the amplitudes. DFT's forces F do the work W = −F·u against the displacements u, which for harmonic motion is twice the energy E above rest. So 2E − W/2 is the quadratic part of DFT's energy, which should equal the potential's harmonic energy, and W/2 − E is the quartic part.

| T (K) | Pattern | Potential's harmonic energy (eV) | E, mean of the pair (eV) | W, mean of the pair (eV) | Quadratic part (eV) | Quartic part (eV) |
| --- | --- | --- | --- | --- | --- | --- |
| 0 | 1 | 5.107 | 5.317 | 10.734 | 5.267 | 0.050 |
| 0 | 2 | 5.107 | 5.313 | 10.735 | 5.259 | 0.054 |
| 0 | 3 | 5.107 | 5.289 | 10.688 | 5.234 | 0.055 |
| 300 | 1 | 8.139 | 8.634 | 17.850 | 8.344 | 0.291 |
| 300 | 2 | 8.139 | 8.566 | 17.581 | 8.342 | 0.224 |
| 300 | 3 | 8.139 | 8.594 | 17.792 | 8.293 | 0.301 |
| 600 | 2 | 13.451 | 14.635 | 30.827 | 13.855 | 0.779 |
| 600 | 3 | 13.451 | 14.834 | 31.625 | 13.855 | 0.978 |

The mean work over twice the potential's mean harmonic energy is r = 1.049 at 0 K, r = 1.090 at 300 K and r = 1.161 at 600 K. A ratio above 1, from either part, means that DFT's own amplitudes would be smaller. Their squares, and with them the shift, go as 1/√r at 0 K and nearer to 1/r when warm.

### Polar waves longer than the supercell

A periodic supercell holds no wave longer than itself, and so misses the long-range field of those longitudinal optical phonons, which binds a free electron and a free hole. That part is added by Fröhlich's model, to lowest order, over a sphere of wave vectors with the volume of the supercell's zone. Its radius is q = (6π²/2375)^(1/3) = 0.2921 Å⁻¹. A phonon of energy ħω and strength s moves an edge of mass m into the gap by s (e²k/π) [(n + 1) arctan(q/k) + (n/2) ln|(q − k)/(q + k)|], where k = √(2mω/ħ), n is its Bose occupation and e² = 14.400 eV Å. The second term, for absorption, works against the first, so this part need not grow on warming. Its singularity at q = k is rounded off over a tenth of k.

The phonons and strengths are the poles of the inverse of the direction-averaged permittivity, from this structure's Born charges, modes at Γ and electronic permittivity, ε∞ = 4.211. Those three are taken from the calculation of the permittivity and Born charges, by perturbation theory and finite displacements. The strengths add up to 0.1076, which is 1/ε∞ less the inverse of the static permittivity. The bands' curvatures are second differences of VASP's r²SCAN levels in the relaxed structure, at each edge and 0.05 Å⁻¹ to either side of it:

| Inverse mass (1/mₑ) | Along x | Along y | Along z |
| --- | --- | --- | --- |
| Holes | 0.283 | 0.189 | 0.021 |
| Electrons | 0.063 | 0.000 | 0.241 |

The masses are the inverses of these, and are capped at 50 electron masses. An inverse mass under 0.1 means that the level moves by under 1 meV over that step, or the wrong way, so it shows little more than that the band is flat there. The formula is averaged over 400 directions d, along each of which the inverse mass is the sum of d²/m over x, y and z.

| Phonon (meV) | Strength s | Hole at 0 K (meV) | Electron at 0 K (meV) | Hole at 300 K (meV) | Electron at 300 K (meV) | Hole at 600 K (meV) | Electron at 600 K (meV) |
| --- | --- | --- | --- | --- | --- | --- | --- |
| 5.13 | 0.0022 | 1.2 | 1.4 | 4.9 | 4.8 | 8.9 | 8.6 |
| 5.73 | 0.0010 | 0.6 | 0.7 | 2.0 | 1.9 | 3.6 | 3.3 |
| 6.57 | 0.0027 | 1.6 | 1.9 | 4.9 | 4.6 | 8.6 | 7.6 |
| 7.57 | 0.0015 | 1.0 | 1.1 | 2.5 | 2.2 | 4.2 | 3.5 |
| 7.75 | 0.0001 | 0.1 | 0.1 | 0.2 | 0.2 | 0.3 | 0.2 |
| 7.87 | 0.0002 | 0.1 | 0.1 | 0.3 | 0.3 | 0.5 | 0.4 |
| 9.07 | 0.0013 | 0.9 | 1.1 | 1.9 | 1.6 | 3.1 | 2.3 |
| 9.44 | 0.0003 | 0.2 | 0.2 | 0.4 | 0.3 | 0.6 | 0.4 |
| 9.69 | 0.0007 | 0.5 | 0.5 | 0.9 | 0.8 | 1.5 | 1.0 |
| 10.05 | 0.0017 | 1.2 | 1.4 | 2.3 | 1.9 | 3.6 | 2.5 |
| 11.35 | 0.0001 | 0.1 | 0.1 | 0.1 | 0.1 | 0.2 | 0.1 |
| 11.69 | 0.0002 | 0.2 | 0.2 | 0.3 | 0.2 | 0.4 | 0.3 |
| 14.15 | 0.0002 | 0.2 | 0.2 | 0.2 | 0.2 | 0.3 | 0.2 |
| 14.39 | 0.0013 | 1.0 | 1.2 | 1.4 | 1.1 | 1.9 | 1.0 |
| 14.50 | 0.0001 | 0.1 | 0.1 | 0.1 | 0.1 | 0.2 | 0.1 |
| 15.85 | 0.0001 | 0.1 | 0.1 | 0.1 | 0.1 | 0.2 | 0.1 |
| 16.63 | 0.0017 | 1.4 | 1.5 | 1.7 | 1.3 | 2.1 | 0.9 |
| 17.86 | 0.0040 | 3.3 | 3.7 | 3.9 | 3.0 | 4.7 | 2.0 |
| 18.44 | 0.0011 | 1.0 | 1.1 | 1.1 | 0.9 | 1.3 | 0.6 |
| 18.59 | 0.0024 | 2.1 | 2.3 | 2.4 | 1.8 | 2.8 | 1.2 |
| 19.73 | 0.0052 | 4.4 | 5.0 | 4.9 | 3.9 | 5.6 | 2.3 |
| 19.99 | 0.0015 | 1.3 | 1.4 | 1.4 | 1.1 | 1.6 | 0.7 |
| 20.53 | 0.0008 | 0.7 | 0.8 | 0.8 | 0.6 | 0.9 | 0.4 |
| 20.63 | 0.0004 | 0.3 | 0.4 | 0.4 | 0.3 | 0.4 | 0.2 |
| 20.90 | 0.0004 | 0.4 | 0.4 | 0.4 | 0.3 | 0.4 | 0.2 |
| 21.30 | 0.0006 | 0.5 | 0.6 | 0.6 | 0.5 | 0.6 | 0.3 |
| 21.53 | 0.0018 | 1.6 | 1.8 | 1.7 | 1.4 | 1.8 | 0.8 |
| 22.77 | 0.0044 | 3.9 | 4.4 | 4.1 | 3.4 | 4.2 | 2.0 |
| 23.79 | 0.0007 | 0.6 | 0.7 | 0.6 | 0.6 | 0.7 | 0.3 |
| 24.03 | 0.0001 | 0.1 | 0.1 | 0.1 | 0.1 | 0.1 | 0.1 |
| 24.05 | 0.0002 | 0.2 | 0.2 | 0.2 | 0.2 | 0.2 | 0.1 |
| 27.09 | 0.0003 | 0.2 | 0.3 | 0.2 | 0.2 | 0.2 | 0.1 |
| 28.54 | 0.0002 | 0.2 | 0.2 | 0.2 | 0.2 | 0.2 | 0.1 |
| 29.18 | 0.0001 | 0.1 | 0.1 | 0.1 | 0.1 | 0.1 | 0.1 |
| 29.70 | 0.0003 | 0.3 | 0.4 | 0.3 | 0.3 | 0.3 | 0.2 |
| 31.12 | 0.0002 | 0.2 | 0.3 | 0.2 | 0.2 | 0.2 | 0.1 |
| 31.69 | 0.0003 | 0.3 | 0.3 | 0.3 | 0.3 | 0.3 | 0.2 |
| 35.77 | 0.0001 | 0.1 | 0.1 | 0.1 | 0.1 | 0.1 | 0.1 |
| 39.02 | 0.0041 | 4.1 | 4.4 | 3.7 | 3.9 | 3.0 | 2.7 |
| 39.91 | 0.0003 | 0.3 | 0.3 | 0.3 | 0.3 | 0.2 | 0.2 |
| 41.19 | 0.0004 | 0.4 | 0.4 | 0.3 | 0.3 | 0.3 | 0.3 |
| 43.88 | 0.0002 | 0.2 | 0.2 | 0.2 | 0.2 | 0.2 | 0.2 |
| 44.12 | 0.0003 | 0.3 | 0.3 | 0.3 | 0.3 | 0.2 | 0.2 |
| 44.81 | 0.0005 | 0.5 | 0.5 | 0.4 | 0.5 | 0.3 | 0.3 |
| 46.80 | 0.0011 | 1.1 | 1.2 | 1.0 | 1.1 | 0.8 | 0.8 |
| 46.98 | 0.0001 | 0.2 | 0.2 | 0.1 | 0.2 | 0.1 | 0.1 |
| 63.46 | 0.0005 | 0.6 | 0.6 | 0.5 | 0.6 | 0.4 | 0.5 |
| 65.78 | 0.0002 | 0.2 | 0.2 | 0.2 | 0.2 | 0.1 | 0.2 |
| 67.12 | 0.0003 | 0.3 | 0.4 | 0.3 | 0.3 | 0.3 | 0.3 |
| 88.92 | 0.0176 | 20.1 | 21.1 | 19.8 | 20.9 | 17.9 | 19.7 |
| 93.26 | 0.0008 | 0.9 | 1.0 | 0.9 | 1.0 | 0.8 | 0.9 |
| 94.38 | 0.0002 | 0.2 | 0.2 | 0.2 | 0.2 | 0.2 | 0.2 |
| 99.71 | 0.0029 | 3.4 | 3.6 | 3.4 | 3.6 | 3.2 | 3.4 |
| 100.26 | 0.0011 | 1.3 | 1.4 | 1.3 | 1.3 | 1.2 | 1.3 |
| 102.40 | 0.0010 | 1.1 | 1.2 | 1.1 | 1.2 | 1.0 | 1.1 |
| 102.69 | 0.0043 | 5.0 | 5.2 | 5.0 | 5.2 | 4.7 | 5.0 |
| 103.88 | 0.0006 | 0.8 | 0.8 | 0.8 | 0.8 | 0.7 | 0.8 |
| 104.32 | 0.0031 | 3.7 | 3.8 | 3.6 | 3.8 | 3.4 | 3.7 |
| 113.78 | 0.0014 | 1.7 | 1.8 | 1.7 | 1.8 | 1.6 | 1.7 |
| 115.26 | 0.0005 | 0.6 | 0.6 | 0.6 | 0.6 | 0.6 | 0.6 |
| 115.99 | 0.0007 | 0.8 | 0.8 | 0.8 | 0.8 | 0.8 | 0.8 |
| 116.34 | 0.0008 | 1.0 | 1.0 | 1.0 | 1.0 | 1.0 | 1.0 |
| 117.54 | 0.0005 | 0.6 | 0.6 | 0.6 | 0.6 | 0.5 | 0.6 |
| 118.16 | 0.0044 | 5.2 | 5.4 | 5.2 | 5.4 | 5.0 | 5.3 |
| 121.27 | 0.0068 | 8.1 | 8.4 | 8.1 | 8.4 | 7.8 | 8.2 |
| 122.39 | 0.0121 | 14.4 | 14.9 | 14.3 | 14.9 | 13.9 | 14.6 |
| Sum | 0.1076 | 109.3 | 117.1 | 123.8 | 120.4 | 136.9 | 119.0 |

Both edges move into the gap, so its shift is minus their sum. A band isn't parabolic over the whole sphere, so the sum is repeated with every mass halved and doubled, and the larger change is its error bar.

| T (K) | Shift of the gap (meV) | With the masses halved | Doubled | Error bar |
| --- | --- | --- | --- | --- |
| 0 | −226.4 | −200.6 | −247.3 | 25.8 |
| 300 | −244.1 | −237.5 | −233.2 | 10.9 |
| 600 | −255.9 | −276.1 | −206.1 | 49.8 |

Fröhlich's coupling constant, the sum of s e²k/2ħω averaged over directions, is 5.74 for holes and 7.28 for electrons with these masses. The carriers' calculation uses its own bands' thermally averaged masses and one effective phonon, so its constants differ.

### Thermal expansion

The supercells keep the static lattice. In the calculation of compression and biaxial strain, VASP's relaxations under pressure changed this polymorph's gap by dE/d ln V = 3.26 eV. The calculation of thermal expansion and heat capacity works to first order in the phonons' Grüneisen tensors, in the structure search's learned potential, which isn't PET-MAD. It gave the volume's expansion coefficient, in 10⁻⁶/K, as 41.0 at 100 K, 51.4 at 200 K, 54.8 at 300 K, 56.5 at 400 K and 58.0 at 600 K. That is joined by straight lines from zero at 0 K and integrated. This leaves out the expansion by zero-point motion, and takes the cell to swell in the shape in which it shrinks under pressure.

| T (K) | ΔV/V | Shift of the gap (meV) |
| --- | --- | --- |
| 300 | 0.01198 | 3.26 eV × 0.01198 = +39.0 |
| 600 | 0.02899 | 3.26 eV × 0.02899 = +94.4 |

### Error bars and the sum

The sampling error is the standard error over the patterns. The error from the choice of levels is the difference from the wide groups' mean shifts, of −163.8 meV at 0 K, −206.5 meV at 300 K and −303.2 meV at 600 K. The error from the size is the difference between the two supercells' wide groups at 300 K, |−206.5 − (−151.2)| = 55.3 meV, or that difference's standard error of 3.6 meV if it is more. It includes the smaller supercell's sampling noise and its coarser sum over the electrons' wave vectors, and tests no direction in which the two are equally long. At another temperature it is multiplied by the ratio of the wide groups' shifts, capped at 2. The error from the amplitudes is the shift times |1/√r − 1| at 0 K, and times |1/r − 1| above.

| T (K) | Sampling (meV) | Choice of levels (meV) | Supercell's size, by the wider groups (meV) | Amplitudes (meV) | In quadrature (meV) | DFT's restoring work over the harmonic one |
| --- | --- | --- | --- | --- | --- | --- |
| 0 | 8.3 | 80.1 | 43.9 | 5.8 | 91.9 | 1.05 |
| 300 | 10.3 | 106.4 | 55.3 | 25.8 | 123.1 | 1.09 |
| 600 | 18.9 | 131.9 | 81.2 | 60.2 | 167.2 | 1.16 |

The parts add up as follows, and their bars in quadrature.

| T (K) | In the supercell (meV) | By longer polar waves (meV) | By expansion (meV) | In all (meV) |
| --- | --- | --- | --- | --- |
| 0 | −244 ± 92 | −226 ± 26 | 0 | −470 ± 95 |
| 300 | −313 ± 123 | −244 ± 11 | +39 | −518 ± 124 |
| 600 | −435 ± 167 | −256 ± 50 | +94 | −597 ± 174 |

Between 300 and 600 K the slope is (−597 − (−518))/300 = −0.263 meV/K. The patterns' own slopes in the supercell are −0.410 and −0.421 meV/K, with a standard error of 0.005. The errors from the levels, the size and the amplitudes change between those temperatures by 0.085, 0.086 and 0.115 meV/K, and all four in quadrature give ±0.167 meV/K.

If one phonon of energy E did it all, the supercell's shift would be A coth(E/2kT). A least-squares fit to the three temperatures gives A = −254.7 meV and E = 68.1 meV, and misses by at most 18.8 meV. Fitted one at a time, the patterns give 65.8 and 65.9 meV, a standard error of 0.0. Fitted in the same way, the wider groups of levels give 63.8. The supercell's mean phonon has 42.8 meV.

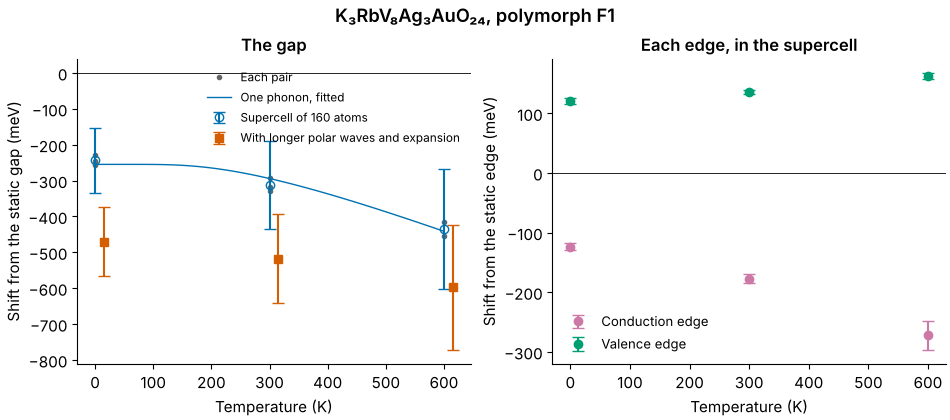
The gap's shift from its value with the atoms at rest, with its error bars (left), and each edge's shift in the main supercell, with its standard error (right). Points of one temperature are set a little apart.

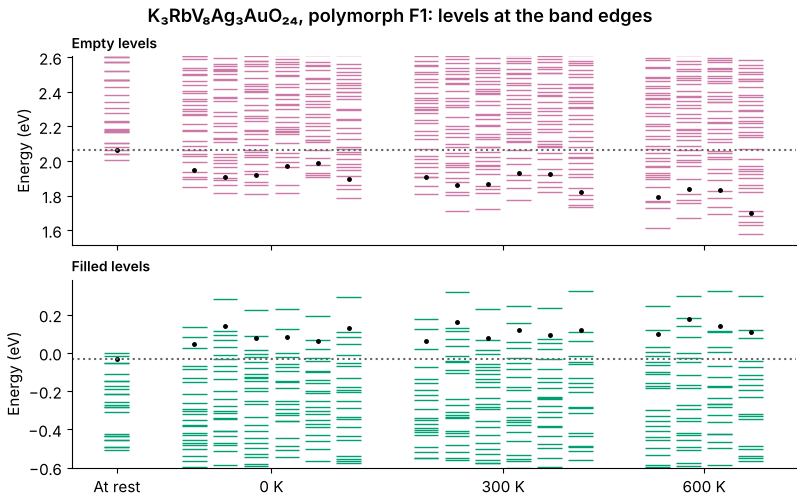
The levels at each band edge's wave vector in the main supercell, at rest and in each displaced arrangement that is used, measured from the highest filled level at rest. Black dots are the means that stand for the edges, and the dotted lines are those at rest.

### Limits

No bar covers the functional's error in the coupling, or the error of the expansion's part. Self-trapping and spin–orbit coupling are left out. Each edge is followed at one wave vector, and another may pass it.

Fröhlich's coupling constant is 5.7 for holes and 7.3 for electrons, from the masses at the very edges and summed over all polar phonons (thermally averaged masses and one effective phonon, as used for mobility, give other values). The longer polar waves are taken only to lowest order, which no bar covers.

The longer polar waves' part is for a free electron and a free hole, and would be smaller for a bound pair. Its bar is from halving and doubling the masses.

The expansion by zero-point motion is left out.

### Wall time and hardware

Phonons by finite displacements in PET-MAD, supercells of 160 and 80 atoms: 146 s of wall time on 16 virtual x86-64 CPUs (AMD EPYC), loading included

## Molecular dynamics of K3RbV8Ag3AuO24, polymorph F1

Classical molecular dynamics in a learned interatomic potential, by velocity Verlet with stochastic rescaling of the velocities and of the cell, which sample the constant-temperature, constant-pressure ensemble. It asks whether the structure survives heat, where it melts, and how its atoms move. The nuclei are classical, which overstates the heat capacity and the expansion of light or stiffly bound atoms near room temperature, and understates their motion. The potential has no explicit electrons. The runs last tens of picoseconds in small boxes, so surviving them shows that nothing happens quickly, and says nothing of slow decomposition.

Polymorph F1 has several orderings. Only F1-1 was run, and it stands for orderings that have 91% of the weight at 300 K. No run is long enough for the orderings to come to equilibrium, so each keeps the one that it began with unless atoms are seen to move.

### The box

Relaxed again in the learned potential, the cell has 40 atoms, with a = 7.330, b = 7.330 and c = 11.530 Å, α = 97.6°, β = 97.6° and γ = 85.6°. Its volume is 15.184 Å³ per atom, 2.3% more than in r²SCAN+rVV10. This is the smallest cell with its shortest edges, and all directions below refer to it.

| Atom | Element | x | y | z |
| --- | --- | --- | --- | --- |
| 1 | O | 0.6561 | 0.6358 | 0.1317 |
| 2 | O | 0.3536 | 0.3395 | 0.6166 |
| 3 | O | 0.6605 | 0.6464 | 0.3834 |
| 4 | O | 0.3557 | 0.3136 | 0.3633 |
| 5 | O | 0.7551 | 0.9596 | 0.2784 |
| 6 | O | 0.2075 | 0.0426 | 0.4629 |
| 7 | O | 0.9574 | 0.7925 | 0.5371 |
| 8 | O | 0.0386 | 0.2029 | 0.2055 |
| 9 | O | 0.0912 | 0.5655 | 0.2666 |
| 10 | O | 0.9502 | 0.4231 | 0.4974 |
| 11 | O | 0.5769 | 0.0498 | 0.5026 |
| 12 | O | 0.3997 | 0.8664 | 0.2454 |
| 13 | O | 0.6864 | 0.6443 | 0.6367 |
| 14 | O | 0.3272 | 0.3561 | 0.1152 |
| 15 | O | 0.1336 | 0.6003 | 0.7546 |
| 16 | O | 0.8914 | 0.4162 | 0.9882 |
| 17 | O | 0.7971 | 0.9614 | 0.7945 |
| 18 | O | 0.2235 | 0.0399 | 0.9537 |
| 19 | O | 0.6439 | 0.6728 | 0.8848 |
| 20 | O | 0.3642 | 0.3439 | 0.8683 |
| 21 | O | 0.0404 | 0.2449 | 0.7216 |
| 22 | O | 0.9601 | 0.7765 | 0.0463 |
| 23 | O | 0.5838 | 0.1086 | 0.0118 |
| 24 | O | 0.4345 | 0.9088 | 0.7334 |
| 25 | K | 0.6895 | 0.3089 | 0.2314 |
| 26 | K | 0.6911 | 0.3105 | 0.7686 |
| 27 | K | 0.3065 | 0.6935 | 0.0000 |
| 28 | V | 0.6172 | 0.7898 | 0.2637 |
| 29 | V | 0.3730 | 0.1815 | 0.4852 |
| 30 | V | 0.8185 | 0.6270 | 0.5148 |
| 31 | V | 0.1931 | 0.3603 | 0.2363 |
| 32 | V | 0.6397 | 0.8069 | 0.7637 |
| 33 | V | 0.3735 | 0.2017 | 0.9852 |
| 34 | V | 0.7983 | 0.6265 | 0.0148 |
| 35 | V | 0.2102 | 0.3828 | 0.7363 |
| 36 | Rb | 0.3207 | 0.6793 | 0.5000 |
| 37 | Ag | 0.0734 | 0.8952 | 0.2628 |
| 38 | Ag | 0.1048 | 0.9266 | 0.7372 |
| 39 | Ag | 0.9125 | 0.0875 | 0.0000 |
| 40 | Au | 0.7740 | 0.2260 | 0.5000 |

It was repeated 2×2×2 times, which gives 320 atoms and a box 14.5 Å wide at its narrowest. The time step was 2 fs, set by the lightest atom.

### Heating until it flows

Three independent runs began at 100 K and were heated at 20 K/ps at zero pressure, with the cell free to change size and shape. The first run's table has every element. Each row is a mean over 2 ps. An element's order is the projection of its 20 strongest Bragg amplitudes on those of the crystal at rest, Re Σ F(hkl) F₀(hkl)* / Σ |F₀(hkl)|². Vibration lowers it gently, and melting takes it to 0. Its move is the mean squared shift, in Å², of its atoms' mean positions since two rows before. The order counts as lost from where its mean over the atoms stays under 0.25, which sliding layers or turning groups can bring about too. The box flows from where every element's move stays over 1.5 Å².

| T (K) | Enthalpy (meV/atom) | V (Å³/atom) | O order | K order | V order | Rb order | Ag order | Au order | Mean order | O move | K move | V move | Rb move | Ag move | Au move |
| --- | --- | --- | --- | --- | --- | --- | --- | --- | --- | --- | --- | --- | --- | --- | --- |
| 120 | 0.0 | 15.305 | 0.98 | 0.98 | 0.99 | 0.99 | 0.98 | 1.00 | 0.98 | 0.00 | 0.00 | 0.00 | 0.00 | 0.00 | 0.00 |
| 160 | 8.5 | 15.307 | 0.97 | 0.98 | 0.98 | 0.99 | 0.97 | 0.99 | 0.97 | 0.00 | 0.00 | 0.00 | 0.00 | 0.00 | 0.00 |
| 200 | 20.3 | 15.345 | 0.96 | 0.97 | 0.98 | 0.99 | 0.96 | 0.99 | 0.96 | 0.00 | 0.00 | 0.00 | 0.00 | 0.00 | 0.00 |
| 240 | 31.5 | 15.391 | 0.94 | 0.96 | 0.97 | 0.99 | 0.96 | 0.99 | 0.95 | 0.00 | 0.00 | 0.00 | 0.00 | 0.00 | 0.00 |
| 280 | 42.6 | 15.412 | 0.94 | 0.95 | 0.97 | 0.99 | 0.95 | 0.99 | 0.95 | 0.00 | 0.00 | 0.00 | 0.00 | 0.00 | 0.00 |
| 320 | 52.8 | 15.564 | 0.94 | 0.95 | 0.97 | 0.99 | 0.95 | 0.99 | 0.95 | 0.00 | 0.00 | 0.00 | 0.00 | 0.01 | 0.00 |
| 360 | 62.8 | 15.569 | 0.93 | 0.94 | 0.97 | 0.99 | 0.94 | 0.99 | 0.94 | 0.00 | 0.00 | 0.00 | 0.00 | 0.00 | 0.00 |
| 400 | 69.5 | 15.534 | 0.92 | 0.94 | 0.96 | 0.99 | 0.93 | 0.99 | 0.94 | 0.00 | 0.00 | 0.00 | 0.00 | 0.01 | 0.00 |
| 440 | 84.3 | 15.541 | 0.91 | 0.93 | 0.95 | 0.98 | 0.93 | 0.98 | 0.92 | 0.01 | 0.01 | 0.00 | 0.00 | 0.01 | 0.00 |
| 480 | 93.5 | 15.605 | 0.90 | 0.92 | 0.95 | 0.98 | 0.90 | 0.98 | 0.91 | 0.00 | 0.00 | 0.00 | 0.00 | 0.01 | 0.01 |
| 520 | 104.2 | 15.627 | 0.88 | 0.92 | 0.95 | 0.98 | 0.90 | 0.98 | 0.91 | 0.00 | 0.01 | 0.00 | 0.01 | 0.01 | 0.00 |
| 560 | 117.5 | 15.756 | 0.87 | 0.91 | 0.94 | 0.98 | 0.89 | 0.98 | 0.89 | 0.01 | 0.00 | 0.00 | 0.00 | 0.02 | 0.00 |
| 600 | 129.8 | 15.735 | 0.85 | 0.91 | 0.93 | 0.97 | 0.87 | 0.98 | 0.88 | 0.01 | 0.01 | 0.00 | 0.01 | 0.01 | 0.00 |
| 640 | 137.8 | 15.728 | 0.85 | 0.90 | 0.92 | 0.96 | 0.85 | 0.97 | 0.87 | 0.01 | 0.01 | 0.01 | 0.01 | 0.03 | 0.01 |
| 680 | 146.8 | 15.915 | 0.83 | 0.89 | 0.91 | 0.97 | 0.83 | 0.97 | 0.86 | 0.01 | 0.01 | 0.01 | 0.01 | 0.02 | 0.01 |
| 720 | 156.9 | 15.955 | 0.81 | 0.87 | 0.90 | 0.97 | 0.83 | 0.96 | 0.84 | 0.01 | 0.02 | 0.01 | 0.01 | 0.05 | 0.01 |
| 760 | 172.0 | 15.961 | 0.81 | 0.87 | 0.90 | 0.97 | 0.83 | 0.96 | 0.84 | 0.01 | 0.01 | 0.01 | 0.01 | 0.04 | 0.01 |
| 800 | 183.5 | 16.199 | 0.77 | 0.84 | 0.88 | 0.95 | 0.77 | 0.96 | 0.81 | 0.02 | 0.02 | 0.01 | 0.01 | 0.06 | 0.02 |
| 840 | 193.9 | 16.115 | 0.73 | 0.81 | 0.86 | 0.94 | 0.74 | 0.94 | 0.78 | 0.03 | 0.02 | 0.02 | 0.02 | 0.15 | 0.04 |
| 880 | 202.5 | 16.132 | 0.74 | 0.82 | 0.87 | 0.95 | 0.75 | 0.95 | 0.78 | 0.03 | 0.02 | 0.02 | 0.04 | 0.09 | 0.03 |
| 920 | 217.0 | 16.324 | 0.70 | 0.81 | 0.84 | 0.92 | 0.75 | 0.93 | 0.75 | 0.08 | 0.05 | 0.06 | 0.09 | 0.24 | 0.09 |
| 960 | 228.6 | 16.630 | 0.69 | 0.81 | 0.84 | 0.95 | 0.71 | 0.93 | 0.75 | 0.04 | 0.04 | 0.02 | 0.03 | 0.25 | 0.05 |
| 1000 | 249.0 | 16.689 | 0.70 | 0.79 | 0.84 | 0.94 | 0.72 | 0.92 | 0.75 | 0.11 | 0.11 | 0.08 | 0.15 | 0.19 | 0.09 |
| 1040 | 252.4 | 16.811 | 0.67 | 0.79 | 0.83 | 0.93 | 0.66 | 0.89 | 0.72 | 0.07 | 0.07 | 0.04 | 0.05 | 0.43 | 0.42 |
| 1080 | 266.4 | 16.671 | 0.66 | 0.76 | 0.81 | 0.92 | 0.63 | 0.90 | 0.71 | 0.07 | 0.06 | 0.04 | 0.08 | 0.30 | 0.24 |
| 1120 | 278.0 | 16.698 | 0.64 | 0.77 | 0.80 | 0.92 | 0.66 | 0.86 | 0.69 | 0.11 | 0.10 | 0.07 | 0.10 | 0.70 | 0.21 |
| 1160 | 287.2 | 16.747 | 0.62 | 0.76 | 0.78 | 0.92 | 0.59 | 0.86 | 0.68 | 0.11 | 0.07 | 0.06 | 0.11 | 0.41 | 0.22 |
| 1200 | 308.0 | 17.104 | 0.56 | 0.73 | 0.76 | 0.89 | 0.55 | 0.84 | 0.63 | 0.13 | 0.15 | 0.09 | 0.13 | 1.08 | 0.36 |
| 1240 | 327.4 | 17.110 | 0.54 | 0.70 | 0.74 | 0.90 | 0.53 | 0.85 | 0.61 | 0.15 | 0.57 | 0.09 | 0.10 | 1.87 | 0.31 |
| 1280 | 333.9 | 17.122 | 0.52 | 0.67 | 0.73 | 0.88 | 0.48 | 0.78 | 0.58 | 0.22 | 0.48 | 0.10 | 0.13 | 1.42 | 0.53 |
| 1320 | 336.9 | 17.197 | 0.50 | 0.67 | 0.73 | 0.82 | 0.47 | 0.76 | 0.57 | 0.39 | 0.21 | 0.18 | 0.65 | 2.19 | 0.87 |
| 1360 | 349.4 | 17.494 | 0.34 | 0.52 | 0.58 | 0.74 | 0.36 | 0.68 | 0.42 | 0.56 | 1.65 | 0.33 | 0.57 | 5.61 | 0.78 |
| 1400 | 400.7 | 18.480 | 0.27 | 0.30 | 0.47 | 0.66 | 0.22 | 0.60 | 0.33 | 1.24 | 3.35 | 0.73 | 2.02 | 8.39 | 0.87 |
| 1440 | 406.3 | 18.905 | 0.16 | 0.22 | 0.36 | 0.64 | 0.15 | 0.52 | 0.23 | 2.17 | 3.35 | 1.16 | 1.58 | 9.80 | 1.18 |
| 1480 | 430.8 | 19.708 | 0.06 | 0.17 | 0.23 | 0.44 | 0.14 | 0.43 | 0.13 | 3.26 | 4.07 | 1.83 | 2.14 | 7.01 | 1.49 |
| 1520 | 454.3 | 19.969 | 0.04 | 0.12 | 0.19 | 0.36 | 0.03 | 0.49 | 0.09 | 2.89 | 6.71 | 1.34 | 5.92 | 9.77 | 1.76 |
| 1560 | 452.5 | 19.673 | 0.02 | 0.04 | 0.11 | 0.24 | 0.04 | 0.32 | 0.05 | 4.06 | 13.03 | 2.30 | 11.90 | 12.03 | 3.24 |
| 1600 | 471.3 | 20.047 | 0.00 | 0.01 | 0.01 | 0.08 | -0.02 | 0.22 | 0.01 | 6.71 | 15.87 | 4.15 | 7.67 | 13.89 | 3.82 |
| 1640 | 484.0 | 20.641 | 0.00 | 0.00 | 0.02 | 0.09 | 0.03 | 0.11 | 0.01 | 6.90 | 19.17 | 4.13 | 14.03 | 14.26 | 7.44 |
| 1680 | 515.6 | 21.094 | 0.02 | 0.03 | 0.01 | 0.07 | 0.02 | 0.04 | 0.02 | 5.32 | 16.76 | 3.09 | 14.54 | 17.49 | 6.71 |
| 1720 | 528.6 | 20.636 | 0.02 | 0.01 | 0.01 | 0.02 | 0.01 | 0.09 | 0.02 | 5.64 | 15.43 | 3.56 | 10.77 | 16.50 | 6.32 |
| 1760 | 535.7 | 21.228 | 0.02 | 0.04 | 0.01 | 0.01 | -0.01 | 0.13 | 0.02 | 8.62 | 19.30 | 5.90 | 6.28 | 20.60 | 3.81 |

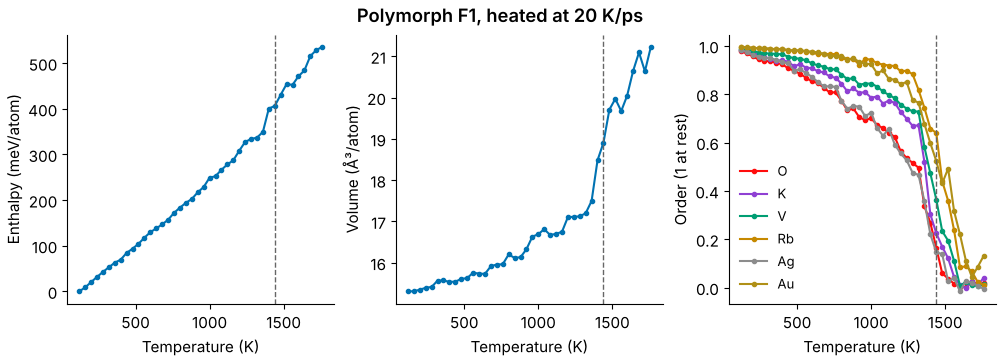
The enthalpy (from the first point), volume and each element's order as polymorph F1 is heated at 20 K/ps in the learned potential. The dashed line, at 1440 K, is where the order's mean over the atoms falls under 0.25 for good.

Heated at 20 K/ps, the crystal lost its order at about 1440 K, and all its atoms flowed from about 1560 K. A perfect crystal with no surface superheats at this rate, so it would melt below where it flowed.

Another run, with the order's mean over the atoms, and the least move among the elements:

| T (K) | Enthalpy (meV/atom) | V (Å³/atom) | Mean order | Move |
| --- | --- | --- | --- | --- |
| 120 | 0.0 | 15.278 | 0.98 | 0.00 |
| 160 | 10.6 | 15.316 | 0.97 | 0.00 |
| 200 | 20.0 | 15.386 | 0.96 | 0.00 |
| 240 | 30.4 | 15.430 | 0.96 | 0.00 |
| 280 | 41.0 | 15.435 | 0.95 | 0.00 |
| 320 | 54.2 | 15.489 | 0.94 | 0.00 |
| 360 | 63.2 | 15.467 | 0.93 | 0.00 |
| 400 | 74.7 | 15.535 | 0.93 | 0.00 |
| 440 | 82.1 | 15.520 | 0.92 | 0.00 |
| 480 | 91.6 | 15.576 | 0.91 | 0.00 |
| 520 | 103.4 | 15.679 | 0.90 | 0.00 |
| 560 | 117.8 | 15.821 | 0.89 | 0.01 |
| 600 | 123.6 | 15.661 | 0.89 | 0.01 |
| 640 | 136.0 | 15.731 | 0.88 | 0.01 |
| 680 | 145.7 | 15.972 | 0.87 | 0.01 |
| 720 | 160.2 | 15.953 | 0.85 | 0.01 |
| 760 | 174.6 | 15.904 | 0.85 | 0.01 |
| 800 | 179.2 | 16.124 | 0.83 | 0.00 |
| 840 | 196.9 | 16.188 | 0.81 | 0.01 |
| 880 | 202.5 | 16.188 | 0.79 | 0.02 |
| 920 | 222.8 | 16.428 | 0.77 | 0.03 |
| 960 | 224.3 | 16.487 | 0.76 | 0.04 |
| 1000 | 254.7 | 16.719 | 0.74 | 0.05 |
| 1040 | 254.7 | 16.719 | 0.74 | 0.03 |
| 1080 | 274.2 | 16.802 | 0.70 | 0.06 |
| 1120 | 277.6 | 16.728 | 0.71 | 0.05 |
| 1160 | 291.3 | 17.033 | 0.62 | 0.17 |
| 1200 | 310.4 | 17.026 | 0.64 | 0.09 |
| 1240 | 330.3 | 17.191 | 0.60 | 0.12 |
| 1280 | 351.9 | 17.639 | 0.51 | 0.22 |
| 1320 | 361.6 | 18.189 | 0.46 | 0.24 |
| 1360 | 373.7 | 18.424 | 0.33 | 0.49 |
| 1400 | 392.9 | 18.831 | 0.25 | 0.79 |
| 1440 | 415.1 | 19.071 | 0.18 | 1.22 |
| 1480 | 431.9 | 19.705 | 0.12 | 1.50 |
| 1520 | 437.8 | 19.718 | 0.07 | 2.44 |
| 1560 | 463.2 | 20.317 | 0.01 | 2.48 |
| 1600 | 497.1 | 20.731 | 0.01 | 2.68 |
| 1640 | 498.6 | 20.984 | 0.01 | 4.42 |
| 1680 | 497.1 | 21.410 | 0.01 | 3.68 |

Another run, with the order's mean over the atoms, and the least move among the elements:

| T (K) | Enthalpy (meV/atom) | V (Å³/atom) | Mean order | Move |
| --- | --- | --- | --- | --- |
| 120 | 0.0 | 15.239 | 0.98 | 0.00 |
| 160 | 9.2 | 15.333 | 0.97 | 0.00 |
| 200 | 20.5 | 15.343 | 0.96 | 0.00 |
| 240 | 29.2 | 15.348 | 0.95 | 0.00 |
| 280 | 42.5 | 15.441 | 0.94 | 0.00 |
| 320 | 53.1 | 15.549 | 0.94 | 0.00 |
| 360 | 62.7 | 15.537 | 0.93 | 0.00 |
| 400 | 71.0 | 15.575 | 0.92 | 0.00 |
| 440 | 85.4 | 15.574 | 0.92 | 0.00 |
| 480 | 88.8 | 15.592 | 0.91 | 0.00 |
| 520 | 103.6 | 15.622 | 0.90 | 0.00 |
| 560 | 112.6 | 15.725 | 0.90 | 0.00 |
| 600 | 127.7 | 15.832 | 0.90 | 0.00 |
| 640 | 138.6 | 15.961 | 0.88 | 0.01 |
| 680 | 143.6 | 15.846 | 0.85 | 0.01 |
| 720 | 159.6 | 16.015 | 0.81 | 0.02 |
| 760 | 170.6 | 15.937 | 0.78 | 0.01 |
| 800 | 190.1 | 16.135 | 0.78 | 0.01 |
| 840 | 198.2 | 16.169 | 0.81 | 0.02 |
| 880 | 197.6 | 16.079 | 0.77 | 0.02 |
| 920 | 215.1 | 16.134 | 0.79 | 0.02 |
| 960 | 240.8 | 16.694 | 0.72 | 0.04 |
| 1000 | 254.5 | 16.829 | 0.68 | 0.07 |
| 1040 | 254.6 | 16.534 | 0.71 | 0.12 |
| 1080 | 272.6 | 16.959 | 0.65 | 0.11 |
| 1120 | 288.4 | 17.150 | 0.63 | 0.08 |
| 1160 | 300.5 | 17.470 | 0.57 | 0.15 |
| 1200 | 325.3 | 17.314 | 0.50 | 0.19 |
| 1240 | 332.2 | 17.571 | 0.51 | 0.14 |
| 1280 | 349.7 | 17.985 | 0.44 | 0.29 |
| 1320 | 368.5 | 18.201 | 0.36 | 0.51 |
| 1360 | 394.1 | 18.736 | 0.24 | 0.84 |
| 1400 | 417.9 | 19.669 | 0.13 | 1.49 |
| 1440 | 417.4 | 19.728 | 0.08 | 1.57 |
| 1480 | 440.2 | 19.951 | 0.07 | 1.07 |
| 1520 | 443.3 | 19.924 | 0.04 | 1.84 |
| 1560 | 463.8 | 20.477 | 0.02 | 3.33 |
| 1600 | 467.1 | 20.308 | 0.03 | 3.37 |
| 1640 | 488.1 | 20.588 | 0.04 | 2.45 |
| 1680 | 489.6 | 21.269 | 0.01 | 2.61 |
| 1720 | 500.6 | 21.368 | 0.03 | 3.49 |
| 1760 | 523.4 | 21.318 | 0.00 | 3.83 |
| 1800 | 540.0 | 21.907 | 0.02 | 4.80 |
| 1840 | 564.5 | 22.359 | 0.02 | 5.82 |
| 1880 | 567.6 | 22.378 | 0.03 | 4.78 |
| 1920 | 571.3 | 22.203 | 0.01 | 5.40 |

Read in the same way, the runs give:

| Run | Order lost (K) | Flows (K) |
| --- | --- | --- |
| 1 | 1440 | 1560 |
| 2 | 1440 | 1520 |
| 3 | 1360 | 1520 |

Over 3 independent heating runs the order was lost at 1413 ± 27 K. That error is the runs' scatter, and leaves out the potential's own. It is the standard error of the mean, or half the step between rows if that is larger.

### The crystal beside its own melt

A second copy of the box was melted, and cooled to 1120 K. That melt and the crystal were each followed there for 8 ps at zero pressure. The enthalpy is from the crystal at rest. Errors are from five blocks, and are doubled, since blocks so short are correlated.

|  | Enthalpy (meV/atom) | V (Å³/atom) |
| --- | --- | --- |
| Crystal | 315.3 ± 4.7 | 16.953 ± 0.131 |
| Melt | 370.2 ± 7.6 | 19.491 ± 0.122 |

So the heat of melting at that temperature is 370.2 − 315.3 = 55 ± 9 meV per atom, and the volume changes by 19.491/16.953 − 1 = 15%. A melt that is thick at that temperature may not have had time to settle, which those errors leave out.

A surface takes away the barrier to melting, so such a melt was stacked on a slab of the crystal 46.1 Å thick, cut across the c axis where that leaves the least dipole. That gave 960 atoms, 74.4 Å long, with two interfaces of 232 Å². Copies settled for 4 ps at each temperature and then ran for 40 ps at zero pressure. Melting takes up heat and freezing gives it out, so the enthalpy shows which side grows. The table has it in meV per atom, from the mean of each run's first three values.

| Time (ps) | 900 K | 1010 K | 1120 K | 1230 K | 1340 K | 1460 K |
| --- | --- | --- | --- | --- | --- | --- |
| 1 | -1.5 | -2.2 | 0.2 | 0.0 | -3.6 | -6.6 |
| 3 | 0.5 | 0.3 | 1.3 | -1.5 | -0.7 | -2.4 |
| 5 | 0.9 | 2.0 | -1.5 | 1.5 | 4.3 | 9.0 |
| 7 | 1.4 | -12.0 | 3.4 | -0.5 | 3.0 | 8.8 |
| 9 | -5.2 | -8.7 | 2.5 | 2.6 | 0.1 | 6.3 |
| 11 | -2.4 | -3.8 | 7.5 | 2.3 | 6.1 | 15.5 |
| 13 | -6.2 | -3.6 | 5.6 | 11.1 | 1.1 | 14.0 |
| 15 | -3.9 | -7.1 | 1.2 | 16.6 | 16.9 | 13.1 |
| 17 | -4.4 | -7.1 | 2.1 | 9.8 | 13.9 | 15.3 |
| 19 | -5.3 | -3.8 | 4.9 | 13.2 | 5.8 | 22.5 |
| 21 | -3.2 | 0.6 | 11.1 | 7.8 | 12.1 | 8.8 |
| 23 | -6.3 | -3.5 | 12.1 | 12.2 | 10.2 | 18.1 |
| 25 | -2.7 | 2.8 | 15.8 | 11.2 | 12.0 | 15.9 |
| 27 | -4.1 | -8.2 | 9.2 | 22.5 | 15.3 | 11.3 |
| 29 | -6.6 | -5.7 | 8.8 | 20.6 | 13.6 | 10.0 |
| 31 | -6.9 | -5.4 | 8.6 | 9.5 | 6.9 | 12.6 |
| 33 | -2.5 | -5.4 | 17.3 | 18.1 | 9.1 | 1.1 |
| 35 | -1.8 | -5.5 | 15.8 | 18.2 | 10.1 | 13.1 |
| 37 | -0.6 | -1.7 | 20.2 | 18.1 | 15.0 | 19.7 |
| 39 | -2.5 | -3.7 | 20.3 | 5.4 | 18.1 | 19.6 |

The mean of the last three values, over the heat of melting of 55 meV per atom, is the run's rise, which is about the share of the box that melted between those times. It misses what melted sooner, so it can be small in a hot run whose slab has gone. Its error is from the scatter between successive values, taken 1.6 times since they are correlated. The table also gives the share of each element's atoms in the slab that ended within 1.5 Å of where they began, and the share of the melt's atoms within 0.7 Å of the crystal's lattice, carried on beyond its faces, at the start and at the end. A run melts if its rise is over 6% and over twice its error. If instead no element kept 30% of its places, its slab counts as gone, by melting while it settled, provided that a colder run melted. Otherwise it has only left its places, as sliding would do too. It grows if half the melt ends on the lattice, or if the enthalpy fell by 6% and the share on the lattice rose by 10 points, since a cold melt also gives out heat by relaxing.

| T (K) | Rise (%) | O kept (%) | K kept (%) | V kept (%) | Rb kept (%) | Ag kept (%) | Au kept (%) | Melt on the lattice (%) | Verdict |
| --- | --- | --- | --- | --- | --- | --- | --- | --- | --- |
| 900 | -3 ± 5 | 63 | 60 | 64 | 56 | 58 | 62 | 5 to 3 | steady |
| 1010 | -7 ± 8 | 81 | 77 | 87 | 75 | 48 | 56 | 5 to 2 | steady |
| 1120 | 34 ± 6 | 41 | 44 | 53 | 31 | 8 | 38 | 4 to 2 | melts |
| 1230 | 25 ± 10 | 9 | 4 | 10 | 6 | 0 | 25 | 1 to 3 | melts |
| 1340 | 26 ± 9 | 7 | 0 | 11 | 6 | 0 | 12 | 4 to 2 | melts |
| 1460 | 32 ± 11 | 4 | 0 | 9 | 0 | 2 | 0 | 5 to 2 | melts |

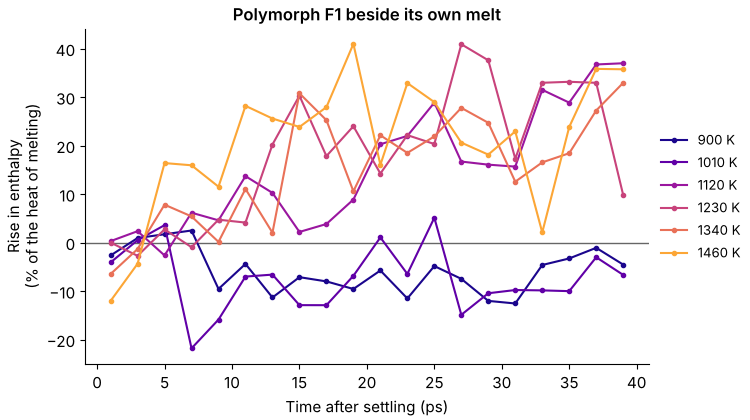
The enthalpy of a box of polymorph F1 and its melt against time, at 6 temperatures, from each run's start and as a share of the heat of melting. A rising line is melting, and a falling one is growth or a relaxing melt. A level line is a slab that neither melts nor grows, or one that has already gone.

Beside its own melt it melted from 1120 K, and at 1010 K did not clearly melt in 40 ps. It was never seen to grow, so the melting point may be well below 1120 K, and below runs in which the slab stood. A complex crystal grows far more slowly than it melts, and a slab this thin can melt a little below the bulk. This is melting to a liquid of the same composition, and a real sample may first split into other compounds, which takes longer than any of these runs.

### Runs at fixed temperatures

Independent runs began from the crystal at rest. Each settled for 10 ps and was measured for 20 ps at zero pressure, and then ran for 20 ps in its mean cell with a weak thermostat, so that the vibrations are undisturbed. The temperatures were chosen from the runs above. The enthalpy is measured from the crystal at rest, and errors are from five blocks.

| T set (K) | T found (K) | Enthalpy (meV/atom) | V (Å³/atom) | a (Å) | b (Å) | c (Å) | α (°) | β (°) | γ (°) |
| --- | --- | --- | --- | --- | --- | --- | --- | --- | --- |
| 300 | 301 | 79.0 ± 0.8 | 15.473 ± 0.020 | 7.387 ± 0.004 | 7.382 ± 0.010 | 11.547 ± 0.007 | 96.90 ± 0.13 | 97.13 ± 0.06 | 85.62 ± 0.16 |
| 475 | 478 | 126.7 ± 0.4 | 15.667 ± 0.022 | 7.382 ± 0.011 | 7.454 ± 0.012 | 11.562 ± 0.008 | 96.45 ± 0.19 | 96.38 ± 0.13 | 85.45 ± 0.26 |
| 650 | 644 | 171.2 ± 1.5 | 15.851 ± 0.019 | 7.424 ± 0.012 | 7.472 ± 0.015 | 11.614 ± 0.008 | 96.91 ± 0.26 | 96.86 ± 0.12 | 86.30 ± 0.38 |
| 850 | 854 | 232.8 ± 3.1 | 16.308 ± 0.049 | 7.553 ± 0.024 | 7.538 ± 0.032 | 11.540 ± 0.024 | 94.06 ± 0.73 | 94.17 ± 0.49 | 86.74 ± 0.15 |
| 1025 | 1019 | 281.9 ± 3.7 | 16.580 ± 0.062 | 7.619 ± 0.016 | 7.586 ± 0.020 | 11.553 ± 0.023 | 94.18 ± 0.80 | 94.28 ± 0.62 | 87.95 ± 0.42 |

A run that is still changing shows a drift. These are successive tenths of each measured stretch, as the enthalpy in meV per atom and V in Å³ per atom.

| Tenth | 300 K | 475 K | 650 K | 850 K | 1025 K |
| --- | --- | --- | --- | --- | --- |
| 1 | 76.9, 15.422 | 127.1, 15.726 | 166.1, 15.830 | 228.3, 16.239 | 284.6, 16.683 |
| 2 | 78.3, 15.429 | 128.3, 15.742 | 168.5, 15.983 | 235.9, 16.319 | 282.6, 16.411 |
| 3 | 77.4, 15.465 | 124.3, 15.748 | 174.3, 15.960 | 242.1, 16.411 | 275.2, 16.401 |
| 4 | 78.1, 15.482 | 129.6, 15.638 | 162.8, 15.756 | 231.6, 16.419 | 272.0, 16.447 |
| 5 | 77.8, 15.468 | 127.0, 15.701 | 168.7, 15.793 | 240.9, 16.367 | 272.3, 16.517 |
| 6 | 79.7, 15.422 | 123.4, 15.614 | 176.1, 15.954 | 244.2, 16.455 | 281.4, 16.485 |
| 7 | 79.4, 15.437 | 124.7, 15.586 | 175.2, 15.840 | 231.0, 16.374 | 301.6, 16.717 |
| 8 | 78.7, 15.520 | 128.3, 15.624 | 175.8, 15.777 | 221.6, 15.934 | 288.7, 16.852 |
| 9 | 81.6, 15.543 | 123.9, 15.628 | 168.9, 15.870 | 224.5, 16.187 | 279.8, 16.803 |
| 10 | 82.0, 15.548 | 130.0, 15.663 | 175.2, 15.743 | 227.7, 16.372 | 280.4, 16.484 |

Straight lines were put through the runs at 300, 475, 650 and 850 K. They take the two coldest runs, and further ones for as long as the framework stands, no element diffuses and the relaxed frame stays within 3 meV per atom of the coldest's (below). A line's slope is Σ (T − T̄) y / Σ (T − T̄)², where T is the temperature found and Σ (T − T̄)² = 166955 K². With y = ln V, the volume's expansion is 15.620/166955 = 94 ± 12 × 10⁻⁶/K. The same for a, b and c gives 41 ± 14, 36 ± 8 and 1 ± 9 × 10⁻⁶/K. With y the enthalpy in meV, the heat capacity is 46335/166955 = 0.2775 meV/K per atom, or 3.22 ± 0.06 k. The errors are from the blocks' errors, or from the points' scatter about the line where that is larger. These are means over that range with classical nuclei, and a classical harmonic crystal has exactly 3 k.

### Whether it survives

The last frame of each run was relaxed at 0 K, cell and all. A crystal that only vibrated returns to its starting energy, one that gathered defects ends above it, and an end below it is a lower structure or distortion that this box can hold. The framework counts as standing if the order's mean over the atoms is over 0.2 and some element's is over 0.3.

| T (K) | O order | K order | V order | Rb order | Ag order | Au order | Mean order | Relaxed energy (meV/atom) | Relaxed V (Å³/atom) | Atoms off their sites |
| --- | --- | --- | --- | --- | --- | --- | --- | --- | --- | --- |
| 300 | 0.93 | 0.95 | 0.96 | 0.99 | 0.94 | 0.99 | 0.94 | 0.0 | 15.181 | 0 |
| 475 | 0.88 | 0.92 | 0.94 | 0.97 | 0.90 | 0.98 | 0.91 | 0.0 | 15.182 | 0 |
| 650 | 0.84 | 0.89 | 0.92 | 0.96 | 0.86 | 0.97 | 0.87 | 0.0 | 15.183 | 0 |
| 850 | 0.73 | 0.82 | 0.85 | 0.95 | 0.73 | 0.95 | 0.77 | 0.0 | 15.182 | 0 |
| 1025 | 0.64 | 0.76 | 0.82 | 0.94 | 0.69 | 0.49 | 0.69 | 6.6 | 15.443 | 7 O, 1 K, 2 Ag, 8 Au |

The framework stood for 50 ps at 300, 475, 650, 850 and 1025 K. Relaxed at 0 K, the last frame from 300, 475, 650 and 850 K returned to the starting structure. That from 1025 K ended 6.6 meV per atom above the starting structure, with 18 atoms more than 0.7 Å from any starting site of their element. Most Ag atoms were at some time over 1 Å from their first site at 850 and 1025 K, though no D was resolved. Wide swings, groups that turn or tilt, and a few hops can each do that. Most Au atoms were at some time over 1 Å from their first site at 1025 K, though no D was resolved. Wide swings, groups that turn or tilt, and a few hops can each do that. No element's own diffusion was resolved while the framework stood.

### Thermal motion

The atoms' paths were followed over the last 40 ps of each run.

The mean squared displacement of O, in Å²:

| Time (ps) | 300 K | 475 K | 650 K | 850 K | 1025 K |
| --- | --- | --- | --- | --- | --- |
| 0.05 | 0.052 | 0.086 | 0.115 | 0.151 | 0.184 |
| 0.10 | 0.091 | 0.152 | 0.204 | 0.275 | 0.342 |
| 0.15 | 0.116 | 0.197 | 0.265 | 0.369 | 0.471 |
| 0.25 | 0.141 | 0.243 | 0.328 | 0.473 | 0.625 |
| 0.45 | 0.150 | 0.257 | 0.358 | 0.544 | 0.702 |
| 0.75 | 0.146 | 0.240 | 0.353 | 0.588 | 0.725 |
| 1.35 | 0.137 | 0.227 | 0.316 | 0.598 | 0.714 |
| 2.30 | 0.128 | 0.213 | 0.300 | 0.598 | 0.729 |
| 4.00 | 0.120 | 0.220 | 0.302 | 0.609 | 0.759 |
| 6.00 | 0.130 | 0.217 | 0.315 | 0.573 | 0.748 |
| 8.00 | 0.133 | 0.228 | 0.318 | 0.584 | 0.780 |
| 10.00 | 0.127 | 0.218 | 0.313 | 0.622 | 0.760 |
| 12.00 | 0.136 | 0.221 | 0.325 | 0.640 | 0.785 |
| 14.00 | 0.128 | 0.219 | 0.310 | 0.595 | 0.763 |
| 16.00 | 0.124 | 0.239 | 0.309 | 0.572 | 0.805 |

The mean squared displacement of K, in Å²:

| Time (ps) | 300 K | 475 K | 650 K | 850 K | 1025 K |
| --- | --- | --- | --- | --- | --- |
| 0.05 | 0.041 | 0.068 | 0.093 | 0.122 | 0.144 |
| 0.10 | 0.111 | 0.184 | 0.254 | 0.343 | 0.413 |
| 0.15 | 0.142 | 0.241 | 0.333 | 0.471 | 0.593 |
| 0.25 | 0.136 | 0.235 | 0.317 | 0.479 | 0.642 |
| 0.45 | 0.161 | 0.276 | 0.379 | 0.566 | 0.728 |
| 0.75 | 0.145 | 0.250 | 0.353 | 0.602 | 0.755 |
| 1.35 | 0.146 | 0.236 | 0.320 | 0.598 | 0.760 |
| 2.30 | 0.137 | 0.225 | 0.314 | 0.579 | 0.819 |
| 4.00 | 0.127 | 0.235 | 0.323 | 0.610 | 0.906 |
| 6.00 | 0.134 | 0.239 | 0.339 | 0.573 | 0.984 |
| 8.00 | 0.141 | 0.244 | 0.343 | 0.548 | 1.096 |
| 10.00 | 0.133 | 0.230 | 0.335 | 0.622 | 1.204 |
| 12.00 | 0.141 | 0.251 | 0.333 | 0.603 | 1.185 |
| 14.00 | 0.138 | 0.232 | 0.317 | 0.528 | 1.233 |
| 16.00 | 0.136 | 0.254 | 0.319 | 0.538 | 1.201 |

The mean squared displacement of V, in Å²:

| Time (ps) | 300 K | 475 K | 650 K | 850 K | 1025 K |
| --- | --- | --- | --- | --- | --- |
| 0.05 | 0.018 | 0.029 | 0.039 | 0.051 | 0.061 |
| 0.10 | 0.040 | 0.067 | 0.089 | 0.118 | 0.142 |
| 0.15 | 0.058 | 0.098 | 0.131 | 0.177 | 0.217 |
| 0.25 | 0.078 | 0.135 | 0.182 | 0.261 | 0.327 |
| 0.45 | 0.088 | 0.151 | 0.209 | 0.325 | 0.398 |
| 0.75 | 0.087 | 0.139 | 0.207 | 0.359 | 0.412 |
| 1.35 | 0.079 | 0.128 | 0.180 | 0.366 | 0.397 |
| 2.30 | 0.071 | 0.116 | 0.164 | 0.369 | 0.402 |
| 4.00 | 0.064 | 0.121 | 0.165 | 0.375 | 0.418 |
| 6.00 | 0.073 | 0.120 | 0.174 | 0.344 | 0.406 |
| 8.00 | 0.072 | 0.127 | 0.180 | 0.355 | 0.432 |
| 10.00 | 0.070 | 0.126 | 0.179 | 0.382 | 0.417 |
| 12.00 | 0.075 | 0.122 | 0.184 | 0.392 | 0.419 |
| 14.00 | 0.073 | 0.120 | 0.172 | 0.350 | 0.407 |
| 16.00 | 0.066 | 0.133 | 0.173 | 0.343 | 0.440 |

The mean squared displacement of Rb, in Å²:

| Time (ps) | 300 K | 475 K | 650 K | 850 K | 1025 K |
| --- | --- | --- | --- | --- | --- |
| 0.05 | 0.020 | 0.032 | 0.044 | 0.057 | 0.072 |
| 0.10 | 0.065 | 0.104 | 0.145 | 0.185 | 0.237 |
| 0.15 | 0.107 | 0.172 | 0.243 | 0.314 | 0.405 |
| 0.25 | 0.136 | 0.220 | 0.326 | 0.432 | 0.559 |
| 0.45 | 0.134 | 0.220 | 0.332 | 0.462 | 0.570 |
| 0.75 | 0.118 | 0.190 | 0.308 | 0.472 | 0.620 |
| 1.35 | 0.117 | 0.185 | 0.282 | 0.460 | 0.603 |
| 2.30 | 0.111 | 0.167 | 0.265 | 0.516 | 0.582 |
| 4.00 | 0.114 | 0.184 | 0.274 | 0.515 | 0.595 |
| 6.00 | 0.111 | 0.185 | 0.282 | 0.459 | 0.598 |
| 8.00 | 0.111 | 0.183 | 0.292 | 0.489 | 0.603 |
| 10.00 | 0.117 | 0.191 | 0.275 | 0.482 | 0.590 |
| 12.00 | 0.116 | 0.182 | 0.323 | 0.447 | 0.610 |
| 14.00 | 0.126 | 0.184 | 0.323 | 0.460 | 0.542 |
| 16.00 | 0.108 | 0.162 | 0.299 | 0.454 | 0.604 |

The mean squared displacement of Ag, in Å²:

| Time (ps) | 300 K | 475 K | 650 K | 850 K | 1025 K |
| --- | --- | --- | --- | --- | --- |
| 0.05 | 0.017 | 0.028 | 0.037 | 0.049 | 0.058 |
| 0.10 | 0.058 | 0.097 | 0.129 | 0.173 | 0.205 |
| 0.15 | 0.108 | 0.183 | 0.245 | 0.337 | 0.396 |
| 0.25 | 0.189 | 0.331 | 0.454 | 0.673 | 0.788 |
| 0.45 | 0.211 | 0.394 | 0.582 | 1.058 | 1.225 |
| 0.75 | 0.180 | 0.330 | 0.525 | 1.122 | 1.248 |
| 1.35 | 0.176 | 0.299 | 0.422 | 1.129 | 1.228 |
| 2.30 | 0.154 | 0.284 | 0.429 | 1.122 | 1.380 |
| 4.00 | 0.145 | 0.305 | 0.433 | 1.199 | 1.694 |
| 6.00 | 0.161 | 0.309 | 0.444 | 1.151 | 1.891 |
| 8.00 | 0.159 | 0.318 | 0.438 | 1.160 | 2.242 |
| 10.00 | 0.156 | 0.305 | 0.472 | 1.170 | 2.460 |
| 12.00 | 0.162 | 0.306 | 0.443 | 1.166 | 2.534 |
| 14.00 | 0.161 | 0.296 | 0.461 | 1.170 | 2.727 |
| 16.00 | 0.157 | 0.328 | 0.449 | 1.135 | 2.609 |

The mean squared displacement of Au, in Å²:

| Time (ps) | 300 K | 475 K | 650 K | 850 K | 1025 K |
| --- | --- | --- | --- | --- | --- |
| 0.05 | 0.009 | 0.016 | 0.020 | 0.026 | 0.032 |
| 0.10 | 0.030 | 0.055 | 0.070 | 0.091 | 0.111 |
| 0.15 | 0.057 | 0.105 | 0.135 | 0.175 | 0.214 |
| 0.25 | 0.106 | 0.198 | 0.262 | 0.339 | 0.418 |
| 0.45 | 0.139 | 0.258 | 0.376 | 0.499 | 0.635 |
| 0.75 | 0.104 | 0.174 | 0.307 | 0.453 | 0.610 |
| 1.35 | 0.094 | 0.168 | 0.269 | 0.471 | 0.666 |
| 2.30 | 0.107 | 0.171 | 0.226 | 0.564 | 0.760 |
| 4.00 | 0.093 | 0.161 | 0.247 | 0.525 | 0.964 |
| 6.00 | 0.116 | 0.168 | 0.258 | 0.513 | 1.154 |
| 8.00 | 0.112 | 0.171 | 0.258 | 0.524 | 1.359 |
| 10.00 | 0.112 | 0.173 | 0.273 | 0.553 | 1.461 |
| 12.00 | 0.111 | 0.173 | 0.277 | 0.532 | 1.679 |
| 14.00 | 0.097 | 0.182 | 0.250 | 0.612 | 1.771 |
| 16.00 | 0.087 | 0.202 | 0.264 | 0.444 | 1.898 |

U is the variance of an atom's position along one direction, for the atoms that kept to one site, with their mean position over each picosecond within 1 Å of it, and B = 8π²U is the thermal factor that diffraction would measure. Their errors are from the scatter among copies of one site, and from how far the run was off its temperature, and are doubled, since the copies don't move independently. The counts and the furthest move compare an atom's mean position in the last picosecond with that in the first, so they leave out vibration and fast turning. D is a sixth of the slope of the mean squared displacement, between a tenth and four tenths of the run. It is resolved if it's over three times its error, from resampling the atoms, and ten atoms went beyond 2 Å, or if it's over twice its error and five went beyond 6 Å. The element then diffuses if two went beyond 6 Å, and otherwise D is an upper limit. Short of that, it changes place if any atom went beyond 2 Å, and strays if over a quarter of its atoms didn't keep to one site. Otherwise it vibrates, off its site if half its atoms ended over 0.5 Å from any.

| T (K) | Element | Atoms | Kept one site | Median from a site (Å) | U (Å²) | B (Å²) | Over 2 Å | Over 6 Å | Furthest (Å) | D (cm²/s) | Verdict |
| --- | --- | --- | --- | --- | --- | --- | --- | --- | --- | --- | --- |
| 300 | O | 192 | 192 | 0.08 | 0.0221 ± 0.0002 | 1.74 ± 0.02 | 0 | 0 | 0.2 | not resolved | vibrates |
| 300 | K | 24 | 24 | 0.07 | 0.0233 ± 0.0005 | 1.84 ± 0.04 | 0 | 0 | 0.2 | not resolved | vibrates |
| 300 | V | 64 | 64 | 0.07 | 0.0125 ± 0.0002 | 0.98 ± 0.01 | 0 | 0 | 0.2 | not resolved | vibrates |
| 300 | Rb | 8 | 8 | 0.04 | 0.0189 ± 0.0004 | 1.49 ± 0.03 | 0 | 0 | 0.1 | not resolved | vibrates |
| 300 | Ag | 24 | 24 | 0.11 | 0.0276 ± 0.0009 | 2.18 ± 0.07 | 0 | 0 | 0.2 | not resolved | vibrates |
| 300 | Au | 8 | 8 | 0.06 | 0.0162 ± 0.0010 | 1.28 ± 0.08 | 0 | 0 | 0.1 | not resolved | vibrates |
| 475 | O | 192 | 192 | 0.09 | 0.0375 ± 0.0005 | 2.96 ± 0.04 | 0 | 0 | 0.4 | not resolved | vibrates |
| 475 | K | 24 | 24 | 0.06 | 0.0395 ± 0.0009 | 3.12 ± 0.07 | 0 | 0 | 0.2 | not resolved | vibrates |
| 475 | V | 64 | 64 | 0.06 | 0.0210 ± 0.0004 | 1.65 ± 0.03 | 0 | 0 | 0.2 | not resolved | vibrates |
| 475 | Rb | 8 | 8 | 0.07 | 0.0309 ± 0.0015 | 2.44 ± 0.12 | 0 | 0 | 0.1 | not resolved | vibrates |
| 475 | Ag | 24 | 24 | 0.07 | 0.0509 ± 0.0028 | 4.02 ± 0.22 | 0 | 0 | 0.7 | not resolved | vibrates |
| 475 | Au | 8 | 8 | 0.08 | 0.0296 ± 0.0019 | 2.34 ± 0.15 | 0 | 0 | 0.1 | not resolved | vibrates |
| 650 | O | 192 | 192 | 0.13 | 0.0533 ± 0.0011 | 4.21 ± 0.09 | 0 | 0 | 0.5 | not resolved | vibrates |
| 650 | K | 24 | 24 | 0.13 | 0.0553 ± 0.0017 | 4.37 ± 0.13 | 0 | 0 | 0.3 | not resolved | vibrates |
| 650 | V | 64 | 64 | 0.10 | 0.0300 ± 0.0008 | 2.37 ± 0.06 | 0 | 0 | 0.3 | not resolved | vibrates |
| 650 | Rb | 8 | 8 | 0.08 | 0.0482 ± 0.0023 | 3.80 ± 0.18 | 0 | 0 | 0.2 | not resolved | vibrates |
| 650 | Ag | 24 | 23 | 0.11 | 0.0753 ± 0.0049 | 5.95 ± 0.38 | 0 | 0 | 1.0 | not resolved | vibrates |
| 650 | Au | 8 | 8 | 0.12 | 0.0454 ± 0.0031 | 3.58 ± 0.25 | 0 | 0 | 0.3 | not resolved | vibrates |
| 850 | O | 192 | 191 | 0.30 | 0.0974 ± 0.0013 | 7.69 ± 0.10 | 0 | 0 | 0.8 | not resolved | vibrates |
| 850 | K | 24 | 24 | 0.24 | 0.0969 ± 0.0025 | 7.65 ± 0.19 | 0 | 0 | 0.4 | not resolved | vibrates |
| 850 | V | 64 | 64 | 0.27 | 0.0592 ± 0.0011 | 4.68 ± 0.09 | 0 | 0 | 0.5 | not resolved | vibrates |
| 850 | Rb | 8 | 8 | 0.23 | 0.0800 ± 0.0034 | 6.32 ± 0.27 | 0 | 0 | 0.4 | not resolved | vibrates |
| 850 | Ag | 24 | 5 | 0.33 | 0.1462 ± 0.0094 | 11.54 ± 0.75 | 0 | 0 | 1.0 | not resolved | strays |
| 850 | Au | 8 | 7 | 0.27 | 0.0796 ± 0.0030 | 6.28 ± 0.24 | 0 | 0 | 0.5 | not resolved | vibrates |
| 1025 | O | 192 | 153 | 0.34 | 0.1193 ± 0.0020 | 9.42 ± 0.16 | 3 | 0 | 2.9 | not resolved | changes place |
| 1025 | K | 24 | 20 | 0.29 | 0.1196 ± 0.0047 | 9.45 ± 0.37 | 1 | 0 | 2.9 | not resolved | changes place |
| 1025 | V | 64 | 63 | 0.27 | 0.0699 ± 0.0015 | 5.52 ± 0.12 | 0 | 0 | 0.7 | not resolved | vibrates |
| 1025 | Rb | 8 | 8 | 0.17 | 0.0980 ± 0.0043 | 7.74 ± 0.34 | 0 | 0 | 0.5 | not resolved | vibrates |
| 1025 | Ag | 24 | 9 | 0.37 | 0.1761 ± 0.0118 | 13.91 ± 0.93 | 2 | 0 | 3.8 | not resolved | changes place |
| 1025 | Au | 8 | 0 | 1.55 | none | none | 2 | 0 | 3.0 | not resolved | changes place |

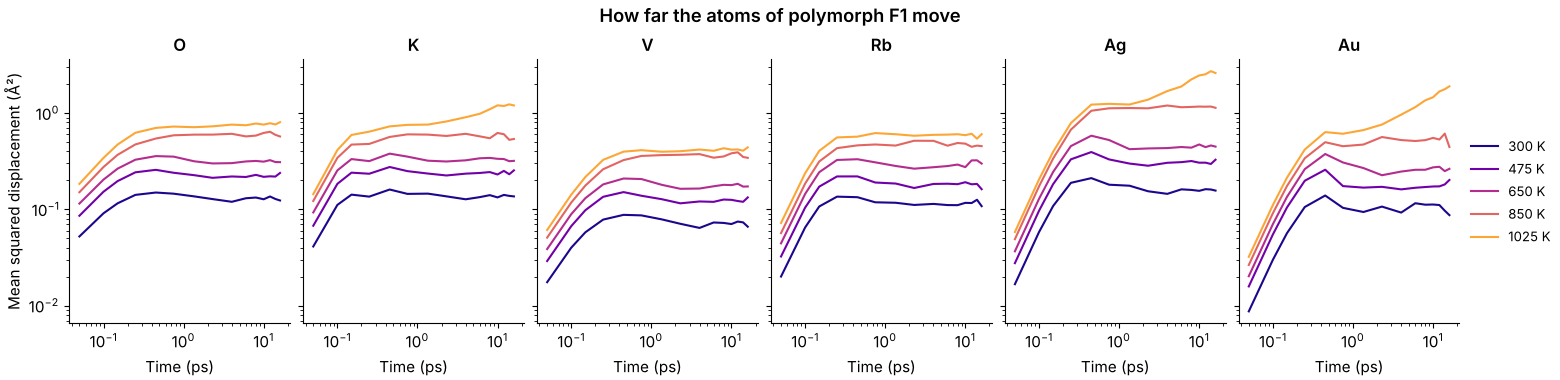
Each element's mean squared displacement against time in polymorph F1, with no defects put in. A level line is bounded motion, such as vibration or a group's turning, and one that keeps rising is hopping, diffusion or the sliding of layers or chains.

### Radial distributions

g(r) is the density of one element's atoms at a distance r from another's, over their mean density. It was gathered in the mean cell in steps of 0.05 Å, and is printed in steps of 0.1 Å from the first that isn't empty.

At 300 K:

| r (Å) | O–O | O–K | O–V | O–Rb | O–Ag | O–Au | K–K | K–V | K–Rb | K–Ag | K–Au | V–V | V–Rb | V–Ag | V–Au | Rb–Rb | Rb–Ag | Rb–Au | Ag–Ag | Ag–Au | Au–Au |
| --- | --- | --- | --- | --- | --- | --- | --- | --- | --- | --- | --- | --- | --- | --- | --- | --- | --- | --- | --- | --- | --- |
| 1.55 | 0 | 0 | 0.84 | 0 | 0 | 0 | 0 | 0 | 0 | 0 | 0 | 0 | 0 | 0 | 0 | 0 | 0 | 0 | 0 | 0 | 0 |
| 1.65 | 0 | 0 | 12.59 | 0 | 0 | 0 | 0 | 0 | 0 | 0 | 0 | 0 | 0 | 0 | 0 | 0 | 0 | 0 | 0 | 0 | 0 |
| 1.75 | 0 | 0 | 6.70 | 0 | 0 | 0 | 0 | 0 | 0 | 0 | 0 | 0 | 0 | 0 | 0 | 0 | 0 | 0 | 0 | 0 | 0 |
| 1.85 | 0 | 0 | 7.24 | 0 | 0 | 0 | 0 | 0 | 0 | 0 | 0 | 0 | 0 | 0 | 0 | 0 | 0 | 0 | 0 | 0 | 0 |
| 1.95 | 0 | 0 | 0.19 | 0 | 0 | 3.48 | 0 | 0 | 0 | 0 | 0 | 0 | 0 | 0 | 0 | 0 | 0 | 0 | 0 | 0 | 0 |
| 2.05 | 0 | 0 | 0 | 0 | 0.01 | 6.12 | 0 | 0 | 0 | 0 | 0 | 0 | 0 | 0 | 0 | 0 | 0 | 0 | 0 | 0 | 0 |
| 2.15 | 0 | 0 | 0 | 0 | 0.31 | 0.45 | 0 | 0 | 0 | 0 | 0 | 0 | 0 | 0 | 0 | 0 | 0 | 0 | 0 | 0 | 0 |
| 2.25 | 0 | 0 | 0 | 0 | 2.14 | 0.01 | 0 | 0 | 0 | 0 | 0 | 0 | 0 | 0 | 0 | 0 | 0 | 0 | 0 | 0 | 0 |
| 2.35 | 0 | 0.01 | 0 | 0 | 4.67 | 0 | 0 | 0 | 0 | 0 | 0 | 0 | 0 | 0 | 0 | 0 | 0 | 0 | 0 | 0 | 0 |
| 2.45 | 0 | 0.28 | 0 | 0 | 4.98 | 0 | 0 | 0 | 0 | 0 | 0 | 0 | 0 | 0 | 0 | 0 | 0 | 0 | 0 | 0 | 0 |
| 2.55 | 0.12 | 1.42 | 0 | 0.09 | 3.71 | 0.01 | 0 | 0 | 0 | 0 | 0 | 0 | 0 | 0 | 0 | 0 | 0 | 0 | 0 | 0 | 0 |
| 2.65 | 1.18 | 3.07 | 0 | 0.88 | 2.05 | 0.04 | 0 | 0 | 0 | 0 | 0 | 0 | 0 | 0 | 0 | 0 | 0 | 0 | 0 | 0 | 0 |
| 2.75 | 3.13 | 3.88 | 0 | 2.81 | 1.14 | 0.19 | 0 | 0 | 0 | 0 | 0 | 0 | 0 | 0 | 0.36 | 0 | 0 | 0 | 0 | 0 | 0 |
| 2.85 | 3.85 | 3.63 | 0.01 | 4.29 | 0.58 | 0.55 | 0 | 0 | 0 | 0 | 0.05 | 0 | 0 | 0 | 2.58 | 0 | 0 | 0 | 0 | 0 | 0 |
| 2.95 | 2.37 | 2.68 | 0.04 | 4.39 | 0.28 | 0.76 | 0 | 0 | 0 | 0.02 | 1.17 | 0 | 0 | 0 | 5.86 | 0 | 0 | 0 | 0 | 0 | 0 |
| 3.05 | 1.13 | 1.95 | 0.10 | 3.57 | 0.16 | 1.34 | 0 | 0 | 0 | 0.06 | 3.51 | 0 | 0 | 0 | 4.07 | 0 | 0 | 0 | 0.41 | 0 | 0 |
| 3.15 | 1.15 | 1.26 | 0.22 | 2.16 | 0.10 | 1.47 | 0 | 0.01 | 0 | 0.41 | 9.12 | 0.02 | 0 | 0.05 | 0.96 | 0 | 0.25 | 0 | 0.58 | 0 | 0 |
| 3.25 | 1.27 | 0.94 | 0.32 | 1.66 | 0.14 | 1.93 | 0 | 0.19 | 0 | 1.08 | 10.04 | 1.19 | 0 | 0.21 | 0.10 | 0 | 0.70 | 0 | 1.24 | 0 | 0 |
| 3.35 | 1.39 | 0.87 | 0.47 | 1.44 | 0.22 | 2.37 | 0 | 1.12 | 0 | 2.07 | 5.50 | 5.40 | 0.14 | 0.78 | 0 | 0 | 2.55 | 0 | 2.32 | 0 | 0 |
| 3.45 | 1.31 | 0.82 | 0.61 | 1.35 | 0.34 | 2.38 | 0 | 3.44 | 0 | 2.32 | 1.80 | 3.76 | 1.25 | 2.18 | 0 | 0 | 5.06 | 0 | 3.06 | 0.03 | 0 |
| 3.55 | 1.16 | 0.69 | 0.88 | 1.12 | 0.45 | 1.98 | 0 | 5.48 | 0 | 3.16 | 0.42 | 0.40 | 5.15 | 3.91 | 0 | 0 | 6.68 | 0 | 3.52 | 0.03 | 0 |
| 3.65 | 0.99 | 0.67 | 1.17 | 0.82 | 0.82 | 1.09 | 0 | 5.48 | 0 | 2.82 | 0 | 0.01 | 8.64 | 4.48 | 0.02 | 0 | 5.01 | 0 | 2.91 | 0.22 | 0 |
| 3.75 | 0.81 | 0.66 | 1.39 | 0.57 | 0.95 | 0.59 | 0 | 5.17 | 0 | 2.88 | 0 | 0.01 | 8.05 | 3.77 | 0.14 | 0 | 2.95 | 0 | 1.93 | 0.38 | 0 |
| 3.85 | 0.72 | 0.61 | 1.25 | 0.30 | 0.94 | 0.38 | 0 | 4.29 | 0 | 3.26 | 0 | 0.14 | 5.65 | 3.41 | 0.51 | 0 | 1.83 | 0 | 0.82 | 1.05 | 0 |
| 3.95 | 0.66 | 0.53 | 1.03 | 0.12 | 0.89 | 0.42 | 0 | 3.20 | 0 | 3.62 | 0 | 0.39 | 3.52 | 3.06 | 1.23 | 0 | 0.37 | 0 | 0.56 | 2.05 | 0 |
| 4.05 | 0.66 | 0.54 | 0.92 | 0.06 | 0.66 | 0.57 | 0 | 2.39 | 0 | 2.87 | 0 | 0.79 | 1.61 | 2.44 | 1.88 | 0 | 0.20 | 0 | 0.15 | 3.18 | 0 |
| 4.15 | 0.55 | 0.48 | 1.06 | 0.03 | 0.64 | 0.65 | 0 | 1.55 | 0 | 1.64 | 0 | 0.95 | 0.68 | 1.51 | 2.17 | 0 | 0.05 | 0.28 | 0.02 | 3.45 | 0 |
| 4.25 | 0.47 | 0.41 | 1.43 | 0 | 0.71 | 1.07 | 0.07 | 1.00 | 0 | 0.68 | 0 | 0.80 | 0.26 | 0.91 | 1.69 | 0 | 0 | 1.36 | 0 | 3.25 | 0 |
| 4.35 | 0.45 | 0.53 | 1.88 | 0 | 0.97 | 1.78 | 0.26 | 0.61 | 0.09 | 0.23 | 0 | 0.58 | 0.07 | 0.61 | 1.98 | 0 | 0 | 4.36 | 0 | 2.89 | 0 |
| 4.45 | 0.49 | 0.77 | 2.21 | 0.07 | 1.30 | 1.90 | 0.76 | 0.36 | 0.41 | 0.06 | 0 | 0.76 | 0.01 | 0.60 | 1.69 | 0 | 0 | 6.60 | 0 | 1.45 | 0 |
| 4.55 | 0.61 | 1.18 | 1.95 | 0.35 | 1.63 | 1.44 | 1.53 | 0.19 | 0.85 | 0.03 | 0 | 1.11 | 0 | 0.52 | 1.43 | 0 | 0 | 6.20 | 0 | 0.46 | 0 |
| 4.65 | 0.73 | 1.62 | 1.33 | 1.17 | 1.69 | 0.96 | 2.35 | 0.06 | 1.46 | 0.02 | 0 | 1.38 | 0 | 0.57 | 1.42 | 0 | 0 | 4.00 | 0.01 | 0.34 | 0 |
| 4.75 | 0.93 | 1.96 | 0.94 | 2.08 | 1.71 | 0.88 | 2.37 | 0.01 | 2.89 | 0.04 | 0 | 1.26 | 0.01 | 0.61 | 1.87 | 0 | 0 | 1.37 | 0.02 | 0.04 | 0 |
| 4.85 | 1.05 | 2.14 | 0.77 | 2.83 | 1.82 | 0.77 | 1.42 | 0.02 | 2.91 | 0.16 | 0 | 1.17 | 0 | 0.61 | 1.84 | 0 | 0 | 0.26 | 0.15 | 0 | 0 |
| 4.95 | 1.17 | 1.92 | 0.72 | 2.54 | 1.80 | 0.73 | 0.82 | 0.02 | 2.41 | 0.30 | 0 | 1.22 | 0 | 0.57 | 2.61 | 0 | 0 | 0.10 | 0.18 | 0.02 | 0 |
| 5.05 | 1.21 | 1.62 | 0.68 | 2.17 | 1.61 | 0.58 | 0.72 | 0.10 | 1.76 | 0.50 | 0 | 1.26 | 0.01 | 0.40 | 2.63 | 0 | 0 | 1.01 | 0.25 | 0 | 0 |
| 5.15 | 1.15 | 1.19 | 0.67 | 1.83 | 1.28 | 0.48 | 0.73 | 0.25 | 0.91 | 0.83 | 0 | 1.22 | 0.01 | 0.25 | 2.18 | 0 | 0 | 3.05 | 0.40 | 0 | 0 |
| 5.25 | 1.06 | 1.03 | 0.65 | 1.17 | 1.02 | 0.57 | 0.89 | 0.57 | 0.40 | 1.07 | 0 | 0.89 | 0.06 | 0.15 | 1.69 | 0 | 0 | 5.00 | 0.42 | 0 | 0 |
| 5.35 | 1.02 | 0.99 | 0.60 | 0.80 | 0.79 | 0.73 | 1.17 | 0.86 | 0.39 | 1.20 | 0 | 0.62 | 0.20 | 0.08 | 0.98 | 0 | 0 | 8.86 | 0.50 | 0 | 0 |
| 5.45 | 1.07 | 0.85 | 0.50 | 0.62 | 0.63 | 0.84 | 1.04 | 0.88 | 0.91 | 1.13 | 0 | 0.47 | 0.57 | 0.02 | 0.21 | 0 | 0 | 9.53 | 0.52 | 0.06 | 0 |
| 5.55 | 1.18 | 0.76 | 0.47 | 0.53 | 0.58 | 0.89 | 1.10 | 0.72 | 1.58 | 1.45 | 0 | 0.59 | 0.79 | 0.02 | 0.04 | 0 | 0 | 9.76 | 0.57 | 0.28 | 0 |
| 5.65 | 1.33 | 0.70 | 0.51 | 0.56 | 0.55 | 1.11 | 1.26 | 0.47 | 2.50 | 1.23 | 0 | 1.09 | 0.98 | 0.08 | 0.02 | 0 | 0 | 6.30 | 0.42 | 0.71 | 0 |
| 5.75 | 1.47 | 0.64 | 0.66 | 0.55 | 0.55 | 1.40 | 1.15 | 0.32 | 2.99 | 1.29 | 0 | 1.60 | 0.83 | 0.25 | 0 | 0 | 0 | 3.69 | 0.38 | 1.45 | 0 |
| 5.85 | 1.39 | 0.68 | 0.89 | 0.60 | 0.65 | 1.80 | 1.27 | 0.39 | 3.38 | 1.31 | 0 | 1.49 | 0.43 | 0.67 | 0 | 0 | 0.01 | 1.62 | 0.37 | 2.75 | 0 |
| 5.95 | 1.26 | 0.73 | 1.09 | 0.65 | 0.73 | 1.92 | 1.00 | 0.62 | 2.91 | 1.43 | 0 | 1.05 | 0.57 | 1.32 | 0.06 | 0 | 0.09 | 0.28 | 0.33 | 3.51 | 0 |

At 475 K:

| r (Å) | O–O | O–K | O–V | O–Rb | O–Ag | O–Au | K–K | K–V | K–Rb | K–Ag | K–Au | V–V | V–Rb | V–Ag | V–Au | Rb–Rb | Rb–Ag | Rb–Au | Ag–Ag | Ag–Au | Au–Au |
| --- | --- | --- | --- | --- | --- | --- | --- | --- | --- | --- | --- | --- | --- | --- | --- | --- | --- | --- | --- | --- | --- |
| 1.55 | 0 | 0 | 1.49 | 0 | 0 | 0 | 0 | 0 | 0 | 0 | 0 | 0 | 0 | 0 | 0 | 0 | 0 | 0 | 0 | 0 | 0 |
| 1.65 | 0 | 0 | 11.67 | 0 | 0 | 0 | 0 | 0 | 0 | 0 | 0 | 0 | 0 | 0 | 0 | 0 | 0 | 0 | 0 | 0 | 0 |
| 1.75 | 0 | 0 | 7.10 | 0 | 0 | 0 | 0 | 0 | 0 | 0 | 0 | 0 | 0 | 0 | 0 | 0 | 0 | 0 | 0 | 0 | 0 |
| 1.85 | 0 | 0 | 7.00 | 0 | 0 | 0.15 | 0 | 0 | 0 | 0 | 0 | 0 | 0 | 0 | 0 | 0 | 0 | 0 | 0 | 0 | 0 |
| 1.95 | 0 | 0 | 0.55 | 0 | 0 | 3.69 | 0 | 0 | 0 | 0 | 0 | 0 | 0 | 0 | 0 | 0 | 0 | 0 | 0 | 0 | 0 |
| 2.05 | 0 | 0 | 0.01 | 0 | 0.08 | 5.22 | 0 | 0 | 0 | 0 | 0 | 0 | 0 | 0 | 0 | 0 | 0 | 0 | 0 | 0 | 0 |
| 2.15 | 0 | 0 | 0 | 0 | 0.95 | 1.04 | 0 | 0 | 0 | 0 | 0 | 0 | 0 | 0 | 0 | 0 | 0 | 0 | 0 | 0 | 0 |
| 2.25 | 0 | 0 | 0 | 0 | 2.57 | 0.05 | 0 | 0 | 0 | 0 | 0 | 0 | 0 | 0 | 0 | 0 | 0 | 0 | 0 | 0 | 0 |
| 2.35 | 0 | 0.10 | 0 | 0 | 3.85 | 0 | 0 | 0 | 0 | 0 | 0 | 0 | 0 | 0 | 0 | 0 | 0 | 0 | 0 | 0 | 0 |
| 2.45 | 0.01 | 0.64 | 0 | 0.03 | 3.65 | 0 | 0 | 0 | 0 | 0 | 0 | 0 | 0 | 0 | 0 | 0 | 0 | 0 | 0 | 0 | 0 |
| 2.55 | 0.29 | 1.70 | 0 | 0.30 | 2.99 | 0.02 | 0 | 0 | 0 | 0 | 0 | 0 | 0 | 0 | 0 | 0 | 0 | 0 | 0 | 0 | 0 |
| 2.65 | 1.46 | 2.75 | 0 | 1.45 | 2.01 | 0.09 | 0 | 0 | 0 | 0 | 0 | 0 | 0 | 0 | 0.11 | 0 | 0 | 0 | 0 | 0 | 0 |
| 2.75 | 3.02 | 3.43 | 0.01 | 2.93 | 1.49 | 0.27 | 0 | 0 | 0 | 0 | 0.06 | 0 | 0 | 0 | 0.72 | 0 | 0 | 0 | 0.11 | 0 | 0 |
| 2.85 | 3.45 | 3.24 | 0.02 | 3.60 | 0.94 | 0.48 | 0 | 0 | 0 | 0 | 0.46 | 0 | 0 | 0.01 | 2.19 | 0 | 0 | 0 | 0.14 | 0 | 0 |
| 2.95 | 2.40 | 2.66 | 0.05 | 3.64 | 0.63 | 0.76 | 0 | 0 | 0 | 0.06 | 1.71 | 0 | 0 | 0.02 | 4.13 | 0 | 0.05 | 0 | 0.28 | 0.05 | 0 |
| 3.05 | 1.40 | 1.95 | 0.09 | 3.23 | 0.41 | 0.97 | 0 | 0 | 0 | 0.21 | 3.61 | 0.01 | 0 | 0.07 | 3.93 | 0 | 0.13 | 0 | 1.01 | 0 | 0 |
| 3.15 | 1.12 | 1.42 | 0.20 | 2.46 | 0.35 | 1.39 | 0 | 0.08 | 0 | 0.59 | 7.04 | 0.16 | 0 | 0.16 | 2.11 | 0 | 0.80 | 0 | 0.95 | 0.08 | 0 |
| 3.25 | 1.16 | 1.10 | 0.31 | 1.94 | 0.35 | 1.76 | 0 | 0.50 | 0 | 1.14 | 7.57 | 1.56 | 0.04 | 0.47 | 0.55 | 0 | 1.64 | 0 | 1.44 | 0.08 | 0 |
| 3.35 | 1.20 | 0.92 | 0.49 | 1.47 | 0.33 | 2.22 | 0 | 1.78 | 0 | 1.51 | 5.75 | 4.15 | 0.55 | 1.12 | 0.13 | 0 | 3.21 | 0 | 1.73 | 0 | 0 |
| 3.45 | 1.22 | 0.89 | 0.63 | 1.26 | 0.41 | 2.29 | 0 | 3.63 | 0 | 2.41 | 3.22 | 3.89 | 2.01 | 2.30 | 0 | 0 | 4.42 | 0 | 2.75 | 0.17 | 0 |
| 3.55 | 1.08 | 0.78 | 0.87 | 0.98 | 0.55 | 1.90 | 0 | 4.61 | 0 | 2.63 | 1.42 | 1.01 | 4.70 | 3.07 | 0 | 0 | 5.18 | 0 | 2.50 | 0.36 | 0 |
| 3.65 | 1.00 | 0.71 | 1.15 | 0.84 | 0.71 | 1.37 | 0 | 5.03 | 0 | 2.88 | 0.40 | 0.09 | 6.72 | 3.65 | 0.13 | 0 | 3.97 | 0 | 2.23 | 0.37 | 0 |
| 3.75 | 0.85 | 0.58 | 1.24 | 0.55 | 0.80 | 1.00 | 0 | 4.63 | 0 | 2.82 | 0.21 | 0.05 | 7.24 | 3.39 | 0.21 | 0 | 3.17 | 0 | 1.60 | 0.95 | 0 |
| 3.85 | 0.74 | 0.58 | 1.16 | 0.47 | 0.85 | 0.64 | 0 | 4.05 | 0 | 2.61 | 0.03 | 0.12 | 5.84 | 3.34 | 0.56 | 0 | 1.60 | 0.08 | 1.42 | 1.34 | 0 |
| 3.95 | 0.71 | 0.51 | 1.06 | 0.26 | 0.81 | 0.58 | 0.02 | 3.41 | 0 | 2.93 | 0.05 | 0.38 | 3.53 | 3.20 | 1.20 | 0 | 0.93 | 0.24 | 0.70 | 1.92 | 0 |
| 4.05 | 0.64 | 0.50 | 0.97 | 0.16 | 0.77 | 0.63 | 0.07 | 2.41 | 0 | 2.49 | 0 | 0.61 | 2.19 | 2.54 | 1.33 | 0 | 0.43 | 0.23 | 0.51 | 2.51 | 0 |
| 4.15 | 0.58 | 0.51 | 1.09 | 0.10 | 0.78 | 0.74 | 0.27 | 1.77 | 0.05 | 2.09 | 0 | 0.76 | 1.23 | 1.74 | 1.83 | 0 | 0.32 | 1.16 | 0.19 | 2.75 | 0 |
| 4.25 | 0.52 | 0.51 | 1.40 | 0.05 | 0.79 | 1.02 | 0.41 | 1.03 | 0.09 | 1.43 | 0 | 0.85 | 0.64 | 1.29 | 2.08 | 0 | 0.12 | 2.26 | 0.17 | 2.46 | 0 |
| 4.35 | 0.55 | 0.62 | 1.82 | 0.08 | 0.98 | 1.43 | 0.72 | 0.79 | 0.39 | 0.75 | 0 | 0.82 | 0.21 | 0.98 | 1.97 | 0 | 0.04 | 3.55 | 0.04 | 2.09 | 0 |
| 4.45 | 0.56 | 0.86 | 2.15 | 0.21 | 1.14 | 1.64 | 1.17 | 0.45 | 0.67 | 0.32 | 0 | 0.79 | 0.11 | 0.76 | 1.78 | 0 | 0.02 | 4.92 | 0.10 | 1.70 | 0 |
| 4.55 | 0.65 | 1.24 | 1.94 | 0.56 | 1.40 | 1.39 | 1.60 | 0.29 | 1.00 | 0.17 | 0 | 1.11 | 0.03 | 0.65 | 1.66 | 0 | 0 | 3.91 | 0.07 | 1.07 | 0 |
| 4.65 | 0.75 | 1.50 | 1.48 | 1.17 | 1.57 | 1.11 | 1.92 | 0.17 | 1.56 | 0.13 | 0 | 1.27 | 0.02 | 0.60 | 1.82 | 0 | 0 | 3.75 | 0.05 | 0.60 | 0 |
| 4.75 | 0.90 | 1.71 | 1.07 | 1.94 | 1.70 | 0.94 | 1.48 | 0.11 | 2.30 | 0.14 | 0 | 1.27 | 0 | 0.51 | 1.62 | 0 | 0 | 2.61 | 0.15 | 0.33 | 0 |
| 4.85 | 1.02 | 1.84 | 0.80 | 2.19 | 1.83 | 0.83 | 1.26 | 0.05 | 2.47 | 0.22 | 0 | 1.30 | 0 | 0.55 | 2.01 | 0 | 0 | 1.70 | 0.21 | 0.19 | 0 |
| 4.95 | 1.13 | 1.89 | 0.66 | 2.42 | 1.75 | 0.67 | 1.20 | 0.06 | 1.95 | 0.33 | 0 | 1.20 | 0 | 0.49 | 2.23 | 0 | 0 | 1.48 | 0.18 | 0.05 | 0 |
| 5.05 | 1.19 | 1.65 | 0.63 | 2.16 | 1.54 | 0.67 | 0.75 | 0.11 | 1.57 | 0.60 | 0 | 1.13 | 0.01 | 0.35 | 2.11 | 0 | 0 | 2.05 | 0.29 | 0.05 | 0 |
| 5.15 | 1.13 | 1.41 | 0.59 | 1.66 | 1.27 | 0.48 | 0.92 | 0.26 | 1.33 | 0.73 | 0 | 1.08 | 0.04 | 0.24 | 2.12 | 0 | 0 | 3.29 | 0.47 | 0.02 | 0 |
| 5.25 | 1.08 | 1.13 | 0.59 | 1.36 | 1.07 | 0.60 | 0.69 | 0.41 | 0.80 | 0.87 | 0 | 0.88 | 0.14 | 0.16 | 1.82 | 0 | 0 | 4.97 | 0.31 | 0.08 | 0 |
| 5.35 | 1.05 | 1.00 | 0.58 | 1.05 | 0.82 | 0.73 | 1.02 | 0.60 | 0.84 | 1.06 | 0 | 0.63 | 0.31 | 0.13 | 1.16 | 0 | 0 | 6.49 | 0.38 | 0.16 | 0 |
| 5.45 | 1.12 | 0.84 | 0.55 | 0.75 | 0.70 | 0.82 | 0.88 | 0.67 | 1.39 | 1.11 | 0 | 0.60 | 0.43 | 0.09 | 0.51 | 0 | 0 | 7.68 | 0.41 | 0.17 | 0 |
| 5.55 | 1.17 | 0.72 | 0.57 | 0.59 | 0.68 | 0.88 | 0.89 | 0.70 | 1.42 | 1.25 | 0 | 0.73 | 0.53 | 0.10 | 0.21 | 0 | 0 | 7.33 | 0.43 | 0.47 | 0 |
| 5.65 | 1.26 | 0.66 | 0.61 | 0.57 | 0.61 | 1.14 | 1.04 | 0.68 | 1.88 | 1.25 | 0 | 1.11 | 0.79 | 0.23 | 0.06 | 0 | 0.03 | 6.22 | 0.40 | 1.08 | 0 |
| 5.75 | 1.34 | 0.66 | 0.75 | 0.56 | 0.65 | 1.30 | 1.07 | 0.57 | 2.39 | 1.31 | 0 | 1.38 | 0.76 | 0.46 | 0 | 0 | 0.02 | 5.13 | 0.46 | 1.55 | 0 |
| 5.85 | 1.31 | 0.67 | 0.92 | 0.57 | 0.68 | 1.64 | 1.06 | 0.52 | 2.60 | 1.22 | 0 | 1.44 | 0.82 | 0.77 | 0.06 | 0 | 0.07 | 2.44 | 0.37 | 2.04 | 0 |
| 5.95 | 1.24 | 0.68 | 1.12 | 0.61 | 0.79 | 1.81 | 1.28 | 0.64 | 2.18 | 1.57 | 0 | 1.11 | 0.87 | 1.22 | 0.09 | 0 | 0.22 | 1.48 | 0.43 | 2.79 | 0 |

At 650 K:

| r (Å) | O–O | O–K | O–V | O–Rb | O–Ag | O–Au | K–K | K–V | K–Rb | K–Ag | K–Au | V–V | V–Rb | V–Ag | V–Au | Rb–Rb | Rb–Ag | Rb–Au | Ag–Ag | Ag–Au | Au–Au |
| --- | --- | --- | --- | --- | --- | --- | --- | --- | --- | --- | --- | --- | --- | --- | --- | --- | --- | --- | --- | --- | --- |
| 1.55 | 0 | 0 | 1.79 | 0 | 0 | 0 | 0 | 0 | 0 | 0 | 0 | 0 | 0 | 0 | 0 | 0 | 0 | 0 | 0 | 0 | 0 |
| 1.65 | 0 | 0 | 11.41 | 0 | 0 | 0 | 0 | 0 | 0 | 0 | 0 | 0 | 0 | 0 | 0 | 0 | 0 | 0 | 0 | 0 | 0 |
| 1.75 | 0 | 0 | 7.32 | 0 | 0 | 0 | 0 | 0 | 0 | 0 | 0 | 0 | 0 | 0 | 0 | 0 | 0 | 0 | 0 | 0 | 0 |
| 1.85 | 0 | 0 | 6.62 | 0 | 0 | 0.30 | 0 | 0 | 0 | 0 | 0 | 0 | 0 | 0 | 0 | 0 | 0 | 0 | 0 | 0 | 0 |
| 1.95 | 0 | 0 | 0.93 | 0 | 0 | 3.74 | 0 | 0 | 0 | 0 | 0 | 0 | 0 | 0 | 0 | 0 | 0 | 0 | 0 | 0 | 0 |
| 2.05 | 0 | 0 | 0.04 | 0 | 0.25 | 4.82 | 0 | 0 | 0 | 0 | 0 | 0 | 0 | 0 | 0 | 0 | 0 | 0 | 0 | 0 | 0 |
| 2.15 | 0 | 0 | 0 | 0 | 1.24 | 1.31 | 0 | 0 | 0 | 0 | 0 | 0 | 0 | 0 | 0 | 0 | 0 | 0 | 0 | 0 | 0 |
| 2.25 | 0 | 0.02 | 0 | 0 | 2.64 | 0.10 | 0 | 0 | 0 | 0 | 0 | 0 | 0 | 0 | 0 | 0 | 0 | 0 | 0 | 0 | 0 |
| 2.35 | 0 | 0.15 | 0 | 0 | 3.55 | 0 | 0 | 0 | 0 | 0 | 0 | 0 | 0 | 0 | 0 | 0 | 0 | 0 | 0 | 0 | 0 |
| 2.45 | 0.06 | 0.73 | 0 | 0.16 | 3.34 | 0.04 | 0 | 0 | 0 | 0 | 0 | 0 | 0 | 0 | 0 | 0 | 0 | 0 | 0 | 0 | 0 |
| 2.55 | 0.45 | 1.90 | 0 | 0.62 | 2.68 | 0.04 | 0 | 0 | 0 | 0 | 0 | 0 | 0 | 0 | 0.02 | 0 | 0 | 0 | 0 | 0 | 0 |
| 2.65 | 1.64 | 2.65 | 0 | 1.31 | 2.02 | 0.18 | 0 | 0 | 0 | 0 | 0 | 0 | 0 | 0 | 0.25 | 0 | 0 | 0 | 0.04 | 0 | 0 |
| 2.75 | 2.89 | 3.07 | 0.01 | 2.81 | 1.43 | 0.29 | 0 | 0 | 0 | 0.02 | 0.11 | 0 | 0 | 0 | 1.01 | 0 | 0.06 | 0 | 0.08 | 0 | 0 |
| 2.85 | 3.15 | 2.99 | 0.03 | 3.37 | 1.04 | 0.47 | 0 | 0 | 0 | 0.03 | 0.87 | 0 | 0 | 0.01 | 2.31 | 0 | 0 | 0 | 0.07 | 0.05 | 0 |
| 2.95 | 2.43 | 2.48 | 0.06 | 3.60 | 0.75 | 0.74 | 0 | 0 | 0 | 0.10 | 2.49 | 0 | 0 | 0.04 | 3.80 | 0 | 0.10 | 0 | 0.58 | 0.10 | 0 |
| 3.05 | 1.55 | 1.97 | 0.12 | 3.04 | 0.58 | 1.08 | 0 | 0.02 | 0 | 0.38 | 3.69 | 0.02 | 0 | 0.15 | 3.77 | 0 | 0.31 | 0 | 1.14 | 0.18 | 0 |
| 3.15 | 1.09 | 1.62 | 0.17 | 2.33 | 0.37 | 1.41 | 0 | 0.17 | 0 | 0.72 | 6.99 | 0.23 | 0.02 | 0.32 | 1.97 | 0 | 1.10 | 0 | 1.02 | 0.08 | 0 |
| 3.25 | 1.09 | 1.26 | 0.30 | 1.99 | 0.38 | 1.60 | 0 | 0.75 | 0 | 1.38 | 5.93 | 1.57 | 0.10 | 0.74 | 0.74 | 0 | 1.66 | 0 | 1.09 | 0.08 | 0 |
| 3.35 | 1.13 | 1.07 | 0.44 | 1.57 | 0.41 | 1.99 | 0 | 2.10 | 0 | 1.87 | 4.91 | 3.91 | 0.67 | 1.35 | 0.18 | 0 | 3.22 | 0 | 1.90 | 0.30 | 0 |
| 3.45 | 1.07 | 0.90 | 0.61 | 1.23 | 0.51 | 1.84 | 0 | 3.42 | 0 | 2.07 | 3.12 | 3.63 | 2.26 | 2.29 | 0.08 | 0 | 3.39 | 0 | 2.00 | 0.35 | 0 |
| 3.55 | 1.03 | 0.83 | 0.80 | 1.04 | 0.61 | 1.89 | 0 | 4.11 | 0 | 2.68 | 2.41 | 1.39 | 4.67 | 3.11 | 0.07 | 0 | 4.53 | 0 | 2.18 | 0.23 | 0 |
| 3.65 | 0.98 | 0.71 | 1.07 | 0.79 | 0.65 | 1.38 | 0 | 4.63 | 0 | 2.49 | 0.67 | 0.20 | 6.36 | 3.31 | 0.19 | 0 | 3.57 | 0 | 1.92 | 0.47 | 0 |
| 3.75 | 0.88 | 0.55 | 1.16 | 0.63 | 0.78 | 1.20 | 0 | 4.61 | 0 | 2.55 | 0.36 | 0.07 | 6.42 | 3.52 | 0.34 | 0 | 2.87 | 0 | 1.52 | 0.81 | 0 |
| 3.85 | 0.79 | 0.51 | 1.15 | 0.43 | 0.78 | 0.68 | 0.02 | 3.92 | 0 | 2.73 | 0.11 | 0.14 | 5.24 | 3.07 | 0.65 | 0 | 2.58 | 0 | 1.44 | 1.02 | 0 |
| 3.95 | 0.77 | 0.53 | 1.10 | 0.32 | 0.82 | 0.60 | 0.02 | 3.19 | 0 | 2.61 | 0.08 | 0.30 | 3.54 | 2.96 | 1.12 | 0 | 1.32 | 0.16 | 1.04 | 1.13 | 0 |
| 4.05 | 0.70 | 0.51 | 1.10 | 0.22 | 0.78 | 0.71 | 0.07 | 2.50 | 0.03 | 2.40 | 0.05 | 0.44 | 2.28 | 2.31 | 1.40 | 0 | 0.90 | 0.38 | 0.67 | 1.72 | 0 |
| 4.15 | 0.63 | 0.51 | 1.15 | 0.15 | 0.79 | 0.85 | 0.13 | 1.81 | 0 | 1.67 | 0 | 0.65 | 1.65 | 1.56 | 1.80 | 0 | 0.29 | 0.88 | 0.34 | 2.03 | 0 |
| 4.25 | 0.57 | 0.57 | 1.41 | 0.15 | 0.91 | 1.19 | 0.31 | 1.24 | 0.12 | 1.40 | 0 | 0.76 | 0.98 | 1.33 | 1.81 | 0 | 0.12 | 2.51 | 0.43 | 2.25 | 0 |
| 4.35 | 0.55 | 0.73 | 1.70 | 0.13 | 1.00 | 1.49 | 0.64 | 0.80 | 0.20 | 0.93 | 0 | 0.91 | 0.44 | 1.07 | 1.55 | 0 | 0.07 | 2.67 | 0.18 | 1.89 | 0 |
| 4.45 | 0.59 | 0.98 | 1.97 | 0.30 | 1.11 | 1.59 | 0.93 | 0.58 | 0.47 | 0.61 | 0 | 0.92 | 0.27 | 0.87 | 1.50 | 0 | 0 | 3.75 | 0.20 | 2.19 | 0 |
| 4.55 | 0.66 | 1.20 | 1.87 | 0.75 | 1.27 | 1.30 | 1.00 | 0.43 | 0.75 | 0.39 | 0 | 1.11 | 0.14 | 0.79 | 1.69 | 0 | 0 | 4.09 | 0.09 | 1.32 | 0 |
| 4.65 | 0.74 | 1.50 | 1.57 | 1.22 | 1.41 | 1.11 | 1.32 | 0.29 | 1.24 | 0.38 | 0 | 1.15 | 0.04 | 0.66 | 1.84 | 0 | 0 | 4.32 | 0.13 | 1.21 | 0 |
| 4.75 | 0.88 | 1.69 | 1.12 | 1.71 | 1.70 | 0.89 | 1.41 | 0.17 | 1.77 | 0.30 | 0 | 1.24 | 0.04 | 0.54 | 1.71 | 0 | 0 | 3.52 | 0.12 | 0.54 | 0 |
| 4.85 | 1.02 | 1.73 | 0.85 | 2.20 | 1.69 | 0.75 | 1.52 | 0.15 | 1.80 | 0.33 | 0 | 1.20 | 0.01 | 0.52 | 2.05 | 0 | 0 | 2.69 | 0.19 | 0.43 | 0 |
| 4.95 | 1.10 | 1.73 | 0.74 | 2.10 | 1.71 | 0.66 | 1.14 | 0.19 | 2.08 | 0.46 | 0 | 1.15 | 0.01 | 0.42 | 2.10 | 0 | 0 | 2.63 | 0.21 | 0.22 | 0 |
| 5.05 | 1.13 | 1.54 | 0.66 | 1.96 | 1.57 | 0.67 | 1.47 | 0.21 | 1.88 | 0.61 | 0 | 1.15 | 0.04 | 0.36 | 2.27 | 0 | 0 | 2.17 | 0.23 | 0.17 | 0 |
| 5.15 | 1.11 | 1.39 | 0.63 | 1.72 | 1.33 | 0.68 | 1.16 | 0.30 | 1.57 | 0.73 | 0 | 1.00 | 0.12 | 0.28 | 2.12 | 0 | 0 | 3.57 | 0.25 | 0.13 | 0 |
| 5.25 | 1.12 | 1.20 | 0.61 | 1.31 | 1.11 | 0.70 | 1.06 | 0.44 | 1.71 | 0.90 | 0 | 0.89 | 0.18 | 0.25 | 1.80 | 0 | 0.02 | 4.71 | 0.33 | 0.18 | 0 |
| 5.35 | 1.07 | 1.02 | 0.61 | 1.07 | 0.90 | 0.69 | 1.01 | 0.48 | 1.45 | 1.14 | 0 | 0.86 | 0.24 | 0.18 | 1.30 | 0 | 0.01 | 4.58 | 0.45 | 0.24 | 0 |
| 5.45 | 1.13 | 0.88 | 0.61 | 0.83 | 0.80 | 0.77 | 1.06 | 0.61 | 1.87 | 0.90 | 0 | 0.83 | 0.49 | 0.17 | 0.66 | 0 | 0.01 | 6.88 | 0.41 | 0.45 | 0 |
| 5.55 | 1.19 | 0.75 | 0.61 | 0.76 | 0.72 | 0.97 | 0.91 | 0.64 | 1.60 | 1.11 | 0 | 0.84 | 0.57 | 0.18 | 0.33 | 0 | 0.04 | 5.73 | 0.38 | 0.89 | 0 |
| 5.65 | 1.26 | 0.72 | 0.68 | 0.58 | 0.65 | 1.09 | 1.19 | 0.68 | 2.13 | 1.09 | 0 | 1.02 | 0.78 | 0.29 | 0.13 | 0 | 0.04 | 5.85 | 0.49 | 1.04 | 0 |
| 5.75 | 1.29 | 0.69 | 0.76 | 0.55 | 0.64 | 1.26 | 1.22 | 0.57 | 2.28 | 1.09 | 0 | 1.28 | 0.79 | 0.40 | 0.07 | 0 | 0.09 | 4.66 | 0.38 | 1.45 | 0 |
| 5.85 | 1.30 | 0.66 | 0.88 | 0.61 | 0.66 | 1.47 | 1.24 | 0.61 | 2.26 | 1.20 | 0 | 1.30 | 0.75 | 0.75 | 0.09 | 0 | 0.18 | 3.14 | 0.42 | 2.06 | 0 |
| 5.95 | 1.22 | 0.70 | 1.02 | 0.62 | 0.73 | 1.56 | 1.05 | 0.69 | 2.16 | 1.35 | 0 | 1.23 | 0.86 | 1.11 | 0.17 | 0 | 0.37 | 2.50 | 0.48 | 2.59 | 0 |

At 850 K:

| r (Å) | O–O | O–K | O–V | O–Rb | O–Ag | O–Au | K–K | K–V | K–Rb | K–Ag | K–Au | V–V | V–Rb | V–Ag | V–Au | Rb–Rb | Rb–Ag | Rb–Au | Ag–Ag | Ag–Au | Au–Au |
| --- | --- | --- | --- | --- | --- | --- | --- | --- | --- | --- | --- | --- | --- | --- | --- | --- | --- | --- | --- | --- | --- |
| 1.55 | 0 | 0 | 2.13 | 0 | 0 | 0 | 0 | 0 | 0 | 0 | 0 | 0 | 0 | 0 | 0 | 0 | 0 | 0 | 0 | 0 | 0 |
| 1.65 | 0 | 0 | 11.09 | 0 | 0 | 0 | 0 | 0 | 0 | 0 | 0 | 0 | 0 | 0 | 0 | 0 | 0 | 0 | 0 | 0 | 0 |
| 1.75 | 0 | 0 | 7.98 | 0 | 0 | 0.02 | 0 | 0 | 0 | 0 | 0 | 0 | 0 | 0 | 0 | 0 | 0 | 0 | 0 | 0 | 0 |
| 1.85 | 0 | 0 | 6.25 | 0 | 0 | 0.40 | 0 | 0 | 0 | 0 | 0 | 0 | 0 | 0 | 0 | 0 | 0 | 0 | 0 | 0 | 0 |
| 1.95 | 0 | 0 | 1.32 | 0 | 0.02 | 4.20 | 0 | 0 | 0 | 0 | 0 | 0 | 0 | 0 | 0 | 0 | 0 | 0 | 0 | 0 | 0 |
| 2.05 | 0 | 0 | 0.09 | 0 | 0.46 | 4.50 | 0 | 0 | 0 | 0 | 0 | 0 | 0 | 0 | 0 | 0 | 0 | 0 | 0 | 0 | 0 |
| 2.15 | 0 | 0.01 | 0 | 0 | 1.62 | 1.38 | 0 | 0 | 0 | 0 | 0 | 0 | 0 | 0 | 0 | 0 | 0 | 0 | 0 | 0 | 0 |
| 2.25 | 0 | 0.05 | 0 | 0 | 2.74 | 0.12 | 0 | 0 | 0 | 0 | 0 | 0 | 0 | 0 | 0 | 0 | 0 | 0 | 0 | 0 | 0 |
| 2.35 | 0 | 0.29 | 0 | 0.03 | 2.90 | 0.01 | 0 | 0 | 0 | 0 | 0 | 0 | 0 | 0 | 0 | 0 | 0 | 0 | 0 | 0 | 0 |
| 2.45 | 0.11 | 0.88 | 0 | 0.15 | 2.66 | 0 | 0 | 0 | 0 | 0 | 0 | 0 | 0 | 0 | 0 | 0 | 0 | 0 | 0 | 0.07 | 0 |
| 2.55 | 0.64 | 1.75 | 0 | 0.69 | 2.02 | 0.07 | 0 | 0 | 0 | 0 | 0 | 0 | 0 | 0 | 0.07 | 0 | 0 | 0 | 0 | 0.13 | 0 |
| 2.65 | 1.76 | 2.41 | 0.01 | 1.57 | 1.76 | 0.13 | 0 | 0 | 0 | 0 | 0.06 | 0 | 0 | 0 | 0.34 | 0 | 0 | 0 | 0.08 | 0.25 | 0 |
| 2.75 | 2.91 | 2.86 | 0.01 | 2.54 | 1.39 | 0.24 | 0 | 0 | 0 | 0 | 0.29 | 0 | 0 | 0.01 | 1.11 | 0 | 0 | 0 | 0.34 | 0.23 | 0 |
| 2.85 | 3.07 | 2.72 | 0.03 | 3.18 | 1.02 | 0.29 | 0 | 0 | 0 | 0.18 | 1.01 | 0 | 0 | 0.03 | 2.51 | 0 | 0.05 | 0 | 0.57 | 0.91 | 0 |
| 2.95 | 2.42 | 2.41 | 0.05 | 3.25 | 0.86 | 0.51 | 0 | 0.01 | 0 | 0.33 | 2.82 | 0 | 0 | 0.10 | 3.50 | 0 | 0.15 | 0 | 1.09 | 0.39 | 0 |
| 3.05 | 1.53 | 1.96 | 0.09 | 2.90 | 0.86 | 0.80 | 0 | 0.04 | 0 | 0.50 | 4.08 | 0.04 | 0 | 0.22 | 3.11 | 0 | 0.65 | 0 | 0.75 | 0.79 | 0 |
| 3.15 | 1.10 | 1.78 | 0.16 | 2.51 | 0.73 | 1.12 | 0 | 0.25 | 0 | 1.09 | 5.71 | 0.42 | 0 | 0.55 | 1.93 | 0 | 0.69 | 0 | 1.63 | 0.39 | 0 |
| 3.25 | 0.96 | 1.32 | 0.29 | 1.95 | 0.66 | 1.40 | 0 | 0.94 | 0 | 1.43 | 4.62 | 1.76 | 0.26 | 1.04 | 1.06 | 0 | 1.55 | 0 | 1.37 | 0.33 | 0 |
| 3.35 | 0.94 | 1.19 | 0.45 | 1.59 | 0.67 | 1.70 | 0 | 1.88 | 0 | 1.73 | 5.06 | 3.55 | 1.02 | 1.39 | 0.65 | 0 | 2.50 | 0 | 1.67 | 0.27 | 0 |
| 3.45 | 0.96 | 1.00 | 0.60 | 1.41 | 0.68 | 2.01 | 0 | 2.95 | 0 | 1.81 | 3.13 | 3.40 | 2.36 | 2.09 | 0.07 | 0 | 2.87 | 0 | 1.72 | 0.55 | 0 |
| 3.55 | 0.92 | 0.88 | 0.76 | 1.10 | 0.63 | 1.86 | 0 | 3.92 | 0 | 2.03 | 2.61 | 1.71 | 4.23 | 2.45 | 0.12 | 0 | 2.72 | 0 | 1.24 | 0.48 | 0 |
| 3.65 | 0.86 | 0.75 | 0.94 | 0.79 | 0.74 | 1.43 | 0 | 4.37 | 0 | 2.49 | 1.72 | 0.33 | 5.14 | 2.99 | 0.12 | 0 | 3.41 | 0 | 1.49 | 0.55 | 0 |
| 3.75 | 0.84 | 0.70 | 1.07 | 0.66 | 0.73 | 1.57 | 0 | 4.16 | 0 | 2.37 | 0.74 | 0.09 | 5.39 | 2.83 | 0.29 | 0 | 3.42 | 0.18 | 1.31 | 0.68 | 0 |
| 3.85 | 0.80 | 0.62 | 1.07 | 0.52 | 0.78 | 1.03 | 0.02 | 3.73 | 0 | 2.15 | 0.35 | 0.08 | 5.57 | 2.91 | 0.37 | 0 | 2.63 | 0.35 | 1.31 | 0.94 | 0 |
| 3.95 | 0.77 | 0.52 | 1.10 | 0.37 | 0.83 | 0.88 | 0.07 | 3.24 | 0 | 2.27 | 0.06 | 0.16 | 3.63 | 2.51 | 0.70 | 0 | 1.89 | 0.50 | 1.07 | 1.33 | 0 |
| 4.05 | 0.74 | 0.50 | 1.07 | 0.27 | 0.80 | 0.98 | 0.05 | 2.66 | 0.08 | 2.22 | 0.03 | 0.26 | 3.11 | 2.42 | 0.79 | 0 | 1.24 | 0.71 | 0.90 | 1.11 | 0 |
| 4.15 | 0.70 | 0.55 | 1.19 | 0.25 | 0.89 | 0.91 | 0.15 | 2.10 | 0.05 | 1.88 | 0.03 | 0.50 | 2.10 | 1.85 | 1.26 | 0 | 0.98 | 1.51 | 0.65 | 1.28 | 0 |
| 4.25 | 0.65 | 0.61 | 1.48 | 0.26 | 0.93 | 1.14 | 0.48 | 1.58 | 0.14 | 1.44 | 0 | 0.71 | 1.18 | 1.48 | 1.67 | 0 | 0.31 | 2.59 | 0.58 | 1.43 | 0 |
| 4.35 | 0.69 | 0.69 | 1.74 | 0.30 | 0.93 | 1.41 | 0.53 | 1.20 | 0.25 | 1.25 | 0 | 0.87 | 0.73 | 1.28 | 1.90 | 0 | 0.44 | 3.42 | 0.57 | 1.35 | 0 |
| 4.45 | 0.72 | 0.92 | 1.93 | 0.45 | 0.99 | 1.45 | 0.86 | 0.78 | 0.50 | 0.83 | 0 | 1.07 | 0.41 | 1.02 | 1.83 | 0 | 0.07 | 4.26 | 0.44 | 1.27 | 0 |
| 4.55 | 0.77 | 1.11 | 1.85 | 0.75 | 1.14 | 1.20 | 1.00 | 0.44 | 0.69 | 0.54 | 0 | 1.18 | 0.20 | 0.94 | 1.83 | 0 | 0.12 | 3.00 | 0.40 | 1.21 | 0 |
| 4.65 | 0.85 | 1.32 | 1.53 | 1.11 | 1.31 | 1.07 | 1.41 | 0.40 | 1.22 | 0.51 | 0 | 1.22 | 0.17 | 0.84 | 2.08 | 0 | 0.06 | 3.30 | 0.25 | 1.28 | 0 |
| 4.75 | 0.91 | 1.56 | 1.15 | 1.51 | 1.57 | 0.95 | 1.32 | 0.26 | 1.48 | 0.42 | 0 | 1.21 | 0.05 | 0.71 | 2.30 | 0 | 0.02 | 3.29 | 0.27 | 0.94 | 0 |
| 4.85 | 1.00 | 1.68 | 0.92 | 1.84 | 1.56 | 0.84 | 1.46 | 0.18 | 1.73 | 0.50 | 0 | 1.13 | 0.01 | 0.65 | 2.27 | 0 | 0 | 3.10 | 0.16 | 0.86 | 0 |
| 4.95 | 1.05 | 1.69 | 0.72 | 1.95 | 1.50 | 0.76 | 1.61 | 0.20 | 2.01 | 0.50 | 0 | 1.10 | 0.02 | 0.53 | 2.15 | 0 | 0.02 | 2.55 | 0.27 | 0.53 | 0 |
| 5.05 | 1.09 | 1.58 | 0.64 | 1.89 | 1.44 | 0.70 | 1.23 | 0.22 | 1.80 | 0.58 | 0 | 0.98 | 0.03 | 0.48 | 2.31 | 0 | 0 | 2.65 | 0.25 | 0.46 | 0 |
| 5.15 | 1.10 | 1.44 | 0.57 | 1.73 | 1.35 | 0.76 | 1.35 | 0.19 | 1.86 | 0.74 | 0 | 0.94 | 0.09 | 0.38 | 2.05 | 0 | 0.02 | 2.95 | 0.29 | 0.41 | 0 |
| 5.25 | 1.08 | 1.31 | 0.57 | 1.42 | 1.19 | 0.71 | 1.31 | 0.33 | 1.82 | 0.71 | 0 | 0.92 | 0.12 | 0.36 | 1.87 | 0 | 0.03 | 3.86 | 0.27 | 0.41 | 0 |
| 5.35 | 1.09 | 1.12 | 0.59 | 1.12 | 0.98 | 0.76 | 1.04 | 0.32 | 1.69 | 0.88 | 0 | 0.94 | 0.20 | 0.29 | 1.22 | 0 | 0.08 | 3.59 | 0.32 | 0.48 | 0 |
| 5.45 | 1.10 | 0.95 | 0.64 | 0.94 | 0.90 | 0.78 | 0.91 | 0.51 | 1.50 | 0.85 | 0 | 0.93 | 0.33 | 0.31 | 0.85 | 0 | 0.06 | 3.97 | 0.34 | 0.80 | 0 |
| 5.55 | 1.16 | 0.83 | 0.71 | 0.67 | 0.87 | 0.91 | 1.05 | 0.58 | 1.77 | 0.98 | 0 | 1.03 | 0.36 | 0.35 | 0.43 | 0 | 0.17 | 4.04 | 0.32 | 1.04 | 0 |
| 5.65 | 1.19 | 0.68 | 0.79 | 0.61 | 0.80 | 1.00 | 0.96 | 0.68 | 1.53 | 1.09 | 0 | 1.25 | 0.55 | 0.36 | 0.27 | 0 | 0.18 | 4.11 | 0.32 | 1.16 | 0 |
| 5.75 | 1.24 | 0.65 | 0.89 | 0.57 | 0.79 | 1.13 | 0.83 | 0.74 | 1.78 | 1.20 | 0 | 1.29 | 0.72 | 0.47 | 0.13 | 0 | 0.39 | 4.43 | 0.36 | 1.22 | 0 |
| 5.85 | 1.21 | 0.58 | 1.01 | 0.50 | 0.78 | 1.24 | 0.83 | 0.73 | 1.82 | 0.97 | 0 | 1.32 | 0.79 | 0.69 | 0.15 | 0 | 0.35 | 4.59 | 0.40 | 1.83 | 0 |
| 5.95 | 1.15 | 0.62 | 1.07 | 0.54 | 0.81 | 1.45 | 1.14 | 0.82 | 1.66 | 1.25 | 0 | 1.10 | 0.93 | 0.87 | 0.26 | 0 | 0.48 | 3.89 | 0.36 | 1.72 | 0 |

At 1025 K:

| r (Å) | O–O | O–K | O–V | O–Rb | O–Ag | O–Au | K–K | K–V | K–Rb | K–Ag | K–Au | V–V | V–Rb | V–Ag | V–Au | Rb–Rb | Rb–Ag | Rb–Au | Ag–Ag | Ag–Au | Au–Au |
| --- | --- | --- | --- | --- | --- | --- | --- | --- | --- | --- | --- | --- | --- | --- | --- | --- | --- | --- | --- | --- | --- |
| 1.45 | 0 | 0 | 0.01 | 0 | 0 | 0 | 0 | 0 | 0 | 0 | 0 | 0 | 0 | 0 | 0 | 0 | 0 | 0 | 0 | 0 | 0 |
| 1.55 | 0 | 0 | 2.56 | 0 | 0 | 0 | 0 | 0 | 0 | 0 | 0 | 0 | 0 | 0 | 0 | 0 | 0 | 0 | 0 | 0 | 0 |
| 1.65 | 0 | 0 | 10.73 | 0 | 0 | 0 | 0 | 0 | 0 | 0 | 0 | 0 | 0 | 0 | 0 | 0 | 0 | 0 | 0 | 0 | 0 |
| 1.75 | 0 | 0 | 8.14 | 0 | 0 | 0 | 0 | 0 | 0 | 0 | 0 | 0 | 0 | 0 | 0 | 0 | 0 | 0 | 0 | 0 | 0 |
| 1.85 | 0 | 0 | 5.98 | 0 | 0.01 | 0.77 | 0 | 0 | 0 | 0 | 0 | 0 | 0 | 0 | 0 | 0 | 0 | 0 | 0 | 0 | 0 |
| 1.95 | 0 | 0 | 1.62 | 0 | 0.13 | 3.85 | 0 | 0 | 0 | 0 | 0 | 0 | 0 | 0 | 0 | 0 | 0 | 0 | 0 | 0 | 0 |
| 2.05 | 0 | 0 | 0.25 | 0 | 0.80 | 3.91 | 0 | 0 | 0 | 0 | 0 | 0 | 0 | 0 | 0 | 0 | 0 | 0 | 0 | 0 | 0 |
| 2.15 | 0 | 0.01 | 0.01 | 0 | 1.73 | 1.75 | 0 | 0 | 0 | 0 | 0 | 0 | 0 | 0 | 0 | 0 | 0 | 0 | 0 | 0 | 0 |
| 2.25 | 0 | 0.09 | 0 | 0 | 2.59 | 0.35 | 0 | 0 | 0 | 0 | 0 | 0 | 0 | 0 | 0 | 0 | 0 | 0 | 0 | 0 | 0 |
| 2.35 | 0.03 | 0.37 | 0 | 0.08 | 2.58 | 0.20 | 0 | 0 | 0 | 0 | 0 | 0 | 0 | 0 | 0 | 0 | 0 | 0 | 0 | 0 | 0 |
| 2.45 | 0.22 | 0.97 | 0 | 0.35 | 2.31 | 0.29 | 0 | 0 | 0 | 0 | 0 | 0 | 0 | 0 | 0 | 0 | 0 | 0 | 0 | 0 | 0 |
| 2.55 | 0.81 | 1.86 | 0.01 | 0.89 | 1.80 | 0.32 | 0 | 0 | 0 | 0 | 0 | 0 | 0 | 0 | 0.10 | 0 | 0 | 0 | 0.13 | 0.74 | 0 |
| 2.65 | 1.88 | 2.40 | 0.01 | 1.81 | 1.57 | 0.48 | 0 | 0 | 0 | 0 | 0 | 0 | 0 | 0.01 | 0.37 | 0 | 0 | 0 | 0.34 | 1.57 | 0 |
| 2.75 | 2.75 | 2.63 | 0.01 | 2.58 | 1.29 | 0.64 | 0 | 0 | 0 | 0.06 | 0.17 | 0 | 0 | 0.04 | 0.54 | 0 | 0 | 0 | 0.89 | 2.04 | 0 |
| 2.85 | 2.89 | 2.58 | 0.03 | 2.84 | 1.13 | 0.65 | 0 | 0 | 0 | 0.11 | 0.37 | 0.01 | 0 | 0.11 | 1.09 | 0 | 0 | 0 | 1.01 | 2.00 | 0 |
| 2.95 | 2.31 | 2.40 | 0.05 | 2.91 | 0.97 | 0.90 | 0 | 0.01 | 0 | 0.35 | 0.45 | 0.02 | 0 | 0.13 | 1.02 | 0 | 0.30 | 0.15 | 1.18 | 1.92 | 0 |
| 3.05 | 1.62 | 2.10 | 0.08 | 2.64 | 0.92 | 1.14 | 0 | 0.09 | 0 | 0.63 | 1.24 | 0.15 | 0 | 0.39 | 1.38 | 0 | 0.57 | 0.14 | 1.20 | 1.47 | 0 |
| 3.15 | 1.07 | 1.82 | 0.14 | 2.17 | 0.76 | 1.18 | 0 | 0.41 | 0 | 0.98 | 1.63 | 0.63 | 0.16 | 0.68 | 1.29 | 0 | 1.15 | 0.13 | 1.54 | 1.51 | 0 |
| 3.25 | 0.92 | 1.42 | 0.25 | 1.90 | 0.71 | 1.27 | 0 | 0.95 | 0.04 | 1.48 | 2.45 | 2.00 | 0.57 | 1.03 | 1.55 | 0 | 1.87 | 0.25 | 2.05 | 1.63 | 0 |
| 3.35 | 0.87 | 1.23 | 0.38 | 1.64 | 0.74 | 1.16 | 0.03 | 2.01 | 0.04 | 1.83 | 2.58 | 3.11 | 1.04 | 1.31 | 1.88 | 0 | 1.80 | 0.24 | 1.44 | 1.57 | 0 |
| 3.45 | 0.86 | 1.06 | 0.56 | 1.23 | 0.73 | 1.11 | 0.07 | 2.99 | 0.04 | 2.02 | 2.81 | 2.99 | 2.56 | 2.03 | 1.81 | 0 | 2.74 | 0.44 | 1.53 | 1.19 | 0 |
| 3.55 | 0.84 | 0.97 | 0.77 | 0.94 | 0.73 | 1.16 | 0.07 | 3.78 | 0 | 1.93 | 2.58 | 1.79 | 3.82 | 2.28 | 1.59 | 0 | 2.34 | 0.52 | 1.54 | 1.30 | 0 |
| 3.65 | 0.84 | 0.73 | 0.89 | 0.80 | 0.68 | 1.21 | 0.04 | 3.96 | 0.10 | 2.13 | 2.85 | 0.65 | 4.36 | 2.77 | 1.72 | 0 | 2.88 | 0.79 | 1.25 | 1.26 | 0 |
| 3.75 | 0.82 | 0.67 | 1.02 | 0.58 | 0.79 | 1.06 | 0.08 | 4.10 | 0 | 1.94 | 1.91 | 0.15 | 4.57 | 2.85 | 1.41 | 0 | 2.81 | 1.69 | 1.23 | 1.47 | 0 |
| 3.85 | 0.79 | 0.61 | 1.05 | 0.49 | 0.85 | 0.93 | 0.04 | 3.55 | 0.03 | 2.21 | 1.67 | 0.09 | 3.93 | 2.98 | 1.45 | 0 | 2.05 | 1.60 | 1.09 | 1.22 | 0 |
| 3.95 | 0.82 | 0.55 | 1.08 | 0.42 | 0.81 | 0.99 | 0.11 | 3.09 | 0.03 | 1.88 | 1.24 | 0.16 | 3.72 | 2.44 | 1.26 | 0 | 2.06 | 1.77 | 0.86 | 0.96 | 0 |
| 4.05 | 0.79 | 0.55 | 1.22 | 0.42 | 0.84 | 0.95 | 0.20 | 2.68 | 0.11 | 1.72 | 0.75 | 0.27 | 3.02 | 2.05 | 1.37 | 0 | 1.26 | 2.02 | 0.70 | 0.80 | 0 |
| 4.15 | 0.77 | 0.59 | 1.31 | 0.44 | 0.89 | 1.01 | 0.24 | 2.15 | 0.21 | 1.65 | 0.92 | 0.41 | 2.20 | 1.83 | 1.45 | 0 | 1.10 | 2.76 | 0.60 | 0.82 | 0 |
| 4.25 | 0.75 | 0.65 | 1.52 | 0.45 | 1.00 | 1.08 | 0.36 | 1.64 | 0.24 | 1.61 | 0.54 | 0.59 | 1.71 | 1.59 | 1.49 | 0 | 0.98 | 1.75 | 0.39 | 0.76 | 0 |
| 4.35 | 0.76 | 0.76 | 1.69 | 0.50 | 1.01 | 1.16 | 0.33 | 1.19 | 0.26 | 1.25 | 0.40 | 0.79 | 1.40 | 1.46 | 1.56 | 0 | 0.84 | 3.35 | 0.43 | 0.65 | 0 |
| 4.45 | 0.76 | 0.91 | 1.81 | 0.65 | 0.99 | 1.30 | 0.56 | 0.86 | 0.69 | 0.95 | 0.31 | 1.00 | 0.87 | 1.13 | 1.46 | 0 | 0.60 | 3.47 | 0.37 | 0.82 | 0 |
| 4.55 | 0.84 | 1.11 | 1.67 | 0.88 | 1.14 | 1.31 | 0.74 | 0.60 | 0.78 | 0.86 | 0.45 | 1.07 | 0.62 | 1.00 | 1.12 | 0 | 0.25 | 2.42 | 0.20 | 0.45 | 0 |
| 4.65 | 0.84 | 1.32 | 1.45 | 1.20 | 1.35 | 1.28 | 0.84 | 0.50 | 1.04 | 0.83 | 0.20 | 1.22 | 0.31 | 0.90 | 1.24 | 0 | 0.31 | 2.93 | 0.24 | 0.67 | 0 |
| 4.75 | 0.91 | 1.43 | 1.15 | 1.44 | 1.43 | 1.14 | 1.16 | 0.38 | 1.34 | 0.58 | 0.18 | 1.21 | 0.21 | 0.79 | 1.03 | 0 | 0.33 | 2.93 | 0.31 | 0.60 | 0 |
| 4.85 | 0.93 | 1.52 | 0.93 | 1.58 | 1.45 | 0.95 | 1.13 | 0.29 | 1.51 | 0.72 | 0.30 | 1.09 | 0.14 | 0.59 | 1.08 | 0 | 0.17 | 1.96 | 0.32 | 0.56 | 0 |
| 4.95 | 1.03 | 1.59 | 0.78 | 1.71 | 1.40 | 0.95 | 1.10 | 0.25 | 1.63 | 0.72 | 0.20 | 1.01 | 0.14 | 0.48 | 1.01 | 0 | 0.07 | 2.32 | 0.23 | 0.45 | 0 |
| 5.05 | 1.02 | 1.56 | 0.73 | 1.66 | 1.32 | 0.85 | 1.34 | 0.27 | 1.93 | 0.62 | 0.15 | 0.99 | 0.12 | 0.45 | 0.88 | 0 | 0.15 | 2.33 | 0.29 | 0.55 | 0 |
| 5.15 | 1.09 | 1.51 | 0.68 | 1.59 | 1.22 | 0.82 | 1.34 | 0.30 | 1.71 | 0.70 | 0.27 | 0.92 | 0.14 | 0.42 | 0.98 | 0 | 0.28 | 1.64 | 0.36 | 0.60 | 0 |
| 5.25 | 1.11 | 1.24 | 0.68 | 1.40 | 1.12 | 0.91 | 1.28 | 0.33 | 1.77 | 0.80 | 0.18 | 1.00 | 0.17 | 0.37 | 0.65 | 0 | 0.14 | 2.58 | 0.33 | 0.91 | 0.09 |
| 5.35 | 1.14 | 1.13 | 0.70 | 1.20 | 1.10 | 0.97 | 1.12 | 0.33 | 1.95 | 0.86 | 0.37 | 1.02 | 0.26 | 0.39 | 0.78 | 0 | 0.17 | 2.82 | 0.48 | 0.71 | 0 |
| 5.45 | 1.16 | 0.93 | 0.74 | 1.12 | 0.95 | 0.97 | 1.32 | 0.44 | 1.88 | 0.90 | 0.27 | 0.99 | 0.32 | 0.31 | 0.55 | 0 | 0.15 | 2.58 | 0.44 | 0.67 | 0.09 |
| 5.55 | 1.19 | 0.80 | 0.77 | 0.87 | 0.88 | 1.02 | 1.24 | 0.52 | 1.83 | 0.85 | 0.21 | 1.22 | 0.42 | 0.38 | 0.55 | 0 | 0.13 | 2.40 | 0.39 | 0.83 | 0.26 |
| 5.65 | 1.18 | 0.72 | 0.83 | 0.74 | 0.85 | 1.03 | 1.20 | 0.68 | 1.95 | 0.92 | 0.28 | 1.27 | 0.54 | 0.49 | 0.63 | 0 | 0.26 | 3.02 | 0.41 | 1.03 | 0.17 |
| 5.75 | 1.19 | 0.66 | 0.88 | 0.66 | 0.86 | 0.99 | 1.31 | 0.70 | 1.98 | 1.00 | 0.33 | 1.30 | 0.64 | 0.57 | 0.65 | 0 | 0.16 | 2.71 | 0.43 | 0.81 | 0.24 |
| 5.85 | 1.17 | 0.62 | 0.96 | 0.59 | 0.84 | 1.12 | 1.28 | 0.72 | 1.96 | 0.98 | 0.28 | 1.32 | 0.87 | 0.75 | 0.76 | 0 | 0.33 | 3.40 | 0.58 | 0.64 | 0.39 |
| 5.95 | 1.14 | 0.59 | 1.03 | 0.56 | 0.82 | 1.10 | 1.28 | 0.69 | 1.80 | 1.22 | 0.60 | 1.22 | 0.95 | 0.93 | 0.77 | 0 | 0.42 | 2.68 | 0.67 | 1.06 | 0.23 |

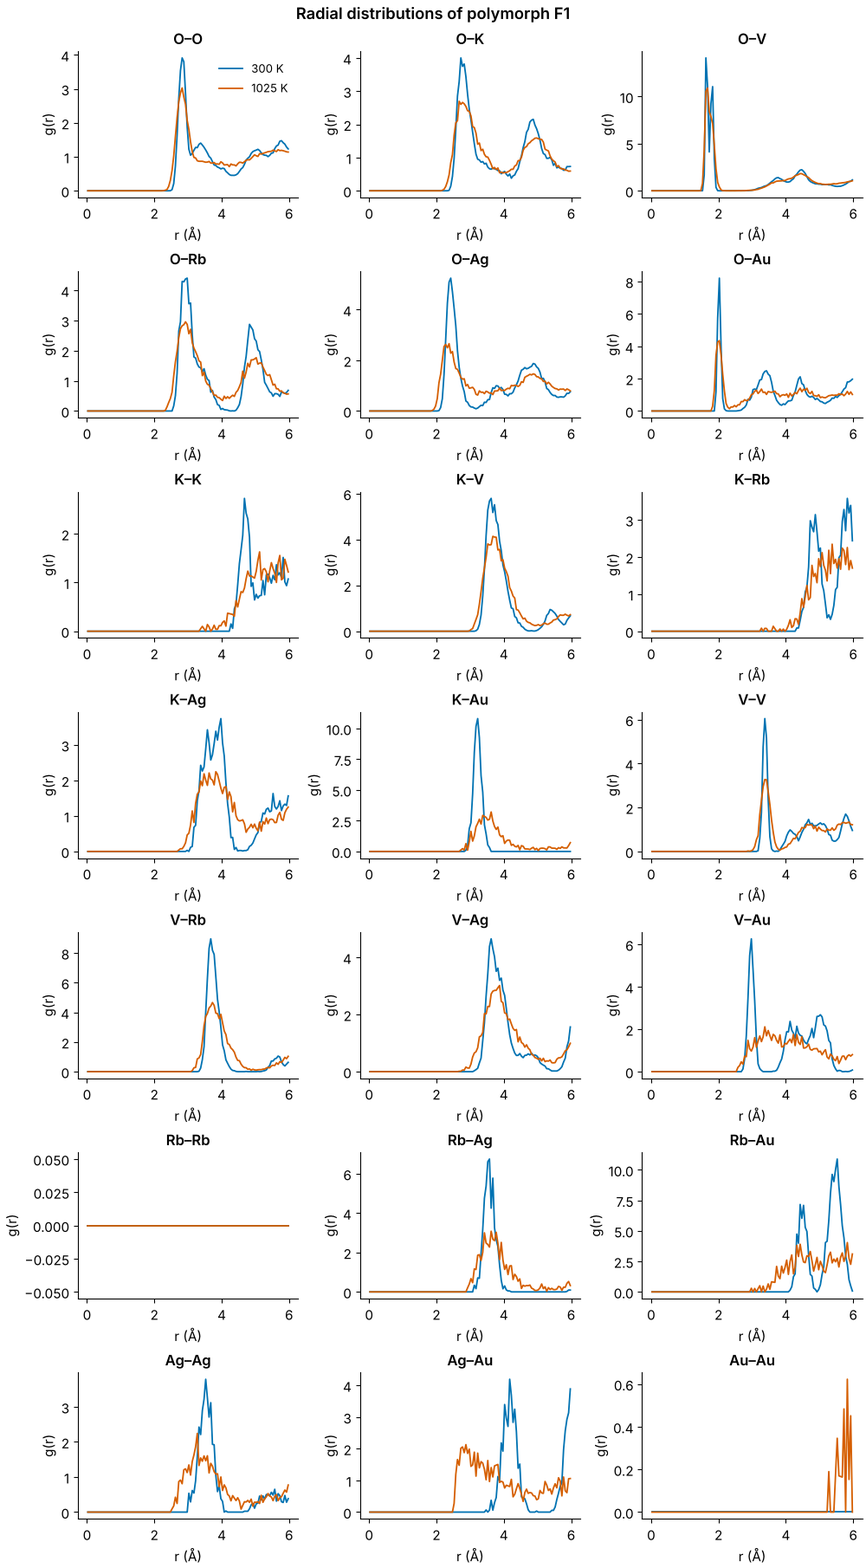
The radial distribution of each pair of elements in polymorph F1, at 300 and 1025 K.

The number of neighbours is the integral of 4πr²ρ g(r) out to the minimum after the first peak, on the finer steps. A peak under 0.8 doesn't count, and a pair is left out unless g(r), smoothed, then falls to under 1 and under 0.6 of the peak within the range gathered.

| T (K) | Pair | Peak (Å) | Height | Minimum (Å) | Of the second round the first | Of the first round the second |
| --- | --- | --- | --- | --- | --- | --- |
| 300 | O–O | 2.83 | 3.9 | 4.35 | 11.90 | 11.90 |
| 475 | O–O | 2.83 | 3.6 | 4.35 | 11.76 | 11.76 |
| 650 | O–O | 2.83 | 3.3 | 4.35 | 11.66 | 11.66 |
| 850 | O–O | 2.83 | 3.2 | 4.30 | 10.96 | 10.96 |
| 1025 | O–O | 2.83 | 3.0 | 4.25 | 10.46 | 10.46 |
| 300 | O–K | 2.73 | 4.0 | 4.25 | 1.46 | 11.66 |
| 475 | O–K | 2.78 | 3.5 | 4.15 | 1.39 | 11.14 |
| 650 | O–K | 2.73 | 3.1 | 4.10 | 1.35 | 10.84 |
| 850 | O–K | 2.78 | 3.0 | 4.05 | 1.32 | 10.52 |
| 1025 | O–K | 2.68 | 2.7 | 4.00 | 1.29 | 10.32 |
| 300 | O–V | 1.62 | 14.1 | 2.15 | 1.33 | 4.00 |
| 475 | O–V | 1.62 | 12.3 | 2.25 | 1.33 | 4.00 |
| 650 | O–V | 1.62 | 12.0 | 2.25 | 1.33 | 4.00 |
| 850 | O–V | 1.62 | 11.2 | 2.30 | 1.33 | 4.00 |
| 1025 | O–V | 1.68 | 10.9 | 2.40 | 1.33 | 4.00 |
| 300 | O–Rb | 2.98 | 4.4 | 4.35 | 0.50 | 12.00 |
| 475 | O–Rb | 2.93 | 3.7 | 4.30 | 0.50 | 11.99 |
| 650 | O–Rb | 2.93 | 3.7 | 4.30 | 0.50 | 11.96 |
| 850 | O–Rb | 2.93 | 3.5 | 4.20 | 0.49 | 11.70 |
| 1025 | O–Rb | 2.93 | 3.0 | 4.05 | 0.45 | 10.70 |
| 300 | O–Ag | 2.43 | 5.2 | 3.20 | 0.76 | 6.07 |
| 475 | O–Ag | 2.38 | 4.0 | 3.30 | 0.78 | 6.25 |
| 650 | O–Ag | 2.38 | 3.6 | 3.25 | 0.76 | 6.09 |
| 850 | O–Ag | 2.38 | 3.1 | 3.50 | 0.84 | 6.70 |
| 1025 | O–Ag | 2.38 | 2.7 | 3.25 | 0.70 | 5.58 |
| 300 | O–Au | 2.02 | 8.2 | 2.40 | 0.08 | 2.00 |
| 475 | O–Au | 2.02 | 6.4 | 2.40 | 0.08 | 2.00 |
| 650 | O–Au | 2.02 | 6.1 | 2.40 | 0.08 | 2.00 |
| 850 | O–Au | 2.02 | 5.5 | 2.45 | 0.08 | 2.00 |
| 1025 | O–Au | 2.02 | 4.3 | 2.40 | 0.08 | 2.03 |
| 300 | K–K | 4.67 | 2.7 | 5.10 | 1.40 | 1.40 |
| 475 | K–K | 4.67 | 2.1 | 5.25 | 1.62 | 1.62 |
| 850 | K–K | 4.98 | 1.7 | 5.80 | 2.58 | 2.58 |
| 300 | K–V | 3.62 | 5.8 | 4.90 | 8.00 | 3.00 |
| 475 | K–V | 3.62 | 5.1 | 4.90 | 8.00 | 3.00 |
| 650 | K–V | 3.73 | 4.8 | 4.85 | 7.96 | 2.99 |
| 850 | K–V | 3.68 | 4.5 | 4.90 | 7.94 | 2.98 |
| 1025 | K–V | 3.68 | 4.1 | 5.00 | 7.99 | 3.00 |
| 300 | K–Rb | 4.88 | 3.1 | 5.35 | 0.68 | 2.05 |
| 475 | K–Rb | 4.88 | 2.5 | 5.30 | 0.67 | 2.00 |
| 300 | K–Ag | 3.98 | 3.7 | 4.65 | 2.34 | 2.34 |
| 475 | K–Ag | 3.68 | 3.1 | 4.70 | 2.35 | 2.35 |
| 650 | K–Ag | 3.88 | 2.8 | 4.80 | 2.39 | 2.39 |
| 850 | K–Ag | 3.62 | 2.8 | 4.80 | 2.32 | 2.32 |
| 1025 | K–Ag | 3.83 | 2.2 | 4.80 | 2.27 | 2.27 |
| 300 | K–Au | 3.23 | 10.8 | 3.75 | 0.67 | 2.00 |
| 475 | K–Au | 3.23 | 8.3 | 4.10 | 0.67 | 2.00 |
| 650 | K–Au | 3.12 | 7.1 | 4.20 | 0.67 | 2.00 |
| 850 | K–Au | 3.18 | 5.8 | 4.30 | 0.67 | 2.00 |
| 1025 | K–Au | 3.38 | 2.9 | 5.05 | 0.66 | 1.97 |
| 300 | V–V | 3.38 | 6.0 | 3.75 | 2.00 | 2.00 |
| 475 | V–V | 3.38 | 4.8 | 3.75 | 2.01 | 2.01 |
| 650 | V–V | 3.38 | 4.3 | 3.80 | 2.02 | 2.02 |
| 850 | V–V | 3.38 | 4.0 | 3.85 | 2.02 | 2.02 |
| 1025 | V–V | 3.38 | 3.3 | 3.85 | 2.02 | 2.02 |
| 300 | V–Rb | 3.68 | 9.0 | 4.60 | 1.00 | 8.00 |
| 475 | V–Rb | 3.73 | 7.5 | 4.80 | 1.00 | 8.00 |
| 650 | V–Rb | 3.73 | 7.2 | 4.95 | 1.00 | 8.00 |
| 850 | V–Rb | 3.88 | 5.6 | 4.90 | 1.00 | 7.99 |
| 1025 | V–Rb | 3.73 | 4.7 | 5.05 | 1.01 | 8.05 |
| 300 | V–Ag | 3.62 | 4.7 | 5.55 | 3.00 | 8.01 |
| 475 | V–Ag | 3.62 | 3.7 | 5.50 | 3.00 | 8.01 |
| 650 | V–Ag | 3.73 | 3.6 | 5.50 | 3.00 | 8.01 |
| 850 | V–Ag | 3.62 | 3.0 | 5.40 | 2.99 | 7.98 |
| 1025 | V–Ag | 3.88 | 3.0 | 5.50 | 3.02 | 8.05 |
| 300 | V–Au | 2.98 | 6.3 | 3.45 | 0.25 | 2.00 |
| 475 | V–Au | 3.03 | 4.7 | 3.55 | 0.25 | 2.00 |
| 650 | V–Au | 3.03 | 4.2 | 3.50 | 0.25 | 2.01 |
| 850 | V–Au | 2.98 | 4.0 | 3.55 | 0.25 | 2.01 |
| 1025 | V–Au | 3.38 | 2.1 | 5.60 | 1.12 | 8.97 |
| 300 | Rb–Ag | 3.58 | 6.7 | 4.35 | 2.00 | 0.67 |
| 475 | Rb–Ag | 3.53 | 5.4 | 4.65 | 2.00 | 0.67 |
| 650 | Rb–Ag | 3.58 | 4.8 | 4.55 | 2.00 | 0.67 |
| 850 | Rb–Ag | 3.68 | 3.7 | 4.90 | 2.00 | 0.67 |
| 1025 | Rb–Ag | 3.62 | 3.1 | 5.00 | 2.11 | 0.70 |
| 300 | Rb–Au | 4.42 | 7.2 | 4.95 | 1.00 | 1.00 |
| 300 | Ag–Ag | 3.53 | 3.8 | 4.30 | 1.33 | 1.33 |
| 475 | Ag–Ag | 3.43 | 2.9 | 4.40 | 1.33 | 1.33 |
| 650 | Ag–Ag | 3.53 | 2.3 | 4.65 | 1.37 | 1.37 |
| 850 | Ag–Ag | 3.38 | 1.8 | 4.90 | 1.52 | 1.52 |
| 1025 | Ag–Ag | 3.28 | 2.2 | 4.65 | 1.39 | 1.39 |
| 300 | Ag–Au | 4.17 | 4.2 | 5.15 | 0.67 | 2.00 |
| 475 | Ag–Au | 4.17 | 3.1 | 5.15 | 0.67 | 2.00 |
| 650 | Ag–Au | 4.28 | 2.6 | 5.15 | 0.66 | 1.99 |
| 850 | Ag–Au | 4.28 | 1.7 | 5.30 | 0.68 | 2.05 |
| 1025 | Ag–Au | 2.88 | 2.1 | 5.00 | 0.68 | 2.04 |

### Vibrational spectra

Each element's spectrum is the power of the Fourier transform of its velocities, in overlapping windows of 4 ps, with the frequencies corrected for the time step. For comparison the 960 harmonic modes of the same box were found at 0 K by finite displacements, up to 30.4 THz, and none is imaginary beyond 0.3i THz. The difference between the two is from expansion and anharmonic motion.

The spectrum of O in 1/THz, smoothed by a Gaussian of σ = 0.30 THz, up to 34.8 THz and without the empty rows:

| THz | Harmonic | 300 K | 475 K | 650 K | 850 K | 1025 K |
| --- | --- | --- | --- | --- | --- | --- |
| 0.25 | 0.003 | 0.003 | 0.003 | 0.005 | 0.007 | 0.006 |
| 0.75 | 0.013 | 0.014 | 0.016 | 0.016 | 0.020 | 0.022 |
| 1.25 | 0.026 | 0.027 | 0.030 | 0.028 | 0.031 | 0.038 |
| 1.75 | 0.034 | 0.039 | 0.041 | 0.040 | 0.046 | 0.051 |
| 2.25 | 0.044 | 0.048 | 0.050 | 0.051 | 0.056 | 0.059 |
| 2.75 | 0.049 | 0.049 | 0.056 | 0.057 | 0.061 | 0.062 |
| 3.25 | 0.050 | 0.054 | 0.057 | 0.060 | 0.063 | 0.062 |
| 3.75 | 0.056 | 0.060 | 0.059 | 0.062 | 0.062 | 0.060 |
| 4.25 | 0.060 | 0.066 | 0.063 | 0.063 | 0.058 | 0.055 |
| 4.75 | 0.070 | 0.066 | 0.063 | 0.061 | 0.052 | 0.050 |
| 5.25 | 0.068 | 0.058 | 0.059 | 0.058 | 0.053 | 0.049 |
| 5.75 | 0.063 | 0.059 | 0.061 | 0.065 | 0.064 | 0.060 |
| 6.25 | 0.078 | 0.080 | 0.081 | 0.083 | 0.079 | 0.078 |
| 6.75 | 0.106 | 0.096 | 0.100 | 0.092 | 0.084 | 0.082 |
| 7.25 | 0.082 | 0.069 | 0.071 | 0.065 | 0.066 | 0.066 |
| 7.75 | 0.033 | 0.039 | 0.043 | 0.044 | 0.050 | 0.049 |
| 8.25 | 0.042 | 0.041 | 0.043 | 0.043 | 0.046 | 0.039 |
| 8.75 | 0.039 | 0.038 | 0.040 | 0.039 | 0.041 | 0.041 |
| 9.25 | 0.043 | 0.047 | 0.051 | 0.051 | 0.051 | 0.057 |
| 9.75 | 0.086 | 0.086 | 0.087 | 0.082 | 0.082 | 0.080 |
| 10.25 | 0.107 | 0.110 | 0.100 | 0.102 | 0.099 | 0.089 |
| 10.75 | 0.094 | 0.091 | 0.082 | 0.087 | 0.079 | 0.075 |
| 11.25 | 0.066 | 0.055 | 0.052 | 0.054 | 0.046 | 0.049 |
| 11.75 | 0.008 | 0.016 | 0.020 | 0.022 | 0.023 | 0.028 |
| 12.25 | 0.000 | 0.005 | 0.008 | 0.010 | 0.013 | 0.018 |
| 12.75 | 0.000 | 0.003 | 0.006 | 0.008 | 0.010 | 0.015 |
| 13.25 | 0.000 | 0.004 | 0.006 | 0.010 | 0.011 | 0.014 |
| 13.75 | 0.001 | 0.009 | 0.011 | 0.015 | 0.015 | 0.015 |
| 14.25 | 0.014 | 0.019 | 0.019 | 0.020 | 0.019 | 0.018 |
| 14.75 | 0.025 | 0.024 | 0.023 | 0.022 | 0.023 | 0.020 |
| 15.25 | 0.024 | 0.028 | 0.028 | 0.026 | 0.027 | 0.021 |
| 15.75 | 0.036 | 0.037 | 0.032 | 0.030 | 0.027 | 0.019 |
| 16.25 | 0.045 | 0.033 | 0.025 | 0.022 | 0.020 | 0.015 |
| 16.75 | 0.020 | 0.013 | 0.011 | 0.010 | 0.011 | 0.010 |
| 17.25 | 0.001 | 0.004 | 0.005 | 0.006 | 0.007 | 0.008 |
| 17.75 | 0.000 | 0.002 | 0.004 | 0.006 | 0.007 | 0.007 |
| 18.25 | 0.000 | 0.004 | 0.006 | 0.008 | 0.007 | 0.008 |
| 18.75 | 0.004 | 0.010 | 0.010 | 0.010 | 0.009 | 0.008 |
| 19.25 | 0.015 | 0.009 | 0.008 | 0.007 | 0.008 | 0.008 |
| 19.75 | 0.003 | 0.004 | 0.005 | 0.008 | 0.008 | 0.009 |
| 20.25 | 0.003 | 0.007 | 0.009 | 0.011 | 0.010 | 0.011 |
| 20.75 | 0.011 | 0.012 | 0.013 | 0.012 | 0.012 | 0.012 |
| 21.25 | 0.018 | 0.011 | 0.010 | 0.009 | 0.010 | 0.010 |
| 21.75 | 0.006 | 0.006 | 0.007 | 0.009 | 0.010 | 0.010 |
| 22.25 | 0.004 | 0.008 | 0.009 | 0.011 | 0.012 | 0.013 |
| 22.75 | 0.009 | 0.011 | 0.011 | 0.014 | 0.017 | 0.017 |
| 23.25 | 0.012 | 0.016 | 0.017 | 0.017 | 0.021 | 0.020 |
| 23.75 | 0.020 | 0.021 | 0.020 | 0.021 | 0.023 | 0.020 |
| 24.25 | 0.018 | 0.026 | 0.026 | 0.028 | 0.025 | 0.019 |
| 24.75 | 0.034 | 0.036 | 0.030 | 0.026 | 0.022 | 0.016 |
| 25.25 | 0.040 | 0.028 | 0.019 | 0.014 | 0.014 | 0.015 |
| 25.75 | 0.014 | 0.011 | 0.009 | 0.008 | 0.011 | 0.018 |
| 26.25 | 0.002 | 0.006 | 0.009 | 0.011 | 0.016 | 0.026 |
| 26.75 | 0.009 | 0.017 | 0.023 | 0.025 | 0.030 | 0.038 |
| 27.25 | 0.032 | 0.043 | 0.051 | 0.049 | 0.046 | 0.048 |
| 27.75 | 0.072 | 0.069 | 0.066 | 0.063 | 0.053 | 0.050 |
| 28.25 | 0.076 | 0.064 | 0.053 | 0.049 | 0.045 | 0.045 |
| 28.75 | 0.050 | 0.038 | 0.033 | 0.029 | 0.032 | 0.034 |
| 29.25 | 0.028 | 0.023 | 0.023 | 0.019 | 0.020 | 0.020 |
| 29.75 | 0.018 | 0.014 | 0.014 | 0.012 | 0.012 | 0.011 |
| 30.25 | 0.009 | 0.006 | 0.006 | 0.005 | 0.005 | 0.005 |
| 30.75 | 0.002 | 0.002 | 0.002 | 0.002 | 0.002 | 0.003 |
| 31.25 | 0.000 | 0.001 | 0.001 | 0.001 | 0.001 | 0.002 |
| 31.75 | 0.000 | 0.000 | 0.001 | 0.001 | 0.001 | 0.001 |
| 32.25 | 0.000 | 0.000 | 0.000 | 0.001 | 0.001 | 0.001 |
| 32.75 | 0.000 | 0.000 | 0.000 | 0.001 | 0.001 | 0.001 |
| 33.25 | 0.000 | 0.000 | 0.000 | 0.000 | 0.001 | 0.001 |
| 33.75 | 0.000 | 0.000 | 0.000 | 0.000 | 0.001 | 0.001 |
| 34.25 | 0.000 | 0.000 | 0.000 | 0.000 | 0.001 | 0.001 |
| 34.75 | 0.000 | 0.000 | 0.000 | 0.000 | 0.000 | 0.001 |

The spectrum of K in 1/THz, smoothed by a Gaussian of σ = 0.30 THz, up to 34.8 THz and without the empty rows:

| THz | Harmonic | 300 K | 475 K | 650 K | 850 K | 1025 K |
| --- | --- | --- | --- | --- | --- | --- |
| 0.25 | 0.007 | 0.007 | 0.008 | 0.009 | 0.015 | 0.016 |
| 0.75 | 0.033 | 0.037 | 0.039 | 0.038 | 0.044 | 0.053 |
| 1.25 | 0.067 | 0.072 | 0.075 | 0.071 | 0.075 | 0.092 |
| 1.75 | 0.082 | 0.094 | 0.104 | 0.098 | 0.120 | 0.142 |
| 2.25 | 0.111 | 0.135 | 0.140 | 0.140 | 0.172 | 0.207 |
| 2.75 | 0.176 | 0.188 | 0.195 | 0.195 | 0.212 | 0.260 |
| 3.25 | 0.228 | 0.235 | 0.248 | 0.256 | 0.274 | 0.276 |
| 3.75 | 0.275 | 0.302 | 0.305 | 0.324 | 0.315 | 0.263 |
| 4.25 | 0.329 | 0.318 | 0.288 | 0.300 | 0.262 | 0.216 |
| 4.75 | 0.290 | 0.246 | 0.216 | 0.212 | 0.176 | 0.152 |
| 5.25 | 0.173 | 0.145 | 0.143 | 0.125 | 0.108 | 0.097 |
| 5.75 | 0.102 | 0.078 | 0.079 | 0.071 | 0.065 | 0.064 |
| 6.25 | 0.047 | 0.046 | 0.047 | 0.045 | 0.044 | 0.044 |
| 6.75 | 0.035 | 0.034 | 0.038 | 0.035 | 0.032 | 0.032 |
| 7.25 | 0.026 | 0.023 | 0.026 | 0.024 | 0.023 | 0.022 |
| 7.75 | 0.005 | 0.011 | 0.014 | 0.014 | 0.016 | 0.015 |
| 8.25 | 0.001 | 0.006 | 0.008 | 0.009 | 0.010 | 0.010 |
| 8.75 | 0.001 | 0.004 | 0.005 | 0.006 | 0.007 | 0.007 |
| 9.25 | 0.000 | 0.003 | 0.004 | 0.004 | 0.005 | 0.005 |
| 9.75 | 0.001 | 0.002 | 0.003 | 0.004 | 0.004 | 0.005 |
| 10.25 | 0.001 | 0.002 | 0.003 | 0.003 | 0.003 | 0.004 |
| 10.75 | 0.002 | 0.002 | 0.003 | 0.003 | 0.003 | 0.003 |
| 11.25 | 0.002 | 0.002 | 0.002 | 0.003 | 0.002 | 0.003 |
| 11.75 | 0.000 | 0.001 | 0.001 | 0.002 | 0.002 | 0.002 |
| 12.25 | 0.000 | 0.001 | 0.001 | 0.001 | 0.001 | 0.002 |
| 12.75 | 0.000 | 0.000 | 0.001 | 0.001 | 0.001 | 0.001 |
| 13.25 | 0.000 | 0.000 | 0.001 | 0.001 | 0.001 | 0.001 |
| 13.75 | 0.000 | 0.000 | 0.001 | 0.001 | 0.001 | 0.001 |
| 14.25 | 0.000 | 0.000 | 0.000 | 0.001 | 0.001 | 0.001 |
| 14.75 | 0.000 | 0.000 | 0.000 | 0.001 | 0.001 | 0.001 |
| 15.25 | 0.000 | 0.000 | 0.000 | 0.000 | 0.001 | 0.001 |

The spectrum of V in 1/THz, smoothed by a Gaussian of σ = 0.30 THz, up to 34.8 THz and without the empty rows:

| THz | Harmonic | 300 K | 475 K | 650 K | 850 K | 1025 K |
| --- | --- | --- | --- | --- | --- | --- |
| 0.25 | 0.008 | 0.007 | 0.008 | 0.011 | 0.016 | 0.013 |
| 0.75 | 0.029 | 0.031 | 0.035 | 0.036 | 0.044 | 0.046 |
| 1.25 | 0.052 | 0.054 | 0.061 | 0.058 | 0.063 | 0.072 |
| 1.75 | 0.067 | 0.078 | 0.079 | 0.078 | 0.084 | 0.087 |
| 2.25 | 0.089 | 0.093 | 0.091 | 0.093 | 0.096 | 0.091 |
| 2.75 | 0.091 | 0.085 | 0.094 | 0.094 | 0.091 | 0.082 |
| 3.25 | 0.082 | 0.080 | 0.082 | 0.084 | 0.077 | 0.070 |
| 3.75 | 0.071 | 0.071 | 0.066 | 0.071 | 0.061 | 0.059 |
| 4.25 | 0.065 | 0.064 | 0.058 | 0.059 | 0.050 | 0.050 |
| 4.75 | 0.064 | 0.056 | 0.053 | 0.053 | 0.045 | 0.044 |
| 5.25 | 0.058 | 0.051 | 0.053 | 0.055 | 0.049 | 0.045 |
| 5.75 | 0.053 | 0.053 | 0.054 | 0.060 | 0.059 | 0.053 |
| 6.25 | 0.061 | 0.063 | 0.063 | 0.069 | 0.067 | 0.064 |
| 6.75 | 0.085 | 0.076 | 0.079 | 0.074 | 0.070 | 0.068 |
| 7.25 | 0.064 | 0.054 | 0.056 | 0.051 | 0.054 | 0.055 |
| 7.75 | 0.019 | 0.027 | 0.031 | 0.031 | 0.038 | 0.038 |
| 8.25 | 0.023 | 0.025 | 0.027 | 0.026 | 0.030 | 0.028 |
| 8.75 | 0.021 | 0.022 | 0.024 | 0.024 | 0.025 | 0.025 |
| 9.25 | 0.026 | 0.029 | 0.032 | 0.031 | 0.030 | 0.031 |
| 9.75 | 0.054 | 0.052 | 0.054 | 0.048 | 0.047 | 0.044 |
| 10.25 | 0.061 | 0.059 | 0.056 | 0.056 | 0.054 | 0.049 |
| 10.75 | 0.038 | 0.039 | 0.037 | 0.040 | 0.038 | 0.040 |
| 11.25 | 0.023 | 0.021 | 0.021 | 0.023 | 0.023 | 0.028 |
| 11.75 | 0.003 | 0.007 | 0.010 | 0.012 | 0.014 | 0.020 |
| 12.25 | 0.000 | 0.004 | 0.007 | 0.009 | 0.012 | 0.019 |
| 12.75 | 0.000 | 0.004 | 0.007 | 0.011 | 0.014 | 0.020 |
| 13.25 | 0.000 | 0.006 | 0.010 | 0.015 | 0.019 | 0.022 |
| 13.75 | 0.002 | 0.012 | 0.017 | 0.023 | 0.026 | 0.028 |
| 14.25 | 0.016 | 0.026 | 0.028 | 0.032 | 0.034 | 0.035 |
| 14.75 | 0.028 | 0.038 | 0.039 | 0.041 | 0.045 | 0.044 |
| 15.25 | 0.047 | 0.060 | 0.059 | 0.055 | 0.056 | 0.050 |
| 15.75 | 0.082 | 0.082 | 0.069 | 0.059 | 0.054 | 0.049 |
| 16.25 | 0.097 | 0.073 | 0.052 | 0.041 | 0.036 | 0.036 |
| 16.75 | 0.047 | 0.030 | 0.023 | 0.019 | 0.019 | 0.020 |
| 17.25 | 0.004 | 0.007 | 0.009 | 0.009 | 0.010 | 0.012 |
| 17.75 | 0.000 | 0.003 | 0.005 | 0.006 | 0.007 | 0.009 |
| 18.25 | 0.000 | 0.004 | 0.006 | 0.007 | 0.007 | 0.008 |
| 18.75 | 0.003 | 0.007 | 0.008 | 0.008 | 0.007 | 0.008 |
| 19.25 | 0.011 | 0.007 | 0.006 | 0.006 | 0.006 | 0.007 |
| 19.75 | 0.003 | 0.004 | 0.004 | 0.007 | 0.007 | 0.008 |
| 20.25 | 0.003 | 0.006 | 0.007 | 0.010 | 0.009 | 0.010 |
| 20.75 | 0.009 | 0.010 | 0.011 | 0.010 | 0.010 | 0.010 |
| 21.25 | 0.015 | 0.009 | 0.009 | 0.008 | 0.009 | 0.009 |
| 21.75 | 0.005 | 0.005 | 0.007 | 0.009 | 0.010 | 0.010 |
| 22.25 | 0.005 | 0.009 | 0.009 | 0.011 | 0.012 | 0.012 |
| 22.75 | 0.010 | 0.011 | 0.012 | 0.014 | 0.016 | 0.016 |
| 23.25 | 0.012 | 0.016 | 0.016 | 0.017 | 0.020 | 0.018 |
| 23.75 | 0.021 | 0.020 | 0.018 | 0.019 | 0.020 | 0.017 |
| 24.25 | 0.018 | 0.023 | 0.022 | 0.022 | 0.020 | 0.015 |
| 24.75 | 0.029 | 0.028 | 0.023 | 0.019 | 0.016 | 0.012 |
| 25.25 | 0.029 | 0.020 | 0.014 | 0.011 | 0.011 | 0.012 |
| 25.75 | 0.010 | 0.008 | 0.007 | 0.007 | 0.010 | 0.015 |
| 26.25 | 0.002 | 0.007 | 0.010 | 0.012 | 0.016 | 0.023 |
| 26.75 | 0.012 | 0.020 | 0.026 | 0.027 | 0.029 | 0.035 |
| 27.25 | 0.034 | 0.042 | 0.049 | 0.047 | 0.042 | 0.044 |
| 27.75 | 0.063 | 0.061 | 0.058 | 0.055 | 0.046 | 0.044 |
| 28.25 | 0.064 | 0.053 | 0.045 | 0.043 | 0.040 | 0.040 |
| 28.75 | 0.044 | 0.035 | 0.031 | 0.027 | 0.030 | 0.032 |
| 29.25 | 0.029 | 0.024 | 0.024 | 0.020 | 0.021 | 0.020 |
| 29.75 | 0.020 | 0.015 | 0.015 | 0.013 | 0.012 | 0.010 |
| 30.25 | 0.010 | 0.006 | 0.007 | 0.005 | 0.005 | 0.004 |
| 30.75 | 0.002 | 0.002 | 0.002 | 0.002 | 0.002 | 0.002 |
| 31.25 | 0.000 | 0.000 | 0.001 | 0.001 | 0.001 | 0.001 |
| 31.75 | 0.000 | 0.000 | 0.000 | 0.001 | 0.001 | 0.001 |
| 32.25 | 0.000 | 0.000 | 0.000 | 0.000 | 0.001 | 0.001 |
| 32.75 | 0.000 | 0.000 | 0.000 | 0.000 | 0.000 | 0.001 |

The spectrum of Rb in 1/THz, smoothed by a Gaussian of σ = 0.30 THz, up to 34.8 THz and without the empty rows:

| THz | Harmonic | 300 K | 475 K | 650 K | 850 K | 1025 K |
| --- | --- | --- | --- | --- | --- | --- |
| 0.25 | 0.016 | 0.014 | 0.016 | 0.025 | 0.028 | 0.028 |
| 0.75 | 0.096 | 0.077 | 0.084 | 0.095 | 0.099 | 0.097 |
| 1.25 | 0.186 | 0.159 | 0.182 | 0.194 | 0.177 | 0.178 |
| 1.75 | 0.189 | 0.253 | 0.266 | 0.279 | 0.290 | 0.280 |
| 2.25 | 0.326 | 0.368 | 0.331 | 0.364 | 0.396 | 0.385 |
| 2.75 | 0.438 | 0.390 | 0.381 | 0.389 | 0.390 | 0.385 |
| 3.25 | 0.334 | 0.289 | 0.306 | 0.264 | 0.246 | 0.268 |
| 3.75 | 0.137 | 0.166 | 0.169 | 0.152 | 0.148 | 0.146 |
| 4.25 | 0.137 | 0.136 | 0.112 | 0.094 | 0.087 | 0.081 |
| 4.75 | 0.073 | 0.067 | 0.057 | 0.051 | 0.044 | 0.049 |
| 5.25 | 0.021 | 0.025 | 0.026 | 0.026 | 0.024 | 0.028 |
| 5.75 | 0.013 | 0.015 | 0.018 | 0.018 | 0.017 | 0.018 |
| 6.25 | 0.010 | 0.012 | 0.014 | 0.014 | 0.014 | 0.014 |
| 6.75 | 0.006 | 0.008 | 0.010 | 0.010 | 0.009 | 0.010 |
| 7.25 | 0.003 | 0.005 | 0.006 | 0.006 | 0.007 | 0.008 |
| 7.75 | 0.001 | 0.003 | 0.003 | 0.004 | 0.005 | 0.005 |
| 8.25 | 0.002 | 0.003 | 0.003 | 0.003 | 0.004 | 0.004 |
| 8.75 | 0.003 | 0.003 | 0.003 | 0.003 | 0.003 | 0.002 |
| 9.25 | 0.000 | 0.001 | 0.002 | 0.002 | 0.002 | 0.002 |
| 9.75 | 0.001 | 0.001 | 0.001 | 0.001 | 0.002 | 0.002 |
| 10.25 | 0.001 | 0.001 | 0.001 | 0.001 | 0.001 | 0.001 |
| 10.75 | 0.000 | 0.001 | 0.001 | 0.001 | 0.001 | 0.001 |
| 11.25 | 0.000 | 0.000 | 0.001 | 0.001 | 0.001 | 0.001 |
| 11.75 | 0.000 | 0.000 | 0.000 | 0.000 | 0.001 | 0.001 |
| 12.25 | 0.000 | 0.000 | 0.000 | 0.000 | 0.000 | 0.001 |

The spectrum of Ag in 1/THz, smoothed by a Gaussian of σ = 0.30 THz, up to 34.8 THz and without the empty rows:

| THz | Harmonic | 300 K | 475 K | 650 K | 850 K | 1025 K |
| --- | --- | --- | --- | --- | --- | --- |
| 0.25 | 0.027 | 0.037 | 0.045 | 0.064 | 0.121 | 0.105 |
| 0.75 | 0.156 | 0.187 | 0.221 | 0.248 | 0.358 | 0.346 |
| 1.25 | 0.318 | 0.374 | 0.421 | 0.404 | 0.460 | 0.462 |
| 1.75 | 0.402 | 0.458 | 0.477 | 0.451 | 0.359 | 0.361 |
| 2.25 | 0.398 | 0.377 | 0.331 | 0.319 | 0.227 | 0.219 |
| 2.75 | 0.313 | 0.217 | 0.181 | 0.174 | 0.134 | 0.140 |
| 3.25 | 0.132 | 0.111 | 0.097 | 0.094 | 0.086 | 0.092 |
| 3.75 | 0.071 | 0.071 | 0.062 | 0.065 | 0.060 | 0.065 |
| 4.25 | 0.053 | 0.051 | 0.044 | 0.047 | 0.045 | 0.048 |
| 4.75 | 0.048 | 0.038 | 0.034 | 0.034 | 0.034 | 0.035 |
| 5.25 | 0.034 | 0.025 | 0.023 | 0.024 | 0.023 | 0.026 |
| 5.75 | 0.018 | 0.015 | 0.015 | 0.017 | 0.016 | 0.018 |
| 6.25 | 0.006 | 0.009 | 0.010 | 0.012 | 0.012 | 0.013 |
| 6.75 | 0.005 | 0.007 | 0.008 | 0.009 | 0.010 | 0.011 |
| 7.25 | 0.003 | 0.005 | 0.006 | 0.007 | 0.007 | 0.008 |
| 7.75 | 0.001 | 0.003 | 0.004 | 0.005 | 0.006 | 0.007 |
| 8.25 | 0.000 | 0.002 | 0.003 | 0.004 | 0.004 | 0.005 |
| 8.75 | 0.000 | 0.001 | 0.002 | 0.003 | 0.003 | 0.004 |
| 9.25 | 0.000 | 0.001 | 0.001 | 0.002 | 0.003 | 0.003 |
| 9.75 | 0.000 | 0.001 | 0.001 | 0.002 | 0.002 | 0.003 |
| 10.25 | 0.000 | 0.001 | 0.001 | 0.001 | 0.002 | 0.002 |
| 10.75 | 0.001 | 0.001 | 0.002 | 0.002 | 0.002 | 0.002 |
| 11.25 | 0.001 | 0.001 | 0.002 | 0.002 | 0.002 | 0.002 |
| 11.75 | 0.000 | 0.001 | 0.001 | 0.001 | 0.002 | 0.002 |
| 12.25 | 0.000 | 0.000 | 0.001 | 0.001 | 0.001 | 0.001 |
| 12.75 | 0.000 | 0.000 | 0.000 | 0.001 | 0.001 | 0.001 |
| 13.25 | 0.000 | 0.000 | 0.000 | 0.000 | 0.001 | 0.001 |
| 13.75 | 0.000 | 0.000 | 0.000 | 0.000 | 0.001 | 0.001 |
| 14.25 | 0.000 | 0.000 | 0.000 | 0.000 | 0.000 | 0.001 |
| 14.75 | 0.000 | 0.000 | 0.000 | 0.000 | 0.000 | 0.001 |

The spectrum of Au in 1/THz, smoothed by a Gaussian of σ = 0.30 THz, up to 34.8 THz and without the empty rows:

| THz | Harmonic | 300 K | 475 K | 650 K | 850 K | 1025 K |
| --- | --- | --- | --- | --- | --- | --- |
| 0.25 | 0.043 | 0.045 | 0.049 | 0.079 | 0.086 | 0.098 |
| 0.75 | 0.247 | 0.238 | 0.264 | 0.293 | 0.310 | 0.324 |
| 1.25 | 0.467 | 0.450 | 0.501 | 0.492 | 0.452 | 0.454 |
| 1.75 | 0.414 | 0.391 | 0.406 | 0.398 | 0.369 | 0.336 |
| 2.25 | 0.225 | 0.228 | 0.206 | 0.198 | 0.211 | 0.207 |
| 2.75 | 0.126 | 0.144 | 0.144 | 0.130 | 0.141 | 0.138 |
| 3.25 | 0.123 | 0.136 | 0.117 | 0.103 | 0.106 | 0.106 |
| 3.75 | 0.079 | 0.083 | 0.066 | 0.064 | 0.062 | 0.068 |
| 4.25 | 0.042 | 0.051 | 0.040 | 0.037 | 0.038 | 0.044 |
| 4.75 | 0.037 | 0.035 | 0.028 | 0.025 | 0.025 | 0.032 |
| 5.25 | 0.025 | 0.026 | 0.024 | 0.025 | 0.025 | 0.027 |
| 5.75 | 0.019 | 0.023 | 0.020 | 0.024 | 0.024 | 0.022 |
| 6.25 | 0.015 | 0.016 | 0.014 | 0.015 | 0.015 | 0.017 |
| 6.75 | 0.010 | 0.011 | 0.011 | 0.010 | 0.011 | 0.012 |
| 7.25 | 0.008 | 0.008 | 0.008 | 0.007 | 0.010 | 0.010 |
| 7.75 | 0.003 | 0.006 | 0.007 | 0.007 | 0.011 | 0.010 |
| 8.25 | 0.010 | 0.014 | 0.013 | 0.011 | 0.014 | 0.009 |
| 8.75 | 0.016 | 0.014 | 0.012 | 0.009 | 0.008 | 0.006 |
| 9.25 | 0.003 | 0.004 | 0.003 | 0.003 | 0.003 | 0.004 |
| 9.75 | 0.002 | 0.002 | 0.002 | 0.002 | 0.002 | 0.003 |
| 10.25 | 0.002 | 0.002 | 0.001 | 0.001 | 0.001 | 0.003 |
| 10.75 | 0.000 | 0.001 | 0.001 | 0.001 | 0.001 | 0.003 |
| 11.25 | 0.000 | 0.000 | 0.000 | 0.000 | 0.001 | 0.003 |
| 11.75 | 0.000 | 0.000 | 0.000 | 0.001 | 0.001 | 0.003 |
| 12.25 | 0.000 | 0.000 | 0.001 | 0.001 | 0.001 | 0.004 |
| 12.75 | 0.000 | 0.000 | 0.001 | 0.001 | 0.001 | 0.004 |
| 13.25 | 0.000 | 0.001 | 0.001 | 0.002 | 0.003 | 0.004 |
| 13.75 | 0.001 | 0.004 | 0.004 | 0.004 | 0.004 | 0.004 |
| 14.25 | 0.009 | 0.009 | 0.006 | 0.005 | 0.005 | 0.004 |
| 14.75 | 0.006 | 0.005 | 0.005 | 0.005 | 0.005 | 0.004 |
| 15.25 | 0.001 | 0.005 | 0.006 | 0.006 | 0.008 | 0.004 |
| 15.75 | 0.007 | 0.013 | 0.012 | 0.012 | 0.011 | 0.004 |
| 16.25 | 0.026 | 0.019 | 0.013 | 0.011 | 0.011 | 0.004 |
| 16.75 | 0.015 | 0.008 | 0.005 | 0.005 | 0.006 | 0.002 |
| 17.25 | 0.001 | 0.001 | 0.002 | 0.002 | 0.002 | 0.001 |
| 17.75 | 0.000 | 0.000 | 0.001 | 0.001 | 0.001 | 0.001 |
| 18.25 | 0.000 | 0.000 | 0.000 | 0.001 | 0.001 | 0.001 |
| 18.75 | 0.000 | 0.000 | 0.000 | 0.000 | 0.001 | 0.000 |

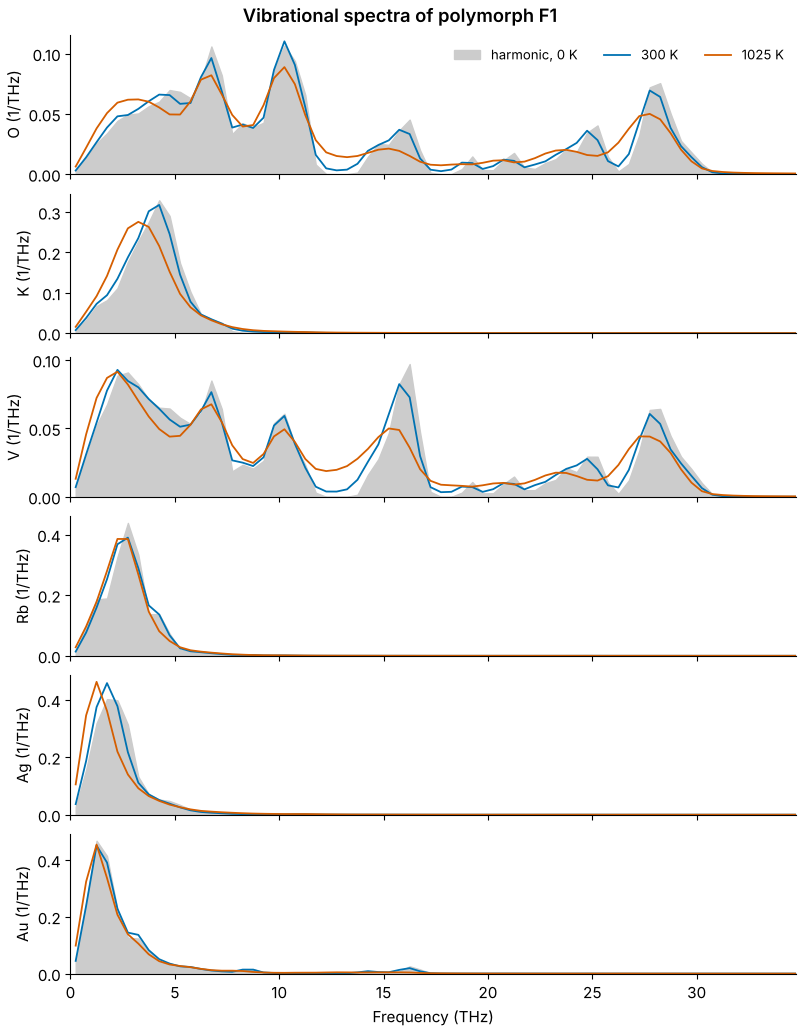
Each element's vibrational spectrum in polymorph F1, from its velocities at 300 and 1025 K, over the harmonic spectrum of the same box at 0 K (grey). Each curve has an area of 1.

Each element's mean frequency is the first moment of its spectrum before smoothing, from 0.2 THz to a quarter above the highest harmonic mode. Broad tails count in it, so it can rise while the peaks fall. The table has it in THz, with the error from the scatter between parts of the run, and its change from the harmonic one.

| Element | Harmonic | 300 K | 475 K | 650 K | 850 K | 1025 K |
| --- | --- | --- | --- | --- | --- | --- |
| O | 12.48 | 12.36 ± 0.13 (−0.9%) | 12.13 ± 0.06 (−2.7%) | 12.00 ± 0.10 (−3.8%) | 12.00 ± 0.04 (−3.8%) | 12.09 ± 0.15 (−3.1%) |
| K | 3.96 | 3.90 ± 0.03 (−1.5%) | 3.90 ± 0.02 (−1.6%) | 3.89 ± 0.02 (−1.7%) | 3.77 ± 0.01 (−4.7%) | 3.64 ± 0.04 (−8.0%) |
| V | 11.89 | 11.77 ± 0.10 (−1.0%) | 11.56 ± 0.04 (−2.7%) | 11.34 ± 0.12 (−4.6%) | 11.34 ± 0.05 (−4.6%) | 11.55 ± 0.17 (−2.9%) |
| Rb | 2.75 | 2.80 ± 0.05 (+1.8%) | 2.78 ± 0.04 (+1.1%) | 2.69 ± 0.03 (−2.1%) | 2.67 ± 0.05 (−2.8%) | 2.70 ± 0.02 (−1.8%) |
| Ag | 2.29 | 2.21 ± 0.03 (−3.6%) | 2.13 ± 0.01 (−6.7%) | 2.14 ± 0.02 (−6.3%) | 2.00 ± 0.04 (−12.6%) | 2.08 ± 0.03 (−8.9%) |
| Au | 2.62 | 2.73 ± 0.03 (+4.3%) | 2.54 ± 0.05 (−2.8%) | 2.46 ± 0.08 (−6.1%) | 2.55 ± 0.02 (−2.7%) | 2.45 ± 0.08 (−6.4%) |

## The melt of K3RbV8Ag3AuO24

Classical molecular dynamics of the melt in a learned interatomic potential, with diffusion from mean squared displacements and viscosity from the Green–Kubo relation. A melt has no memory of a polymorph, so this holds for the composition. The box holds 320 atoms for 82 ps, so the melt cannot part into two liquids or lose a gas as a real one might, and diffusion in so small a box is somewhat too slow. The nuclei are classical, and the potential has no explicit electrons.

A box of 320 atoms was melted at 1800 K and drawn out into a cube. Copies were run at 1.05, 1.2 and 1.35 times 1120 K, from which a slab of polymorph F1 showed signs of melting beside its melt in the runs on the crystal. The melting point may lie well below that. Each settled for 12 ps and was measured for 20 ps at zero pressure, and then ran for 50 ps at its mean volume with a weak thermostat. The time step was 2 fs.

A run is left out if it swelled to over 2.5 times the volume of the crystal at rest, as when something boils off, or if its volume drifted steadily by over 6% from the first three tenths of the measured stretch to the last three. So is any run hotter than one that swelled.

| T (K) | Volume over the crystal's | Drift (%) | Kept |
| --- | --- | --- | --- |
| 1180 | 1.31 ± 0.01 | -1.9 | yes |
| 1340 | 1.33 ± 0.01 | -0.7 | yes |
| 1510 | 1.38 ± 0.02 | 0.5 | yes |

### Density and heat capacity

The enthalpy is measured from the crystal at rest, whose volume is 15.18 Å³ per atom. Errors are from five blocks, and are doubled, since a melt's blocks are correlated. The density is 1.66054 × 37.871/V, where 37.871 is the mean atomic mass.

| T set (K) | T found (K) | Enthalpy (meV/atom) | V (Å³/atom) | Density (g/cm³) |
| --- | --- | --- | --- | --- |
| 1180 | 1189 | 394.5 ± 7.1 | 19.94 ± 0.14 | 3.154 ± 0.023 |
| 1340 | 1336 | 435.9 ± 5.7 | 20.18 ± 0.08 | 3.117 ± 0.013 |
| 1510 | 1507 | 494.3 ± 6.9 | 20.92 ± 0.29 | 3.006 ± 0.042 |

A melt that is still settling, or boiling, shows a drift. These are successive tenths of each measured stretch, as the enthalpy and V.

| Tenth | 1180 K | 1340 K | 1510 K |
| --- | --- | --- | --- |
| 1 | 401.8, 19.74 | 428.5, 20.32 | 481.1, 21.31 |
| 2 | 395.8, 20.34 | 430.7, 20.08 | 487.7, 21.18 |
| 3 | 393.8, 20.43 | 439.6, 20.34 | 489.6, 20.78 |
| 4 | 383.4, 19.66 | 439.9, 20.31 | 489.7, 20.59 |
| 5 | 401.7, 19.83 | 443.4, 20.07 | 494.9, 20.32 |
| 6 | 411.0, 19.92 | 435.9, 20.24 | 492.4, 20.62 |
| 7 | 393.5, 20.10 | 442.9, 20.12 | 507.3, 20.79 |
| 8 | 386.7, 20.01 | 440.9, 20.06 | 498.8, 21.30 |
| 9 | 389.5, 19.60 | 425.7, 20.43 | 501.8, 21.14 |
| 10 | 387.5, 19.78 | 431.2, 19.80 | 499.3, 21.14 |

A straight line's slope is Σ (T − T̄) y / Σ (T − T̄)², with the temperatures found, and its error is from the points' errors or their scatter, whichever is larger. With y = ln V the expansion is 7.71/50658 = 152 ± 50 × 10⁻⁶/K, and with y the enthalpy the heat capacity is 15936/50658 = 0.3146 meV/K per atom, or 3.65 ± 0.36 k.

### Structure

g(r) is the density of one element's atoms at a distance r from another's, over their mean density. It was gathered in steps of 0.05 Å, and is printed in steps of 0.1 Å from the first that isn't empty.

At 1180 K:

| r (Å) | O–O | O–K | O–V | O–Rb | O–Ag | O–Au | K–K | K–V | K–Rb | K–Ag | K–Au | V–V | V–Rb | V–Ag | V–Au | Rb–Rb | Rb–Ag | Rb–Au | Ag–Ag | Ag–Au | Au–Au |
| --- | --- | --- | --- | --- | --- | --- | --- | --- | --- | --- | --- | --- | --- | --- | --- | --- | --- | --- | --- | --- | --- |
| 1.45 | 0 | 0 | 0.03 | 0 | 0 | 0 | 0 | 0 | 0 | 0 | 0 | 0 | 0 | 0 | 0 | 0 | 0 | 0 | 0 | 0 | 0 |
| 1.55 | 0 | 0 | 3.39 | 0 | 0 | 0 | 0 | 0 | 0 | 0 | 0 | 0 | 0 | 0 | 0 | 0 | 0 | 0 | 0 | 0 | 0 |
| 1.65 | 0 | 0 | 12.12 | 0 | 0 | 0 | 0 | 0 | 0 | 0 | 0 | 0 | 0 | 0 | 0 | 0 | 0 | 0 | 0 | 0 | 0 |
| 1.75 | 0 | 0 | 9.92 | 0 | 0 | 0.01 | 0 | 0 | 0 | 0 | 0 | 0 | 0 | 0 | 0 | 0 | 0 | 0 | 0 | 0 | 0 |
| 1.85 | 0 | 0 | 6.67 | 0 | 0.03 | 1.30 | 0 | 0 | 0 | 0 | 0 | 0 | 0 | 0 | 0 | 0 | 0 | 0 | 0 | 0 | 0 |
| 1.95 | 0 | 0 | 2.35 | 0 | 0.34 | 4.74 | 0 | 0 | 0 | 0 | 0 | 0 | 0 | 0 | 0 | 0 | 0 | 0 | 0 | 0 | 0 |
| 2.05 | 0 | 0 | 0.52 | 0 | 1.34 | 4.66 | 0 | 0 | 0 | 0 | 0 | 0 | 0 | 0 | 0 | 0 | 0 | 0 | 0 | 0 | 0 |
| 2.15 | 0 | 0.02 | 0.14 | 0 | 2.32 | 1.78 | 0 | 0 | 0 | 0 | 0 | 0 | 0 | 0 | 0 | 0 | 0 | 0 | 0 | 0 | 0 |
| 2.25 | 0.01 | 0.14 | 0.04 | 0.01 | 2.84 | 0.35 | 0 | 0 | 0 | 0 | 0 | 0 | 0 | 0 | 0 | 0 | 0 | 0 | 0 | 0 | 0 |
| 2.35 | 0.11 | 0.58 | 0.03 | 0.07 | 2.50 | 0.14 | 0 | 0 | 0 | 0 | 0 | 0 | 0 | 0 | 0.01 | 0 | 0 | 0 | 0 | 0 | 0 |
| 2.45 | 0.42 | 1.22 | 0.02 | 0.37 | 2.06 | 0.14 | 0 | 0 | 0 | 0 | 0 | 0 | 0 | 0.01 | 0.03 | 0 | 0 | 0 | 0.02 | 0.21 | 0 |
| 2.55 | 1.22 | 1.85 | 0.04 | 0.91 | 1.66 | 0.13 | 0 | 0 | 0 | 0.01 | 0 | 0 | 0 | 0.06 | 0.05 | 0 | 0 | 0 | 0.30 | 0.98 | 0 |
| 2.65 | 2.34 | 2.12 | 0.04 | 1.54 | 1.39 | 0.21 | 0 | 0 | 0 | 0.01 | 0 | 0.04 | 0 | 0.18 | 0.37 | 0 | 0 | 0 | 0.52 | 2.10 | 0.36 |
| 2.75 | 3.07 | 2.06 | 0.04 | 1.78 | 1.15 | 0.33 | 0 | 0 | 0 | 0.02 | 0.08 | 0.06 | 0 | 0.47 | 0.89 | 0 | 0 | 0 | 0.97 | 3.81 | 0.68 |
| 2.85 | 3.06 | 2.07 | 0.08 | 2.01 | 1.05 | 0.45 | 0 | 0.02 | 0 | 0.03 | 0.34 | 0.25 | 0.01 | 0.77 | 0.98 | 0 | 0 | 0.08 | 1.23 | 3.48 | 1.72 |
| 2.95 | 2.37 | 1.75 | 0.10 | 1.97 | 0.93 | 0.60 | 0.02 | 0.10 | 0.02 | 0.16 | 0.39 | 0.63 | 0 | 1.23 | 1.86 | 0 | 0.10 | 0.14 | 1.64 | 4.13 | 1.32 |
| 3.05 | 1.63 | 1.49 | 0.15 | 1.92 | 0.95 | 0.78 | 0.06 | 0.30 | 0.02 | 0.33 | 0.82 | 1.15 | 0.06 | 1.63 | 2.10 | 0 | 0.11 | 0.34 | 1.56 | 2.82 | 1.23 |
| 3.15 | 1.08 | 1.34 | 0.23 | 1.64 | 0.82 | 0.84 | 0.07 | 0.56 | 0.06 | 0.46 | 0.84 | 1.95 | 0.16 | 1.99 | 2.02 | 0.13 | 0.19 | 0.51 | 1.65 | 2.30 | 1.28 |
| 3.25 | 0.77 | 1.21 | 0.32 | 1.45 | 0.86 | 0.99 | 0.08 | 1.00 | 0.06 | 0.54 | 0.96 | 2.61 | 0.49 | 2.34 | 2.01 | 0.48 | 0.40 | 0.36 | 1.52 | 2.63 | 1.44 |
| 3.35 | 0.69 | 1.11 | 0.42 | 1.21 | 0.88 | 1.00 | 0.23 | 1.56 | 0.21 | 0.80 | 1.19 | 2.89 | 0.94 | 2.35 | 1.98 | 0.23 | 0.41 | 0.57 | 1.70 | 2.27 | 0.80 |
| 3.45 | 0.62 | 0.99 | 0.55 | 1.09 | 0.88 | 1.08 | 0.33 | 1.83 | 0.21 | 0.93 | 1.81 | 2.46 | 1.30 | 2.41 | 1.81 | 0 | 0.55 | 1.23 | 1.37 | 1.49 | 0.64 |
| 3.55 | 0.65 | 0.90 | 0.66 | 1.04 | 0.88 | 1.10 | 0.40 | 2.24 | 0.52 | 1.09 | 1.30 | 1.70 | 1.83 | 2.59 | 1.56 | 0.30 | 0.37 | 1.16 | 1.42 | 1.69 | 0.51 |
| 3.65 | 0.65 | 0.88 | 0.78 | 0.91 | 0.89 | 1.06 | 0.62 | 2.33 | 0.38 | 1.12 | 1.61 | 0.76 | 2.28 | 2.37 | 0.97 | 0.10 | 0.86 | 0.76 | 1.62 | 1.57 | 0.67 |
| 3.75 | 0.69 | 0.85 | 0.88 | 0.92 | 0.95 | 1.13 | 0.61 | 2.45 | 0.50 | 1.24 | 1.76 | 0.28 | 2.37 | 2.16 | 0.81 | 0.99 | 0.83 | 1.00 | 1.61 | 1.22 | 0.27 |
| 3.85 | 0.71 | 0.80 | 0.94 | 0.86 | 0.94 | 1.11 | 0.77 | 2.43 | 0.67 | 1.40 | 1.54 | 0.13 | 2.48 | 1.89 | 0.66 | 0.77 | 0.87 | 1.03 | 1.33 | 1.38 | 0.51 |
| 3.95 | 0.72 | 0.86 | 1.05 | 0.91 | 0.94 | 1.09 | 0.90 | 2.29 | 0.71 | 1.34 | 1.41 | 0.15 | 2.35 | 1.44 | 0.69 | 0.73 | 0.87 | 0.93 | 1.37 | 1.03 | 0.41 |
| 4.05 | 0.76 | 0.89 | 1.11 | 0.85 | 0.98 | 1.20 | 0.89 | 2.36 | 0.93 | 1.29 | 1.70 | 0.18 | 2.21 | 1.28 | 0.86 | 1.39 | 0.88 | 0.74 | 1.34 | 1.06 | 0.31 |
| 4.15 | 0.73 | 0.88 | 1.19 | 0.86 | 1.03 | 1.15 | 1.14 | 2.02 | 0.82 | 1.37 | 1.62 | 0.25 | 2.17 | 1.08 | 0.84 | 1.55 | 0.75 | 0.89 | 1.30 | 0.98 | 0.07 |
| 4.25 | 0.78 | 0.94 | 1.30 | 0.87 | 1.04 | 1.20 | 1.07 | 1.72 | 1.11 | 1.39 | 1.38 | 0.36 | 2.11 | 0.94 | 0.90 | 1.12 | 0.94 | 0.81 | 1.13 | 0.71 | 0.07 |
| 4.35 | 0.79 | 0.89 | 1.36 | 0.92 | 1.11 | 1.20 | 1.03 | 1.59 | 1.16 | 1.25 | 1.68 | 0.39 | 1.94 | 0.87 | 0.93 | 1.27 | 0.91 | 1.04 | 1.19 | 0.82 | 0.40 |
| 4.45 | 0.79 | 0.96 | 1.40 | 0.89 | 1.21 | 1.40 | 1.25 | 1.31 | 1.13 | 1.31 | 1.25 | 0.40 | 1.70 | 0.75 | 0.98 | 1.92 | 0.83 | 1.02 | 1.01 | 0.80 | 0.13 |
| 4.55 | 0.81 | 1.02 | 1.35 | 0.97 | 1.22 | 1.32 | 1.37 | 1.14 | 1.35 | 1.31 | 1.09 | 0.50 | 1.31 | 0.73 | 1.01 | 1.35 | 0.92 | 1.23 | 0.99 | 0.79 | 0.30 |
| 4.65 | 0.85 | 1.08 | 1.26 | 1.04 | 1.29 | 1.20 | 1.29 | 1.07 | 1.24 | 1.20 | 0.94 | 0.61 | 1.23 | 0.74 | 1.06 | 1.41 | 0.85 | 0.88 | 0.95 | 0.64 | 0.47 |
| 4.75 | 0.91 | 1.14 | 1.11 | 1.07 | 1.31 | 1.15 | 1.21 | 0.93 | 1.38 | 1.21 | 1.15 | 0.64 | 1.08 | 0.73 | 1.08 | 1.52 | 0.99 | 0.70 | 0.83 | 0.72 | 0.34 |
| 4.85 | 0.96 | 1.23 | 0.97 | 1.13 | 1.29 | 1.02 | 0.92 | 0.84 | 1.48 | 1.11 | 0.88 | 0.72 | 0.96 | 0.73 | 1.03 | 1.51 | 0.82 | 0.62 | 0.89 | 0.84 | 0.59 |
| 4.95 | 1.05 | 1.26 | 0.89 | 1.18 | 1.23 | 0.90 | 0.97 | 0.79 | 1.32 | 0.99 | 0.91 | 0.83 | 0.89 | 0.73 | 1.19 | 1.30 | 0.79 | 0.73 | 0.97 | 0.75 | 0.26 |
| 5.05 | 1.09 | 1.25 | 0.85 | 1.19 | 1.14 | 0.85 | 1.00 | 0.75 | 1.26 | 1.01 | 0.81 | 0.92 | 0.91 | 0.72 | 0.98 | 1.19 | 0.71 | 0.82 | 0.72 | 0.78 | 0.35 |
| 5.15 | 1.12 | 1.27 | 0.83 | 1.32 | 1.04 | 0.91 | 1.06 | 0.78 | 1.15 | 0.94 | 0.95 | 0.99 | 0.83 | 0.71 | 1.09 | 1.29 | 0.88 | 0.65 | 0.84 | 0.93 | 0.57 |
| 5.25 | 1.17 | 1.24 | 0.84 | 1.24 | 0.95 | 0.92 | 0.98 | 0.76 | 1.08 | 0.94 | 0.85 | 0.99 | 0.89 | 0.78 | 1.08 | 1.11 | 0.79 | 0.88 | 0.95 | 0.73 | 0.78 |
| 5.35 | 1.20 | 1.20 | 0.86 | 1.24 | 0.93 | 0.89 | 1.01 | 0.71 | 1.00 | 0.98 | 0.91 | 1.05 | 0.84 | 0.82 | 1.14 | 1.10 | 0.68 | 1.02 | 0.94 | 0.84 | 0.71 |
| 5.45 | 1.19 | 1.10 | 0.86 | 1.18 | 0.90 | 0.89 | 0.96 | 0.69 | 1.02 | 0.91 | 0.85 | 1.07 | 0.75 | 0.85 | 1.07 | 1.37 | 0.73 | 0.81 | 0.89 | 0.97 | 0.64 |
| 5.55 | 1.17 | 1.08 | 0.87 | 1.15 | 0.86 | 0.94 | 0.94 | 0.73 | 1.02 | 0.94 | 0.91 | 1.16 | 0.72 | 0.88 | 1.11 | 1.28 | 0.84 | 0.84 | 0.94 | 0.87 | 0.58 |
| 5.65 | 1.14 | 1.00 | 0.89 | 1.08 | 0.85 | 0.99 | 0.90 | 0.80 | 0.97 | 1.06 | 0.84 | 1.21 | 0.83 | 0.94 | 1.15 | 1.40 | 0.75 | 0.65 | 0.88 | 1.02 | 0.56 |
| 5.75 | 1.09 | 0.96 | 0.91 | 1.05 | 0.89 | 0.97 | 0.87 | 0.83 | 0.91 | 1.01 | 0.99 | 1.25 | 0.76 | 0.92 | 1.19 | 1.23 | 0.76 | 0.79 | 0.84 | 0.74 | 0.77 |
| 5.85 | 1.03 | 0.91 | 0.91 | 1.00 | 0.87 | 1.02 | 0.82 | 0.74 | 1.02 | 0.97 | 1.09 | 1.21 | 0.86 | 1.03 | 0.96 | 0.74 | 0.72 | 0.87 | 0.91 | 0.95 | 0.74 |
| 5.95 | 1.02 | 0.89 | 0.95 | 0.93 | 0.86 | 1.00 | 0.85 | 0.85 | 0.90 | 1.00 | 1.03 | 1.17 | 0.80 | 0.99 | 0.90 | 0.86 | 0.79 | 1.04 | 1.04 | 0.90 | 0.72 |

At 1340 K:

| r (Å) | O–O | O–K | O–V | O–Rb | O–Ag | O–Au | K–K | K–V | K–Rb | K–Ag | K–Au | V–V | V–Rb | V–Ag | V–Au | Rb–Rb | Rb–Ag | Rb–Au | Ag–Ag | Ag–Au | Au–Au |
| --- | --- | --- | --- | --- | --- | --- | --- | --- | --- | --- | --- | --- | --- | --- | --- | --- | --- | --- | --- | --- | --- |
| 1.45 | 0 | 0 | 0.05 | 0 | 0 | 0 | 0 | 0 | 0 | 0 | 0 | 0 | 0 | 0 | 0 | 0 | 0 | 0 | 0 | 0 | 0 |
| 1.55 | 0 | 0 | 3.60 | 0 | 0 | 0 | 0 | 0 | 0 | 0 | 0 | 0 | 0 | 0 | 0 | 0 | 0 | 0 | 0 | 0 | 0 |
| 1.65 | 0 | 0 | 11.86 | 0 | 0 | 0 | 0 | 0 | 0 | 0 | 0 | 0 | 0 | 0 | 0 | 0 | 0 | 0 | 0 | 0 | 0 |
| 1.75 | 0 | 0 | 10.05 | 0 | 0 | 0.06 | 0 | 0 | 0 | 0 | 0 | 0 | 0 | 0 | 0 | 0 | 0 | 0 | 0 | 0 | 0 |
| 1.85 | 0 | 0 | 6.48 | 0 | 0.04 | 1.17 | 0 | 0 | 0 | 0 | 0 | 0 | 0 | 0 | 0 | 0 | 0 | 0 | 0 | 0 | 0 |
| 1.95 | 0 | 0 | 2.57 | 0 | 0.41 | 4.45 | 0 | 0 | 0 | 0 | 0 | 0 | 0 | 0 | 0 | 0 | 0 | 0 | 0 | 0 | 0 |
| 2.05 | 0 | 0 | 0.65 | 0 | 1.30 | 4.55 | 0 | 0 | 0 | 0 | 0 | 0 | 0 | 0 | 0 | 0 | 0 | 0 | 0 | 0 | 0 |
| 2.15 | 0.01 | 0.04 | 0.15 | 0 | 2.35 | 2.08 | 0 | 0 | 0 | 0 | 0 | 0 | 0 | 0 | 0 | 0 | 0 | 0 | 0 | 0 | 0 |
| 2.25 | 0.02 | 0.22 | 0.05 | 0.03 | 2.74 | 0.54 | 0 | 0 | 0 | 0 | 0 | 0 | 0 | 0 | 0 | 0 | 0 | 0 | 0 | 0 | 0 |
| 2.35 | 0.13 | 0.69 | 0.04 | 0.14 | 2.43 | 0.21 | 0 | 0 | 0 | 0 | 0 | 0 | 0 | 0 | 0 | 0 | 0 | 0 | 0.03 | 0.08 | 0 |
| 2.45 | 0.49 | 1.30 | 0.03 | 0.40 | 1.99 | 0.12 | 0 | 0 | 0 | 0 | 0 | 0 | 0 | 0 | 0.01 | 0 | 0 | 0 | 0.02 | 0.42 | 0.42 |
| 2.55 | 1.27 | 1.81 | 0.03 | 0.98 | 1.64 | 0.18 | 0 | 0 | 0 | 0.01 | 0.03 | 0 | 0 | 0.05 | 0.05 | 0 | 0 | 0 | 0.31 | 1.80 | 0.99 |
| 2.65 | 2.37 | 1.93 | 0.05 | 1.44 | 1.30 | 0.22 | 0 | 0 | 0 | 0.01 | 0.03 | 0.04 | 0 | 0.18 | 0.33 | 0 | 0 | 0 | 0.54 | 2.74 | 0.72 |
| 2.75 | 2.95 | 2.05 | 0.05 | 1.72 | 1.24 | 0.32 | 0 | 0 | 0 | 0.07 | 0.11 | 0.12 | 0 | 0.51 | 0.76 | 0 | 0 | 0 | 1.11 | 3.59 | 1.53 |
| 2.85 | 3.01 | 1.96 | 0.08 | 1.90 | 1.05 | 0.46 | 0.02 | 0.04 | 0 | 0.07 | 0.24 | 0.29 | 0 | 0.88 | 1.24 | 0 | 0.08 | 0 | 1.39 | 3.42 | 0.63 |
| 2.95 | 2.34 | 1.61 | 0.11 | 2.01 | 0.96 | 0.59 | 0.03 | 0.12 | 0.05 | 0.18 | 0.51 | 0.60 | 0.05 | 1.21 | 1.73 | 0 | 0.22 | 0.07 | 1.46 | 3.30 | 2.81 |
| 3.05 | 1.63 | 1.50 | 0.17 | 1.77 | 0.91 | 0.73 | 0.09 | 0.30 | 0.05 | 0.33 | 0.48 | 1.16 | 0.12 | 1.64 | 2.06 | 0.14 | 0.39 | 0.48 | 1.47 | 2.81 | 1.36 |
| 3.15 | 1.11 | 1.31 | 0.23 | 1.60 | 0.90 | 0.88 | 0.13 | 0.59 | 0.17 | 0.38 | 0.73 | 1.91 | 0.24 | 1.94 | 2.09 | 0 | 0.32 | 0.58 | 1.52 | 2.78 | 1.16 |
| 3.25 | 0.82 | 1.17 | 0.33 | 1.39 | 0.89 | 0.87 | 0.15 | 1.03 | 0.14 | 0.63 | 1.05 | 2.48 | 0.59 | 2.30 | 2.12 | 0 | 0.40 | 0.73 | 1.53 | 2.25 | 2.06 |
| 3.35 | 0.68 | 1.04 | 0.42 | 1.37 | 0.91 | 1.01 | 0.30 | 1.45 | 0.40 | 0.83 | 0.90 | 2.75 | 1.08 | 2.34 | 2.07 | 0 | 0.59 | 1.54 | 1.45 | 2.17 | 1.49 |
| 3.45 | 0.63 | 0.99 | 0.53 | 1.16 | 0.86 | 1.13 | 0.35 | 1.85 | 0.45 | 0.79 | 1.15 | 2.45 | 1.31 | 2.27 | 1.80 | 0 | 0.84 | 1.56 | 1.43 | 1.66 | 1.51 |
| 3.55 | 0.64 | 0.95 | 0.64 | 1.15 | 0.91 | 1.05 | 0.52 | 2.17 | 0.44 | 0.93 | 1.12 | 1.76 | 2.01 | 2.56 | 1.50 | 0.20 | 0.98 | 1.52 | 1.72 | 1.82 | 1.12 |
| 3.65 | 0.66 | 0.88 | 0.77 | 1.06 | 0.86 | 1.12 | 0.47 | 2.23 | 0.69 | 1.21 | 1.13 | 0.94 | 1.81 | 2.44 | 1.20 | 0.10 | 1.03 | 1.64 | 1.56 | 1.24 | 1.16 |
| 3.75 | 0.66 | 0.91 | 0.85 | 0.88 | 0.91 | 1.15 | 0.86 | 2.28 | 0.63 | 0.98 | 1.40 | 0.31 | 2.36 | 2.06 | 0.90 | 0.09 | 1.13 | 1.19 | 1.32 | 1.31 | 1.10 |
| 3.85 | 0.69 | 0.84 | 0.96 | 0.96 | 0.94 | 1.11 | 0.78 | 2.30 | 0.84 | 1.10 | 1.16 | 0.15 | 2.24 | 1.80 | 0.77 | 0.35 | 1.07 | 1.34 | 1.43 | 1.04 | 1.04 |
| 3.95 | 0.73 | 0.87 | 1.03 | 0.90 | 0.95 | 1.15 | 0.93 | 2.35 | 0.77 | 1.22 | 1.14 | 0.13 | 2.31 | 1.57 | 0.79 | 0.33 | 1.25 | 1.28 | 1.26 | 1.04 | 1.40 |
| 4.05 | 0.76 | 0.86 | 1.11 | 0.85 | 0.94 | 1.05 | 1.06 | 2.19 | 0.86 | 1.14 | 1.24 | 0.20 | 2.30 | 1.21 | 0.84 | 0.16 | 1.53 | 1.14 | 1.24 | 0.99 | 0.55 |
| 4.15 | 0.76 | 0.87 | 1.19 | 0.85 | 1.05 | 1.13 | 1.34 | 1.93 | 1.09 | 1.08 | 1.16 | 0.26 | 2.43 | 1.07 | 0.90 | 0.67 | 1.29 | 1.31 | 1.24 | 1.09 | 0.52 |
| 4.25 | 0.79 | 0.92 | 1.31 | 0.88 | 1.05 | 1.22 | 1.16 | 1.85 | 1.30 | 1.10 | 1.21 | 0.30 | 2.10 | 1.00 | 0.83 | 0.43 | 1.23 | 1.57 | 1.11 | 1.19 | 1.57 |
| 4.35 | 0.77 | 0.94 | 1.40 | 0.93 | 1.11 | 1.28 | 1.30 | 1.52 | 1.43 | 1.05 | 1.10 | 0.37 | 1.77 | 0.89 | 0.91 | 0.34 | 1.43 | 1.26 | 1.12 | 0.97 | 0.68 |
| 4.45 | 0.79 | 0.98 | 1.40 | 0.94 | 1.20 | 1.36 | 1.27 | 1.29 | 1.22 | 1.03 | 1.11 | 0.51 | 1.55 | 0.82 | 0.92 | 0.58 | 1.20 | 1.33 | 1.08 | 0.74 | 1.10 |
| 4.55 | 0.83 | 0.99 | 1.37 | 0.96 | 1.23 | 1.29 | 1.24 | 1.17 | 1.26 | 0.99 | 1.02 | 0.54 | 1.45 | 0.78 | 0.97 | 0.81 | 1.23 | 0.96 | 1.02 | 0.74 | 0.86 |
| 4.65 | 0.85 | 1.07 | 1.27 | 1.00 | 1.30 | 1.28 | 1.28 | 1.04 | 1.47 | 1.07 | 1.00 | 0.65 | 1.30 | 0.73 | 0.97 | 0.65 | 1.13 | 0.71 | 0.90 | 1.02 | 0.71 |
| 4.75 | 0.90 | 1.15 | 1.09 | 1.11 | 1.25 | 1.09 | 1.12 | 0.95 | 1.51 | 1.01 | 0.90 | 0.75 | 1.00 | 0.74 | 0.99 | 0.69 | 1.21 | 1.08 | 0.97 | 0.70 | 0.97 |
| 4.85 | 0.98 | 1.20 | 0.99 | 1.13 | 1.29 | 1.01 | 1.16 | 0.87 | 1.37 | 0.88 | 0.74 | 0.82 | 1.05 | 0.72 | 0.97 | 0.93 | 0.89 | 1.17 | 1.01 | 0.85 | 0.82 |
| 4.95 | 1.03 | 1.23 | 0.90 | 1.21 | 1.24 | 0.95 | 1.17 | 0.83 | 1.25 | 0.93 | 0.81 | 0.87 | 1.03 | 0.73 | 0.86 | 0.68 | 1.09 | 0.94 | 0.82 | 0.86 | 0.94 |
| 5.05 | 1.07 | 1.25 | 0.86 | 1.22 | 1.15 | 0.82 | 1.15 | 0.81 | 1.34 | 0.85 | 0.85 | 0.94 | 0.91 | 0.75 | 1.09 | 0.71 | 1.09 | 0.83 | 1.03 | 1.18 | 1.01 |
| 5.15 | 1.13 | 1.27 | 0.86 | 1.27 | 1.06 | 0.85 | 1.20 | 0.76 | 1.13 | 0.87 | 0.88 | 0.99 | 0.82 | 0.79 | 0.91 | 0.58 | 0.93 | 0.95 | 0.88 | 1.07 | 0.63 |
| 5.25 | 1.17 | 1.23 | 0.86 | 1.30 | 0.96 | 0.89 | 1.07 | 0.77 | 1.22 | 0.86 | 0.76 | 1.02 | 0.78 | 0.76 | 0.95 | 0.56 | 0.96 | 1.02 | 0.84 | 1.11 | 0.84 |
| 5.35 | 1.20 | 1.20 | 0.84 | 1.27 | 0.94 | 0.91 | 1.01 | 0.78 | 1.12 | 0.80 | 0.83 | 1.06 | 0.77 | 0.76 | 0.97 | 0.77 | 0.94 | 0.78 | 0.87 | 0.90 | 0.72 |
| 5.45 | 1.18 | 1.09 | 0.86 | 1.15 | 0.88 | 0.91 | 1.03 | 0.74 | 1.04 | 0.77 | 0.99 | 1.12 | 0.82 | 0.85 | 0.97 | 0.60 | 0.85 | 1.01 | 0.90 | 1.03 | 0.56 |
| 5.55 | 1.17 | 1.06 | 0.86 | 1.16 | 0.89 | 0.92 | 1.12 | 0.76 | 0.90 | 0.97 | 0.81 | 1.18 | 0.73 | 0.89 | 0.96 | 0.75 | 1.01 | 0.92 | 0.86 | 1.21 | 0.58 |
| 5.65 | 1.12 | 1.00 | 0.89 | 1.03 | 0.86 | 0.94 | 0.85 | 0.77 | 1.09 | 0.86 | 0.88 | 1.14 | 0.75 | 0.91 | 1.00 | 0.64 | 0.95 | 0.58 | 1.01 | 1.13 | 0.73 |
| 5.75 | 1.08 | 0.94 | 0.89 | 1.06 | 0.88 | 0.96 | 0.84 | 0.85 | 1.01 | 0.88 | 0.93 | 1.17 | 0.77 | 0.96 | 1.01 | 0.54 | 0.98 | 0.83 | 0.98 | 1.09 | 0.58 |
| 5.85 | 1.03 | 0.93 | 0.91 | 0.99 | 0.88 | 0.89 | 0.83 | 0.83 | 0.99 | 0.88 | 1.01 | 1.16 | 0.80 | 0.95 | 0.99 | 0.56 | 0.98 | 0.98 | 0.90 | 1.15 | 0.38 |
| 5.95 | 1.01 | 0.90 | 0.95 | 0.94 | 0.87 | 0.92 | 0.85 | 0.87 | 0.85 | 0.93 | 1.00 | 1.18 | 0.85 | 1.00 | 0.95 | 0.62 | 0.91 | 0.74 | 0.94 | 1.17 | 0.51 |

At 1510 K:

| r (Å) | O–O | O–K | O–V | O–Rb | O–Ag | O–Au | K–K | K–V | K–Rb | K–Ag | K–Au | V–V | V–Rb | V–Ag | V–Au | Rb–Rb | Rb–Ag | Rb–Au | Ag–Ag | Ag–Au | Au–Au |
| --- | --- | --- | --- | --- | --- | --- | --- | --- | --- | --- | --- | --- | --- | --- | --- | --- | --- | --- | --- | --- | --- |
| 1.45 | 0 | 0 | 0.08 | 0 | 0 | 0 | 0 | 0 | 0 | 0 | 0 | 0 | 0 | 0 | 0 | 0 | 0 | 0 | 0 | 0 | 0 |
| 1.55 | 0 | 0 | 3.86 | 0 | 0 | 0 | 0 | 0 | 0 | 0 | 0 | 0 | 0 | 0 | 0 | 0 | 0 | 0 | 0 | 0 | 0 |
| 1.65 | 0 | 0 | 12.02 | 0 | 0 | 0 | 0 | 0 | 0 | 0 | 0 | 0 | 0 | 0 | 0 | 0 | 0 | 0 | 0 | 0 | 0 |
| 1.75 | 0 | 0 | 10.16 | 0 | 0 | 0.11 | 0 | 0 | 0 | 0 | 0 | 0 | 0 | 0 | 0 | 0 | 0 | 0 | 0 | 0 | 0 |
| 1.85 | 0 | 0 | 6.49 | 0 | 0.07 | 1.62 | 0 | 0 | 0 | 0 | 0 | 0 | 0 | 0 | 0 | 0 | 0 | 0 | 0 | 0 | 0 |
| 1.95 | 0 | 0 | 2.80 | 0 | 0.47 | 4.28 | 0 | 0 | 0 | 0 | 0 | 0 | 0 | 0 | 0 | 0 | 0 | 0 | 0 | 0 | 0 |
| 2.05 | 0 | 0 | 0.88 | 0 | 1.58 | 4.39 | 0 | 0 | 0 | 0 | 0 | 0 | 0 | 0 | 0 | 0 | 0 | 0 | 0 | 0 | 0 |
| 2.15 | 0.01 | 0.06 | 0.27 | 0.01 | 2.47 | 1.88 | 0 | 0 | 0 | 0 | 0 | 0 | 0 | 0 | 0 | 0 | 0 | 0 | 0 | 0 | 0 |
| 2.25 | 0.04 | 0.23 | 0.08 | 0.05 | 2.60 | 0.73 | 0 | 0 | 0 | 0 | 0 | 0 | 0 | 0 | 0 | 0 | 0 | 0 | 0 | 0 | 0 |
| 2.35 | 0.19 | 0.75 | 0.04 | 0.14 | 2.32 | 0.31 | 0 | 0 | 0 | 0 | 0 | 0 | 0 | 0 | 0 | 0 | 0 | 0 | 0.05 | 0.08 | 0.24 |
| 2.45 | 0.63 | 1.31 | 0.04 | 0.56 | 1.82 | 0.24 | 0 | 0 | 0 | 0 | 0 | 0 | 0 | 0.01 | 0.03 | 0 | 0 | 0 | 0.10 | 0.55 | 0.65 |
| 2.55 | 1.43 | 1.78 | 0.03 | 0.97 | 1.61 | 0.14 | 0 | 0 | 0 | 0.01 | 0 | 0.02 | 0 | 0.09 | 0.14 | 0 | 0 | 0 | 0.30 | 1.46 | 1.83 |
| 2.65 | 2.35 | 1.88 | 0.05 | 1.38 | 1.37 | 0.30 | 0 | 0.01 | 0 | 0.03 | 0.03 | 0.07 | 0 | 0.30 | 0.40 | 0 | 0 | 0 | 0.90 | 2.71 | 3.05 |
| 2.75 | 2.94 | 2.01 | 0.07 | 1.75 | 1.13 | 0.44 | 0.02 | 0.01 | 0.03 | 0.05 | 0.09 | 0.17 | 0 | 0.59 | 0.76 | 0 | 0.06 | 0 | 0.90 | 3.84 | 2.30 |
| 2.85 | 2.88 | 1.85 | 0.10 | 1.84 | 1.03 | 0.51 | 0 | 0.06 | 0 | 0.15 | 0.16 | 0.33 | 0.01 | 1.12 | 1.07 | 0 | 0 | 0.16 | 1.32 | 2.98 | 2.13 |
| 2.95 | 2.38 | 1.63 | 0.13 | 1.83 | 0.99 | 0.52 | 0.03 | 0.11 | 0.10 | 0.27 | 0.59 | 0.70 | 0.05 | 1.48 | 1.77 | 0.15 | 0.05 | 0.53 | 1.15 | 3.29 | 2.75 |
| 3.05 | 1.72 | 1.49 | 0.18 | 1.67 | 0.95 | 0.72 | 0.10 | 0.27 | 0.10 | 0.47 | 0.69 | 1.19 | 0.15 | 1.80 | 1.99 | 0 | 0.21 | 0.79 | 1.62 | 2.84 | 2.44 |
| 3.15 | 1.15 | 1.23 | 0.25 | 1.58 | 0.88 | 0.78 | 0.07 | 0.65 | 0.07 | 0.60 | 0.76 | 1.94 | 0.23 | 2.09 | 2.02 | 0 | 0.40 | 0.54 | 1.50 | 2.64 | 2.55 |
| 3.25 | 0.83 | 1.18 | 0.35 | 1.38 | 0.97 | 0.85 | 0.28 | 1.14 | 0.17 | 0.50 | 0.86 | 2.36 | 0.58 | 2.17 | 2.21 | 0 | 0.48 | 0.94 | 1.37 | 2.32 | 2.01 |
| 3.35 | 0.70 | 1.05 | 0.43 | 1.31 | 0.87 | 0.88 | 0.28 | 1.48 | 0.32 | 0.86 | 1.13 | 2.76 | 1.02 | 2.35 | 2.28 | 0.12 | 0.47 | 1.36 | 1.40 | 1.71 | 1.54 |
| 3.45 | 0.62 | 1.00 | 0.53 | 1.09 | 0.89 | 0.98 | 0.29 | 1.81 | 0.33 | 1.01 | 1.07 | 2.45 | 1.34 | 2.29 | 1.93 | 0.22 | 0.91 | 1.18 | 1.29 | 1.87 | 1.57 |
| 3.55 | 0.61 | 0.95 | 0.67 | 1.02 | 0.91 | 1.02 | 0.54 | 2.03 | 0.35 | 1.10 | 1.46 | 1.86 | 1.62 | 2.33 | 1.43 | 1.05 | 0.77 | 1.96 | 1.18 | 1.67 | 1.38 |
| 3.65 | 0.62 | 0.93 | 0.74 | 1.06 | 0.92 | 1.06 | 0.51 | 2.23 | 0.58 | 1.05 | 1.39 | 1.05 | 2.07 | 2.16 | 1.30 | 0.20 | 0.75 | 1.35 | 1.28 | 1.87 | 1.10 |
| 3.75 | 0.65 | 0.88 | 0.86 | 0.96 | 0.91 | 1.12 | 0.64 | 2.35 | 0.50 | 1.18 | 1.23 | 0.45 | 2.07 | 2.02 | 0.91 | 0.19 | 0.99 | 1.99 | 1.22 | 1.39 | 0.57 |
| 3.85 | 0.68 | 0.88 | 0.94 | 0.89 | 0.96 | 1.09 | 0.70 | 2.18 | 0.55 | 1.23 | 1.08 | 0.21 | 2.13 | 1.76 | 0.79 | 0.45 | 1.05 | 1.61 | 1.35 | 1.18 | 1.26 |
| 3.95 | 0.72 | 0.88 | 1.01 | 0.92 | 0.99 | 1.05 | 0.92 | 2.14 | 0.73 | 1.14 | 1.13 | 0.16 | 2.25 | 1.51 | 0.68 | 0.34 | 0.87 | 1.11 | 1.13 | 1.10 | 0.94 |
| 4.05 | 0.74 | 0.87 | 1.10 | 0.92 | 0.99 | 1.08 | 0.92 | 2.20 | 0.67 | 1.36 | 1.23 | 0.18 | 2.13 | 1.22 | 0.72 | 1.06 | 1.07 | 1.62 | 0.99 | 1.23 | 0.97 |
| 4.15 | 0.72 | 0.88 | 1.16 | 0.88 | 1.03 | 1.16 | 0.94 | 1.96 | 1.05 | 1.28 | 1.28 | 0.24 | 2.19 | 1.09 | 0.74 | 0.39 | 1.02 | 1.12 | 1.04 | 1.23 | 1.62 |
| 4.25 | 0.75 | 0.88 | 1.28 | 0.98 | 1.08 | 1.12 | 1.24 | 1.70 | 1.12 | 1.09 | 1.09 | 0.30 | 1.97 | 0.92 | 0.66 | 0.74 | 0.88 | 1.07 | 1.08 | 1.07 | 1.04 |
| 4.35 | 0.76 | 0.96 | 1.34 | 0.93 | 1.13 | 1.20 | 1.36 | 1.62 | 1.32 | 1.10 | 1.25 | 0.36 | 1.71 | 0.89 | 0.78 | 0.63 | 1.11 | 1.09 | 0.91 | 0.89 | 0.99 |
| 4.45 | 0.81 | 1.00 | 1.38 | 0.91 | 1.18 | 1.35 | 1.19 | 1.37 | 1.21 | 1.27 | 0.93 | 0.42 | 1.60 | 0.83 | 0.79 | 1.14 | 1.01 | 0.84 | 0.99 | 0.85 | 1.61 |
| 4.55 | 0.84 | 1.04 | 1.30 | 0.99 | 1.27 | 1.29 | 1.15 | 1.23 | 1.24 | 1.12 | 0.90 | 0.48 | 1.51 | 0.81 | 0.80 | 0.77 | 0.91 | 0.90 | 0.96 | 0.96 | 1.16 |
| 4.65 | 0.87 | 1.08 | 1.21 | 1.00 | 1.25 | 1.23 | 1.11 | 1.08 | 1.19 | 1.10 | 0.74 | 0.58 | 1.30 | 0.72 | 0.85 | 0.49 | 1.04 | 1.23 | 0.82 | 1.01 | 0.92 |
| 4.75 | 0.91 | 1.15 | 1.11 | 1.08 | 1.28 | 1.10 | 1.12 | 0.97 | 1.20 | 1.11 | 0.95 | 0.64 | 1.15 | 0.74 | 0.83 | 0.71 | 1.28 | 0.83 | 0.83 | 0.91 | 1.35 |
| 4.85 | 0.99 | 1.19 | 1.00 | 1.09 | 1.22 | 1.04 | 1.16 | 0.89 | 1.37 | 1.09 | 0.75 | 0.68 | 1.13 | 0.78 | 0.81 | 1.36 | 1.18 | 1.10 | 0.89 | 0.98 | 0.91 |
| 4.95 | 1.03 | 1.27 | 0.89 | 1.19 | 1.16 | 1.04 | 1.13 | 0.84 | 1.22 | 0.98 | 0.84 | 0.76 | 1.10 | 0.73 | 0.89 | 0.49 | 0.95 | 0.71 | 0.92 | 0.95 | 0.92 |
| 5.05 | 1.08 | 1.26 | 0.85 | 1.19 | 1.15 | 0.88 | 1.10 | 0.82 | 1.14 | 1.02 | 0.77 | 0.85 | 0.92 | 0.81 | 0.92 | 1.00 | 0.94 | 0.89 | 0.85 | 1.07 | 0.84 |
| 5.15 | 1.13 | 1.29 | 0.84 | 1.33 | 1.02 | 0.91 | 1.01 | 0.78 | 1.11 | 0.94 | 0.89 | 0.92 | 0.89 | 0.79 | 0.97 | 0.75 | 0.98 | 0.90 | 0.78 | 1.07 | 0.95 |
| 5.25 | 1.14 | 1.21 | 0.83 | 1.19 | 0.99 | 0.87 | 0.98 | 0.77 | 1.17 | 0.94 | 0.96 | 0.98 | 0.82 | 0.75 | 1.02 | 1.50 | 0.85 | 0.80 | 0.88 | 1.07 | 0.82 |
| 5.35 | 1.17 | 1.15 | 0.84 | 1.24 | 0.92 | 0.86 | 1.08 | 0.79 | 1.09 | 0.98 | 0.90 | 1.06 | 0.88 | 0.82 | 0.93 | 0.84 | 0.95 | 0.91 | 0.99 | 1.09 | 1.21 |
| 5.45 | 1.18 | 1.13 | 0.86 | 1.19 | 0.91 | 0.88 | 0.88 | 0.75 | 1.25 | 0.91 | 0.65 | 1.10 | 0.77 | 0.86 | 1.00 | 0.54 | 0.95 | 0.92 | 0.89 | 1.10 | 1.12 |
| 5.55 | 1.16 | 1.04 | 0.88 | 1.10 | 0.87 | 0.84 | 0.97 | 0.78 | 1.16 | 0.91 | 0.97 | 1.14 | 0.86 | 0.89 | 0.90 | 0.65 | 0.99 | 0.67 | 0.97 | 1.15 | 1.08 |
| 5.65 | 1.12 | 1.00 | 0.89 | 1.06 | 0.90 | 0.87 | 0.97 | 0.80 | 1.00 | 0.92 | 0.96 | 1.18 | 0.82 | 0.91 | 1.04 | 0.71 | 0.89 | 0.77 | 1.02 | 1.16 | 0.92 |
| 5.75 | 1.08 | 0.97 | 0.90 | 1.04 | 0.86 | 0.89 | 0.92 | 0.85 | 1.16 | 0.99 | 0.96 | 1.19 | 0.80 | 0.94 | 1.06 | 0.81 | 0.92 | 1.01 | 0.85 | 1.15 | 0.89 |
| 5.85 | 1.05 | 0.91 | 0.92 | 1.00 | 0.89 | 0.94 | 1.02 | 0.81 | 0.87 | 0.96 | 0.97 | 1.20 | 0.81 | 0.97 | 1.03 | 0.74 | 0.86 | 1.05 | 0.90 | 1.28 | 1.01 |
| 5.95 | 1.01 | 0.90 | 0.95 | 0.94 | 0.91 | 0.98 | 0.99 | 0.85 | 1.04 | 0.99 | 1.11 | 1.25 | 0.87 | 1.02 | 1.03 | 0.60 | 0.80 | 0.81 | 1.00 | 1.28 | 0.94 |

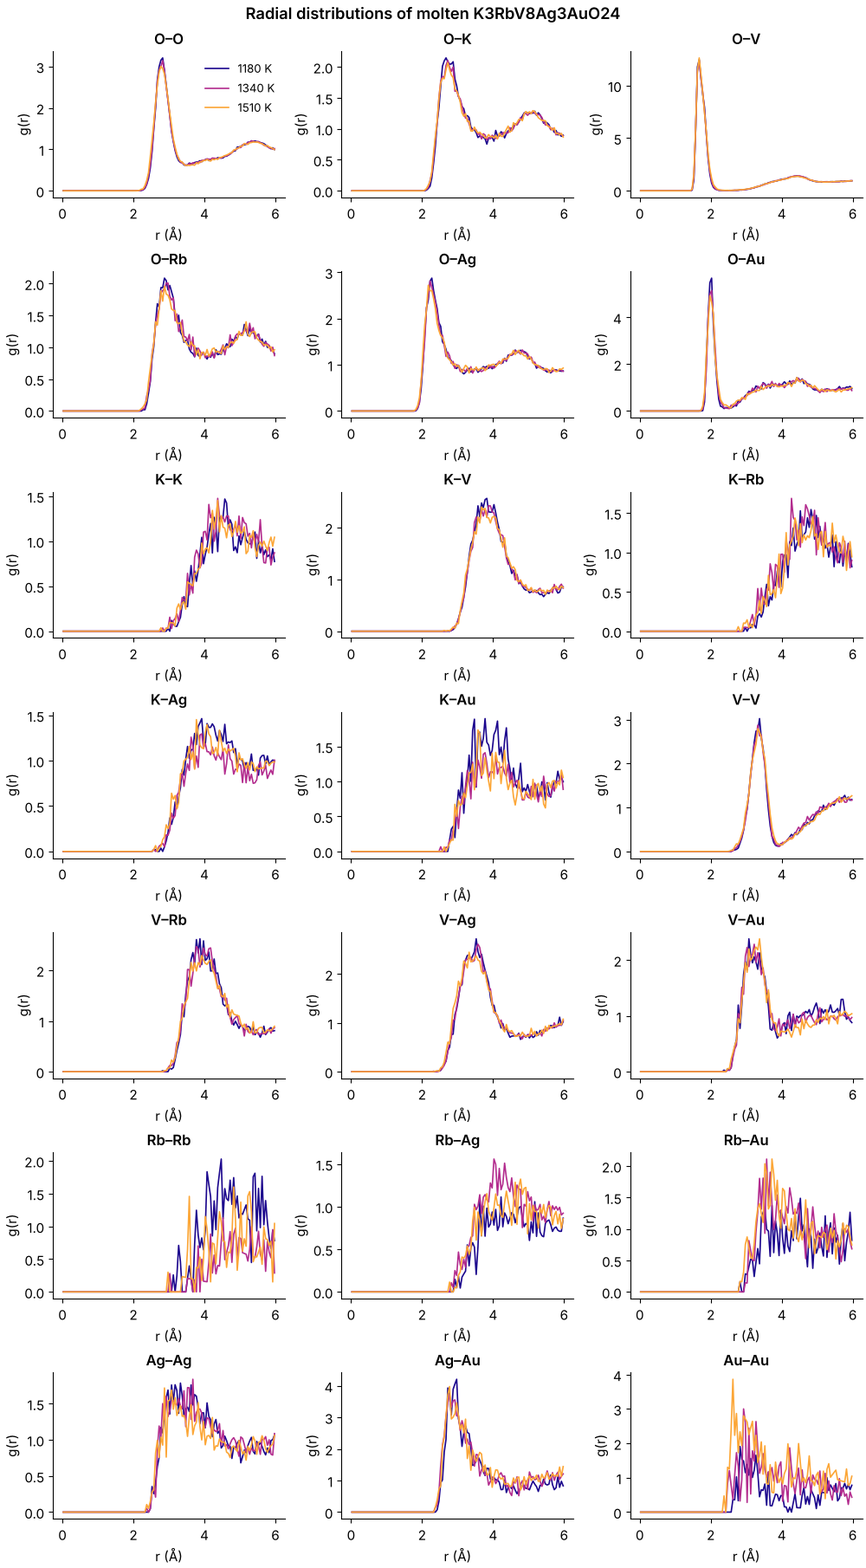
The radial distribution of each pair of elements in molten K3RbV8Ag3AuO24, at 1180, 1340 and 1510 K.

The number of neighbours is the integral of 4πr²ρ g(r) out to the minimum after the first peak, on the finer steps. A peak under 0.8 doesn't count, and a pair is left out unless g(r), smoothed, then falls to under 1 and under 0.6 of the peak within the range gathered.

| T (K) | Pair | Peak (Å) | Height | Minimum (Å) | Of the second round the first | Of the first round the second |
| --- | --- | --- | --- | --- | --- | --- |
| 1180 | O–O | 2.83 | 3.2 | 3.50 | 5.50 | 5.50 |
| 1340 | O–O | 2.83 | 3.1 | 3.55 | 5.59 | 5.59 |
| 1510 | O–O | 2.78 | 3.0 | 3.60 | 5.64 | 5.64 |
| 1180 | O–K | 2.68 | 2.1 | 3.85 | 0.90 | 7.21 |
| 1340 | O–K | 2.73 | 2.1 | 3.90 | 0.91 | 7.31 |
| 1510 | O–K | 2.73 | 2.1 | 4.05 | 0.97 | 7.76 |
| 1180 | O–V | 1.68 | 12.5 | 2.45 | 1.34 | 4.03 |
| 1340 | O–V | 1.68 | 12.4 | 2.50 | 1.34 | 4.03 |
| 1510 | O–V | 1.68 | 12.6 | 2.55 | 1.35 | 4.04 |
| 1180 | O–Rb | 2.88 | 2.1 | 4.10 | 0.35 | 8.38 |
| 1340 | O–Rb | 2.93 | 2.0 | 4.10 | 0.35 | 8.42 |
| 1510 | O–Rb | 2.88 | 2.0 | 3.90 | 0.29 | 6.90 |
| 1180 | O–Ag | 2.27 | 2.9 | 3.20 | 0.57 | 4.58 |
| 1340 | O–Ag | 2.23 | 2.8 | 3.70 | 0.81 | 6.49 |
| 1510 | O–Ag | 2.18 | 2.7 | 3.40 | 0.63 | 5.05 |
| 1180 | O–Au | 2.02 | 5.7 | 2.50 | 0.08 | 2.03 |
| 1340 | O–Au | 2.02 | 5.1 | 2.50 | 0.08 | 2.04 |
| 1510 | O–Au | 1.98 | 4.9 | 2.55 | 0.09 | 2.04 |
| 1180 | K–V | 3.83 | 2.6 | 5.45 | 7.35 | 2.75 |
| 1340 | K–V | 3.88 | 2.4 | 5.50 | 7.36 | 2.76 |
| 1510 | K–V | 3.68 | 2.4 | 5.50 | 7.12 | 2.67 |
| 1180 | K–Au | 3.78 | 1.9 | 5.60 | 0.90 | 2.71 |
| 1510 | K–Au | 3.58 | 1.7 | 5.45 | 0.67 | 2.01 |
| 1180 | V–V | 3.38 | 3.0 | 3.95 | 2.09 | 2.09 |
| 1340 | V–V | 3.33 | 2.9 | 3.95 | 2.08 | 2.08 |
| 1510 | V–V | 3.33 | 2.8 | 4.00 | 2.11 | 2.11 |
| 1180 | V–Rb | 3.88 | 2.6 | 5.55 | 0.99 | 7.89 |
| 1340 | V–Rb | 4.17 | 2.4 | 5.65 | 1.01 | 8.09 |
| 1510 | V–Rb | 3.93 | 2.3 | 5.75 | 1.01 | 8.12 |
| 1180 | V–Ag | 3.53 | 2.7 | 4.85 | 2.01 | 5.36 |
| 1340 | V–Ag | 3.58 | 2.6 | 4.85 | 1.99 | 5.31 |
| 1510 | V–Ag | 3.53 | 2.4 | 4.70 | 1.81 | 4.82 |
| 1180 | V–Au | 3.08 | 2.4 | 3.90 | 0.30 | 2.43 |
| 1340 | V–Au | 3.23 | 2.3 | 4.00 | 0.33 | 2.64 |
| 1510 | V–Au | 3.38 | 2.4 | 4.00 | 0.32 | 2.58 |
| 1510 | Rb–Rb | 4.42 | 1.2 | 4.65 | 0.19 | 0.19 |
| 1340 | Rb–Au | 3.58 | 2.1 | 5.70 | 0.87 | 0.87 |
| 1510 | Rb–Au | 3.73 | 2.1 | 5.60 | 0.78 | 0.78 |
| 1180 | Ag–Ag | 3.18 | 1.8 | 5.10 | 2.14 | 2.14 |
| 1340 | Ag–Ag | 3.28 | 1.6 | 5.30 | 2.35 | 2.35 |
| 1510 | Ag–Ag | 3.08 | 1.7 | 5.20 | 1.95 | 1.95 |
| 1180 | Ag–Au | 2.98 | 4.2 | 4.70 | 0.69 | 2.08 |
| 1340 | Ag–Au | 2.78 | 3.7 | 4.50 | 0.65 | 1.95 |
| 1510 | Ag–Au | 2.78 | 4.0 | 4.45 | 0.63 | 1.89 |
| 1180 | Au–Au | 2.83 | 1.9 | 4.20 | 0.20 | 0.20 |

### Diffusion

The mean squared displacement of O, in Å²:

| Time (ps) | 1180 K | 1340 K | 1510 K |
| --- | --- | --- | --- |
| 0.1 | 0.43 | 0.49 | 0.57 |
| 0.2 | 0.87 | 1.00 | 1.18 |
| 0.3 | 1.25 | 1.43 | 1.69 |
| 0.4 | 1.55 | 1.78 | 2.13 |
| 0.7 | 2.22 | 2.54 | 3.13 |
| 1.2 | 2.92 | 3.40 | 4.28 |
| 1.9 | 3.62 | 4.32 | 5.50 |
| 3.1 | 4.59 | 5.61 | 7.21 |
| 5.0 | 5.85 | 7.23 | 9.12 |
| 7.5 | 7.14 | 9.07 | 11.06 |
| 10.0 | 8.29 | 10.74 | 12.78 |
| 12.5 | 9.40 | 11.97 | 14.27 |
| 15.0 | 10.45 | 13.44 | 15.28 |
| 17.5 | 11.22 | 14.74 | 16.55 |
| 20.0 | 12.07 | 16.72 | 17.21 |

The mean squared displacement of K, in Å²:

| Time (ps) | 1180 K | 1340 K | 1510 K |
| --- | --- | --- | --- |
| 0.1 | 0.55 | 0.62 | 0.71 |
| 0.2 | 1.25 | 1.45 | 1.71 |
| 0.3 | 1.72 | 2.01 | 2.46 |
| 0.4 | 2.10 | 2.44 | 3.06 |
| 0.7 | 3.01 | 3.51 | 4.56 |
| 1.2 | 4.10 | 5.01 | 6.84 |
| 1.9 | 5.44 | 6.83 | 9.70 |
| 3.1 | 7.59 | 9.77 | 14.52 |
| 5.0 | 10.85 | 15.00 | 22.84 |
| 7.5 | 14.74 | 21.82 | 32.82 |
| 10.0 | 18.73 | 28.30 | 42.66 |
| 12.5 | 23.20 | 35.23 | 53.42 |
| 15.0 | 27.73 | 41.85 | 65.81 |
| 17.5 | 31.64 | 48.30 | 77.34 |
| 20.0 | 34.47 | 54.18 | 90.06 |

The mean squared displacement of V, in Å²:

| Time (ps) | 1180 K | 1340 K | 1510 K |
| --- | --- | --- | --- |
| 0.1 | 0.17 | 0.20 | 0.23 |
| 0.2 | 0.40 | 0.45 | 0.53 |
| 0.3 | 0.61 | 0.68 | 0.82 |
| 0.4 | 0.79 | 0.89 | 1.08 |
| 0.7 | 1.19 | 1.35 | 1.69 |
| 1.2 | 1.61 | 1.87 | 2.39 |
| 1.9 | 2.01 | 2.41 | 3.14 |
| 3.1 | 2.64 | 3.22 | 4.23 |
| 5.0 | 3.49 | 4.30 | 5.44 |
| 7.5 | 4.38 | 5.59 | 6.81 |
| 10.0 | 5.17 | 6.81 | 7.91 |
| 12.5 | 6.05 | 7.88 | 9.07 |
| 15.0 | 6.76 | 9.04 | 9.67 |
| 17.5 | 7.29 | 10.02 | 10.75 |
| 20.0 | 7.90 | 11.69 | 11.08 |

The mean squared displacement of Rb, in Å²:

| Time (ps) | 1180 K | 1340 K | 1510 K |
| --- | --- | --- | --- |
| 0.1 | 0.30 | 0.34 | 0.39 |
| 0.2 | 0.90 | 0.99 | 1.16 |
| 0.3 | 1.47 | 1.59 | 1.91 |
| 0.4 | 1.92 | 2.08 | 2.53 |
| 0.7 | 2.86 | 3.17 | 3.95 |
| 1.2 | 3.95 | 4.62 | 5.83 |
| 1.9 | 5.44 | 6.40 | 8.43 |
| 3.1 | 7.93 | 9.45 | 12.09 |
| 5.0 | 11.53 | 14.38 | 18.95 |
| 7.5 | 15.42 | 21.47 | 27.93 |
| 10.0 | 19.56 | 27.36 | 36.35 |
| 12.5 | 23.19 | 34.03 | 46.36 |
| 15.0 | 26.50 | 39.45 | 56.65 |
| 17.5 | 30.47 | 43.77 | 67.29 |
| 20.0 | 34.38 | 46.14 | 77.08 |

The mean squared displacement of Ag, in Å²:

| Time (ps) | 1180 K | 1340 K | 1510 K |
| --- | --- | --- | --- |
| 0.1 | 0.23 | 0.25 | 0.30 |
| 0.2 | 0.70 | 0.77 | 0.95 |
| 0.3 | 1.22 | 1.34 | 1.69 |
| 0.4 | 1.70 | 1.87 | 2.42 |
| 0.7 | 2.78 | 3.14 | 4.30 |
| 1.2 | 3.95 | 4.62 | 6.72 |
| 1.9 | 5.32 | 6.34 | 9.76 |
| 3.1 | 7.51 | 9.21 | 15.34 |
| 5.0 | 11.00 | 13.36 | 23.84 |
| 7.5 | 15.07 | 18.43 | 35.33 |
| 10.0 | 19.21 | 22.98 | 46.75 |
| 12.5 | 23.69 | 27.59 | 57.57 |
| 15.0 | 28.26 | 31.47 | 66.69 |
| 17.5 | 32.90 | 34.46 | 76.39 |
| 20.0 | 38.52 | 37.55 | 82.45 |

The mean squared displacement of Au, in Å²:

| Time (ps) | 1180 K | 1340 K | 1510 K |
| --- | --- | --- | --- |
| 0.1 | 0.12 | 0.13 | 0.16 |
| 0.2 | 0.36 | 0.40 | 0.49 |
| 0.3 | 0.60 | 0.67 | 0.83 |
| 0.4 | 0.83 | 0.92 | 1.16 |
| 0.7 | 1.33 | 1.48 | 1.95 |
| 1.2 | 1.76 | 1.99 | 2.82 |
| 1.9 | 2.14 | 2.48 | 3.69 |
| 3.1 | 2.74 | 3.20 | 4.89 |
| 5.0 | 3.47 | 4.45 | 6.33 |
| 7.5 | 4.50 | 5.88 | 7.83 |
| 10.0 | 5.33 | 7.75 | 9.89 |
| 12.5 | 6.13 | 8.89 | 12.25 |
| 15.0 | 7.01 | 10.52 | 14.84 |
| 17.5 | 7.69 | 11.90 | 16.25 |
| 20.0 | 8.63 | 14.37 | 17.45 |

D is a sixth of the slope between a tenth and four tenths of the run, with an error from resampling the atoms. The table has it in 10⁻⁵ cm²/s, which is a tenth of an Å²/ps.

| Element | 1180 K | 1340 K | 1510 K |
| --- | --- | --- | --- |
| O | 0.69 ± 0.04 | 1.01 ± 0.05 | 0.90 ± 0.05 |
| K | 2.71 ± 0.48 | 4.38 ± 0.78 | 7.47 ± 0.74 |
| V | 0.49 ± 0.05 | 0.79 ± 0.07 | 0.63 ± 0.07 |
| Rb | 2.51 ± 0.37 | 3.62 ± 0.95 | 6.51 ± 1.56 |
| Ag | 3.03 ± 0.54 | 2.69 ± 0.33 | 6.62 ± 0.78 |
| Au | 0.56 ± 0.12 | 1.06 ± 0.34 | 1.31 ± 0.35 |

### Ionic conductivity

If the ions moved independently with their nominal charges, σ would be Σ N q² D / (V kT), which is 16.02 S/cm when q is in e, D in Å²/ps, V in Å³ and kT in eV. At 1180 K that is 16.02 × (192 × 2² × 0.0689 + 24 × 1² × 0.2706 + 64 × 5² × 0.0491 + 8 × 1² × 0.2514 + 24 × 1² × 0.3031 + 8 × 1² × 0.0560)/(6381 × 0.1017) = 3.65 S/cm. Ions that are bound in a complex move together and carry less. So the second value uses the growth of the squared total dipole, Σ q r, between 1 and 3 ps, in the place of 6 t Σ N q² D. Its error is from five blocks.

| T (K) | Independent (S/cm) | Dipole's growth over 6 t V (e²/Å ps) | Together (S/cm) |
| --- | --- | --- | --- |
| 1180 | 3.65 ± 0.21 | 6.43e-3 ± 2.05e-3 | 1.01 ± 0.32 |
| 1340 | 4.84 ± 0.27 | 6.25e-3 ± 7.16e-4 | 0.87 ± 0.10 |
| 1510 | 3.87 ± 0.21 | 9.46e-3 ± 2.66e-3 | 1.17 ± 0.33 |

### Viscosity

The viscosity is V/kT times the integral of a shear stress's correlation with itself. Five independent shear stresses were followed, each in two halves of the run, and the error is the standard error of those ten. The table has the integral in mPa s against its upper limit.

| Limit (ps) | 1180 K | 1340 K | 1510 K |
| --- | --- | --- | --- |
| 0.2 | 1.11 ± 0.08 | 1.03 ± 0.06 | 0.94 ± 0.06 |
| 0.4 | 1.53 ± 0.14 | 1.30 ± 0.12 | 1.17 ± 0.10 |
| 0.6 | 1.83 ± 0.18 | 1.46 ± 0.17 | 1.34 ± 0.14 |
| 0.8 | 2.10 ± 0.23 | 1.66 ± 0.22 | 1.47 ± 0.18 |
| 1.0 | 2.33 ± 0.29 | 1.81 ± 0.25 | 1.62 ± 0.20 |
| 1.2 | 2.54 ± 0.38 | 1.91 ± 0.31 | 1.70 ± 0.23 |
| 1.4 | 2.76 ± 0.48 | 1.95 ± 0.34 | 1.75 ± 0.28 |
| 1.6 | 2.99 ± 0.57 | 2.10 ± 0.40 | 1.83 ± 0.32 |
| 1.8 | 3.20 ± 0.62 | 2.24 ± 0.45 | 1.96 ± 0.33 |
| 2.0 | 3.37 ± 0.69 | 2.39 ± 0.50 | 2.04 ± 0.34 |
| 2.2 | 3.51 ± 0.74 | 2.53 ± 0.54 | 2.12 ± 0.36 |
| 2.4 | 3.58 ± 0.81 | 2.68 ± 0.57 | 2.20 ± 0.38 |
| 2.6 | 3.66 ± 0.87 | 2.77 ± 0.61 | 2.26 ± 0.39 |
| 2.8 | 3.76 ± 0.92 | 2.77 ± 0.64 | 2.22 ± 0.44 |
| 3.0 | 3.83 ± 0.99 | 2.84 ± 0.68 | 2.18 ± 0.47 |
| 3.2 | 3.93 ± 1.07 | 3.00 ± 0.74 | 2.16 ± 0.52 |
| 3.4 | 3.97 ± 1.12 | 3.16 ± 0.77 | 2.19 ± 0.55 |
| 3.6 | 4.05 ± 1.16 | 3.29 ± 0.81 | 2.26 ± 0.59 |
| 3.8 | 4.16 ± 1.19 | 3.38 ± 0.86 | 2.33 ± 0.62 |
| 4.0 | 4.20 ± 1.24 | 3.47 ± 0.92 | 2.43 ± 0.66 |

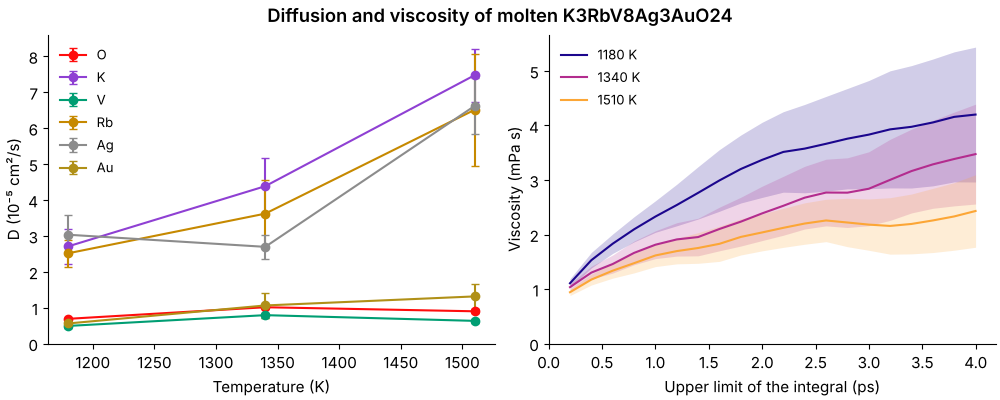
Each element's diffusion coefficient in molten K3RbV8Ag3AuO24 against temperature (left), and the Green–Kubo integral of its shear stress with its standard error (right). Its noise grows with the limit, so a viscosity is read from the first stretch that rises by under 15%, if there is one, and leaves out any later drift.

Noise grows with the limit, so the value taken is the mean over the first stretch, from 0.6, 1, 1.4 or 2 ps to twice that, in which the integral rises by under 15%. Half that stretch's change is added to its error in quadrature. Failing such a stretch the last is used, and gives only a lower limit if the rise is larger than the error. At 1180 K it is 3.82 ± 1.07 mPa s, from 2 to 4 ps. At 1340 K it is over 2.93 ± 0.88 mPa s, from 2 to 4 ps. At 1510 K it is 2.22 ± 0.52 mPa s, from 2 to 4 ps.

## Ion migration in K3RbV8Ag3AuO24, polymorph F1

Barriers to a vacancy's hops by the climbing-image nudged elastic band, and its diffusion by molecular dynamics, in a learned interatomic potential that is given the cell's charge. It asks whether any ion moves easily enough to conduct. Only single vacancies are followed. Interstitials, the cost of making a vacancy, its trapping by dopants, grain boundaries and electronic conduction are left out, and the nuclei are classical. Runs with vacancies were made only for Ag, which needn't be the most mobile ion. No barrier was checked in DFT.

Polymorph F1 has several orderings. Only F1-1 was run, and it stands for orderings that have 91% of the weight at 300 K. No run is long enough for the orderings to come to equilibrium, so each keeps the one that it began with unless atoms are seen to move.

### The cell

The hops below are between the numbered atoms of the cell as the potential relaxed it.

Relaxed again in the learned potential, the cell has 40 atoms, with a = 7.330, b = 7.330 and c = 11.530 Å, α = 97.6°, β = 97.6° and γ = 85.6°. Its volume is 15.184 Å³ per atom, 2.3% more than in r²SCAN+rVV10. This is the smallest cell with its shortest edges, and all directions below refer to it.

(This table is printed above, under “Molecular dynamics of K3RbV8Ag3AuO24, polymorph F1”.)

Hops of up to 6.5 Å don't join the Rb sites into any path across the crystal. Longer ones weren't tried.

With no vacancies put in, no diffusion of Rb through the framework was resolved in 40 ps at up to 1025 K.

Hops of up to 6.5 Å don't join the Au sites into any path across the crystal. Longer ones weren't tried.

With no vacancies put in, no diffusion of Au through the framework was resolved in 40 ps at up to 1025 K.

### Hops of an Ag vacancy

Taking out one Ag ion leaves a cell of charge -1, by the nominal charges, and that was given to the potential. The box was 2×2×1 cells, with 160 sites and a width of 11.3 Å. All energies are differences at one charge. In C2 the cell's 3 Ag sites are of 2 kinds, with 4 distinct hops of up to 6.5 Å. All were calculated. A longer hop, or a way through another element's sites, can be easier, so the barriers below are upper bounds in that respect.

For each hop both ends were relaxed, and a band of seven images between them was relaxed with its highest image climbing to the saddle, until no nudged force was over 0.03 eV/Å. Each band follows, with the moving ion's fractional coordinates. Energies are measured from the lowest point of all the bands, which is the vacancy's lowest form and can lie between two sites. A band can settle on a ridge or fail to converge, so those that failed, and those within 0.25 eV of the highest crossing, were tried twice more from other starts. The lowest is kept.

Hop 1 takes the ion from the site of atom 39 in cell [−1 1 0] to that of atom 38. At the highest image its neighbours are O at 2.11, O at 2.11, O at 2.67, O at 2.71, O at 3.26, O at 3.29 Å. The tries that converged had saddles at 0.338, 0.341 and 0.327 eV.

| Path (Å) | x | y | z | Energy (eV) |
| --- | --- | --- | --- | --- |
| 0.00 | -0.083 | 1.084 | 0.993 | 0.094 |
| 0.54 | -0.063 | 1.084 | 0.975 | 0.114 |
| 1.08 | -0.040 | 1.072 | 0.945 | 0.217 |
| 1.60 | -0.013 | 1.042 | 0.911 | 0.321 |
| 2.11 | 0.013 | 1.007 | 0.879 | 0.327 |
| 2.69 | 0.043 | 0.971 | 0.841 | 0.291 |
| 3.26 | 0.072 | 0.942 | 0.803 | 0.154 |
| 3.83 | 0.094 | 0.931 | 0.769 | 0.032 |
| 4.39 | 0.105 | 0.931 | 0.746 | 0.000 |

Hop 2 takes the ion from the site of atom 38 in cell [0 0 0] to that of atom 37. At the highest image its neighbours are O at 2.16, O at 2.17, Au at 2.59, O at 2.62, O at 2.63, O at 3.13 Å. The tries that converged had saddles at 1.218, 1.248 and 1.229 eV.

| Path (Å) | x | y | z | Energy (eV) |
| --- | --- | --- | --- | --- |
| 0.00 | 0.106 | 0.928 | 0.738 | 0.094 |
| 0.98 | 0.084 | 0.961 | 0.691 | 0.249 |
| 1.95 | 0.023 | 1.005 | 0.634 | 0.535 |
| 2.93 | 0.008 | 1.021 | 0.575 | 0.929 |
| 3.90 | -0.018 | 1.014 | 0.501 | 1.218 |
| 4.92 | -0.023 | 0.989 | 0.424 | 0.918 |
| 5.93 | -0.005 | 0.975 | 0.365 | 0.522 |
| 6.91 | 0.040 | 0.914 | 0.307 | 0.232 |
| 7.88 | 0.072 | 0.895 | 0.262 | 0.093 |

Hop 3 takes the ion from the site of atom 38 in cell [0 0 −1] to that of atom 37. At the highest image its neighbours are O at 2.17, O at 2.17, O at 2.47, O at 2.51, Ag at 2.64, K at 3.14 Å.

| Path (Å) | x | y | z | Energy (eV) |
| --- | --- | --- | --- | --- |
| 0.00 | 0.106 | 0.928 | -0.262 | 0.096 |
| 1.14 | 0.083 | 0.923 | -0.215 | 0.352 |
| 2.29 | 0.051 | 0.933 | -0.149 | 1.175 |
| 3.43 | 0.026 | 0.962 | -0.083 | 1.971 |
| 4.56 | 0.019 | 0.991 | 0.001 | 2.398 |
| 5.71 | 0.049 | 0.982 | 0.083 | 1.980 |
| 6.86 | 0.082 | 0.955 | 0.149 | 1.181 |
| 8.00 | 0.081 | 0.921 | 0.215 | 0.347 |
| 9.15 | 0.072 | 0.895 | 0.262 | 0.092 |

Hop 4 takes the ion from the site of atom 39 in cell [−1 0 −1] to that of atom 37. At the highest image its neighbours are O at 2.26, O at 2.29, O at 2.32, O at 2.50, V at 2.76, V at 2.77 Å. The tries that converged had saddles at 1.878, 2.115 and 1.884 eV.

| Path (Å) | x | y | z | Energy (eV) |
| --- | --- | --- | --- | --- |
| 0.00 | -0.086 | 0.086 | -0.003 | 0.095 |
| 1.19 | -0.044 | 0.122 | -0.011 | 0.276 |
| 2.37 | 0.025 | 0.235 | -0.008 | 0.984 |
| 3.55 | 0.073 | 0.375 | 0.021 | 1.725 |
| 4.72 | 0.108 | 0.496 | 0.059 | 1.878 |
| 5.91 | 0.136 | 0.610 | 0.124 | 1.575 |
| 7.11 | 0.112 | 0.737 | 0.183 | 0.879 |
| 8.31 | 0.074 | 0.846 | 0.235 | 0.189 |
| 9.52 | 0.070 | 0.894 | 0.265 | 0.000 |

A hop's forward barrier is its saddle less its start, and its backward one the saddle less its end. The last column is the furthest that any other atom ends from where it began, which is large when the hop rearranges its surroundings.

| Hop | Length (Å) | Start (eV) | Saddle (eV) | End (eV) | Forward (eV) | Back (eV) | Steps | Others move (Å) |
| --- | --- | --- | --- | --- | --- | --- | --- | --- |
| 1 | 3.53 | 0.094 | 0.327 | 0.000 | 0.233 | 0.327 | 86 | 0.20 |
| 2 | 5.42 | 0.094 | 1.218 | 0.093 | 1.124 | 1.125 | 132 | 0.41 |
| 3 | 6.13 | 0.096 | 2.398 | 0.092 | 2.303 | 2.306 | 180 | 0.40 |
| 4 | 6.40 | 0.095 | 1.878 | 0.000 | 1.783 | 1.878 | 138 | 0.23 |

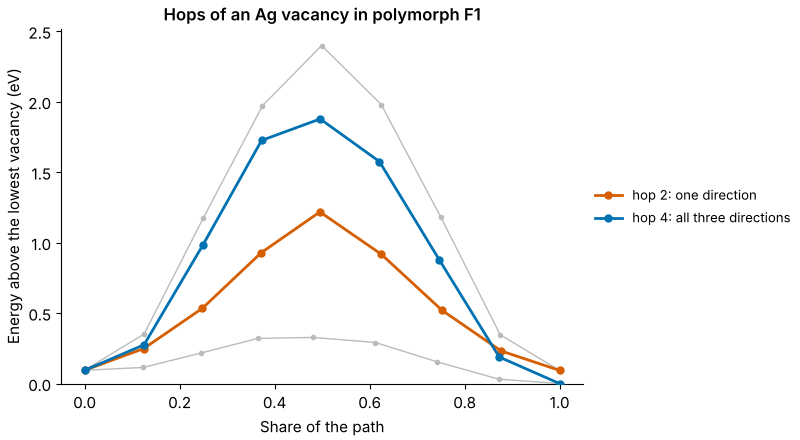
The energy along 4 hops of an Ag vacancy in polymorph F1, with a point for each image of the band. The coloured ones are those that first open a way across the crystal.

The ends also give a vacancy's energy on each kind of site. Where the lowest and highest differ, the vacancy can relax in more than one way.

| Atoms | Lowest end (eV) | Highest end (eV) |
| --- | --- | --- |
| 39 | 0.000 | 0.000 |
| 37 and 38 | 0.092 | 0.096 |

An easy hop may only rattle a vacancy between two sites. So the hops and their copies under the symmetry were added in order of their saddles, until they joined a site to its own image in another cell. That saddle, measured from the lowest vacancy, is the barrier to crossing the crystal.

| Crosses | Barrier (eV) | Set by hop |
| --- | --- | --- |
| along [0 0 1] | 1.218 | 2 |
| in all three directions | 1.878 | 4 |

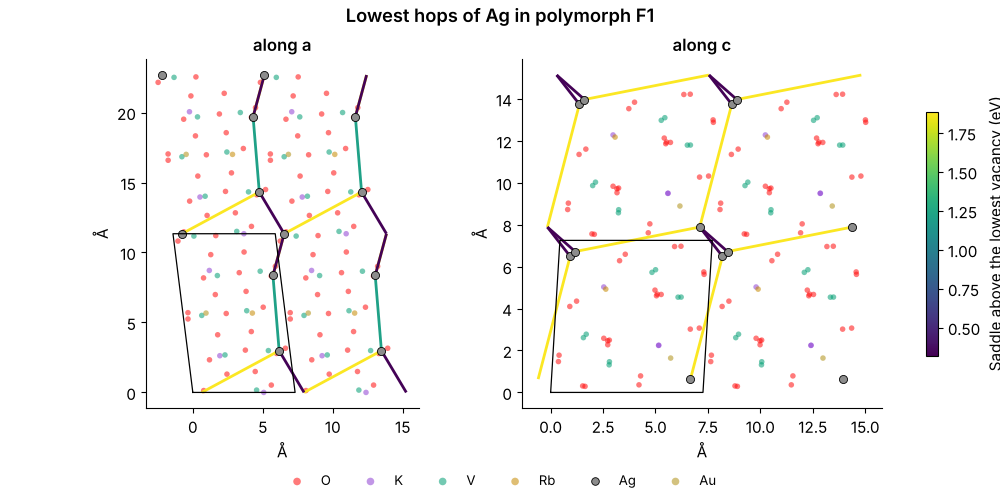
The Ag sites of polymorph F1 (outlined) and the hops between them whose saddles lie at most 1.88 eV above the lowest vacancy, drawn as straight lines and coloured by that height. They cross the crystal in all three directions. The black outline is the smallest cell (a, b, c = 7.33, 7.33, 11.53 Å; α, β, γ = 98°, 98°, 86°), whose axes needn't be the conventional cell's. Hops that overlap in projection may lie at different depths.

A vacancy's strain and charge reach its images, so the limiting hops were found again in 3×3×2 cells (720 sites, 21.8 Å wide). The largest of the changes in a hop's forward barrier, its backward barrier and its saddle's height above the band's lowest point is taken as the error, or 0.01 eV if it's less.

| Hop | The band's energies in the larger box (eV) | Forward and back there (eV) | In the first box (eV) |
| --- | --- | --- | --- |
| 2 | 0.000, 0.069, 0.371, 0.670, 1.090, 1.290, 0.816, 0.275, 0.003 | 1.290, 1.287 | 1.124, 1.125 |
| 4 | 0.000, 0.151, 0.972, 1.862, 2.271, 1.885, 1.008, -0.009, -0.208 | 2.271, 2.480 | 1.783, 1.878 |

In hop 4 the difference between the ends, or the band's dip below its start, changes by over 0.1 eV, so the vacancy relaxed differently in the larger box.

An Ag vacancy crosses the crystal along [0 0 1] over 1.22 ± 0.17 eV and in all three directions over 1.88 ± 0.60 eV. The error is the change in the limiting hop's own barrier in a larger box,
  though a way in more directions may need an earlier row's hop too, and share its error. It leaves out any change in that hop's height above the lowest vacancy, and the potential's own error.

With no vacancies put in, no diffusion of Ag through the framework was resolved in 40 ps at up to 1025 K.

### Hops of an O vacancy

Taking out one O ion leaves a cell of charge +2, by the nominal charges, and that was given to the potential. The box was 2×2×1 cells, with 160 sites and a width of 11.3 Å. All energies are differences at one charge. In C2 the cell's 24 O sites are of 12 kinds, with 282 distinct hops of up to 6.5 Å. The shortest, and any others needed to join the sites, were calculated, 48 in all. A longer hop, or a way through another element's sites, can be easier, so the barriers below are upper bounds in that respect.

For each hop both ends were relaxed, and a band of seven images between them was relaxed with its highest image climbing to the saddle, until no nudged force was over 0.03 eV/Å. Each band follows, with the moving ion's fractional coordinates. Energies are measured from the lowest point of all the bands, which is the vacancy's lowest form and can lie between two sites. A band can settle on a ridge or fail to converge, so those that failed, and those within 0.25 eV of the highest crossing, were tried twice more from other starts. The lowest is kept.

In hops 1, 10 and 46 the ends merged: once they were relaxed, no atom differed by 0.5 Å between them. There is then no real hop, since the two sites share one split vacancy, and such a pair counts as joined.

Hop 2 takes the ion from the site of atom 24 in cell [0 0 0] to that of atom 17. At the highest image its neighbours are V at 1.61, O at 2.61, O at 2.64, Ag at 2.75, O at 2.75, O at 3.00 Å. The tries that converged had saddles at 1.664 and 2.182 eV.

| Path (Å) | x | y | z | Energy (eV) |
| --- | --- | --- | --- | --- |
| 0.00 | 0.386 | 0.824 | 0.725 | 0.527 |
| 0.93 | 0.396 | 0.859 | 0.720 | 0.674 |
| 1.85 | 0.426 | 0.889 | 0.729 | 1.166 |
| 2.78 | 0.472 | 0.920 | 0.739 | 1.664 |
| 4.88 | 0.646 | 0.940 | 0.769 | 1.144 |
| 6.99 | 0.798 | 0.936 | 0.784 | 0.128 |
| 9.11 | 0.851 | 0.946 | 0.798 | 0.309 |
| 11.22 | 0.870 | 0.940 | 0.813 | 0.846 |
| 13.32 | 0.865 | 0.922 | 0.824 | 0.714 |

Hop 3 takes the ion from the site of atom 22 in cell [0 0 1] to that of atom 16. At the highest image its neighbours are V at 1.63, Ag at 2.27, Ag at 2.50, O at 2.54, O at 2.63, O at 2.76 Å. The tries that converged had saddles at 1.608, 1.620 and 1.616 eV.

| Path (Å) | x | y | z | Energy (eV) |
| --- | --- | --- | --- | --- |
| 0.00 | 0.950 | 0.831 | 1.082 | 0.716 |
| 0.81 | 0.945 | 0.834 | 1.083 | 0.767 |
| 1.63 | 0.939 | 0.845 | 1.082 | 0.922 |
| 2.47 | 0.940 | 0.857 | 1.080 | 1.217 |
| 3.30 | 0.958 | 0.862 | 1.073 | 1.608 |
| 4.20 | 0.954 | 0.839 | 1.075 | 0.935 |
| 5.09 | 0.948 | 0.821 | 1.068 | 0.415 |
| 5.98 | 0.939 | 0.809 | 1.057 | 0.138 |
| 6.87 | 0.928 | 0.800 | 1.043 | 0.075 |

Hop 4 takes the ion from the site of atom 21 in cell [0 0 0] to that of atom 15. At the highest image its neighbours are V at 1.59, O at 2.57, O at 2.65, O at 2.76, V at 3.09, O at 3.12 Å.

| Path (Å) | x | y | z | Energy (eV) |
| --- | --- | --- | --- | --- |
| 0.00 | 0.133 | 0.117 | 0.666 | 0.805 |
| 1.74 | 0.127 | 0.100 | 0.679 | 0.870 |
| 3.49 | 0.073 | 0.135 | 0.682 | 0.470 |
| 5.23 | 0.078 | 0.196 | 0.720 | 0.154 |
| 6.96 | 0.075 | 0.305 | 0.739 | 0.683 |
| 8.67 | 0.078 | 0.470 | 0.758 | 1.994 |
| 9.74 | 0.117 | 0.547 | 0.763 | 1.347 |
| 10.82 | 0.171 | 0.599 | 0.760 | 0.593 |
| 11.89 | 0.198 | 0.618 | 0.750 | 0.423 |

Hop 5 takes the ion from the site of atom 12 in cell [0 0 0] to that of atom 1. At the highest image its neighbours are V at 1.67, V at 2.32, O at 2.58, O at 2.63, O at 2.72, K at 2.90 Å. The tries that converged had saddles at 1.007, 1.005 and 1.007 eV.

| Path (Å) | x | y | z | Energy (eV) |
| --- | --- | --- | --- | --- |
| 0.00 | 0.385 | 0.807 | 0.254 | 0.425 |
| 0.85 | 0.389 | 0.812 | 0.250 | 0.437 |
| 1.70 | 0.395 | 0.821 | 0.246 | 0.311 |
| 2.56 | 0.407 | 0.848 | 0.242 | 0.190 |
| 3.41 | 0.449 | 0.846 | 0.218 | 0.545 |
| 4.25 | 0.504 | 0.841 | 0.192 | 1.005 |
| 5.04 | 0.555 | 0.830 | 0.184 | 0.876 |
| 5.84 | 0.583 | 0.801 | 0.180 | 0.820 |
| 6.63 | 0.603 | 0.769 | 0.175 | 0.807 |

Hop 6 takes the ion from the site of atom 13 in cell [0 0 0] to that of atom 7. At the highest image its neighbours are V at 1.69, V at 1.98, O at 2.45, O at 2.61, O at 2.62, O at 2.90 Å.

| Path (Å) | x | y | z | Energy (eV) |
| --- | --- | --- | --- | --- |
| 0.00 | 0.695 | 0.620 | 0.640 | 1.332 |
| 1.28 | 0.761 | 0.629 | 0.630 | 1.576 |
| 2.55 | 0.840 | 0.644 | 0.617 | 2.194 |
| 3.83 | 0.909 | 0.655 | 0.599 | 2.648 |
| 5.10 | 0.943 | 0.704 | 0.585 | 1.785 |
| 6.38 | 0.958 | 0.774 | 0.551 | 0.765 |
| 7.65 | 0.965 | 0.771 | 0.541 | 1.498 |
| 8.91 | 0.976 | 0.763 | 0.528 | 0.589 |
| 10.15 | 0.983 | 0.777 | 0.519 | 0.273 |

Hop 7 takes the ion from the site of atom 23 in cell [0 0 0] to that of atom 14. At the highest image its neighbours are V at 1.65, K at 2.63, O at 2.64, V at 2.73, O at 2.80, O at 2.89 Å. The tries that converged had saddles at 1.459, 1.604 and 1.633 eV.

| Path (Å) | x | y | z | Energy (eV) |
| --- | --- | --- | --- | --- |
| 0.00 | 0.572 | 0.111 | -0.001 | 0.955 |
| 0.66 | 0.537 | 0.129 | 0.014 | 1.023 |
| 1.33 | 0.492 | 0.158 | 0.032 | 1.181 |
| 1.99 | 0.447 | 0.193 | 0.050 | 1.352 |
| 2.65 | 0.402 | 0.225 | 0.066 | 1.459 |
| 3.54 | 0.369 | 0.256 | 0.080 | 1.272 |
| 4.43 | 0.369 | 0.258 | 0.084 | 1.049 |
| 5.32 | 0.386 | 0.241 | 0.086 | 0.802 |
| 6.20 | 0.408 | 0.218 | 0.089 | 0.714 |

Hop 8 takes the ion from the site of atom 24 in cell [0 0 0] to that of atom 13. At the highest image its neighbours are V at 1.73, V at 1.87, O at 2.71, O at 2.80, O at 2.83, Rb at 2.90 Å. The tries that converged had saddles at 1.270 and 1.280 eV.

| Path (Å) | x | y | z | Energy (eV) |
| --- | --- | --- | --- | --- |
| 0.00 | 0.698 | 0.642 | 0.635 | 0.274 |
| 1.43 | 0.715 | 0.636 | 0.629 | 0.316 |
| 2.87 | 0.712 | 0.642 | 0.619 | 0.022 |
| 4.30 | 0.693 | 0.669 | 0.626 | 0.127 |
| 5.71 | 0.683 | 0.696 | 0.635 | 0.618 |
| 7.10 | 0.671 | 0.726 | 0.645 | 1.270 |
| 8.24 | 0.664 | 0.722 | 0.646 | 0.922 |
| 9.37 | 0.654 | 0.720 | 0.648 | 0.726 |
| 10.49 | 0.645 | 0.722 | 0.653 | 0.714 |

Hop 9 takes the ion from the site of atom 7 in cell [0 0 0] to that of atom 3. At the highest image its neighbours are V at 1.71, V at 1.95, O at 2.61, O at 2.79, O at 2.90, K at 2.99 Å.

| Path (Å) | x | y | z | Energy (eV) |
| --- | --- | --- | --- | --- |
| 0.00 | 0.920 | 0.786 | 0.538 | 1.004 |
| 1.47 | 0.861 | 0.743 | 0.487 | 1.108 |
| 2.95 | 0.791 | 0.719 | 0.445 | 0.989 |
| 4.44 | 0.799 | 0.711 | 0.438 | 0.686 |
| 5.92 | 0.748 | 0.662 | 0.433 | 1.004 |
| 7.38 | 0.694 | 0.609 | 0.418 | 2.105 |
| 8.12 | 0.670 | 0.595 | 0.404 | 1.648 |
| 8.84 | 0.661 | 0.585 | 0.396 | 1.395 |
| 9.55 | 0.666 | 0.582 | 0.392 | 1.331 |

Hop 12 takes the ion from the site of atom 24 in cell [0 0 0] to that of atom 19. At the highest image its neighbours are V at 1.63, O at 2.57, O at 2.59, O at 2.68, K at 2.87, K at 2.91 Å. The tries that converged had saddles at 1.706 and 1.622 eV.

| Path (Å) | x | y | z | Energy (eV) |
| --- | --- | --- | --- | --- |
| 0.00 | 0.424 | 0.971 | 0.693 | 0.945 |
| 2.77 | 0.455 | 0.892 | 0.750 | 1.159 |
| 5.55 | 0.566 | 0.749 | 0.830 | 0.538 |
| 8.33 | 0.650 | 0.703 | 0.822 | 0.484 |
| 11.13 | 0.475 | 0.873 | 0.729 | 0.728 |
| 13.93 | 0.448 | 0.890 | 0.744 | 0.532 |
| 16.72 | 0.524 | 0.754 | 0.814 | 1.622 |
| 18.85 | 0.648 | 0.695 | 0.888 | 1.165 |
| 20.98 | 0.679 | 0.649 | 0.889 | 0.712 |

Hop 13 takes the ion from the site of atom 19 in cell [0 0 0] to that of atom 17. At the highest image its neighbours are V at 1.75, V at 1.87, O at 2.65, O at 2.68, O at 2.69, O at 2.81 Å.

| Path (Å) | x | y | z | Energy (eV) |
| --- | --- | --- | --- | --- |
| 0.00 | 0.619 | 0.648 | 0.884 | 0.526 |
| 1.32 | 0.630 | 0.663 | 0.871 | 0.764 |
| 2.63 | 0.667 | 0.700 | 0.853 | 1.315 |
| 3.92 | 0.726 | 0.745 | 0.836 | 1.620 |
| 5.24 | 0.747 | 0.798 | 0.824 | 1.394 |
| 6.54 | 0.766 | 0.857 | 0.813 | 1.120 |
| 7.81 | 0.783 | 0.932 | 0.791 | 0.767 |
| 9.06 | 0.788 | 0.963 | 0.782 | 0.302 |
| 10.30 | 0.796 | 0.966 | 0.788 | 0.069 |

Hop 14 takes the ion from the site of atom 17 in cell [0 0 0] to that of atom 13. At the highest image its neighbours are V at 1.64, Ag at 2.26, V at 2.47, O at 2.52, O at 2.77, O at 2.77 Å. The tries that converged had saddles at 1.352 and 1.357 eV.

| Path (Å) | x | y | z | Energy (eV) |
| --- | --- | --- | --- | --- |
| 0.00 | 0.826 | 0.942 | 0.788 | 0.000 |
| 1.45 | 0.843 | 0.943 | 0.799 | 0.199 |
| 2.91 | 0.858 | 0.948 | 0.818 | 0.849 |
| 4.37 | 0.864 | 0.932 | 0.820 | 0.734 |
| 5.82 | 0.875 | 0.899 | 0.816 | 0.800 |
| 7.26 | 0.845 | 0.872 | 0.750 | 1.352 |
| 8.41 | 0.797 | 0.857 | 0.709 | 0.848 |
| 9.56 | 0.752 | 0.813 | 0.687 | 0.582 |
| 10.69 | 0.732 | 0.764 | 0.677 | 0.525 |

Hop 15 takes the ion from the site of atom 18 in cell [0 0 −1] to that of atom 14. At the highest image its neighbours are V at 1.68, Ag at 2.51, V at 2.53, O at 2.61, O at 2.65, O at 2.91 Å. The tries that converged had saddles at 1.669, 1.314 and 1.670 eV.

| Path (Å) | x | y | z | Energy (eV) |
| --- | --- | --- | --- | --- |
| 0.00 | 0.212 | 0.062 | -0.045 | 0.947 |
| 0.54 | 0.226 | 0.079 | -0.027 | 0.994 |
| 1.08 | 0.241 | 0.101 | -0.006 | 1.100 |
| 1.62 | 0.254 | 0.128 | 0.014 | 1.238 |
| 2.16 | 0.265 | 0.159 | 0.034 | 1.314 |
| 2.91 | 0.276 | 0.193 | 0.051 | 1.181 |
| 3.65 | 0.279 | 0.202 | 0.056 | 0.902 |
| 4.37 | 0.280 | 0.188 | 0.056 | 0.665 |
| 5.08 | 0.281 | 0.170 | 0.056 | 0.595 |

Hop 17 takes the ion from the site of atom 10 in cell [0 0 0] to that of atom 3. At the highest image its neighbours are V at 1.72, V at 1.93, O at 2.62, O at 2.78, K at 2.81, O at 2.89 Å. The tries that converged had saddles at 1.586, 1.589 and 1.586 eV.

| Path (Å) | x | y | z | Energy (eV) |
| --- | --- | --- | --- | --- |
| 0.00 | 0.916 | 0.418 | 0.491 | 1.003 |
| 1.66 | 0.819 | 0.482 | 0.470 | 1.366 |
| 3.30 | 0.761 | 0.584 | 0.449 | 1.351 |
| 4.92 | 0.723 | 0.649 | 0.420 | 0.836 |
| 6.55 | 0.738 | 0.623 | 0.411 | 0.515 |
| 8.21 | 0.736 | 0.590 | 0.410 | 0.809 |
| 9.88 | 0.684 | 0.585 | 0.401 | 1.586 |
| 10.79 | 0.667 | 0.589 | 0.396 | 1.423 |
| 11.69 | 0.668 | 0.586 | 0.394 | 1.322 |

Hop 18 takes the ion from the site of atom 22 in cell [0 0 0] to that of atom 1. At the highest image its neighbours are V at 1.62, O at 2.60, O at 2.65, Ag at 2.79, O at 2.90, O at 3.08 Å.

| Path (Å) | x | y | z | Energy (eV) |
| --- | --- | --- | --- | --- |
| 0.00 | 0.978 | 0.775 | 0.030 | 0.427 |
| 1.70 | 0.997 | 0.787 | 0.029 | 0.633 |
| 3.38 | 0.997 | 0.785 | 0.039 | 0.623 |
| 5.06 | 0.993 | 0.754 | 0.029 | 0.314 |
| 6.74 | 0.968 | 0.781 | 0.030 | 0.838 |
| 8.42 | 0.931 | 0.813 | 0.069 | 1.543 |
| 10.11 | 0.793 | 0.737 | 0.091 | 1.630 |
| 12.49 | 0.672 | 0.716 | 0.111 | 1.113 |
| 14.86 | 0.620 | 0.672 | 0.116 | 0.075 |

Hop 19 takes the ion from the site of atom 20 in cell [0 0 −1] to that of atom 14. At the highest image its neighbours are V at 1.65, K at 2.57, O at 2.61, O at 2.74, O at 2.77, K at 2.85 Å.

| Path (Å) | x | y | z | Energy (eV) |
| --- | --- | --- | --- | --- |
| 0.00 | 0.371 | 0.340 | -0.154 | 0.953 |
| 1.10 | 0.381 | 0.326 | -0.145 | 1.538 |
| 2.19 | 0.426 | 0.326 | -0.086 | 1.616 |
| 3.27 | 0.410 | 0.338 | -0.055 | 1.866 |
| 4.35 | 0.366 | 0.359 | -0.017 | 2.194 |
| 5.44 | 0.333 | 0.362 | 0.037 | 1.930 |
| 6.52 | 0.308 | 0.358 | 0.075 | 1.007 |
| 7.58 | 0.296 | 0.365 | 0.084 | 0.580 |
| 8.64 | 0.285 | 0.374 | 0.091 | 0.429 |

Hop 20 takes the ion from the site of atom 3 in cell [0 0 0] to that of atom 1. At the highest image its neighbours are V at 1.68, V at 2.30, O at 2.53, K at 2.61, O at 2.67, O at 2.74 Å. The tries that converged had saddles at 1.670, 1.669 and 1.670 eV.

| Path (Å) | x | y | z | Energy (eV) |
| --- | --- | --- | --- | --- |
| 0.00 | 0.647 | 0.635 | 0.394 | 0.421 |
| 0.89 | 0.644 | 0.638 | 0.397 | 0.511 |
| 1.78 | 0.624 | 0.639 | 0.378 | 0.548 |
| 2.68 | 0.573 | 0.646 | 0.350 | 0.504 |
| 3.59 | 0.544 | 0.654 | 0.311 | 0.594 |
| 4.50 | 0.555 | 0.655 | 0.260 | 1.037 |
| 5.41 | 0.597 | 0.655 | 0.212 | 1.669 |
| 6.24 | 0.640 | 0.661 | 0.192 | 1.163 |
| 7.06 | 0.658 | 0.666 | 0.180 | 1.008 |

Hop 21 takes the ion from the site of atom 19 in cell [0 0 0] to that of atom 13. At the highest image its neighbours are V at 1.66, V at 2.34, O at 2.49, K at 2.63, O at 2.68, O at 2.80 Å.

| Path (Å) | x | y | z | Energy (eV) |
| --- | --- | --- | --- | --- |
| 0.00 | 0.703 | 0.636 | 0.863 | 0.000 |
| 1.64 | 0.715 | 0.640 | 0.880 | 0.289 |
| 3.29 | 0.733 | 0.651 | 0.905 | 1.081 |
| 4.95 | 0.716 | 0.659 | 0.913 | 0.853 |
| 6.60 | 0.771 | 0.654 | 0.856 | 1.179 |
| 8.26 | 0.781 | 0.644 | 0.761 | 2.142 |
| 9.27 | 0.745 | 0.642 | 0.718 | 1.674 |
| 10.28 | 0.691 | 0.657 | 0.686 | 1.021 |
| 11.29 | 0.674 | 0.669 | 0.673 | 0.947 |

Hop 22 takes the ion from the site of atom 13 in cell [0 0 0] to that of atom 3. At the highest image its neighbours are V at 1.64, Rb at 2.64, O at 2.68, O at 2.69, O at 2.77, V at 2.79 Å.

| Path (Å) | x | y | z | Energy (eV) |
| --- | --- | --- | --- | --- |
| 0.00 | 0.689 | 0.622 | 0.667 | 1.007 |
| 0.96 | 0.678 | 0.630 | 0.647 | 1.093 |
| 1.90 | 0.672 | 0.647 | 0.622 | 1.481 |
| 2.83 | 0.671 | 0.660 | 0.590 | 2.324 |
| 3.75 | 0.663 | 0.650 | 0.537 | 3.107 |
| 5.27 | 0.665 | 0.651 | 0.443 | 2.405 |
| 6.78 | 0.678 | 0.657 | 0.396 | 1.114 |
| 8.28 | 0.674 | 0.650 | 0.378 | 0.532 |
| 9.78 | 0.676 | 0.634 | 0.363 | 0.274 |

Hop 23 takes the ion from the site of atom 5 in cell [0 0 0] to that of atom 3. At the highest image its neighbours are V at 1.63, O at 2.56, O at 2.57, O at 2.61, K at 2.82, O at 2.84 Å.

| Path (Å) | x | y | z | Energy (eV) |
| --- | --- | --- | --- | --- |
| 0.00 | 0.745 | 1.015 | 0.222 | 1.009 |
| 2.10 | 0.750 | 1.009 | 0.250 | 1.321 |
| 4.21 | 0.750 | 0.989 | 0.277 | 0.344 |
| 6.29 | 0.747 | 0.870 | 0.304 | 0.812 |
| 8.35 | 0.699 | 0.737 | 0.342 | 1.612 |
| 9.46 | 0.661 | 0.687 | 0.368 | 1.290 |
| 10.58 | 0.634 | 0.655 | 0.379 | 0.777 |
| 11.70 | 0.646 | 0.642 | 0.395 | 0.565 |
| 12.83 | 0.643 | 0.631 | 0.393 | 0.421 |

Hop 25 takes the ion from the site of atom 7 in cell [−1 −1 0] to that of atom 6. At the highest image its neighbours are Au at 2.03, Ag at 2.55, Ag at 2.62, Rb at 2.90, O at 3.01, O at 3.02 Å.

| Path (Å) | x | y | z | Energy (eV) |
| --- | --- | --- | --- | --- |
| 0.00 | -0.053 | -0.195 | 0.532 | 1.330 |
| 1.02 | -0.048 | -0.178 | 0.525 | 1.642 |
| 2.04 | -0.048 | -0.149 | 0.522 | 1.925 |
| 3.05 | -0.019 | -0.079 | 0.505 | 5.613 |
| 4.06 | 0.026 | -0.016 | 0.498 | 6.720 |
| 5.03 | 0.087 | 0.026 | 0.492 | 5.375 |
| 6.02 | 0.151 | 0.049 | 0.477 | 1.895 |
| 7.02 | 0.179 | 0.048 | 0.475 | 1.644 |
| 8.01 | 0.195 | 0.053 | 0.469 | 1.332 |

Hop 26 takes the ion from the site of atom 11 in cell [0 1 0] to that of atom 5. At the highest image its neighbours are V at 1.72, Au at 1.98, V at 2.72, O at 2.76, O at 2.81, O at 2.94 Å. The tries that converged had saddles at 1.369, 1.368 and 1.366 eV.

| Path (Å) | x | y | z | Energy (eV) |
| --- | --- | --- | --- | --- |
| 0.00 | 0.599 | 1.023 | 0.419 | 0.421 |
| 0.46 | 0.607 | 1.024 | 0.410 | 0.446 |
| 0.93 | 0.616 | 1.023 | 0.401 | 0.510 |
| 1.41 | 0.628 | 1.023 | 0.389 | 0.635 |
| 1.92 | 0.641 | 1.022 | 0.374 | 0.873 |
| 2.44 | 0.664 | 1.013 | 0.356 | 1.218 |
| 2.98 | 0.702 | 0.992 | 0.338 | 1.366 |
| 3.32 | 0.726 | 0.979 | 0.331 | 1.341 |
| 3.65 | 0.745 | 0.968 | 0.325 | 1.323 |

Hop 27 takes the ion from the site of atom 8 in cell [1 1 0] to that of atom 5. At the highest image its neighbours are Ag at 2.13, Au at 2.21, K at 2.51, V at 2.77, V at 2.79, O at 2.81 Å.

| Path (Å) | x | y | z | Energy (eV) |
| --- | --- | --- | --- | --- |
| 0.00 | 1.037 | 1.180 | 0.210 | 0.423 |
| 1.00 | 1.018 | 1.183 | 0.218 | 0.520 |
| 1.98 | 0.993 | 1.188 | 0.232 | 0.858 |
| 2.97 | 0.950 | 1.185 | 0.253 | 1.702 |
| 3.96 | 0.872 | 1.117 | 0.275 | 4.439 |
| 5.00 | 0.816 | 1.040 | 0.272 | 2.410 |
| 6.04 | 0.801 | 1.002 | 0.269 | 1.092 |
| 7.09 | 0.794 | 0.976 | 0.271 | 0.658 |
| 8.13 | 0.787 | 0.959 | 0.271 | 0.526 |

Hop 28 takes the ion from the site of atom 15 in cell [1 0 0] to that of atom 7. At the highest image its neighbours are V at 1.67, V at 2.40, Ag at 2.52, O at 2.54, O at 2.66, O at 2.74 Å.

| Path (Å) | x | y | z | Energy (eV) |
| --- | --- | --- | --- | --- |
| 0.00 | 1.138 | 0.607 | 0.752 | 1.333 |
| 0.71 | 1.127 | 0.606 | 0.731 | 1.398 |
| 1.43 | 1.110 | 0.602 | 0.706 | 1.655 |
| 2.15 | 1.076 | 0.593 | 0.679 | 2.106 |
| 3.55 | 1.061 | 0.606 | 0.654 | 1.059 |
| 4.95 | 1.067 | 0.607 | 0.646 | 0.682 |
| 6.36 | 1.058 | 0.637 | 0.647 | 1.292 |
| 7.75 | 1.021 | 0.715 | 0.606 | 0.978 |
| 9.14 | 0.974 | 0.786 | 0.567 | 0.806 |

Hop 30 takes the ion from the site of atom 22 in cell [−1 0 0] to that of atom 9. At the highest image its neighbours are V at 1.69, Ag at 2.44, V at 2.48, O at 2.63, O at 2.64, O at 2.70 Å. The tries that converged had saddles at 1.660, 1.662 and 1.661 eV.

| Path (Å) | x | y | z | Energy (eV) |
| --- | --- | --- | --- | --- |
| 0.00 | -0.048 | 0.825 | 0.080 | 0.716 |
| 1.65 | 0.001 | 0.753 | 0.107 | 0.918 |
| 3.30 | 0.053 | 0.640 | 0.163 | 1.623 |
| 4.93 | 0.044 | 0.580 | 0.165 | 0.654 |
| 6.57 | 0.036 | 0.596 | 0.166 | 0.797 |
| 8.21 | 0.047 | 0.585 | 0.215 | 1.660 |
| 9.86 | 0.082 | 0.587 | 0.267 | 1.095 |
| 11.53 | 0.083 | 0.583 | 0.266 | 0.423 |
| 13.20 | 0.078 | 0.566 | 0.262 | 0.075 |

Hop 31 takes the ion from the site of atom 16 in cell [−1 0 −1] to that of atom 8. At the highest image its neighbours are V at 1.70, V at 2.22, Ag at 2.33, O at 2.48, O at 2.80, K at 2.82 Å. The tries that converged had saddles at 1.498, 1.499 and 1.498 eV.

| Path (Å) | x | y | z | Energy (eV) |
| --- | --- | --- | --- | --- |
| 0.00 | -0.037 | 0.389 | 0.112 | 0.526 |
| 0.69 | -0.032 | 0.384 | 0.115 | 0.594 |
| 1.39 | -0.033 | 0.364 | 0.112 | 1.101 |
| 2.13 | -0.030 | 0.328 | 0.115 | 1.498 |
| 2.80 | -0.013 | 0.283 | 0.135 | 1.302 |
| 3.48 | 0.012 | 0.233 | 0.157 | 0.979 |
| 4.17 | 0.035 | 0.194 | 0.172 | 0.808 |
| 4.86 | 0.055 | 0.163 | 0.178 | 0.734 |
| 5.56 | 0.073 | 0.141 | 0.180 | 0.715 |

Hop 32 takes the ion from the site of atom 22 in cell [−1 −1 1] to that of atom 18. At the highest image its neighbours are V at 1.83, V at 2.24, Ag at 2.27, K at 2.72, O at 2.77, O at 2.82 Å.

| Path (Å) | x | y | z | Energy (eV) |
| --- | --- | --- | --- | --- |
| 0.00 | -0.029 | -0.257 | 1.049 | 0.075 |
| 1.83 | -0.021 | -0.213 | 1.044 | 0.470 |
| 3.65 | -0.016 | -0.175 | 1.031 | 1.488 |
| 5.47 | 0.026 | -0.136 | 1.017 | 2.318 |
| 7.26 | 0.072 | -0.094 | 1.018 | 2.453 |
| 9.07 | 0.095 | -0.095 | 1.028 | 2.792 |
| 10.78 | 0.143 | -0.034 | 1.011 | 1.736 |
| 12.50 | 0.173 | 0.016 | 0.977 | 0.827 |
| 14.22 | 0.196 | 0.046 | 0.959 | 0.595 |

Hop 33 takes the ion from the site of atom 15 in cell [1 0 0] to that of atom 10. At the highest image its neighbours are V at 1.63, O at 2.58, Ag at 2.61, V at 2.68, O at 2.69, O at 2.78 Å. The tries that converged had saddles at 1.583, 1.584 and 1.583 eV.

| Path (Å) | x | y | z | Energy (eV) |
| --- | --- | --- | --- | --- |
| 0.00 | 1.146 | 0.607 | 0.759 | 1.321 |
| 0.63 | 1.136 | 0.596 | 0.758 | 1.361 |
| 1.25 | 1.110 | 0.582 | 0.745 | 1.483 |
| 1.88 | 1.077 | 0.565 | 0.723 | 1.583 |
| 3.35 | 1.052 | 0.546 | 0.661 | 0.922 |
| 4.83 | 1.058 | 0.549 | 0.625 | 0.534 |
| 6.33 | 1.028 | 0.501 | 0.615 | 0.690 |
| 7.84 | 0.971 | 0.414 | 0.594 | 0.817 |
| 9.32 | 0.967 | 0.417 | 0.579 | 0.808 |

Hop 34 takes the ion from the site of atom 11 in cell [0 1 0] to that of atom 7. At the highest image its neighbours are V at 1.72, Au at 2.02, O at 2.70, O at 2.86, O at 2.91, O at 2.94 Å.

| Path (Å) | x | y | z | Energy (eV) |
| --- | --- | --- | --- | --- |
| 0.00 | 0.589 | 1.054 | 0.504 | 1.330 |
| 2.22 | 0.587 | 1.050 | 0.506 | 0.592 |
| 4.46 | 0.620 | 1.009 | 0.515 | 0.446 |
| 6.70 | 0.684 | 1.000 | 0.523 | 0.525 |
| 8.94 | 0.858 | 0.900 | 0.536 | 1.243 |
| 11.16 | 0.945 | 0.834 | 0.538 | 0.623 |
| 13.40 | 0.961 | 0.793 | 0.531 | 0.388 |
| 15.63 | 0.943 | 0.811 | 0.528 | 0.639 |
| 17.85 | 0.936 | 0.788 | 0.532 | 1.322 |

Hop 37 takes the ion from the site of atom 22 in cell [0 0 0] to that of atom 5. At the highest image its neighbours are V at 1.68, Ag at 2.36, Ag at 2.43, O at 2.60, O at 2.71, O at 2.74 Å. The tries that converged had saddles at 1.513, 1.553 and 1.513 eV.

| Path (Å) | x | y | z | Energy (eV) |
| --- | --- | --- | --- | --- |
| 0.00 | 0.978 | 0.772 | 0.029 | 0.421 |
| 0.97 | 0.968 | 0.812 | 0.046 | 0.519 |
| 1.95 | 0.939 | 0.855 | 0.074 | 0.811 |
| 2.93 | 0.876 | 0.899 | 0.108 | 1.277 |
| 3.91 | 0.809 | 0.923 | 0.144 | 1.513 |
| 5.18 | 0.740 | 0.922 | 0.193 | 0.754 |
| 6.45 | 0.724 | 0.949 | 0.214 | 0.265 |
| 7.74 | 0.720 | 0.967 | 0.229 | 0.147 |
| 9.04 | 0.735 | 0.968 | 0.270 | 0.077 |

Hop 38 takes the ion from the site of atom 12 in cell [0 0 0] to that of atom 9. At the highest image its neighbours are V at 1.71, Ag at 2.29, V at 2.61, O at 2.74, O at 2.81, O at 2.82 Å. The tries that converged had saddles at 1.114, 1.116 and 1.130 eV.

| Path (Å) | x | y | z | Energy (eV) |
| --- | --- | --- | --- | --- |
| 0.00 | 0.371 | 0.829 | 0.250 | 0.715 |
| 2.29 | 0.304 | 0.674 | 0.241 | 0.970 |
| 4.59 | 0.285 | 0.650 | 0.248 | 0.588 |
| 6.90 | 0.333 | 0.701 | 0.266 | 0.575 |
| 9.21 | 0.303 | 0.679 | 0.278 | 1.114 |
| 9.87 | 0.265 | 0.657 | 0.272 | 1.069 |
| 10.53 | 0.224 | 0.634 | 0.267 | 0.951 |
| 11.18 | 0.183 | 0.611 | 0.263 | 0.841 |
| 11.82 | 0.149 | 0.593 | 0.263 | 0.806 |

Hop 39 takes the ion from the site of atom 16 in cell [−1 0 −1] to that of atom 14. At the highest image its neighbours are V at 1.67, V at 2.52, O at 2.56, O at 2.72, K at 2.72, O at 3.02 Å. The tries that converged had saddles at 1.575, 1.573 and 1.577 eV.

| Path (Å) | x | y | z | Energy (eV) |
| --- | --- | --- | --- | --- |
| 0.00 | 0.068 | 0.450 | 0.077 | 0.952 |
| 0.92 | 0.091 | 0.453 | 0.078 | 1.016 |
| 1.84 | 0.122 | 0.446 | 0.074 | 1.259 |
| 2.76 | 0.187 | 0.427 | 0.083 | 1.573 |
| 3.62 | 0.262 | 0.383 | 0.093 | 1.209 |
| 4.47 | 0.309 | 0.343 | 0.095 | 0.962 |
| 5.33 | 0.327 | 0.309 | 0.081 | 0.813 |
| 6.21 | 0.337 | 0.322 | 0.099 | 0.761 |
| 7.08 | 0.353 | 0.320 | 0.115 | 0.713 |

Hop 40 takes the ion from the site of atom 23 in cell [0 0 1] to that of atom 16. At the highest image its neighbours are V at 1.79, V at 2.00, Ag at 2.44, O at 2.66, O at 2.77, O at 2.80 Å. The tries that converged had saddles at 1.120, 1.130 and 1.122 eV.

| Path (Å) | x | y | z | Energy (eV) |
| --- | --- | --- | --- | --- |
| 0.00 | 0.618 | 0.171 | 1.002 | 0.716 |
| 1.60 | 0.674 | 0.269 | 1.013 | 0.973 |
| 3.21 | 0.717 | 0.332 | 1.016 | 1.120 |
| 4.63 | 0.713 | 0.333 | 1.009 | 0.725 |
| 6.06 | 0.682 | 0.305 | 0.999 | 0.572 |
| 7.47 | 0.663 | 0.282 | 0.988 | 0.905 |
| 8.86 | 0.675 | 0.293 | 0.983 | 1.096 |
| 10.24 | 0.745 | 0.335 | 0.989 | 0.912 |
| 11.62 | 0.829 | 0.383 | 0.998 | 0.718 |

Hop 42 takes the ion from the site of atom 15 in cell [1 0 0] to that of atom 13. At the highest image its neighbours are V at 1.83, V at 1.87, V at 2.52, O at 2.59, O at 2.67, O at 2.86 Å.

| Path (Å) | x | y | z | Energy (eV) |
| --- | --- | --- | --- | --- |
| 0.00 | 1.068 | 0.620 | 0.754 | 0.274 |
| 1.29 | 1.041 | 0.614 | 0.747 | 0.401 |
| 2.57 | 1.049 | 0.623 | 0.756 | 0.014 |
| 3.82 | 1.011 | 0.609 | 0.758 | 0.185 |
| 5.03 | 0.950 | 0.582 | 0.728 | 0.812 |
| 6.23 | 0.894 | 0.564 | 0.694 | 1.559 |
| 7.44 | 0.822 | 0.580 | 0.677 | 1.792 |
| 8.98 | 0.719 | 0.633 | 0.651 | 1.064 |
| 10.52 | 0.674 | 0.666 | 0.644 | 0.806 |

Hop 43 takes the ion from the site of atom 24 in cell [0 −1 0] to that of atom 20. At the highest image its neighbours are V at 1.67, V at 2.57, O at 2.57, K at 2.58, O at 2.71, O at 2.86 Å.

| Path (Å) | x | y | z | Energy (eV) |
| --- | --- | --- | --- | --- |
| 0.00 | 0.426 | -0.092 | 0.726 | 0.430 |
| 1.43 | 0.431 | -0.068 | 0.745 | 0.654 |
| 2.85 | 0.448 | -0.011 | 0.789 | 1.066 |
| 4.27 | 0.476 | 0.028 | 0.816 | 0.959 |
| 5.70 | 0.469 | 0.053 | 0.812 | 1.220 |
| 7.14 | 0.442 | 0.142 | 0.820 | 1.864 |
| 8.52 | 0.367 | 0.247 | 0.818 | 1.185 |
| 9.92 | 0.337 | 0.320 | 0.838 | 0.772 |
| 11.32 | 0.334 | 0.352 | 0.868 | 0.711 |

Hop 45 takes the ion from the site of atom 18 in cell [0 0 −1] to that of atom 8. At the highest image its neighbours are V at 1.75, V at 1.98, Ag at 2.42, O at 2.48, O at 2.62, O at 2.77 Å. The tries that converged had saddles at 1.657, 1.657 and 1.657 eV.

| Path (Å) | x | y | z | Energy (eV) |
| --- | --- | --- | --- | --- |
| 0.00 | 0.215 | 0.062 | -0.032 | 0.524 |
| 0.73 | 0.224 | 0.076 | 0.000 | 0.597 |
| 1.45 | 0.225 | 0.099 | 0.037 | 0.873 |
| 2.18 | 0.219 | 0.131 | 0.070 | 1.312 |
| 2.91 | 0.213 | 0.148 | 0.086 | 1.657 |
| 4.54 | 0.206 | 0.146 | 0.096 | 1.214 |
| 6.17 | 0.143 | 0.182 | 0.132 | 1.309 |
| 7.79 | 0.083 | 0.200 | 0.180 | 0.513 |
| 9.40 | 0.029 | 0.211 | 0.213 | 0.077 |

Hop 47 takes the ion from the site of atom 21 in cell [1 0 0] to that of atom 16. At the highest image its neighbours are V at 1.72, V at 2.39, O at 2.61, O at 2.63, O at 2.64, K at 2.77 Å.

| Path (Å) | x | y | z | Energy (eV) |
| --- | --- | --- | --- | --- |
| 0.00 | 1.028 | 0.256 | 0.728 | 0.716 |
| 0.98 | 1.025 | 0.267 | 0.746 | 0.778 |
| 1.97 | 1.010 | 0.302 | 0.773 | 1.113 |
| 2.98 | 0.993 | 0.365 | 0.813 | 1.674 |
| 4.00 | 0.988 | 0.436 | 0.857 | 2.047 |
| 5.16 | 0.965 | 0.450 | 0.911 | 1.798 |
| 6.32 | 0.943 | 0.433 | 0.948 | 1.108 |
| 7.50 | 0.924 | 0.424 | 0.966 | 0.586 |
| 8.69 | 0.900 | 0.412 | 0.979 | 0.424 |

Hop 48 takes the ion from the site of atom 18 in cell [1 1 0] to that of atom 17. At the highest image its neighbours are V at 1.85, Ag at 2.20, V at 2.33, Ag at 2.43, O at 2.69, O at 2.77 Å.

| Path (Å) | x | y | z | Energy (eV) |
| --- | --- | --- | --- | --- |
| 0.00 | 1.241 | 1.034 | 0.961 | 0.525 |
| 1.15 | 1.190 | 1.042 | 0.948 | 0.643 |
| 2.31 | 1.130 | 1.055 | 0.934 | 1.053 |
| 3.48 | 1.070 | 1.070 | 0.916 | 1.771 |
| 4.66 | 1.020 | 1.065 | 0.900 | 2.843 |
| 5.86 | 0.986 | 1.040 | 0.881 | 4.111 |
| 7.45 | 0.894 | 0.996 | 0.853 | 1.962 |
| 9.03 | 0.849 | 0.965 | 0.823 | 0.385 |
| 10.61 | 0.818 | 0.947 | 0.799 | 0.079 |

A hop's forward barrier is its saddle less its start, and its backward one the saddle less its end. The last column is the furthest that any other atom ends from where it began, which is large when the hop rearranges its surroundings.

| Hop | Length (Å) | Start (eV) | Saddle (eV) | End (eV) | Forward (eV) | Back (eV) | Steps | Others move (Å) |
| --- | --- | --- | --- | --- | --- | --- | --- | --- |
| 1 | 2.69 | 1.330 | ends merged | 1.322 |  |  |  | 0.16 |
| 2 | 2.70 | 0.527 | 1.664 | 0.714 | 1.138 | 0.950 | 324 | 0.77 |
| 3 | 2.71 | 0.716 | 1.608 | 0.075 | 0.893 | 1.533 | 130 | 1.59 |
| 4 | 2.71 | 0.805 | 1.994 | 0.423 | 1.188 | 1.571 | 358 | 0.88 |
| 5 | 2.77 | 0.425 | 1.005 | 0.807 | 0.581 | 0.198 | 200 | 1.87 |
| 6 | 2.78 | 1.332 | 2.648 | 0.273 | 1.317 | 2.376 | 353 | 2.77 |
| 7 | 2.78 | 0.955 | 1.459 | 0.714 | 0.503 | 0.744 | 108 | 1.83 |
| 8 | 2.80 | 0.274 | 1.270 | 0.714 | 0.996 | 0.556 | 283 | 1.79 |
| 9 | 2.80 | 1.004 | 2.105 | 1.331 | 1.101 | 0.775 | 209 | 1.25 |
| 10 | 2.81 | 0.424 | ends merged | 0.423 |  |  |  | 0.14 |
| 11 | 2.81 | did not converge |  |  |  |  |  |  |
| 12 | 2.84 | 0.945 | 1.622 | 0.712 | 0.677 | 0.910 | 336 | 1.07 |
| 13 | 2.84 | 0.526 | 1.620 | 0.069 | 1.094 | 1.551 | 145 | 2.83 |
| 14 | 2.85 | 0.000 | 1.352 | 0.525 | 1.352 | 0.827 | 174 | 2.83 |
| 15 | 2.86 | 0.947 | 1.314 | 0.595 | 0.367 | 0.719 | 93 | 1.84 |
| 16 | 2.86 | did not converge |  |  |  |  |  |  |
| 17 | 2.86 | 1.003 | 1.586 | 1.322 | 0.583 | 0.264 | 255 | 1.53 |
| 18 | 2.87 | 0.427 | 1.630 | 0.075 | 1.203 | 1.555 | 345 | 2.62 |
| 19 | 2.89 | 0.953 | 2.194 | 0.429 | 1.241 | 1.764 | 157 | 1.57 |
| 20 | 2.89 | 0.421 | 1.669 | 1.008 | 1.248 | 0.662 | 122 | 1.51 |
| 21 | 2.90 | 0.000 | 2.142 | 0.947 | 2.142 | 1.195 | 230 | 3.04 |
| 22 | 2.90 | 1.007 | 3.107 | 0.274 | 2.100 | 2.834 | 140 | 2.85 |
| 23 | 2.90 | 1.009 | 1.612 | 0.421 | 0.603 | 1.191 | 204 | 1.31 |
| 24 | 2.93 | did not converge |  |  |  |  |  |  |
| 25 | 2.97 | 1.330 | 6.720 | 1.332 | 5.390 | 5.388 | 104 | 1.01 |
| 26 | 3.02 | 0.421 | 1.366 | 1.323 | 0.944 | 0.043 | 75 | 1.38 |
| 27 | 3.10 | 0.423 | 4.439 | 0.526 | 4.016 | 3.913 | 129 | 1.45 |
| 28 | 3.12 | 1.333 | 2.106 | 0.806 | 0.773 | 1.300 | 179 | 1.38 |
| 29 | 3.14 | did not converge |  |  |  |  |  |  |
| 30 | 3.15 | 0.716 | 1.660 | 0.075 | 0.944 | 1.585 | 235 | 2.71 |
| 31 | 3.15 | 0.526 | 1.498 | 0.715 | 0.972 | 0.783 | 114 | 1.99 |
| 32 | 3.20 | 0.075 | 2.792 | 0.595 | 2.717 | 2.197 | 353 | 2.66 |
| 33 | 3.24 | 1.321 | 1.583 | 0.808 | 0.262 | 0.775 | 245 | 1.50 |
| 34 | 3.25 | 1.330 | 1.330 | 1.322 | 0.000 | 0.008 | 383 | 1.43 |
| 35 | 3.25 | did not converge |  |  |  |  |  |  |
| 36 | 3.30 | did not converge |  |  |  |  |  |  |
| 37 | 3.32 | 0.421 | 1.513 | 0.077 | 1.092 | 1.436 | 183 | 2.66 |
| 38 | 3.33 | 0.715 | 1.114 | 0.806 | 0.399 | 0.307 | 191 | 1.90 |
| 39 | 3.35 | 0.952 | 1.573 | 0.713 | 0.621 | 0.860 | 142 | 1.85 |
| 40 | 3.37 | 0.716 | 1.120 | 0.718 | 0.404 | 0.402 | 169 | 1.50 |
| 41 | 3.38 | did not converge |  |  |  |  |  |  |
| 42 | 3.39 | 0.274 | 1.792 | 0.806 | 1.517 | 0.986 | 260 | 3.04 |
| 43 | 3.39 | 0.430 | 1.864 | 0.711 | 1.434 | 1.153 | 178 | 1.61 |
| 44 | 3.40 | did not converge |  |  |  |  |  |  |
| 45 | 3.40 | 0.524 | 1.657 | 0.077 | 1.133 | 1.580 | 273 | 2.80 |
| 46 | 3.42 | 0.712 | ends merged | 0.714 |  |  |  | 0.07 |
| 47 | 3.45 | 0.716 | 2.047 | 0.424 | 1.331 | 1.623 | 195 | 1.55 |
| 48 | 3.46 | 0.525 | 4.111 | 0.079 | 3.586 | 4.033 | 229 | 2.95 |

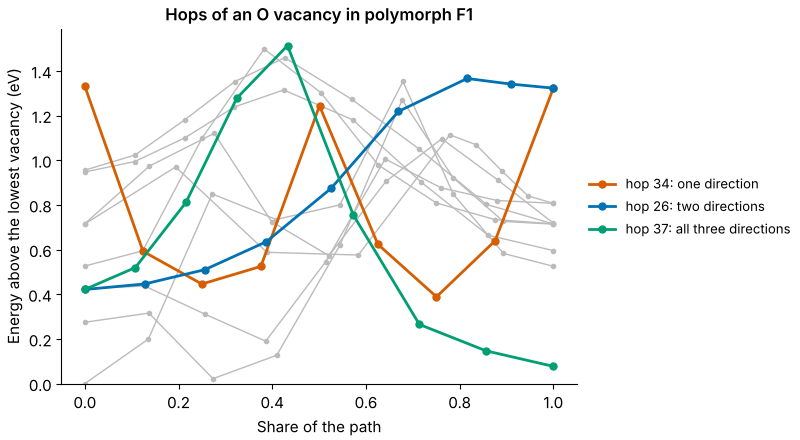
The energy along the ten lowest hops of an O vacancy in polymorph F1, and 1 more that opens a way across, with a point for each image of the band. Those whose ends merged are left out. The coloured ones are those that first open a way across the crystal.

The ends also give a vacancy's energy on each kind of site. Where the lowest and highest differ, the vacancy can relax in more than one way.

| Atoms | Lowest end (eV) | Highest end (eV) |
| --- | --- | --- |
| 4 and 13 | 0.000 | 0.274 |
| 14 and 19 | 0.069 | 0.955 |
| 18 and 22 | 0.075 | 0.595 |
| 1 and 20 | 0.421 | 0.430 |
| 5 and 21 | 0.421 | 0.424 |
| 8 and 17 | 0.524 | 0.527 |
| 9 and 24 | 0.711 | 0.716 |
| 16 and 23 | 0.712 | 0.718 |
| 12 and 15 | 0.805 | 0.808 |
| 2 and 3 | 1.003 | 1.009 |
| 10 and 11 | 1.321 | 1.323 |
| 6 and 7 | 1.330 | 1.333 |

An easy hop may only rattle a vacancy between two sites. So the hops and their copies under the symmetry were added in order of their saddles, until they joined a site to its own image in another cell. That saddle, measured from the lowest vacancy, is the barrier to crossing the crystal.

| Crosses | Barrier (eV) | Set by hop |
| --- | --- | --- |
| along [1 −1 0] | 1.330 | 34 |
| within the (1 1 −3) planes | 1.366 | 26 |
| in all three directions | 1.513 | 37 |

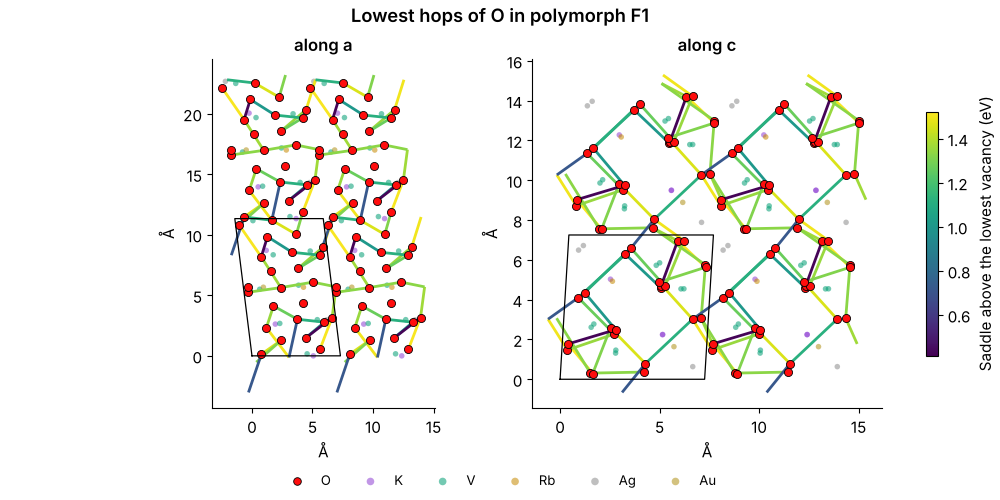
The O sites of polymorph F1 (outlined) and the hops between them whose saddles lie at most 1.51 eV above the lowest vacancy, drawn as straight lines and coloured by that height. They cross the crystal in all three directions. The black outline is the smallest cell (a, b, c = 7.33, 7.33, 11.53 Å; α, β, γ = 98°, 98°, 86°), whose axes needn't be the conventional cell's. Hops that overlap in projection may lie at different depths. Some lines join two sites that share one split vacancy.

A vacancy's strain and charge reach its images, so the limiting hops were found again in 3×3×2 cells (720 sites, 21.8 Å wide). The largest of the changes in a hop's forward barrier, its backward barrier and its saddle's height above the band's lowest point is taken as the error, or 0.01 eV if it's less.

| Hop | The band's energies in the larger box (eV) | Forward and back there (eV) | In the first box (eV) |
| --- | --- | --- | --- |
| 26 | 0.000, 0.025, 0.099, 0.237, 0.460, 0.750, 0.987, 1.026, 1.001 | 1.026, 0.025 | 0.944, 0.043 |
| 34 | 0.000, 0.035, 0.136, -0.682, -0.575, -0.765, -1.441, -1.152, -0.693 | 0.136, 0.829 | 0.000, 0.008 |
| 37 | 0.000, 0.074, 0.381, 0.864, 1.071, 0.164, 0.460, 0.449, 0.128 | 1.071, 0.943 | 1.092, 1.436 |

In hops 34, 26 and 37 the difference between the ends, or the band's dip below its start, changes by over 0.1 eV, so the vacancy relaxed differently in the larger box.

An O vacancy crosses the crystal along [1 −1 0] over 1.33 ± 0.82 eV, within the (1 1 −3) planes over 1.37 ± 0.08 eV and in all three directions over 1.51 ± 0.49 eV. The error is the change in the limiting hop's own barrier in a larger box,
  though a way in more directions may need an earlier row's hop too, and share its error. It leaves out any change in that hop's height above the lowest vacancy, and the potential's own error. Of the 48 bands, 8 did not converge and are left out, so an easier way may exist.

With no vacancies put in, no diffusion of O through the framework was resolved in 40 ps at up to 1025 K.

### Hops of a K vacancy

Taking out one K ion leaves a cell of charge -1, by the nominal charges, and that was given to the potential. The box was 2×2×1 cells, with 160 sites and a width of 11.3 Å. All energies are differences at one charge. In C2 the cell's 3 K sites are of 2 kinds, with 4 distinct hops of up to 6.5 Å. All were calculated. A longer hop, or a way through another element's sites, can be easier, so the barriers below are upper bounds in that respect.

For each hop both ends were relaxed, and a band of seven images between them was relaxed with its highest image climbing to the saddle, until no nudged force was over 0.03 eV/Å. Each band follows, with the moving ion's fractional coordinates. Energies are measured from the lowest point of all the bands, which is the vacancy's lowest form and can lie between two sites. A band can settle on a ridge or fail to converge, so those that failed, and those within 0.25 eV of the highest crossing, were tried twice more from other starts. The lowest is kept.

Hop 1 takes the ion from the site of atom 27 in cell [0 0 1] to that of atom 26. At the highest image its neighbours are O at 2.44, O at 2.45, O at 2.97, V at 2.99, O at 3.05, O at 3.06 Å. The tries that converged had saddles at 2.162, 2.163 and 2.165 eV.

| Path (Å) | x | y | z | Energy (eV) |
| --- | --- | --- | --- | --- |
| 0.00 | 0.310 | 0.691 | 0.999 | 0.000 |
| 0.81 | 0.327 | 0.683 | 0.987 | 0.053 |
| 1.63 | 0.352 | 0.673 | 0.962 | 0.322 |
| 2.44 | 0.392 | 0.646 | 0.927 | 0.885 |
| 3.24 | 0.441 | 0.590 | 0.888 | 1.706 |
| 4.02 | 0.496 | 0.524 | 0.849 | 2.162 |
| 5.27 | 0.597 | 0.410 | 0.811 | 1.241 |
| 6.50 | 0.664 | 0.341 | 0.780 | 0.326 |
| 7.71 | 0.689 | 0.313 | 0.769 | 0.179 |

Hop 2 takes the ion from the site of atom 26 in cell [0 0 −1] to that of atom 25. At the highest image its neighbours are O at 2.57, O at 2.57, O at 2.66, O at 2.66, Ag at 2.77, V at 2.96 Å. The tries that converged had saddles at 2.214, 2.217 and 2.207 eV.

| Path (Å) | x | y | z | Energy (eV) |
| --- | --- | --- | --- | --- |
| 0.00 | 0.694 | 0.308 | -0.237 | 0.002 |
| 1.25 | 0.701 | 0.308 | -0.182 | 0.445 |
| 2.51 | 0.699 | 0.301 | -0.097 | 1.589 |
| 3.76 | 0.694 | 0.307 | 0.001 | 2.207 |
| 4.53 | 0.698 | 0.304 | 0.063 | 1.951 |
| 5.30 | 0.699 | 0.301 | 0.120 | 1.318 |
| 6.08 | 0.694 | 0.299 | 0.173 | 0.602 |
| 6.85 | 0.690 | 0.303 | 0.215 | 0.120 |
| 7.60 | 0.691 | 0.305 | 0.237 | 0.000 |

Hop 3 takes the ion from the site of atom 27 in cell [1 0 1] to that of atom 26. At the highest image its neighbours are O at 2.55, O at 2.64, O at 2.67, O at 2.79, V at 2.92, O at 2.98 Å. The tries that converged had saddles at 1.587, 1.613 and 1.612 eV.

| Path (Å) | x | y | z | Energy (eV) |
| --- | --- | --- | --- | --- |
| 0.00 | 1.300 | 0.690 | 1.000 | 0.000 |
| 1.09 | 1.269 | 0.675 | 0.991 | 0.088 |
| 2.19 | 1.192 | 0.643 | 0.962 | 0.524 |
| 3.28 | 1.090 | 0.580 | 0.919 | 1.253 |
| 4.37 | 0.982 | 0.532 | 0.858 | 1.587 |
| 5.43 | 0.897 | 0.450 | 0.812 | 1.304 |
| 6.49 | 0.802 | 0.370 | 0.784 | 0.652 |
| 7.56 | 0.724 | 0.331 | 0.771 | 0.252 |
| 8.64 | 0.694 | 0.312 | 0.769 | 0.182 |

Hop 4 takes the ion from the site of atom 26 in cell [0 0 0] to that of atom 25. At the highest image its neighbours are O at 2.63, O at 2.64, O at 2.75, O at 2.75, Au at 2.81, O at 2.84 Å.

| Path (Å) | x | y | z | Energy (eV) |
| --- | --- | --- | --- | --- |
| 0.00 | 0.695 | 0.309 | 0.763 | 0.001 |
| 1.60 | 0.694 | 0.299 | 0.724 | 0.041 |
| 3.20 | 0.700 | 0.288 | 0.627 | 1.057 |
| 4.79 | 0.698 | 0.308 | 0.563 | 1.738 |
| 6.38 | 0.644 | 0.355 | 0.500 | 2.612 |
| 7.97 | 0.692 | 0.302 | 0.437 | 1.732 |
| 9.57 | 0.712 | 0.299 | 0.373 | 1.050 |
| 11.16 | 0.700 | 0.306 | 0.276 | 0.041 |
| 12.77 | 0.691 | 0.305 | 0.236 | 0.002 |

A hop's forward barrier is its saddle less its start, and its backward one the saddle less its end. The last column is the furthest that any other atom ends from where it began, which is large when the hop rearranges its surroundings.

| Hop | Length (Å) | Start (eV) | Saddle (eV) | End (eV) | Forward (eV) | Back (eV) | Steps | Others move (Å) |
| --- | --- | --- | --- | --- | --- | --- | --- | --- |
| 1 | 4.66 | 0.000 | 2.162 | 0.179 | 2.162 | 1.983 | 119 | 0.24 |
| 2 | 5.34 | 0.002 | 2.207 | 0.000 | 2.204 | 2.206 | 98 | 0.37 |
| 3 | 5.67 | 0.000 | 1.587 | 0.182 | 1.587 | 1.405 | 149 | 0.25 |
| 4 | 6.19 | 0.001 | 2.612 | 0.002 | 2.611 | 2.610 | 139 | 0.36 |

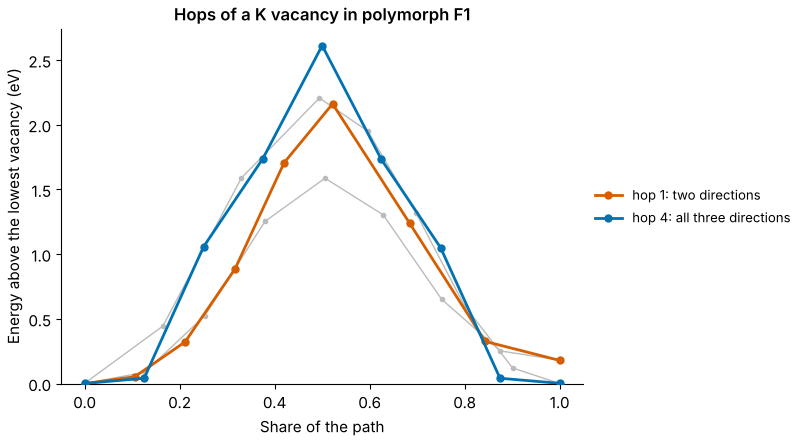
The energy along 4 hops of a K vacancy in polymorph F1, with a point for each image of the band. The coloured ones are those that first open a way across the crystal.

The ends also give a vacancy's energy on each kind of site. Where the lowest and highest differ, the vacancy can relax in more than one way.

| Atoms | Lowest end (eV) | Highest end (eV) |
| --- | --- | --- |
| 25 and 26 | 0.000 | 0.002 |
| 27 | 0.179 | 0.182 |

An easy hop may only rattle a vacancy between two sites. So the hops and their copies under the symmetry were added in order of their saddles, until they joined a site to its own image in another cell. That saddle, measured from the lowest vacancy, is the barrier to crossing the crystal.

| Crosses | Barrier (eV) | Set by hop |
| --- | --- | --- |
| within the (0 0 1) planes | 2.162 | 1 |
| in all three directions | 2.612 | 4 |

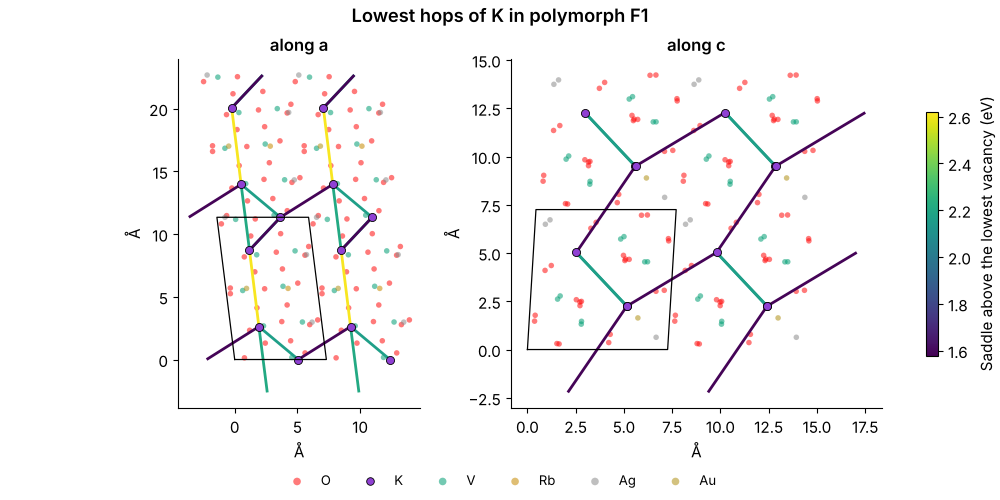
The K sites of polymorph F1 (outlined) and the hops between them whose saddles lie at most 2.61 eV above the lowest vacancy, drawn as straight lines and coloured by that height. They cross the crystal in all three directions. The black outline is the smallest cell (a, b, c = 7.33, 7.33, 11.53 Å; α, β, γ = 98°, 98°, 86°), whose axes needn't be the conventional cell's. Hops that overlap in projection may lie at different depths.

A vacancy's strain and charge reach its images, so the limiting hops were found again in 3×3×2 cells (720 sites, 21.8 Å wide). The largest of the changes in a hop's forward barrier, its backward barrier and its saddle's height above the band's lowest point is taken as the error, or 0.01 eV if it's less.

| Hop | The band's energies in the larger box (eV) | Forward and back there (eV) | In the first box (eV) |
| --- | --- | --- | --- |
| 1 | 0.000, 0.114, 0.650, 1.707, 2.404, 1.855, 0.745, 0.234, 0.161 | 2.404, 2.243 | 2.162, 1.983 |
| 4 | 0.000, 0.580, 0.867, 1.376, 1.865, 1.413, 0.932, 0.081, -0.002 | 1.865, 1.866 | 2.611, 2.610 |

A K vacancy crosses the crystal within the (0 0 1) planes over 2.16 ± 0.26 eV and in all three directions over 2.61 ± 0.75 eV. The error is the change in the limiting hop's own barrier in a larger box,
  though a way in more directions may need an earlier row's hop too, and share its error. It leaves out any change in that hop's height above the lowest vacancy, and the potential's own error.

With no vacancies put in, no diffusion of K through the framework was resolved in 40 ps at up to 1025 K.

### Diffusion of Ag with vacancies

A perfect crystal this small has no vacancies, so 1 of its 24 Ag ions was taken out, at random, and the cell was given a charge of -1. That stands for a doped sample whose dopants don't trap the vacancies. Each run had the lattice of the perfect crystal at its temperature, settled for 10 ps and was followed for 120 ps. D is a sixth of the slope of the mean squared displacement, between a tenth and four tenths of the run, with an error from resampling the ions. A hop is a move of over 1.8 Å in 2 ps. A run counts if under a tenth of the other atoms ended over 2 Å from where they began, and either D is over three times its error with ten ions beyond 2 Å, or over twice its error with five beyond 6 Å.

| Time (ps) | 740 K (Å²) | 810 K (Å²) | 880 K (Å²) | 950 K (Å²) | 1020 K (Å²) |
| --- | --- | --- | --- | --- | --- |
| 0.1 | 0.149 | 0.164 | 0.177 | 0.191 | 0.208 |
| 0.2 | 0.425 | 0.472 | 0.513 | 0.559 | 0.609 |
| 0.3 | 0.647 | 0.733 | 0.805 | 0.888 | 0.975 |
| 0.6 | 0.783 | 0.941 | 1.049 | 1.216 | 1.385 |
| 1.1 | 0.708 | 0.917 | 0.970 | 1.183 | 1.389 |
| 2.0 | 0.771 | 0.958 | 1.055 | 1.322 | 1.574 |
| 3.6 | 0.802 | 0.986 | 1.122 | 1.430 | 1.745 |
| 6.6 | 0.870 | 0.987 | 1.154 | 1.460 | 2.057 |
| 12.0 | 0.910 | 0.960 | 1.257 | 1.406 | 2.455 |
| 18.0 | 0.891 | 1.002 | 1.194 | 1.451 | 2.695 |
| 24.0 | 0.854 | 0.956 | 1.235 | 1.558 | 3.275 |
| 30.0 | 0.974 | 0.991 | 1.182 | 1.460 | 3.443 |
| 36.0 | 0.893 | 0.985 | 1.230 | 1.451 | 4.128 |
| 42.0 | 0.871 | 0.984 | 1.236 | 1.450 | 4.464 |
| 48.0 | 0.830 | 0.986 | 1.389 | 1.526 | 5.189 |

The Nernst–Einstein conductivity is σ = n q² D / kT, which takes the ions to move independently. The second conductivity uses the displacement of all the ions together over 5 ps, which includes their correlations but is noisier, and counts hops that are later undone. Where under two ions went beyond 6 Å, the motion may be only local, and both are upper limits.

| T (K) | Hops | Ions beyond 2 Å | Beyond 6 Å | Other atoms moved (%) | D (cm²/s) | Principal values of D (cm²/s) | σ, independent (S/cm) | σ, together (S/cm) |
| --- | --- | --- | --- | --- | --- | --- | --- | --- |
| 740 | 7 | 0 | 0 | 0 | not resolved |  |  |  |
| 810 | 14 | 0 | 0 | 1 | not resolved |  |  |  |
| 880 | 20 | 0 | 0 | 0 | not resolved |  |  |  |
| 950 | 48 | 0 | 0 | 0 | not resolved |  |  |  |
| 1020 | 54 | 11 | 0 | 4 | at most 1.25e-6 ± 3.50e-7 | 3.04e-6, 6.57e-7, 5.00e-8 | 9.86e-3 | 2.47e-2 ± 5.24e-3 |

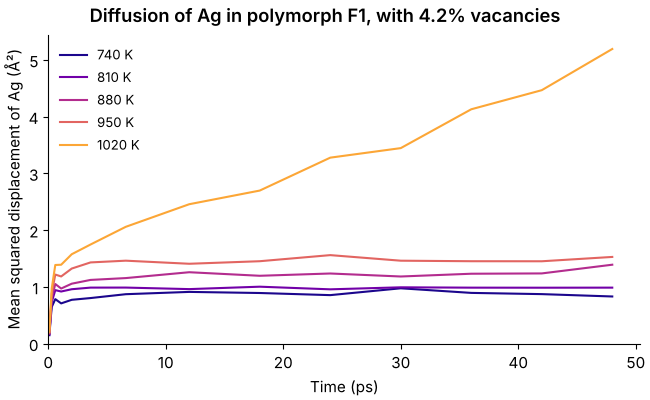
The mean squared displacement of Ag in polymorph F1 with 4.2% of its sites empty.

At 1020 K the slope is 0.07495 Å²/ps, so D = 0.07495/6 Å²/ps = 1.25 × 10⁻⁶ cm²/s. There n = 23/5311 Å³ = 4.33 × 10²¹ cm⁻³, q = e and kT = 0.0879 eV. So σ = 4.33 × 10²¹ × 1.602 × 10⁻¹⁹ × 1.25 × 10⁻⁶ / 0.0879 = 9.86 × 10⁻³ S/cm.

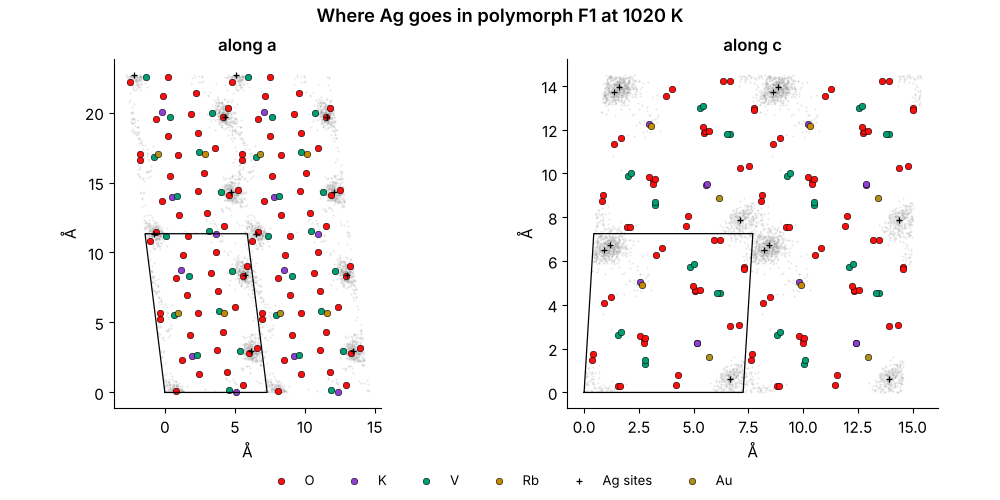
The positions that Ag took in polymorph F1 at 1020 K (small dots), from 40 frames folded into one cell and repeated. Crosses are its sites at rest, and circles the other atoms.

With 1 vacancy on 24 Ag sites (4.2%), Ag has a D of at most 1.2 × 10⁻⁶ cm²/s at 1020 K, which by Nernst and Einstein is a conductivity of at most 9.9 × 10⁻³ S/cm. Under three of the runs that count showed ions travelling beyond 6 Å, which is too few for an activation energy. In no run that counts did two ions go beyond 6 Å, so transport over long distances wasn't shown, and the conductivity may be only an upper limit. The number of vacancies was chosen and not calculated, and an undoped crystal would usually have far fewer and conduct less.
